# Simulated properties of Ra2HoIn2I13, polymorph S1 (part 1 of 2)

The nominal charges in Ra2HoIn2I13 are Ra +2, Ho +3, In +3 and I -1. A structure search gave the polymorphs and their orderings their names. “The learned potential” is the interatomic potential of that search. PET-MAD and PET-OMat are open learned potentials, and are named wherever they're used. Our DFT code, like VASP, is a plane-wave DFT code. These logs supplement a report on the compound, whose other calculations supply the inputs that aren't derived here.

S1, an ordered state, as partly relaxed in r²SCAN+rVV10 with no U, in fractional coordinates:
P1; a 11.341, b 11.341, c 16.106, α 92.6, β 110.2, γ 116.3
Ra 0.716 0.756 0.937
Ra 0.316 0.318 0.992
Ra 0.217 0.717 0.492
Ra 0.721 0.259 0.438
Ho 0.241 0.509 0.754
Ho 0.786 0.554 0.254
In 0.064 0.801 0.841
In 0.034 0.184 0.160
In 0.582 0.816 0.342
In 0.516 0.168 0.660
I 0.224 0.011 0.606
I 0.034 0.258 0.780
I 0.452 0.776 0.735
I 0.362 0.648 0.951
I 0.118 0.396 0.554
I 0.991 0.649 0.959
I 0.138 0.421 0.104
I 0.852 0.005 0.459
I 0.163 0.193 0.336
I 0.454 0.414 0.796
I 0.024 0.615 0.700
I 0.450 0.955 0.256
I 0.094 0.022 0.061
I 0.737 0.044 0.072
I 0.499 0.322 0.234
I 0.061 0.786 0.279
I 0.843 0.624 0.451
I 0.695 0.472 0.053
I 0.424 0.607 0.402
I 0.570 0.375 0.571
I 0.331 0.022 0.902
I 0.686 0.215 0.835
I 0.917 0.377 0.296
I 0.624 0.714 0.199
I 0.839 0.846 0.753
I 0.578 0.007 0.559
Ra has 8 I at 3.56–4.02 Å; Ho has 6 I at 2.93–3.07 Å; In has 4 I at 2.68–2.84 Å.
By those neighbours, the Ra polyhedra share corners and faces with one another and form sheets; no two Ho share an anion; no two In share an anion. All the bonds between cations and anions together form a three-dimensional network.

A calculation below may use another cell or other axes, or relax the structure again.

## Magnetism of Ra2HoIn2I13, polymorph S1

The report has this polymorph's magnetic study, which fixed its Hubbard U as follows.

Our DFT code, linear response in r²SCAN+U, polymorph S1, in a first state, with U in = Ho 4.0 eV, cell repeated 1×1×1
Crystal: 36 atoms, lattice volume = 1695.282 Å³
The response gave no U.

Our DFT code, linear response in r²SCAN+U, polymorph S1, in the lowest state of that study, with U in = Ho 4.1 eV, cell repeated 1×1×1
Crystal: 36 atoms, lattice volume = 1695.282 Å³
Ho (atom 30 and its equivalents): n₀ = 10.0066, χ₀ = -0.0278 eV⁻¹, χ = -0.0272 eV⁻¹, U = 0.784 eV
Ho (atom 31 and its equivalents): n₀ = 10.0067, χ₀ = -0.0278 eV⁻¹, χ = -0.0272 eV⁻¹, U = 0.786 eV

U by element, polymorph S1. The U used comes from the state before the last search, as the mean over that element's sites, and the last column is how far it moves when recalculated in that search's lowest state
element  U used (eV)  from              change (eV)
Ho       4.1          matched to HSE06  -0.02

## Charges and bonding of Ra2HoIn2I13 in polymorph S1

It is one ordered structure, in space group P1.

Bader's analysis divides space at the surfaces across which the electron density has no gradient, so that each nucleus has a basin. The basins were found in the density of all electrons, rebuilt from the projector-augmented waves, with the weights of Yu and Trinkle in critic2. The smooth valence density was then added up in them, since a grid can't resolve the cusps at the nuclei.

The cell has 36 atoms, and these vectors in Å, which fix the axes x, y and z and all fractional coordinates: a₁ = (11.3407, 0.0050, -0.0387); a₂ = (-5.0358, 10.1618, 0.0175); a₃ = (-0.6949, -6.5965, 14.6906). The 4f electrons of Ho are kept in the core, so their levels, moments and transitions are left out. The density is that of r²SCAN+rVV10 in VASP at 600 eV, on a 2×2×1 mesh of k-points, and is tabulated on a grid of 180×180×240 points.

```
       N       E                     dE             d eps       ncg     rms          rms(c)
DAV:   1    -0.108959318205E+04   -0.10896E+04   -0.10154E+01  2640   0.134E+01    0.611E+00
DAV:   2    -0.108954659946E+04    0.46583E-01   -0.83721E-01  2880   0.872E+00    0.452E+00
DAV:   3    -0.108953119386E+04    0.15406E-01   -0.24902E-01  2880   0.316E+00    0.241E+00
DAV:   4    -0.108953516164E+04   -0.39678E-02   -0.69451E-02  2880   0.211E+00    0.105E+00
DAV:   5    -0.108953631542E+04   -0.11538E-02   -0.14812E-02  2880   0.966E-01    0.768E-01
DAV:   6    -0.108953603951E+04    0.27591E-03   -0.41971E-03  2880   0.545E-01    0.404E-01
DAV:   7    -0.108953597294E+04    0.66567E-04   -0.35535E-03  2880   0.357E-01    0.314E-01
DAV:   8    -0.108953601751E+04   -0.44566E-04   -0.10798E-03  2880   0.258E-01    0.110E-01
DAV:   9    -0.108953605121E+04   -0.33707E-04   -0.31374E-04  1848   0.117E-01    0.120E-01
DAV:  10    -0.108953606351E+04   -0.12299E-04   -0.13244E-04  1368   0.829E-02    0.119E-01
DAV:  11    -0.108953605869E+04    0.48193E-05   -0.77459E-05  1344   0.952E-02
   1 F= -.10895361E+04 E0= -.10895361E+04  d E =-.834905E-17
```

This is critic2's table, with the atoms in order of atomic number. Volumes are in bohr³, each of 0.14818 Å³. The last column has the valence electrons in each basin, and the columns cp, ncp and mult, which label the sites, aren't used. Nor are Pop and Lap, the sums of the whole density and its Laplacian, which the cusps spoil.

```
* Integrated atomic properties
# Integrable properties 1 to 4
# Id   cp   ncp   Name  Z   mult     Volume            Pop             Lap          electrons
  1    1    1      In   49  --   1.43447655E+02  5.20614662E+01 -4.16931750E-01  1.18690315E+01
  2    2    2      In   49  --   1.43462416E+02  4.61967657E+01 -5.81839284E-01  1.18587734E+01
  3    3    3      In   49  --   1.43301980E+02  4.84300849E+01  4.54864446E-01  1.18700102E+01
  4    4    4      In   49  --   1.43177187E+02  4.62157599E+01 -1.42713340E+00  1.18597265E+01
  5    5    5      I    53  --   3.90045455E+02  5.17042726E+01 -7.70449938E+00  7.47253503E+00
  6    6    6      I    53  --   4.00250319E+02  5.26546157E+01 -2.54338215E+00  7.66841387E+00
  7    7    7      I    53  --   3.59533894E+02  5.19886977E+01  1.43373560E+00  7.70387095E+00
  8    8    8      I    53  --   3.45269581E+02  5.21993330E+01 -4.34945514E+00  7.68905828E+00
  9    9    9      I    53  --   3.54915593E+02  5.24696268E+01 -2.27092157E+01  7.68082226E+00
  10   10   10     I    53  --   3.70724255E+02  5.20005907E+01  2.15230377E+00  7.43922993E+00
  11   11   11     I    53  --   3.89582781E+02  6.02837462E+01  5.62704862E+00  7.47725007E+00
  12   12   12     I    53  --   3.71026760E+02  5.18144152E+01  1.67483186E+01  7.43809104E+00
  13   13   13     I    53  --   3.84987930E+02  5.16960137E+01  1.95035561E+00  7.38807709E+00
  14   14   14     I    53  --   3.51884040E+02  5.26763894E+01 -1.81453981E+00  7.68029323E+00
  15   15   15     I    53  --   3.38164151E+02  5.20018759E+01  1.64616018E+01  7.52404911E+00
  16   16   16     I    53  --   4.09730151E+02  5.17547545E+01 -6.08107720E+00  7.46554892E+00
  17   17   17     I    53  --   3.53913584E+02  5.22150487E+01 -1.08215308E+00  7.58020672E+00
  18   18   18     I    53  --   4.00953256E+02  5.18560021E+01  6.68479332E+00  7.48069892E+00
  19   19   19     I    53  --   3.57477830E+02  5.28177370E+01  1.64665371E+00  7.70367068E+00
  20   20   20     I    53  --   4.03637982E+02  5.24697373E+01 -1.52371277E+00  7.66791837E+00
  21   21   21     I    53  --   3.43856026E+02  5.21238880E+01  1.85003846E+00  7.69012018E+00
  22   22   22     I    53  --   3.54168243E+02  5.25228530E+01 -8.97456219E+00  7.67912584E+00
  23   23   23     I    53  --   3.88742016E+02  5.17444027E+01  4.15032911E+00  7.44304152E+00
  24   24   24     I    53  --   3.96454986E+02  6.49291146E+01  1.77132434E+01  7.48020459E+00
  25   25   25     I    53  --   3.88633066E+02  5.16223353E+01  3.71421319E+00  7.44350784E+00
  26   26   26     I    53  --   3.86848793E+02  5.16327139E+01  2.72143189E+00  7.38734619E+00
  27   27   27     I    53  --   3.52334587E+02  5.30435849E+01 -6.10852967E+00  7.68086429E+00
  28   28   28     I    53  --   3.37712762E+02  5.19002078E+01  3.91929567E+00  7.52487363E+00
  29   29   29     I    53  --   4.10057601E+02  5.16889788E+01 -2.79777339E+00  7.46284909E+00
  30   30   30     I    53  --   3.52085424E+02  5.19447706E+01 -3.00017674E+00  7.58403179E+00
  31   31   31     Ho   67  --   1.12937694E+02  6.44004295E+01  3.98466987E+00  7.17991333E+00
  32   32   32     Ho   67  --   1.13043659E+02  6.94474754E+01  1.53194266E-01  7.17880852E+00
  33   33   33     Ra   88  --   2.38365945E+02  8.65979302E+01 -8.06120210E-01  8.43132062E+00
  34   34   34     Ra   88  --   2.27896309E+02  8.24992304E+01 -1.27585260E+00  8.44393779E+00
  35   35   35     Ra   88  --   2.31768104E+02  8.26701923E+01  3.64261089E+00  8.43710435E+00
  36   36   36     Ra   88  --   2.35235028E+02  9.70378769E+01 -2.18117478E+01  8.43567394E+00
------------------------------------------------------------------------------------------------
  Sum                            1.14256270E+04  2.05131292E+03 -2.29576358E-11  2.92000000E+02
```

critic2 took 33.8 s, reading the grids included, with 16 threads (AMD EPYC).

The basins hold 292.000 of the cell's 292 valence electrons, and fill 1693.10 of its 1693.10 Å³. An atom's charge is the valence count that the calculation gives it, less the electrons N in its basin. Its radius is that of a sphere of the basin's volume.

| Site | Atoms | Fractional position | Valence | N | Charge (e) | Volume (Å³) | Radius (Å) |
| --- | --- | --- | --- | --- | --- | --- | --- |
| Ra1 | 1 | 0.221 0.181 0.937 | 10 | 8.431 | +1.569 | 35.32 | 2.04 |
| Ra2 | 1 | 0.676 0.674 0.992 | 10 | 8.444 | +1.556 | 33.77 | 2.01 |
| Ra3 | 1 | 0.275 0.774 0.492 | 10 | 8.437 | +1.563 | 34.34 | 2.02 |
| Ra4 | 1 | 0.717 0.179 0.438 | 10 | 8.436 | +1.564 | 34.86 | 2.03 |
| Ho1 | 1 | 0.513 0.245 0.754 | 9 | 7.180 | +1.820 | 16.74 | 1.59 |
| Ho2 | 1 | 0.468 0.700 0.254 | 9 | 7.179 | +1.821 | 16.75 | 1.59 |
| In1 | 1 | 0.778 0.040 0.841 | 13 | 11.869 | +1.131 | 21.26 | 1.72 |
| In2 | 1 | 0.126 0.975 0.160 | 13 | 11.859 | +1.141 | 21.26 | 1.72 |
| In3 | 1 | 0.760 0.526 0.342 | 13 | 11.870 | +1.130 | 21.24 | 1.72 |
| In4 | 1 | 0.143 0.492 0.660 | 13 | 11.860 | +1.140 | 21.22 | 1.72 |
| I1 | 1 | 0.381 0.595 0.606 | 7 | 7.473 | -0.473 | 57.80 | 2.40 |
| I2 | 1 | 0.746 0.522 0.780 | 7 | 7.668 | -0.668 | 59.31 | 2.42 |
| I3 | 1 | 0.283 0.958 0.735 | 7 | 7.704 | -0.704 | 53.28 | 2.33 |
| I4 | 1 | 0.588 0.303 0.951 | 7 | 7.689 | -0.689 | 51.16 | 2.30 |
| I5 | 1 | 0.435 0.157 0.554 | 7 | 7.681 | -0.681 | 52.59 | 2.32 |
| I6 | 1 | 0.968 0.311 0.959 | 7 | 7.439 | -0.439 | 54.94 | 2.36 |
| I7 | 1 | 0.965 0.682 0.104 | 7 | 7.477 | -0.477 | 57.73 | 2.40 |
| I8 | 1 | 0.607 0.454 0.459 | 7 | 7.438 | -0.438 | 54.98 | 2.36 |
| I9 | 1 | 0.173 0.143 0.336 | 7 | 7.388 | -0.388 | 57.05 | 2.39 |
| I10 | 1 | 0.342 0.382 0.796 | 7 | 7.680 | -0.680 | 52.14 | 2.32 |
| I11 | 1 | 0.676 0.086 0.700 | 7 | 7.524 | -0.524 | 50.11 | 2.29 |
| I12 | 1 | 0.807 0.302 0.256 | 7 | 7.465 | -0.465 | 60.72 | 2.44 |
| I13 | 1 | 0.966 0.039 0.061 | 7 | 7.580 | -0.580 | 52.44 | 2.32 |
| I14 | 1 | 0.335 0.028 0.072 | 7 | 7.481 | -0.481 | 59.42 | 2.42 |
| I15 | 1 | 0.735 0.912 0.234 | 7 | 7.704 | -0.704 | 52.97 | 2.33 |
| I16 | 1 | 0.218 0.493 0.279 | 7 | 7.668 | -0.668 | 59.81 | 2.43 |
| I17 | 1 | 0.608 0.826 0.451 | 7 | 7.690 | -0.690 | 50.95 | 2.30 |
| I18 | 1 | 0.359 0.581 0.053 | 7 | 7.679 | -0.679 | 52.48 | 2.32 |
| I19 | 1 | 0.978 0.795 0.402 | 7 | 7.443 | -0.443 | 57.61 | 2.40 |
| I20 | 1 | 0.000 0.195 0.571 | 7 | 7.480 | -0.480 | 58.75 | 2.41 |
| I21 | 1 | 0.571 0.880 0.902 | 7 | 7.444 | -0.444 | 57.59 | 2.40 |
| I22 | 1 | 0.149 0.620 0.835 | 7 | 7.387 | -0.387 | 57.33 | 2.39 |
| I23 | 1 | 0.379 0.919 0.296 | 7 | 7.681 | -0.681 | 52.21 | 2.32 |
| I24 | 1 | 0.575 0.485 0.199 | 7 | 7.525 | -0.525 | 50.04 | 2.29 |
| I25 | 1 | 0.913 0.907 0.753 | 7 | 7.463 | -0.463 | 60.76 | 2.44 |
| I26 | 1 | 0.982 0.552 0.559 | 7 | 7.584 | -0.584 | 52.17 | 2.32 |

For an error bar the charges were found again in r²SCAN with lighter settings: 500 eV, a 1×2×1 mesh, a grid of 144×144×192 points and no rVV10.

```
* Integrated atomic properties
# Integrable properties 1 to 4
# Id   cp   ncp   Name  Z   mult     Volume            Pop             Lap          electrons
  1    1    1      In   49  --   1.43503917E+02  4.60639449E+01  6.62851905E-01  1.18700055E+01
  2    2    2      In   49  --   1.43511456E+02  4.59523357E+01 -6.26024020E-01  1.18587108E+01
  3    3    3      In   49  --   1.43352594E+02  4.57738744E+01 -8.01929007E-02  1.18707990E+01
  4    4    4      In   49  --   1.43175137E+02  4.60518555E+01  1.31929003E-01  1.18582305E+01
  5    5    5      I    53  --   3.90207630E+02  5.14859740E+01  1.55506484E+00  7.47430529E+00
  6    6    6      I    53  --   4.00220988E+02  5.14999614E+01  1.99669716E-01  7.66804682E+00
  7    7    7      I    53  --   3.59455716E+02  5.48492427E+01 -5.75063570E-01  7.70327504E+00
  8    8    8      I    53  --   3.45290971E+02  5.13313298E+01  7.95633195E-01  7.69181579E+00
  9    9    9      I    53  --   3.54882287E+02  5.14001387E+01 -4.06048152E+00  7.68146305E+00
  10   10   10     I    53  --   3.70680809E+02  5.12794068E+01  8.24439198E+00  7.44050823E+00
  11   11   11     I    53  --   3.89707888E+02  5.38080510E+01  6.04888481E+00  7.47769973E+00
  12   12   12     I    53  --   3.71052775E+02  5.21868786E+01  3.93602021E+00  7.44026959E+00
  13   13   13     I    53  --   3.84895535E+02  5.10511291E+01 -1.47397215E+00  7.38711741E+00
  14   14   14     I    53  --   3.51898784E+02  5.25784303E+01 -5.46483038E-01  7.68152037E+00
  15   15   15     I    53  --   3.38164383E+02  5.11876008E+01 -3.22027576E+00  7.52447742E+00
  16   16   16     I    53  --   4.09841060E+02  5.23238508E+01  7.83415945E+00  7.46576004E+00
  17   17   17     I    53  --   3.53933855E+02  5.13846765E+01  4.59057030E-01  7.58126205E+00
  18   18   18     I    53  --   4.00954236E+02  5.50658348E+01  1.80619115E+00  7.48192700E+00
  19   19   19     I    53  --   3.57453992E+02  5.26399870E+01 -5.70726198E+00  7.70398219E+00
  20   20   20     I    53  --   4.03613042E+02  5.09952187E+01  3.50810229E+00  7.66829092E+00
  21   21   21     I    53  --   3.43833957E+02  5.06737132E+01 -6.59514032E+00  7.69185987E+00
  22   22   22     I    53  --   3.54122033E+02  5.16772955E+01 -9.04259796E+00  7.68096234E+00
  23   23   23     I    53  --   3.88718094E+02  5.16464837E+01  3.62766555E+00  7.44413104E+00
  24   24   24     I    53  --   3.96398428E+02  5.15254697E+01  2.22445025E+00  7.48083827E+00
  25   25   25     I    53  --   3.88565195E+02  5.17583046E+01 -1.17808514E+00  7.44474109E+00
  26   26   26     I    53  --   3.86684991E+02  5.13736699E+01  2.15765541E+00  7.38468282E+00
  27   27   27     I    53  --   3.52290738E+02  5.20334739E+01  8.79444210E+00  7.68088927E+00
  28   28   28     I    53  --   3.37670223E+02  5.35421298E+01 -1.64149302E+00  7.52369593E+00
  29   29   29     I    53  --   4.10111747E+02  5.09354370E+01  2.95976257E+00  7.46248282E+00
  30   30   30     I    53  --   3.52101134E+02  5.12063512E+01  1.01841823E-01  7.58549994E+00
  31   31   31     Ho   67  --   1.13160489E+02  6.38292086E+01 -2.05772083E+00  7.18200139E+00
  32   32   32     Ho   67  --   1.13247377E+02  6.15294401E+01  1.00516236E-02  7.18029318E+00
  33   33   33     Ra   88  --   2.38210602E+02  9.55230241E+01 -1.11759323E+01  8.42428447E+00
  34   34   34     Ra   88  --   2.27845707E+02  7.96007925E+01 -5.30459988E-01  8.44035117E+00
  35   35   35     Ra   88  --   2.31608768E+02  7.93085813E+01 -1.62579847E+00  8.43185199E+00
  36   36   36     Ra   88  --   2.35260504E+02  8.17619717E+01 -4.92084195E+00  8.43196635E+00
------------------------------------------------------------------------------------------------
  Sum                            1.14256270E+04  1.99683507E+03 -1.47641899E-11  2.91999999E+02
```

critic2 took 9.4 s, reading the grids included, with 16 threads (AMD EPYC).

Then they were found with those settings in the hybrid HSE06.

```
       N       E                     dE             d eps       ncg     rms          rms(c)
DAV:   1    -0.124975210043E+03   -0.12498E+03   -0.50523E+00  1248   0.161E+01    0.269E+00
DAV:   2    -0.125042065377E+03   -0.66855E-01   -0.54187E-01  1344   0.602E+00    0.211E+00
DAV:   3    -0.125046538504E+03   -0.44731E-02   -0.86605E-02  1344   0.283E+00    0.166E+00
DAV:   4    -0.125045823125E+03    0.71538E-03   -0.22934E-02   816   0.146E+00    0.126E+00
DAV:   5    -0.125045320817E+03    0.50231E-03   -0.12581E-02   928   0.852E-01    0.956E-01
DAV:   6    -0.125044971520E+03    0.34930E-03   -0.37002E-03   688   0.778E-01    0.719E-01
DAV:   7    -0.125044667842E+03    0.30368E-03   -0.15036E-03   496   0.432E-01    0.556E-01
DAV:   8    -0.125044504712E+03    0.16313E-03   -0.85035E-04   432   0.533E-01    0.417E-01
DAV:   9    -0.125044482348E+03    0.22364E-04   -0.12942E-03   448   0.376E-01    0.317E-01
DAV:  10    -0.125044482950E+03   -0.60165E-06   -0.75739E-04   432   0.498E-01    0.239E-01
DAV:  11    -0.125044513323E+03   -0.30373E-04   -0.76251E-04   432   0.355E-01    0.186E-01
DAV:  12    -0.125044558653E+03   -0.45330E-04   -0.68111E-04   432   0.474E-01    0.139E-01
DAV:  13    -0.125044611803E+03   -0.53150E-04   -0.65728E-04   432   0.331E-01    0.110E-01
DAV:  14    -0.125044665146E+03   -0.53344E-04   -0.57827E-04   432   0.442E-01
   1 F= -.12504467E+03 E0= -.12504467E+03  d E =-.266027E-26
```

```
* Integrated atomic properties
# Integrable properties 1 to 4
# Id   cp   ncp   Name  Z   mult     Volume            Pop             Lap          electrons
  1    1    1      In   49  --   1.43232639E+02  4.60543553E+01  6.23606705E-01  1.18598231E+01
  2    2    2      In   49  --   1.43298459E+02  4.59439266E+01 -5.34470093E-01  1.18498448E+01
  3    3    3      In   49  --   1.43083134E+02  4.57642898E+01 -3.62378928E-02  1.18605854E+01
  4    4    4      In   49  --   1.42976496E+02  4.60437691E+01 -8.22499748E-02  1.18496609E+01
  5    5    5      I    53  --   3.90388220E+02  5.14875020E+01  1.66305759E+00  7.47657308E+00
  6    6    6      I    53  --   4.00298509E+02  5.15011839E+01  9.91606908E-02  7.66945475E+00
  7    7    7      I    53  --   3.59364715E+02  5.48496706E+01 -1.83291030E-01  7.70303230E+00
  8    8    8      I    53  --   3.45242298E+02  5.13314046E+01  7.65130771E-01  7.69127331E+00
  9    9    9      I    53  --   3.54886026E+02  5.14011645E+01 -4.17261843E+00  7.68195388E+00
  10   10   10     I    53  --   3.70782178E+02  5.12816974E+01  8.04648289E+00  7.44344652E+00
  11   11   11     I    53  --   3.89912206E+02  5.38097152E+01  6.20797973E+00  7.48013869E+00
  12   12   12     I    53  --   3.71134343E+02  5.21889986E+01  3.97416287E+00  7.44290568E+00
  13   13   13     I    53  --   3.85189175E+02  5.10529645E+01 -1.44811878E+00  7.39037366E+00
  14   14   14     I    53  --   3.51786845E+02  5.25787578E+01 -5.36408074E-01  7.68144516E+00
  15   15   15     I    53  --   3.38011100E+02  5.11888462E+01 -3.39864543E+00  7.52584461E+00
  16   16   16     I    53  --   4.10140197E+02  5.23246733E+01  7.20406083E+00  7.46769758E+00
  17   17   17     I    53  --   3.53874815E+02  5.13858523E+01  2.90364821E-01  7.58220598E+00
  18   18   18     I    53  --   4.01100320E+02  5.50670755E+01  1.48187712E+00  7.48410177E+00
  19   19   19     I    53  --   3.57366338E+02  5.26405273E+01 -5.07373568E+00  7.70382952E+00
  20   20   20     I    53  --   4.03702545E+02  5.09962701E+01  3.28270474E+00  7.66957625E+00
  21   21   21     I    53  --   3.43780622E+02  5.06737875E+01 -6.45955188E+00  7.69125660E+00
  22   22   22     I    53  --   3.54118126E+02  5.16780885E+01 -8.64707603E+00  7.68130146E+00
  23   23   23     I    53  --   3.88744457E+02  5.16475050E+01  3.51563990E+00  7.44580432E+00
  24   24   24     I    53  --   3.96558120E+02  5.15269809E+01  2.00828333E+00  7.48320442E+00
  25   25   25     I    53  --   3.88595711E+02  5.17591126E+01 -1.30153425E+00  7.44634790E+00
  26   26   26     I    53  --   3.86980309E+02  5.13753515E+01  1.65805469E+00  7.38789146E+00
  27   27   27     I    53  --   3.52182563E+02  5.20340869E+01  8.66434119E+00  7.68106047E+00
  28   28   28     I    53  --   3.37509236E+02  5.35434550E+01 -1.58450679E+00  7.52507101E+00
  29   29   29     I    53  --   4.10405382E+02  5.09362437E+01  2.77608388E+00  7.46440632E+00
  30   30   30     I    53  --   3.52027396E+02  5.12073310E+01  1.92591265E-01  7.58619989E+00
  31   31   31     Ho   67  --   1.13635205E+02  6.38259034E+01 -1.83493616E+00  7.17806355E+00
  32   32   32     Ho   67  --   1.13721882E+02  6.15261743E+01 -8.84967058E-02  7.17634580E+00
  33   33   33     Ra   88  --   2.37899532E+02  9.55264638E+01 -1.08256872E+01  8.42673602E+00
  34   34   34     Ra   88  --   2.27494212E+02  7.96044621E+01 -3.43854296E-02  8.44335026E+00
  35   35   35     Ra   88  --   2.31246511E+02  7.93119745E+01 -1.55970773E+00  8.43453778E+00
  36   36   36     Ra   88  --   2.34957223E+02  8.17654588E+01 -4.65192541E+00  8.43465438E+00
------------------------------------------------------------------------------------------------
  Sum                            1.14256270E+04  1.99683502E+03  3.06332737E-11  2.91999999E+02
```

The error bar is the root of the sum of the squares of the two changes in each element's mean. It covers the settings and the choice between these two functionals, and not the choice of how to divide space.

| Element | First run (e) | Lighter settings (e) | HSE06 (e) | ± |
| --- | --- | --- | --- | --- |
| Ra | +1.563 | +1.568 | +1.565 | 0.006 |
| Ho | +1.821 | +1.819 | +1.823 | 0.004 |
| In | +1.136 | +1.136 | +1.145 | 0.009 |
| I | -0.555 | -0.556 | -0.557 | 0.001 |

Hirshfeld's rule divides space otherwise. It shares the density at each point among the atoms in proportion to their free, neutral densities, and usually gives smaller charges. Here it was applied to the smooth valence density of the first run.

```
* Integrated atomic properties
# Integrable properties 1 to 4
# Id   cp   ncp   Name  Z   mult     Volume            Pop             Lap          electrons
  1    1    1      In   49  --   2.41685249E+02  5.28955959E+01  7.02438384E-01  1.26685992E+01
  2    2    2      In   49  --   2.40851905E+02  4.70433897E+01  7.46622543E-01  1.26713339E+01
  3    3    3      In   49  --   2.41603678E+02  4.92642683E+01  7.13899212E-01  1.26695779E+01
  4    4    4      In   49  --   2.40261397E+02  4.70615520E+01  7.49191868E-01  1.26714606E+01
  5    5    5      I    53  --   3.38266075E+02  5.13318404E+01 -4.81620451E-01  7.11399741E+00
  6    6    6      I    53  --   3.31180045E+02  5.21788897E+01 -6.98046733E-01  7.20620849E+00
  7    7    7      I    53  --   2.93285507E+02  5.14513192E+01 -8.58518984E-01  7.18330686E+00
  8    8    8      I    53  --   2.90945416E+02  5.16577511E+01 -8.36823341E-01  7.16472038E+00
  9    9    9      I    53  --   2.92824902E+02  5.19267254E+01 -8.54084902E-01  7.15528247E+00
  10   10   10     I    53  --   3.27877474E+02  5.16521141E+01 -4.19881734E-01  7.10455521E+00
  11   11   11     I    53  --   3.38171905E+02  5.99070442E+01 -4.94265809E-01  7.11491441E+00
  12   12   12     I    53  --   3.27681349E+02  5.14685612E+01 -4.17940559E-01  7.10583426E+00
  13   13   13     I    53  --   3.46940965E+02  5.14413183E+01 -2.41807650E-01  7.14317366E+00
  14   14   14     I    53  --   2.91171265E+02  5.21408023E+01 -8.22553506E-01  7.16096984E+00
  15   15   15     I    53  --   2.87978901E+02  5.15467346E+01 -6.02300612E-01  7.08404509E+00
  16   16   16     I    53  --   3.53676399E+02  5.13818635E+01 -4.76132534E-01  7.10694486E+00
  17   17   17     I    53  --   2.91458809E+02  5.17299397E+01 -7.37877951E-01  7.11344825E+00
  18   18   18     I    53  --   3.44060968E+02  5.14846575E+01 -4.80963196E-01  7.12279108E+00
  19   19   19     I    53  --   2.92230728E+02  5.22842123E+01 -8.49236029E-01  7.18680106E+00
  20   20   20     I    53  --   3.33261434E+02  5.19920575E+01 -6.94089852E-01  7.20368660E+00
  21   21   21     I    53  --   2.89586149E+02  5.15828001E+01 -8.35408934E-01  7.16626898E+00
  22   22   22     I    53  --   2.92764308E+02  5.19803114E+01 -8.50873521E-01  7.15412750E+00
  23   23   23     I    53  --   3.32727589E+02  5.13800956E+01 -4.65281823E-01  7.09258048E+00
  24   24   24     I    53  --   3.40783306E+02  6.45555314E+01 -4.89936822E-01  7.12040442E+00
  25   25   25     I    53  --   3.33510609E+02  5.12565966E+01 -4.68575907E-01  7.09190168E+00
  26   26   26     I    53  --   3.48306946E+02  5.13782292E+01 -2.41213665E-01  7.14265786E+00
  27   27   27     I    53  --   2.91650345E+02  5.25101819E+01 -8.17783147E-01  7.16373152E+00
  28   28   28     I    53  --   2.87508405E+02  5.14423370E+01 -6.06255248E-01  7.08231255E+00
  29   29   29     I    53  --   3.54103545E+02  5.13193914E+01 -4.61767946E-01  7.10727781E+00
  30   30   30     I    53  --   2.90032774E+02  5.14544782E+01 -7.53249547E-01  7.11265464E+00
  31   31   31     Ho   67  --   2.50022767E+02  6.58418934E+01  1.79269232E+00  8.58755645E+00
  32   32   32     Ho   67  --   2.50935523E+02  7.08890913E+01  1.77414238E+00  8.58649921E+00
  33   33   33     Ra   88  --   4.37145691E+02  8.78545023E+01  2.35020597E+00  9.64329541E+00
  34   34   34     Ra   88  --   4.20853381E+02  8.37814804E+01  2.38791707E+00  9.67873575E+00
  35   35   35     Ra   88  --   4.29411016E+02  8.39431483E+01  2.36714166E+00  9.66427917E+00
  36   36   36     Ra   88  --   4.30870318E+02  9.83022124E+01  2.37223898E+00  9.65406465E+00
------------------------------------------------------------------------------------------------
  Sum                            1.14256270E+04  2.05131292E+03 -2.22062368E-10  2.92000000E+02
```

critic2 took 44.7 s, reading the grids included, with 16 threads (AMD EPYC).

| Element | Valence | Mean N | Hirshfeld charge (e) | Bader charge (e) |
| --- | --- | --- | --- | --- |
| Ra | 10 | 9.660 | +0.340 | +1.563 |
| Ho | 9 | 8.587 | +0.413 | +1.821 |
| In | 13 | 12.670 | +0.330 | +1.136 |
| I | 7 | 7.135 | -0.135 | -0.555 |

The nominal charges are oxidation states that were assumed with the composition, and not calculated, so they need not be this structure's. Against them the mean Bader charges are Ra +1.56 for +2 (78%), Ho +1.82 for +3 (61%), In +1.14 for +3 (38%) and I -0.56 for -1 (56%).

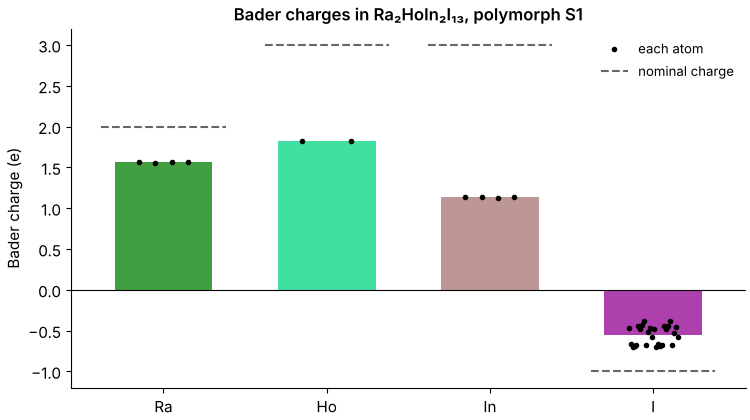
The Bader charge of each atom (dots) and each element's mean (bars), with the assumed nominal charges (dashed).

Neighbours are pairs with no third atom in the sphere that they span, and within 1.2 times either atom's nearest distance, with each distance scaled by the two covalent radii. A contact with under a fifth of the density of the densest one between the same elements is left out, as is one whose line dips twice. Along each pair's straight line the density of all electrons was interpolated, and its least value found. That lies close to the bond critical point of an unbent bond. It is low where closed shells touch, and higher where electrons are shared. Its place divides the distance into two radii.

| Pair | Distance (Å) | In the cell | Least density (e/Å³) | First radius (Å) | Second radius (Å) |
| --- | --- | --- | --- | --- | --- |
| In4–I22 | 2.679 | 1 | 0.443 | 1.23 | 1.45 |
| In2–I9 | 2.680 | 1 | 0.443 | 1.23 | 1.45 |
| In3–I8 | 2.717 | 1 | 0.416 | 1.25 | 1.47 |
| In1–I6 | 2.719 | 1 | 0.414 | 1.25 | 1.47 |
| In3–I19 | 2.722 | 1 | 0.411 | 1.25 | 1.47 |
| In1–I21 | 2.725 | 1 | 0.409 | 1.25 | 1.47 |
| In1–I25 | 2.733 | 1 | 0.404 | 1.26 | 1.48 |
| In3–I12 | 2.737 | 1 | 0.401 | 1.26 | 1.48 |
| In4–I1 | 2.745 | 1 | 0.395 | 1.26 | 1.48 |
| In2–I7 | 2.752 | 1 | 0.390 | 1.27 | 1.49 |
| In2–I14 | 2.755 | 1 | 0.389 | 1.27 | 1.49 |
| In4–I20 | 2.756 | 1 | 0.388 | 1.27 | 1.49 |
| In3–I24 | 2.801 | 1 | 0.351 | 1.26 | 1.54 |
| In1–I11 | 2.805 | 1 | 0.349 | 1.26 | 1.54 |
| In2–I13 | 2.832 | 1 | 0.334 | 1.27 | 1.56 |
| In4–I26 | 2.841 | 1 | 0.329 | 1.28 | 1.56 |
| Ho2–I16 | 2.932 | 1 | 0.307 | 1.35 | 1.58 |
| Ho1–I2 | 2.939 | 1 | 0.303 | 1.35 | 1.59 |
| Ho1–I10 | 2.948 | 1 | 0.296 | 1.36 | 1.59 |
| Ho2–I23 | 2.955 | 1 | 0.293 | 1.36 | 1.60 |
| Ho2–I18 | 2.986 | 1 | 0.275 | 1.37 | 1.61 |
| Ho1–I5 | 2.989 | 1 | 0.273 | 1.37 | 1.61 |
| Ho1–I4 | 2.998 | 1 | 0.270 | 1.38 | 1.62 |
| Ho2–I17 | 2.999 | 1 | 0.269 | 1.38 | 1.62 |
| Ho1–I3 | 3.029 | 1 | 0.255 | 1.39 | 1.64 |
| Ho2–I15 | 3.034 | 1 | 0.254 | 1.40 | 1.64 |
| Ho1–I11 | 3.072 | 1 | 0.228 | 1.38 | 1.69 |
| Ho2–I24 | 3.074 | 1 | 0.227 | 1.38 | 1.69 |
| Ra2–I2 | 3.559 | 1 | 0.122 | 1.71 | 1.85 |
| Ra3–I16 | 3.568 | 1 | 0.120 | 1.71 | 1.86 |
| Ra2–I18 | 3.569 | 1 | 0.119 | 1.71 | 1.86 |
| Ra3–I5 | 3.605 | 1 | 0.112 | 1.73 | 1.87 |
| Ra2–I7 | 3.615 | 1 | 0.110 | 1.74 | 1.88 |
| Ra4–I23 | 3.620 | 1 | 0.109 | 1.74 | 1.88 |
| Ra4–I26 | 3.631 | 1 | 0.105 | 1.74 | 1.89 |
| Ra1–I10 | 3.653 | 1 | 0.103 | 1.75 | 1.90 |
| Ra4–I12 | 3.659 | 1 | 0.102 | 1.76 | 1.90 |
| Ra3–I26 | 3.663 | 1 | 0.098 | 1.76 | 1.90 |
| Ra2–I4 | 3.665 | 1 | 0.101 | 1.76 | 1.91 |
| Ra4–I20 | 3.671 | 1 | 0.101 | 1.76 | 1.91 |
| Ra3–I17 | 3.680 | 1 | 0.098 | 1.77 | 1.91 |
| Ra3–I1 | 3.680 | 1 | 0.099 | 1.77 | 1.91 |
| Ra1–I13 | 3.682 | 1 | 0.097 | 1.77 | 1.91 |
| Ra1–I3 | 3.684 | 1 | 0.094 | 1.77 | 1.92 |
| Ra2–I13 | 3.684 | 1 | 0.094 | 1.77 | 1.92 |
| Ra2–I21 | 3.694 | 1 | 0.094 | 1.77 | 1.92 |
| Ra1–I25 | 3.696 | 1 | 0.096 | 1.77 | 1.92 |
| Ra4–I15 | 3.703 | 1 | 0.091 | 1.78 | 1.93 |
| Ra4–I17 | 3.712 | 1 | 0.093 | 1.78 | 1.93 |
| Ra1–I14 | 3.717 | 1 | 0.093 | 1.78 | 1.93 |
| Ra2–I15 | 3.724 | 1 | 0.087 | 1.79 | 1.94 |
| Ra3–I3 | 3.724 | 1 | 0.087 | 1.79 | 1.94 |
| Ra1–I4 | 3.731 | 1 | 0.090 | 1.79 | 1.94 |
| Ra4–I5 | 3.733 | 1 | 0.087 | 1.79 | 1.94 |
| Ra3–I19 | 3.735 | 1 | 0.088 | 1.79 | 1.94 |
| Ra1–I6 | 3.738 | 1 | 0.089 | 1.79 | 1.94 |
| Ra1–I18 | 3.758 | 1 | 0.083 | 1.80 | 1.95 |
| Ra4–I8 | 3.765 | 1 | 0.085 | 1.81 | 1.96 |
| Ra2–I10 | 3.978 | 1 | 0.057 | 1.87 | 2.11 |
| Ra3–I23 | 4.024 | 1 | 0.053 | 1.89 | 2.13 |
| Ra2–Ho1 | 4.497 | 1 | 0.038 | 2.11 | 2.38 |
| Ra3–Ho2 | 4.512 | 1 | 0.037 | 2.12 | 2.39 |
| Ra1–Ho1 | 4.524 | 1 | 0.036 | 2.13 | 2.40 |
| Ra4–Ho2 | 4.555 | 1 | 0.037 | 2.14 | 2.41 |

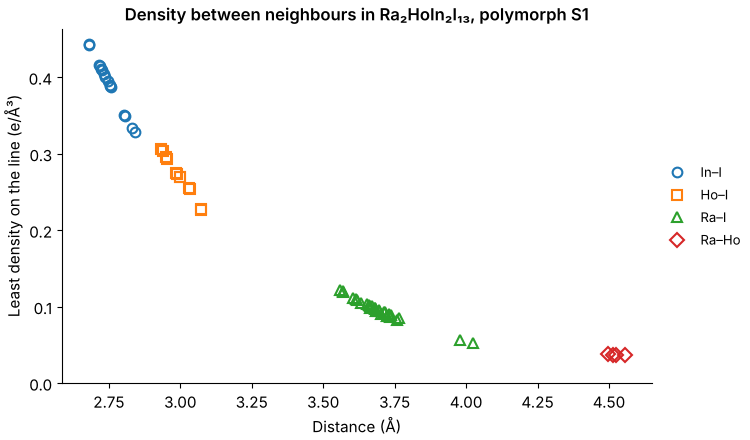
The least electron density on the straight line between each pair of neighbours, against their distance.

This is the density in e/Å³ along the densest contact of each pair of elements, against the share of the way from the first atom to the second.

| Share | In–I, 2.68 Å | Ho–I, 2.93 Å | Ra–I, 3.56 Å | Ra–Ho, 4.50 Å |
| --- | --- | --- | --- | --- |
| 0.15 | 20.4 | 18.2 | 11 | 3.92 |
| 0.20 | 9.79 | 6.17 | 3.14 | 1.35 |
| 0.25 | 3.83 | 2.83 | 1.4 | 0.569 |
| 0.30 | 1.56 | 1.31 | 0.716 | 0.229 |
| 0.35 | 0.77 | 0.635 | 0.364 | 0.0954 |
| 0.40 | 0.512 | 0.378 | 0.195 | 0.0504 |
| 0.45 | 0.445 | 0.308 | 0.13 | 0.0386 |
| 0.50 | 0.462 | 0.33 | 0.126 | 0.0386 |
| 0.55 | 0.532 | 0.407 | 0.163 | 0.0428 |
| 0.60 | 0.66 | 0.538 | 0.243 | 0.0496 |
| 0.65 | 0.877 | 0.738 | 0.38 | 0.0631 |
| 0.70 | 1.36 | 1.08 | 0.603 | 0.109 |
| 0.75 | 2.94 | 2 | 1 | 0.303 |
| 0.80 | 8.81 | 5.71 | 2.25 | 1.08 |
| 0.85 | 25.7 | 19.6 | 8.95 | 3.78 |

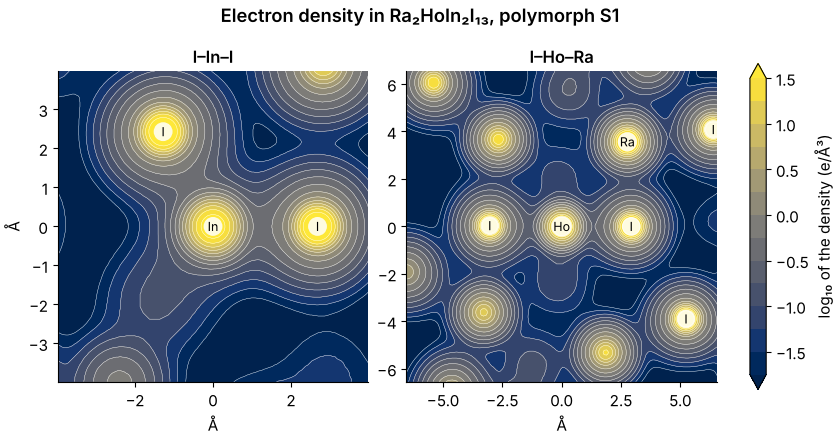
The density of all electrons in planes through I–In–I and I–Ho–Ra, with contours a quarter of a decade apart. Atoms within 0.35 Å of a plane are labelled.

The electron localisation function, ELF, is near 1 where electrons pair, 0.5 in a uniform gas, and near 0 between closed shells. It was found from the smooth valence orbitals on a grid of 70×70×98 points, so it is only qualitative near a nucleus, and means nothing inside the cores. These are its values along the same lines.

| Share | In–I | Ho–I | Ra–I | Ra–Ho |
| --- | --- | --- | --- | --- |
| 0.25 | 0.15 | 0.38 | 0.90 | 0.82 |
| 0.30 | 0.23 | 0.39 | 0.84 | 0.57 |
| 0.35 | 0.23 | 0.31 | 0.66 | 0.15 |
| 0.40 | 0.25 | 0.26 | 0.29 | 0.04 |
| 0.45 | 0.40 | 0.33 | 0.11 | 0.03 |
| 0.50 | 0.63 | 0.56 | 0.17 | 0.04 |
| 0.55 | 0.75 | 0.77 | 0.48 | 0.05 |
| 0.60 | 0.79 | 0.85 | 0.75 | 0.05 |
| 0.65 | 0.79 | 0.86 | 0.85 | 0.03 |
| 0.70 | 0.76 | 0.85 | 0.87 | 0.04 |
| 0.75 | 0.70 | 0.82 | 0.87 | 0.15 |

| Pair | Mean ELF where the density is least |
| --- | --- |
| In–I | 0.42 |
| Ho–I | 0.33 |
| Ra–I | 0.09 |
| Ra–Ho | 0.03 |

Its maxima above 0.6 that lie over 0.45 Å from every nucleus mark bonding pairs, lone pairs, or the closed outer shell of an anion or a cation. One this close to a heavy atom can lie inside its core. In a void with almost no density the function is unreliable. Those over 0.5 Å beyond the nearest atom's covalent radius aren't listed. This is the highest beside each site.

| Nearest site | ELF | Fractional position | Distance (Å) | Next nearest | Its distance (Å) |
| --- | --- | --- | --- | --- | --- |
| I19 | 0.92 | 0.986 0.814 0.347 | 0.99 | In3 | 3.10 |
| I21 | 0.92 | 0.500 0.814 0.847 | 0.97 | In1 | 3.09 |
| I6 | 0.92 | 0.971 0.371 0.929 | 0.97 | In1 | 3.11 |
| I8 | 0.92 | 0.657 0.529 0.520 | 0.98 | In3 | 3.15 |
| I26 | 0.92 | 0.957 0.614 0.602 | 0.95 | In4 | 3.25 |
| I13 | 0.92 | 0.957 0.114 0.112 | 1.01 | In2 | 3.18 |
| I14 | 0.92 | 0.414 0.100 0.122 | 0.98 | In2 | 3.12 |
| I20 | 0.92 | 0.986 0.171 0.622 | 0.97 | In4 | 3.06 |
| I24 | 0.92 | 0.500 0.386 0.184 | 1.00 | In3 | 3.17 |
| I1 | 0.92 | 0.457 0.657 0.663 | 1.02 | In4 | 3.19 |
| I11 | 0.92 | 0.757 0.143 0.684 | 0.98 | In1 | 3.18 |
| I9 | 0.92 | 0.100 0.171 0.337 | 1.01 | In2 | 3.07 |
| I22 | 0.92 | 0.114 0.686 0.837 | 0.97 | In4 | 3.08 |
| I7 | 0.92 | 0.957 0.671 0.163 | 1.01 | In2 | 3.14 |
| I25 | 0.92 | 0.929 0.943 0.704 | 0.99 | In1 | 3.06 |
| I12 | 0.92 | 0.729 0.243 0.204 | 0.98 | In3 | 3.06 |
| Ra3 | 0.91 | 0.286 0.800 0.449 | 0.83 | I23 | 3.20 |
| Ra4 | 0.91 | 0.786 0.186 0.418 | 0.83 | I15 | 3.26 |
| Ra1 | 0.91 | 0.214 0.100 0.929 | 0.85 | I14 | 3.15 |
| Ra2 | 0.91 | 0.600 0.614 0.949 | 0.89 | I10 | 3.10 |
| I5 | 0.91 | 0.400 0.214 0.541 | 0.97 | I8 | 3.42 |
| I18 | 0.91 | 0.286 0.600 0.041 | 0.97 | I6 | 3.40 |
| I3 | 0.91 | 0.314 0.914 0.765 | 0.96 | Ho1 | 3.49 |
| I15 | 0.91 | 0.814 0.914 0.265 | 0.99 | Ho2 | 3.54 |
| I17 | 0.90 | 0.671 0.800 0.469 | 0.97 | Ho2 | 3.59 |
| I2 | 0.90 | 0.729 0.557 0.735 | 0.99 | Ho1 | 3.43 |
| I4 | 0.90 | 0.614 0.243 0.969 | 0.98 | Ho1 | 3.61 |
| I16 | 0.90 | 0.143 0.471 0.235 | 0.97 | Ho2 | 3.36 |
| I23 | 0.90 | 0.314 0.900 0.245 | 0.98 | In2 | 3.05 |
| I10 | 0.90 | 0.300 0.386 0.745 | 0.96 | In4 | 3.05 |

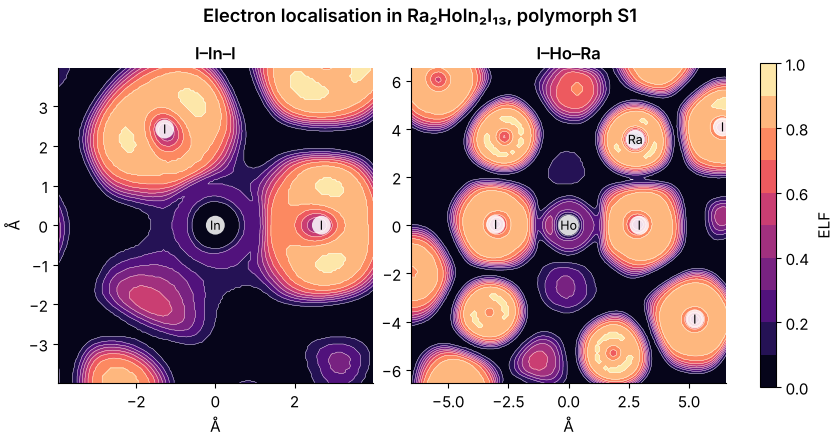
The electron localisation function of the valence electrons in planes through I–In–I and I–Ho–Ra. Atoms within 0.35 Å of a plane are labelled, and values inside their cores mean nothing. Any specks or ragged edges where the density is low are numerical noise.

VASP averages an electron's electrostatic energy in the smooth density over a small sphere round each nucleus. Between atoms of one element, a lower energy tends to bind the core electrons more tightly. It isn't a core level, which also feels exchange and correlation, and the true shape of the atom's own shells inside its sphere. So calculated core levels can split by more or less. These are VASP's values in eV, with the atoms in order of atomic number.

```
 average (electrostatic) potential at core
       1 -82.7529       2 -82.5644       3 -82.7426       4 -82.5806       5 -98.5784
       6 -97.9824       7 -98.2548       8 -98.4061       9 -98.4509      10 -98.6139
      11 -98.5691      12 -98.5927      13 -98.2180      14 -98.3130      15 -98.9326
      16 -98.6277      17 -98.7553      18 -98.5596      19 -98.1875      20 -98.0231
      21 -98.3893      22 -98.4626      23 -98.7566      24 -98.5791      25 -98.7586
      26 -98.2278      27 -98.2795      28 -98.9468      29 -98.6334      30 -98.7829
      31 -39.7945      32 -39.7903      33 -65.1195      34 -64.9120      35 -65.0058
      36 -65.0327
```

| Site | Energy at the core (eV) | Below the element's mean (eV) | Madelung potential of the Bader charges (V) | Of the nominal charges (V) |
| --- | --- | --- | --- | --- |
| Ra1 | -65.120 | +0.10 | -8.09 | -10.87 |
| Ra2 | -64.912 | -0.11 | -8.14 | -10.99 |
| Ra3 | -65.006 | -0.01 | -8.09 | -10.86 |
| Ra4 | -65.033 | +0.02 | -8.21 | -11.09 |
| Ho1 | -39.794 | 0.00 | -10.90 | -17.86 |
| Ho2 | -39.790 | 0.00 | -10.94 | -17.89 |
| In1 | -82.753 | +0.09 | -7.85 | -19.12 |
| In2 | -82.564 | -0.10 | -8.35 | -19.79 |
| In3 | -82.743 | +0.08 | -7.85 | -19.12 |
| In4 | -82.581 | -0.08 | -8.32 | -19.77 |
| I1 | -98.578 | +0.08 | +3.11 | +7.52 |
| I2 | -97.982 | -0.51 | +5.21 | +7.63 |
| I3 | -98.255 | -0.24 | +6.07 | +8.60 |
| I4 | -98.406 | -0.09 | +6.03 | +8.67 |
| I5 | -98.451 | -0.04 | +5.67 | +7.62 |
| I6 | -98.614 | +0.12 | +2.77 | +7.15 |
| I7 | -98.569 | +0.07 | +3.19 | +7.60 |
| I8 | -98.593 | +0.10 | +2.71 | +7.08 |
| I9 | -98.218 | -0.28 | +1.54 | +5.89 |
| I10 | -98.313 | -0.18 | +5.90 | +8.76 |
| I11 | -98.933 | +0.44 | +5.09 | +10.48 |
| I12 | -98.628 | +0.13 | +3.19 | +7.64 |
| I13 | -98.755 | +0.26 | +5.06 | +9.53 |
| I14 | -98.560 | +0.06 | +3.13 | +7.30 |
| I15 | -98.188 | -0.31 | +5.93 | +8.42 |
| I16 | -98.023 | -0.47 | +5.26 | +7.72 |
| I17 | -98.389 | -0.11 | +6.03 | +8.64 |
| I18 | -98.463 | -0.03 | +5.69 | +7.68 |
| I19 | -98.757 | +0.26 | +3.08 | +7.69 |
| I20 | -98.579 | +0.08 | +3.15 | +7.32 |
| I21 | -98.759 | +0.26 | +3.10 | +7.71 |
| I22 | -98.228 | -0.27 | +1.56 | +5.94 |
| I23 | -98.279 | -0.22 | +5.85 | +8.69 |
| I24 | -98.947 | +0.45 | +5.12 | +10.54 |
| I25 | -98.633 | +0.14 | +3.18 | +7.65 |
| I26 | -98.783 | +0.29 | +5.17 | +9.60 |

The Madelung potentials are Ewald sums over point charges at the other nuclei. A higher one binds electrons more tightly, but it leaves out the atom's own charge and the shapes of its neighbours, so it need not follow small shifts. Their energy, E = ½ Σ qV, is -2.69 eV per atom with the Bader charges and -8.85 with the nominal ones.

## Elastic constants of Ra2HoIn2I13, polymorph S1

The elastic tensor says how hard the crystal is to deform in each way, and so whether it is mechanically stable, how stiff a polycrystal or a film of it would be, and how fast sound travels in it. It is found here by straining the cell a little, relaxing the atoms and reading the stress.

### The set-up

The calculations are in VASP, with the projector augmented-wave method, plane waves up to 600 eV and r²SCAN+rVV10. The cell has 36 atoms, and its k-mesh is 2×2×1, centred on Γ. There is no spin polarisation or spin–orbit coupling. The 4f electrons of Ho are frozen in the core, as in the trivalent ion, so any moment of theirs, its coupling to strain and any change of valence are left out. Every distorted cell keeps that mesh and the same Fourier grids, of which the finer is 180×180×240, so that the errors of the grids cancel between cells. VASP calculates one fixed geometry at a time, which is called a point, and a quasi-Newton optimiser outside it moves the atoms between points, with a first guess at the curvatures that it corrects as it goes. The first point of a run starts from rough orbitals in PBE.

These settings move the minimum a little, so the cell was relaxed again, from where an earlier relaxation had ended, and then the atoms alone. The points' volumes were 1693.10, 1659.45, 1688.34, 1689.54, 1690.95, 1690.44, 1690.44, 1690.44, 1690.44, 1690.44, 1690.44, 1690.44, 1690.44, 1690.44, 1690.44, 1690.44 and 1690.44 Å³. The second is a deliberate change, which tests the stress against the energy. A soft crystal's stress depends strongly on where its atoms sit, so the limit on forces is 3 meV/Å, or 6 after eight points. VASP's input for the last of these points was:

```
ENCUT = 600
PREC = Normal
LASPH = True
GGA_COMPAT = False
LMAXMIX = 6
LREAL = False
ISIF = 2
ALGO = Normal
EDIFF = 1.8e-06
NELM = 100
NELMIN = 14
NBANDS = 179
ISMEAR = 0
SIGMA = 0.03
NGXF = 180
NGYF = 180
NGZF = 240
NGX = 72
NGY = 72
NGZ = 100
AMIX = 0.4
AMIX_MAG = 0.6
BMIX_MAG = 0.3
AMIN = 0.1
METAGGA = R2SCAN
LUSE_VDW = True
IVDW_NL = 2
BPARAM = 11.95
CPARAM = 0.0093
```

At the first point the electrons settled in these cycles, whose columns are the step, the energy in eV, its change, the change of the band energy, the number of evaluations, and the residuals of the orbitals and of the density:

```
DAV:   1    -0.108960506752E+04   -0.10896E+04   -0.10299E+01  2616   0.136E+01    0.618E+00
DAV:   2    -0.108954916711E+04    0.55900E-01   -0.89607E-01  2880   0.909E+00    0.460E+00
DAV:   3    -0.108953124889E+04    0.17918E-01   -0.26401E-01  2880   0.317E+00    0.250E+00
DAV:   4    -0.108953519006E+04   -0.39412E-02   -0.72445E-02  2880   0.219E+00    0.109E+00
DAV:   5    -0.108953647394E+04   -0.12839E-02   -0.15304E-02  2880   0.994E-01    0.792E-01
DAV:   6    -0.108953609011E+04    0.38383E-03   -0.40702E-03  2880   0.565E-01    0.443E-01
DAV:   7    -0.108953597568E+04    0.11443E-03   -0.38271E-03  2880   0.366E-01    0.347E-01
DAV:   8    -0.108953601268E+04   -0.36994E-04   -0.11074E-03  2880   0.266E-01    0.124E-01
DAV:   9    -0.108953604806E+04   -0.35386E-04   -0.34307E-04  2880   0.119E-01    0.122E-01
DAV:  10    -0.108953606307E+04   -0.15012E-04   -0.14800E-04  2808   0.895E-02    0.123E-01
DAV:  11    -0.108953606956E+04   -0.64811E-05   -0.64028E-05  1896   0.523E-02    0.123E-01
DAV:  12    -0.108953606623E+04    0.33244E-05   -0.39867E-05  1936   0.558E-02    0.122E-01
DAV:  13    -0.108953626629E+04   -0.20006E-03   -0.58356E-04  2656   0.212E-01    0.446E-01
DAV:  14    -0.108953614139E+04    0.12490E-03   -0.28553E-04  2592   0.148E-01    0.275E-01
DAV:  15    -0.108953612800E+04    0.13387E-04   -0.44322E-05  2488   0.331E-02    0.267E-01
DAV:  16    -0.108953612362E+04    0.43799E-05   -0.52076E-06  1320   0.324E-02    0.262E-01
DAV:  17    -0.108953622205E+04   -0.98423E-04   -0.19677E-03  2680   0.270E-01    0.506E-01
DAV:  18    -0.108953625078E+04   -0.28737E-04   -0.12692E-03  2704   0.193E-01    0.476E-01
DAV:  19    -0.108953613759E+04    0.11319E-03   -0.11462E-04  2816   0.625E-02    0.377E-01
DAV:  20    -0.108953609450E+04    0.43087E-04   -0.10806E-04  2608   0.418E-02    0.283E-01
DAV:  21    -0.108953608655E+04    0.79492E-05   -0.14052E-05  1688   0.286E-02    0.242E-01
DAV:  22    -0.108953607395E+04    0.12604E-04   -0.14017E-05  1584   0.241E-02    0.198E-01
DAV:  23    -0.108953606326E+04    0.10684E-04   -0.36099E-05  1968   0.272E-02    0.153E-01
DAV:  24    -0.108953606007E+04    0.31983E-05   -0.17155E-05  1832   0.226E-02    0.119E-01
DAV:  25    -0.108953605800E+04    0.20671E-05   -0.77649E-06  1320   0.226E-02    0.881E-02
DAV:  26    -0.108953605722E+04    0.77830E-06   -0.29942E-06  1136   0.185E-02
```

For each point the next listing has VASP's last cycle, its energy in eV and its stress, and then the largest force. The stress is in kbar, in the order xx, yy, zz, xy, yz, zx, and is positive in compression. Below, stresses are multiplied by −0.1, to be in GPa and positive in tension, and are put in the order xx, yy, zz, yz, xz, xy.

```
point 1
DAV:  26    -0.108953605722E+04    0.77830E-06   -0.29942E-06  1136   0.185E-02
   1 F= -.10895361E+04 E0= -.10895361E+04  d E =-.837894E-23
  in kB      -0.07010    -0.68116    -0.78421     0.07153     0.13761    -0.20857
  largest force 100.2 meV/Å
point 2
DAV:  14    -0.108951786617E+04    0.36571E-06   -0.33468E-06  1320   0.223E-02
   1 F= -.10895179E+04 E0= -.10895179E+04  d E =-.173798E-18
  in kB       1.84637     1.13318     1.11609     0.07656     0.08014    -0.18609
  largest force 115.5 meV/Å
point 3
DAV:  21    -0.108954740389E+04    0.31113E-06   -0.17753E-06  1104   0.224E-02
   1 F= -.10895474E+04 E0= -.10895474E+04  d E =-.135017E-15
  in kB      -0.33163    -0.13526    -0.08125    -0.00159    -0.11815    -0.06027
  largest force 45.5 meV/Å
point 4
DAV:  16    -0.108954975562E+04    0.23066E-06   -0.10962E-06  1056   0.173E-02
   1 F= -.10895498E+04 E0= -.10895498E+04  d E =-.423659E-13
  in kB      -0.28186    -0.23480    -0.18390     0.00619     0.18176     0.30136
  largest force 60.4 meV/Å
point 5
DAV:  13    -0.108954704423E+04   -0.11092E-05   -0.99265E-06  1368   0.327E-02
   1 F= -.10895470E+04 E0= -.10895470E+04  d E =-.237550E-11
  in kB      -0.07950    -0.18145    -0.39291    -0.07184    -0.10351    -0.16423
  largest force 45.2 meV/Å
point 6
DAV:  11    -0.108955060919E+04   -0.12350E-05   -0.10463E-05  1608   0.308E-02
   1 F= -.10895506E+04 E0= -.10895506E+04  d E =-.211129E-11
  in kB      -0.19177    -0.21701    -0.27120     0.00555    -0.04286    -0.10358
  largest force 13.5 meV/Å
point 7
DAV:   5    -0.108955060987E+04   -0.10817E-06   -0.11565E-06  1056   0.149E-02
   1 F= -.10895506E+04 E0= -.10895506E+04  d E =-.289040E-11
  in kB      -0.19578    -0.21897    -0.27450     0.00469    -0.04345    -0.10253
  largest force 13.1 meV/Å
point 8
DAV:  11    -0.108955056536E+04   -0.11096E-05   -0.88675E-06  1368   0.295E-02
   1 F= -.10895506E+04 E0= -.10895506E+04  d E =-.108284E-10
  in kB      -0.27052    -0.14856    -0.32920    -0.01137    -0.04512    -0.08086
  largest force 16.7 meV/Å
point 9
DAV:  10    -0.108955080921E+04   -0.11579E-05   -0.83483E-06  1416   0.339E-02
   1 F= -.10895508E+04 E0= -.10895508E+04  d E =-.131295E-10
  in kB      -0.24202    -0.21959    -0.30591     0.02257    -0.03947    -0.07343
  largest force 7.0 meV/Å
point 10
DAV:   9    -0.108955077665E+04    0.73233E-07   -0.54382E-06  1272   0.275E-02
   1 F= -.10895508E+04 E0= -.10895508E+04  d E =-.281799E-31
  in kB      -0.23920    -0.16103    -0.27798     0.00105    -0.03631    -0.08549
  largest force 8.9 meV/Å
point 11
DAV:  14    -0.108955080269E+04   -0.50590E-07   -0.58220E-07   912   0.113E-02
   1 F= -.10895508E+04 E0= -.10895508E+04  d E =-.510577E-31
  in kB      -0.24507    -0.19341    -0.29619     0.01383    -0.03474    -0.07518
  largest force 8.1 meV/Å
point 12
DAV:  14    -0.108955082689E+04   -0.74371E-07   -0.49588E-07   888   0.114E-02
   1 F= -.10895508E+04 E0= -.10895508E+04  d E =-.161994E-30
  in kB      -0.25199    -0.18990    -0.31325     0.01111    -0.04083    -0.07828
  largest force 5.0 meV/Å
point 13
DAV:  14    -0.108955083255E+04   -0.17749E-06   -0.49948E-07   864   0.996E-03
   1 F= -.10895508E+04 E0= -.10895508E+04  d E =-.153302E-30
  in kB      -0.25376    -0.20109    -0.30007     0.01121    -0.03298    -0.07460
  largest force 7.1 meV/Å
point 14
DAV:  14    -0.108955083633E+04   -0.54097E-07   -0.58608E-07   816   0.118E-02
   1 F= -.10895508E+04 E0= -.10895508E+04  d E =-.270264E-30
  in kB      -0.25140    -0.19865    -0.30450     0.01271    -0.03451    -0.07845
  largest force 4.5 meV/Å
point 15
DAV:  14    -0.108955081985E+04   -0.10818E-06   -0.45337E-07   912   0.899E-03
   1 F= -.10895508E+04 E0= -.10895508E+04  d E =-.574983E-30
  in kB      -0.24594    -0.20912    -0.32582     0.01965    -0.03600    -0.07708
  largest force 7.4 meV/Å
point 16
DAV:  14    -0.108955083746E+04   -0.23538E-07   -0.42539E-07   792   0.128E-02
   1 F= -.10895508E+04 E0= -.10895508E+04  d E =-.512314E-30
  in kB      -0.24816    -0.19948    -0.30757     0.01187    -0.03909    -0.07852
  largest force 3.8 meV/Å
point 17
DAV:  14    -0.108955083789E+04   -0.95060E-08   -0.11055E-07   768   0.597E-03
   1 F= -.10895508E+04 E0= -.10895508E+04  d E =-.648542E-30
  in kB      -0.24973    -0.20114    -0.30892     0.01170    -0.03897    -0.07847
  largest force 3.0 meV/Å
```

The last point's cell, and its atoms' positions in Å and forces in eV/Å, follow. The atoms are in the order 4 In, 26 I, 2 Ho and 4 Ra.

```
  volume of cell :     1690.44
      direct lattice vectors                 reciprocal lattice vectors
   -11.336368813 -0.002185276 -0.004647237    -0.088213150 -0.043650312  0.024141835
     5.027377991-10.158520429  0.002413197     0.000000851 -0.098428609  0.044208262
     0.754853488  6.592324849 14.677634755    -0.000027930  0.000002362  0.068131244

 POSITION                                       TOTAL-FORCE (eV/Angst)
 -----------------------------------------------------------------------------------
     -7.95982      5.13094     12.34539        -0.000261      0.000385      0.000438
      3.58500     -8.86045      2.35574        -0.000086     -0.000254     -0.000613
     -5.72581     -3.08518      5.01291         0.001166     -0.000240      0.000113
      1.33833     -0.65382      9.69279        -0.000113     -0.000544     -0.000163
     -0.88107     -2.06084      8.88928        -0.000183      0.000341     -0.000133
     -5.25197     -0.15993     11.45603         0.000027      0.000103     -0.000081
      2.17595     -4.90199     10.76320        -0.000186     -0.000004     -0.000565
     -4.39548      3.19628     13.94719        -0.000087      0.000029     -0.000241
     -3.72405      2.05514      8.11966         0.000171     -0.000156     -0.000054
     -8.67767      3.15585     14.06775        -0.000050      0.000145     -0.000079
     -7.47573     -6.24924      1.54826         0.000045      0.000133     -0.000005
     -4.27134     -1.56670      6.73412         0.000269     -0.000376      0.000115
     -0.99368      0.73068      4.93397        -0.000071     -0.000182     -0.000046
     -1.34237      1.37481     11.67574         0.000227      0.000518      0.000197
     -6.68805      3.75343     10.26397         0.000161      0.000152     -0.000250
     -7.44064     -1.37233      3.74284         0.000011     -0.000213     -0.000246
    -10.71542      0.01174      0.88678        -0.000023      0.000160     -0.000387
     -3.59949      0.17788      1.05416         0.000162     -0.000280     -0.000244
     -3.57640     -7.72191      3.42859         0.000057      0.000107      0.000076
      0.21425     -3.16622      4.11166        -0.000363     -0.000170     -0.000468
     -2.40667     -5.41614      6.61163         0.000179      0.000591     -0.000166
     -1.09444     -5.52342      0.78296        -0.000165      0.000217      0.000195
     -6.82026     -5.41167      5.90849        -0.000200      0.000236      0.000034
      1.38679      1.77562      8.39356         0.000347      0.000217     -0.000268
     -1.33340     -3.01384     13.24197        -0.000082      0.000062      0.000010
      2.05247     -0.80217     12.27168         0.000248     -0.000158     -0.000051
      0.57597     -7.34768      4.33631         0.000088      0.000116      0.000295
     -3.93489     -3.62090      2.92663         0.000252     -0.000046     -0.000150
     -5.22664     -4.25166     11.07328        -0.000124     -0.000140     -0.000171
     -7.93214     -1.93800      8.22753        -0.000121     -0.000136     -0.000233
     -4.01007      2.47120     11.06324         0.000180      0.000692     -0.000579
     -1.59413     -5.44729      3.72579         0.000039      0.000200      0.000156
     -0.87390      4.34344     13.73180        -0.000705     -0.001549      0.000937
     -3.51867     -0.31003     14.55983        -0.000601     -0.001686      0.002288
      1.12308     -4.64175      7.22035        -0.002045      0.001972     -0.000846
     -6.89707      1.07856      6.39637         0.001835     -0.000243      0.001185
 -----------------------------------------------------------------------------------
    total drift:                                0.000369     -0.000396      0.003711
```

This is the unstrained structure of polymorph S1. Reduced by its symmetry, with the conventional cell in Å and degrees and one atom of each site, it is:

```
P1; a 11.334, b 11.336, c 16.092, α 110.2, β 92.6, γ 116.3
Ra 0.244 0.283 0.064
Ra 0.682 0.683 0.008
Ra 0.284 0.786 0.508
Ra 0.741 0.280 0.564
Ho 0.492 0.759 0.246
Ho 0.447 0.214 0.746
In 0.199 0.935 0.159
In 0.816 0.967 0.840
In 0.184 0.419 0.658
In 0.833 0.484 0.340
I 0.990 0.777 0.394
I 0.742 0.966 0.219
I 0.225 0.549 0.267
I 0.352 0.635 0.050
I 0.603 0.882 0.447
I 0.353 0.009 0.041
I 0.578 0.864 0.894
I 0.993 0.149 0.541
I 0.810 0.839 0.664
I 0.585 0.545 0.204
I 0.385 0.974 0.301
I 0.045 0.551 0.745
I 0.977 0.905 0.939
I 0.957 0.263 0.928
I 0.678 0.502 0.766
I 0.213 0.938 0.720
I 0.375 0.158 0.549
I 0.525 0.303 0.947
I 0.391 0.578 0.597
I 0.624 0.431 0.428
I 0.980 0.667 0.098
I 0.785 0.314 0.164
I 0.620 0.079 0.705
I 0.286 0.376 0.801
I 0.153 0.159 0.245
I 0.994 0.422 0.439
Ra has 8 I at 3.56–3.99 Å; Ho has 6 I at 2.94–3.07 Å; In has 4 I at 2.68–2.84 Å.
```

Tensors and directions refer to the frame that has x along b and y in the plane of a and b. In it the conventional cell's vectors, in Å, are:

```
a = 5.0274 -10.1585 0.0024
b = -11.3364 -0.0022 -0.0046
c = 5.5541 3.5684 -14.6754
```

### The strained cells

Hooke's law in Voigt's notation is σ = C ε, where the indices 1 to 6 stand for xx, yy, zz, yz, xz and xy, and a shear is the engineering strain, twice the tensor's entry. The symmetry of this cell leaves 21 independent constants. Each strain gives six stresses, and 6 strains fix them all. Each is taken with both signs, and half the difference of the two stresses is used, which cancels the stress at rest and the term of second order. In each run the first point has the atoms carried along by the strain, and the later ones relax them at a fixed cell. The last geometry is calculated again, from its own orbitals, since the stress settles later than the energy. The forces' change between such repeats is their noise, and can take them a little over the limit.

Strain 1 is ε₁ = 1%.

```
point 1
DAV:  14    -0.108952878439E+04   -0.82780E-06   -0.73790E-06  1248   0.244E-02
   1 F= -.10895288E+04 E0= -.10895288E+04  d E =-.988560E-12
  in kB      -4.31982    -1.89366    -1.72205    -0.03076    -0.18399    -0.27785
  largest force 131.4 meV/Å
point 2
DAV:  16    -0.108954236143E+04   -0.11565E-05   -0.16556E-06  1056   0.215E-02
   1 F= -.10895424E+04 E0= -.10895424E+04  d E =-.113898E-26
  in kB      -0.96212    -0.83875    -0.84202    -0.19798    -0.00821    -0.11645
  largest force 40.4 meV/Å
point 3
DAV:  11    -0.108954354047E+04   -0.11084E-05   -0.12416E-05  1536   0.368E-02
   1 F= -.10895435E+04 E0= -.10895435E+04  d E =-.836006E-23
  in kB      -1.32299    -0.82981    -0.77003    -0.13045    -0.04470    -0.05767
  largest force 21.9 meV/Å
point 4
DAV:  11    -0.108954389094E+04   -0.10730E-05   -0.10035E-05  1536   0.323E-02
   1 F= -.10895439E+04 E0= -.10895439E+04  d E =-.159912E-20
  in kB      -1.62640    -0.88078    -0.91145    -0.14645    -0.03913    -0.11997
  largest force 12.7 meV/Å
point 5
DAV:  14    -0.108954400667E+04   -0.11229E-06   -0.89620E-07   960   0.146E-02
   1 F= -.10895440E+04 E0= -.10895440E+04  d E =-.270768E-22
  in kB      -1.50598    -0.95418    -0.92159    -0.12646    -0.03195    -0.10415
  largest force 10.3 meV/Å
point 6
DAV:  14    -0.108954406269E+04   -0.66488E-07   -0.66135E-07   960   0.104E-02
   1 F= -.10895441E+04 E0= -.10895441E+04  d E =-.523909E-21
  in kB      -1.48127    -0.87384    -0.88393    -0.15445    -0.05296    -0.10660
  largest force 6.4 meV/Å
point 7
DAV:  14    -0.108954407190E+04   -0.98527E-07   -0.52358E-07   912   0.117E-02
   1 F= -.10895441E+04 E0= -.10895441E+04  d E =-.298281E-20
  in kB      -1.49884    -0.89557    -0.89383    -0.13885    -0.03505    -0.10556
  largest force 6.4 meV/Å
point 8
DAV:  14    -0.108954407967E+04   -0.78435E-08   -0.53938E-07   864   0.113E-02
   1 F= -.10895441E+04 E0= -.10895441E+04  d E =-.741082E-19
  in kB      -1.51333    -0.89901    -0.89315    -0.14387    -0.03748    -0.10581
  largest force 5.9 meV/Å
point 9
DAV:  14    -0.108954407920E+04   -0.65520E-07   -0.55189E-07   864   0.890E-03
   1 F= -.10895441E+04 E0= -.10895441E+04  d E =-.841433E-18
  in kB      -1.48929    -0.89568    -0.89363    -0.14731    -0.04933    -0.11109
  largest force 9.0 meV/Å
point 10
DAV:  14    -0.108954408899E+04   -0.45384E-07   -0.47257E-07   864   0.970E-03
   1 F= -.10895441E+04 E0= -.10895441E+04  d E =-.126530E-16
  in kB      -1.48573    -0.88747    -0.88731    -0.14520    -0.04149    -0.10862
  largest force 6.6 meV/Å
point 11
DAV:  14    -0.108954408550E+04   -0.18055E-07   -0.38204E-07   864   0.110E-02
   1 F= -.10895441E+04 E0= -.10895441E+04  d E =-.228664E-15
  in kB      -1.50207    -0.88520    -0.88598    -0.14308    -0.03899    -0.11066
  largest force 6.5 meV/Å
point 12
DAV:  14    -0.108954408928E+04   -0.34455E-07   -0.37185E-07   864   0.101E-02
   1 F= -.10895441E+04 E0= -.10895441E+04  d E =-.373553E-14
  in kB      -1.50432    -0.89358    -0.89262    -0.14348    -0.03581    -0.10770
  largest force 5.4 meV/Å
point 13
DAV:  14    -0.108954408955E+04   -0.12249E-07   -0.11868E-07   816   0.616E-03
   1 F= -.10895441E+04 E0= -.10895441E+04  d E =-.422983E-13
  in kB      -1.50273    -0.89193    -0.89100    -0.14343    -0.03594    -0.10778
  largest force 3.5 meV/Å
```

The last point's cell, positions and forces are:

```
  volume of cell :     1707.34
      direct lattice vectors                 reciprocal lattice vectors
   -11.449732500 -0.002185300 -0.004647200    -0.087339753 -0.043650313  0.024141835
     5.077651800-10.158520400  0.002413200     0.000000843 -0.098428609  0.044208262
     0.762402000  6.592324800 14.677634800    -0.000027653  0.000002363  0.068131243

 POSITION                                       TOTAL-FORCE (eV/Angst)
 -----------------------------------------------------------------------------------
     -8.05422      5.13048     12.34957         0.000100     -0.000483     -0.000480
      3.62745     -8.86055      2.34353        -0.000831      0.001188      0.001103
     -5.76727     -3.09579      5.02904         0.000281      0.000418     -0.000279
      1.36153     -0.65693      9.67290         0.000190      0.000588      0.000332
     -0.85262     -2.06033      8.84862        -0.000018      0.000310     -0.000059
     -5.33190     -0.14022     11.48969        -0.000199      0.000679     -0.000267
      2.20507     -4.91016     10.74911         0.000156      0.000341      0.000052
     -4.41929      3.21551     13.95993         0.000038      0.000257     -0.000027
     -3.80005      2.05735      8.12761         0.000056     -0.000192      0.000167
     -8.77692      3.15566     14.07057        -0.000076     -0.000034     -0.000158
     -7.53584     -6.24362      1.55704         0.000050      0.000090      0.000189
     -4.32961     -1.57468      6.76239        -0.000020      0.000046     -0.000040
     -1.03258      0.72889      4.92654         0.000039     -0.000248      0.000007
     -1.39699      1.36087     11.66552        -0.000661      0.000219     -0.000305
     -6.74357      3.77131     10.28193         0.000466      0.000057     -0.000274
     -7.49889     -1.39644      3.76001         0.000009     -0.000403     -0.000174
    -10.83159      0.01626      0.88200         0.000052     -0.000096     -0.000073
     -3.60265      0.17794      1.03296        -0.000114      0.000174     -0.000044
     -3.59716     -7.72664      3.43744         0.000084      0.000104      0.000053
      0.21206     -3.17148      4.09107         0.000271     -0.000508     -0.000058
     -2.39463     -5.41361      6.61749         0.000424      0.000103     -0.000222
     -1.13379     -5.51591      0.77676         0.000114      0.000000     -0.000402
     -6.87004     -5.41939      5.92379        -0.000143      0.000139      0.000272
      1.42834      1.78011      8.38939        -0.000470      0.000258      0.000366
     -1.38377     -3.00678     13.24521        -0.000058      0.000214     -0.000076
      2.04003     -0.79675     12.26089        -0.000160      0.000139     -0.000123
      0.56498     -7.35331      4.32572        -0.000237     -0.000655      0.000242
     -3.96272     -3.61989      2.95103         0.000195     -0.000182      0.000217
     -5.26903     -4.25585     11.06707         0.000039      0.000047     -0.000043
     -8.01055     -1.94202      8.22757         0.000127      0.000357     -0.000030
     -4.06399      2.47868     11.07659         0.000932      0.000198     -0.000292
     -1.60859     -5.44968      3.72644        -0.000279      0.000294      0.000374
     -0.87539      4.33819     13.70868         0.000715     -0.002283      0.001047
     -3.56362     -0.29950     14.57452         0.000326     -0.001207     -0.000052
      1.15754     -4.64532      7.19144         0.000367     -0.000621      0.002028
     -6.95828      1.07602      6.40141        -0.001764      0.000691     -0.002972
 -----------------------------------------------------------------------------------
    total drift:                               -0.001581     -0.000814      0.003561
```

Strain 1 reversed is ε₁ = −1%.

```
point 1
DAV:  17    -0.108952788153E+04    0.14535E-05   -0.45499E-06  1328   0.266E-02
   1 F= -.10895279E+04 E0= -.10895279E+04  d E =-.203643E-26
  in kB       4.10548     1.58572     1.18742     0.03445     0.11127     0.15170
  largest force 140.0 meV/Å
point 2
DAV:  15    -0.108954189479E+04    0.10528E-05   -0.64457E-06  1408   0.289E-02
   1 F= -.10895419E+04 E0= -.10895419E+04  d E =-.277657E-19
  in kB       0.71329     0.51660     0.26884     0.21421    -0.02698    -0.03895
  largest force 37.5 meV/Å
point 3
DAV:  12    -0.108954312234E+04   -0.75593E-06   -0.80606E-06  1488   0.240E-02
   1 F= -.10895431E+04 E0= -.10895431E+04  d E =-.220046E-16
  in kB       1.09748     0.39521     0.27450     0.21731    -0.00802    -0.09205
  largest force 17.7 meV/Å
point 4
DAV:  11    -0.108954350417E+04   -0.98841E-06   -0.90669E-06  1584   0.316E-02
   1 F= -.10895435E+04 E0= -.10895435E+04  d E =-.599023E-15
  in kB       1.19137     0.54524     0.32186     0.17213    -0.03841    -0.05002
  largest force 11.4 meV/Å
point 5
DAV:  14    -0.108954356362E+04   -0.13064E-06   -0.10693E-06   960   0.192E-02
   1 F= -.10895436E+04 E0= -.10895436E+04  d E =-.255621E-13
  in kB       1.15893     0.54591     0.35589     0.19294    -0.02151    -0.04455
  largest force 8.6 meV/Å
point 6
DAV:  14    -0.108954360410E+04   -0.40553E-07   -0.49397E-07   912   0.121E-02
   1 F= -.10895436E+04 E0= -.10895436E+04  d E =-.650938E-12
  in kB       1.12712     0.52574     0.32860     0.18196    -0.02062    -0.05582
  largest force 6.7 meV/Å
point 7
DAV:  14    -0.108954360752E+04   -0.44038E-07   -0.40809E-07   864   0.972E-03
   1 F= -.10895436E+04 E0= -.10895436E+04  d E =-.558414E-11
  in kB       1.14005     0.52021     0.32774     0.18429    -0.02692    -0.05215
  largest force 6.2 meV/Å
point 8
DAV:  14    -0.108954361994E+04   -0.35740E-07   -0.63548E-07   864   0.103E-02
   1 F= -.10895436E+04 E0= -.10895436E+04  d E =-.686098E-31
  in kB       1.14103     0.53869     0.33218     0.17968    -0.02462    -0.05145
  largest force 5.1 meV/Å
point 9
DAV:  14    -0.108954361993E+04   -0.29400E-06   -0.10002E-06   960   0.143E-02
   1 F= -.10895436E+04 E0= -.10895436E+04  d E =-.451544E-30
  in kB       1.12311     0.55839     0.34091     0.16605    -0.02203    -0.05256
  largest force 5.9 meV/Å
point 10
DAV:  14    -0.108954362071E+04   -0.31676E-07   -0.28124E-07   864   0.780E-03
   1 F= -.10895436E+04 E0= -.10895436E+04  d E =-.262847E-29
  in kB       1.12315     0.55856     0.34132     0.16601    -0.02200    -0.05255
  largest force 4.6 meV/Å
```

The last point's cell, positions and forces are:

```
  volume of cell :     1673.53
      direct lattice vectors                 reciprocal lattice vectors
   -11.223005100 -0.002185300 -0.004647200    -0.089104192 -0.043650312  0.024141836
     4.977104200-10.158520400  0.002413200     0.000000860 -0.098428609  0.044208262
     0.747305000  6.592324800 14.677634800    -0.000028212  0.000002363  0.068131243

 POSITION                                       TOTAL-FORCE (eV/Angst)
 -----------------------------------------------------------------------------------
     -7.86933      5.12872     12.34155         0.000277     -0.000359     -0.000539
      3.53879     -8.85815      2.36702         0.000219     -0.000178      0.000508
     -5.68230     -3.07207      4.99586         0.001102     -0.001632      0.001022
      1.31858     -0.65546      9.71053         0.001242      0.001936      0.001559
     -0.90822     -2.06212      8.92880         0.000923     -0.001920     -0.000505
     -5.16066     -0.18556     11.42023        -0.000110      0.000214     -0.000381
      2.13856     -4.89213     10.77921         0.000463      0.000164     -0.000367
     -4.37377      3.17370     13.93427         0.001186      0.000602      0.000005
     -3.64583      2.05578      8.11181        -0.000184     -0.001759      0.001035
     -8.58327      3.15827     14.07060        -0.000450     -0.000113     -0.000478
     -7.41751     -6.25358      1.53678        -0.000486     -0.000458      0.001203
     -4.20992     -1.55841      6.70520         0.000095      0.000290      0.000868
     -0.95976      0.73380      4.94021         0.000848     -0.000769      0.000483
     -1.28413      1.39645     11.68770         0.000621     -0.003241     -0.001886
     -6.63799      3.72632     10.25065        -0.000267      0.000499     -0.000242
     -7.37807     -1.34383      3.72478        -0.000723     -0.001635     -0.000269
    -10.60187      0.00937      0.89319        -0.000098      0.000005     -0.001038
     -3.60010      0.18029      1.07498        -0.000594      0.000225     -0.000585
     -3.55519     -7.71524      3.42273        -0.000428      0.000023      0.000754
      0.21628     -3.15863      4.13148        -0.000463      0.001365     -0.000645
     -2.41551     -5.41723      6.60779        -0.000198     -0.000527      0.000848
     -1.05500     -5.53400      0.79113         0.000693      0.001197     -0.000130
     -6.76878     -5.40285      5.88760         0.000729     -0.000266      0.000385
      1.34725      1.76445      8.39097        -0.000798      0.000666      0.000437
     -1.28798     -3.02228     13.23824        -0.000098      0.000490     -0.000395
      2.06741     -0.80704     12.28040         0.000096      0.000779     -0.000159
      0.58764     -7.33858      4.34756         0.001398     -0.001178      0.000381
     -3.90596     -3.62033      2.90048         0.001144      0.000537     -0.000025
     -5.18894     -4.25239     11.08040        -0.000055     -0.000510     -0.001359
     -7.84919     -1.93780      8.22720         0.000957      0.001054     -0.000175
     -3.95533      2.46276     11.05002        -0.000216      0.001640      0.000200
     -1.57986     -5.44279      3.72650         0.001283      0.001098      0.000488
     -0.87653      4.34910     13.75821        -0.002104      0.001438      0.000521
     -3.47373     -0.32055     14.54928        -0.003780      0.000015     -0.002601
      1.09216     -4.63727      7.24594        -0.001204      0.001065      0.000431
     -6.83230      1.08170      6.39220        -0.001022     -0.000756      0.000650
 -----------------------------------------------------------------------------------
    total drift:                               -0.004857      0.000802     -0.006077
```

Strain 2 is ε₂ = 1%.

```
point 1
DAV:  13    -0.108952707305E+04   -0.83517E-06   -0.11755E-05  1248   0.276E-02
   1 F= -.10895271E+04 E0= -.10895271E+04  d E =-.498565E-24
  in kB      -1.95905    -4.70820    -1.71687    -0.37545     0.25569    -0.11904
  largest force 162.9 meV/Å
point 2
DAV:  14    -0.108954120038E+04   -0.49189E-06   -0.46718E-06  1368   0.266E-02
   1 F= -.10895412E+04 E0= -.10895412E+04  d E =-.561964E-22
  in kB      -0.92542    -1.31704    -0.84086    -0.15754     0.00933    -0.16986
  largest force 35.8 meV/Å
point 3
DAV:  12    -0.108954134536E+04   -0.11215E-05   -0.90814E-06  1392   0.270E-02
   1 F= -.10895413E+04 E0= -.10895413E+04  d E =-.190649E-21
  in kB      -0.97265    -1.46192    -0.76095    -0.12193    -0.05097    -0.09687
  largest force 38.1 meV/Å
point 4
DAV:  12    -0.108954264442E+04   -0.87716E-06   -0.94271E-06  1464   0.255E-02
   1 F= -.10895426E+04 E0= -.10895426E+04  d E =-.236320E-18
  in kB      -0.94693    -1.88563    -0.87213    -0.14930     0.02482    -0.13900
  largest force 15.4 meV/Å
point 5
DAV:  14    -0.108954281947E+04   -0.24953E-06   -0.16994E-06  1056   0.204E-02
   1 F= -.10895428E+04 E0= -.10895428E+04  d E =-.780912E-17
  in kB      -1.01497    -1.76476    -0.88279    -0.16663     0.04991    -0.13822
  largest force 15.2 meV/Å
point 6
DAV:  14    -0.108954300217E+04   -0.11536E-06   -0.11635E-06   960   0.196E-02
   1 F= -.10895430E+04 E0= -.10895430E+04  d E =-.494838E-16
  in kB      -0.94258    -1.73290    -0.84074    -0.13227     0.02659    -0.12629
  largest force 5.6 meV/Å
point 7
DAV:  14    -0.108954303097E+04   -0.62424E-07   -0.55299E-07   936   0.142E-02
   1 F= -.10895430E+04 E0= -.10895430E+04  d E =-.251366E-15
  in kB      -0.93726    -1.75505    -0.84936    -0.14053     0.03446    -0.13931
  largest force 6.6 meV/Å
point 8
DAV:  14    -0.108954304787E+04   -0.53271E-07   -0.44948E-07   864   0.106E-02
   1 F= -.10895430E+04 E0= -.10895430E+04  d E =-.802799E-15
  in kB      -0.95665    -1.76483    -0.85145    -0.13433     0.03115    -0.13542
  largest force 5.0 meV/Å
point 9
DAV:  14    -0.108954305900E+04   -0.30759E-07   -0.42725E-07   864   0.103E-02
   1 F= -.10895431E+04 E0= -.10895431E+04  d E =-.139085E-14
  in kB      -0.94876    -1.75213    -0.85303    -0.13790     0.03620    -0.13413
  largest force 5.9 meV/Å
point 10
DAV:  14    -0.108954305934E+04   -0.15149E-07   -0.14876E-07   864   0.626E-03
   1 F= -.10895431E+04 E0= -.10895431E+04  d E =-.227633E-14
  in kB      -0.95081    -1.75405    -0.85492    -0.13778     0.03624    -0.13425
  largest force 4.5 meV/Å
```

The last point's cell, positions and forces are:

```
  volume of cell :     1707.34
      direct lattice vectors                 reciprocal lattice vectors
   -11.336368800 -0.002207200 -0.004647200    -0.088213150 -0.043218131  0.024141835
     5.027378000-10.260105600  0.002413200     0.000000852 -0.097454069  0.044208261
     0.754853500  6.658248000 14.677634800    -0.000027930  0.000002339  0.068131243

 POSITION                                       TOTAL-FORCE (eV/Angst)
 -----------------------------------------------------------------------------------
     -7.94854      5.18153     12.36545         0.000597     -0.000275      0.000965
      3.59478     -8.95593      2.34194         0.000093      0.000776      0.000327
     -5.73954     -3.10481      5.02346        -0.000367      0.000839      0.000942
      1.34642     -0.67220      9.68649        -0.000307     -0.000774     -0.001224
     -0.87976     -2.07990      8.89875         0.000223      0.000067     -0.000260
     -5.24414     -0.13774     11.43020         0.000084     -0.000085     -0.000025
      2.18519     -4.96932     10.76390         0.000044      0.001143     -0.000543
     -4.38412      3.20099     13.94751        -0.000248      0.001256     -0.000345
     -3.73779      2.09680      8.10972        -0.000158     -0.000369     -0.000785
     -8.67538      3.19975     14.07944         0.000190      0.000298     -0.000431
     -7.47603     -6.35117      1.50744         0.000243     -0.000370     -0.000148
     -4.26621     -1.57275      6.71918        -0.000028      0.000074     -0.000514
     -0.98297      0.77128      4.92752         0.000204      0.000243     -0.000147
     -1.33353      1.40642     11.66855         0.000045     -0.000543     -0.000372
     -6.68496      3.80208     10.28037         0.000117      0.000642     -0.000475
     -7.46003     -1.39470      3.75256        -0.000385     -0.000405      0.000268
    -10.70627      0.01724      0.87722         0.000247      0.000008     -0.000128
     -3.59299      0.14896      1.07542         0.000179     -0.000266      0.000049
     -3.55574     -7.80149      3.40614        -0.000358     -0.000095     -0.000333
      0.16434     -3.18913      4.13999        -0.000335      0.000415      0.000043
     -2.42201     -5.49935      6.61868        -0.000185      0.000349     -0.000104
     -1.10856     -5.54843      0.78731        -0.000594      0.000163     -0.000268
     -6.83408     -5.43439      5.91737         0.000210      0.000110      0.000013
      1.40808      1.76266      8.39388         0.000091     -0.000408     -0.000040
     -1.31772     -3.06553     13.25966        -0.000231     -0.000198     -0.000206
      2.05089     -0.81395     12.26941         0.000162     -0.000064     -0.000168
      0.57969     -7.38200      4.33028        -0.000501     -0.000739      0.000073
     -3.96801     -3.68801      2.93534        -0.000789     -0.000261     -0.000231
     -5.21253     -4.27401     11.10353        -0.000276      0.000152      0.000109
     -7.93697     -1.96117      8.21454         0.000259      0.000235     -0.000178
     -4.00384      2.50027     11.05843         0.000871      0.000723     -0.000474
     -1.60921     -5.49752      3.73359         0.000031      0.000288     -0.000377
     -0.87067      4.38193     13.73958        -0.000195      0.001349     -0.000290
     -3.50494     -0.32768     14.53157        -0.000369      0.001613      0.002369
      1.10479     -4.68412      7.23249         0.000939     -0.003409      0.002702
     -6.88712      1.08514      6.37458         0.000495     -0.002482      0.000205
 -----------------------------------------------------------------------------------
    total drift:                               -0.000837      0.000396      0.007700
```

Strain 2 reversed is ε₂ = −1%.

```
point 1
DAV:  20    -0.108952514870E+04    0.67911E-06   -0.92872E-07  1152   0.175E-02
   1 F= -.10895251E+04 E0= -.10895251E+04  d E =-.224023E-31
  in kB       1.43674     4.52864     1.06261     0.45229    -0.37789    -0.03489
  largest force 181.5 meV/Å
point 2
DAV:  20    -0.108953988074E+04   -0.15052E-05   -0.27866E-06  1104   0.225E-02
   1 F= -.10895399E+04 E0= -.10895399E+04  d E =-.240184E-21
  in kB       0.39082     1.02281     0.22796     0.18222    -0.10103     0.00979
  largest force 35.9 meV/Å
point 3
DAV:  19    -0.108953908511E+04    0.35502E-06   -0.18018E-06  1064   0.240E-02
   1 F= -.10895391E+04 E0= -.10895391E+04  d E =-.703358E-23
  in kB       0.55959     1.02368     0.14447     0.16929    -0.02830    -0.01326
  largest force 82.9 meV/Å
point 4
DAV:  13    -0.108954133980E+04   -0.11748E-05   -0.11261E-05  1416   0.264E-02
   1 F= -.10895413E+04 E0= -.10895413E+04  d E =-.775431E-22
  in kB       0.55341     1.42845     0.29747     0.16286    -0.06433    -0.01318
  largest force 15.7 meV/Å
point 5
DAV:  14    -0.108954162245E+04   -0.29892E-06   -0.15878E-06  1056   0.200E-02
   1 F= -.10895416E+04 E0= -.10895416E+04  d E =-.320435E-21
  in kB       0.50902     1.49090     0.27436     0.12776    -0.08292    -0.02160
  largest force 15.4 meV/Å
point 6
DAV:  14    -0.108954176406E+04   -0.24595E-06   -0.85296E-07  1008   0.131E-02
   1 F= -.10895418E+04 E0= -.10895418E+04  d E =-.157853E-20
  in kB       0.48868     1.41541     0.28945     0.15389    -0.09876    -0.00082
  largest force 8.2 meV/Å
point 7
DAV:  14    -0.108954184729E+04   -0.78620E-07   -0.98795E-07   960   0.175E-02
   1 F= -.10895418E+04 E0= -.10895418E+04  d E =-.459588E-19
  in kB       0.51565     1.43662     0.29866     0.14158    -0.08486    -0.01167
  largest force 3.9 meV/Å
point 8
DAV:  14    -0.108954191659E+04   -0.12608E-06   -0.77933E-07   960   0.182E-02
   1 F= -.10895419E+04 E0= -.10895419E+04  d E =-.170074E-18
  in kB       0.50873     1.43896     0.30678     0.12670    -0.09196    -0.02123
  largest force 4.4 meV/Å
point 9
DAV:  14    -0.108954191567E+04   -0.19380E-07   -0.52607E-07   864   0.126E-02
   1 F= -.10895419E+04 E0= -.10895419E+04  d E =-.251407E-17
  in kB       0.49585     1.42093     0.28905     0.13323    -0.08678    -0.00757
  largest force 6.7 meV/Å
point 10
DAV:  14    -0.108954193699E+04   -0.12082E-07   -0.42193E-07   864   0.936E-03
   1 F= -.10895419E+04 E0= -.10895419E+04  d E =-.386450E-16
  in kB       0.49149     1.41858     0.28992     0.12791    -0.08720    -0.01487
  largest force 3.3 meV/Å
point 11
DAV:  14    -0.108954193733E+04   -0.13933E-07   -0.15155E-07   864   0.600E-03
   1 F= -.10895419E+04 E0= -.10895419E+04  d E =-.653961E-15
  in kB       0.49401     1.42091     0.29256     0.12801    -0.08722    -0.01473
  largest force 2.9 meV/Å
```

The last point's cell, positions and forces are:

```
  volume of cell :     1673.53
      direct lattice vectors                 reciprocal lattice vectors
   -11.336368800 -0.002163400 -0.004647200    -0.088213150 -0.044091225  0.024141836
     5.027378000-10.056935200  0.002413200     0.000000851 -0.099422838  0.044208262
     0.754853500  6.526401600 14.677634800    -0.000027930  0.000002386  0.068131243

 POSITION                                       TOTAL-FORCE (eV/Angst)
 -----------------------------------------------------------------------------------
     -7.97367      5.07699     12.32083         0.000380      0.000163      0.000579
      3.57257     -8.76301      2.36748         0.000047     -0.000038      0.000046
     -5.71117     -3.06281      5.00195         0.000816      0.000309      0.000548
      1.32948     -0.63609      9.69793        -0.000389      0.000366     -0.000500
     -0.88398     -2.04165      8.88028         0.000362     -0.000560     -0.000331
     -5.25036     -0.19062     11.48364         0.000892      0.000930     -0.000589
      2.16040     -4.83602     10.76466         0.000415     -0.000173     -0.000027
     -4.40622      3.18700     13.94803        -0.000350     -0.000389     -0.000559
     -3.70804      2.01433      8.13042         0.000771     -0.000207      0.000911
     -8.68019      3.11572     14.06048        -0.000156      0.000149      0.000517
     -7.47394     -6.14580      1.58814        -0.000681      0.000237     -0.000369
     -4.27913     -1.56141      6.75373         0.000299      0.000049      0.000244
     -1.01042      0.68767      4.93737        -0.000053     -0.000286      0.000036
     -1.34648      1.34748     11.68289        -0.000501      0.000074     -0.000046
     -6.69412      3.69175     10.24886         0.000068     -0.000603     -0.000079
     -7.41858     -1.34500      3.73344         0.000703      0.000958     -0.000350
    -10.72559      0.00733      0.89737        -0.000010      0.000011     -0.000448
     -3.60741      0.21253      1.02748        -0.000374      0.000164      0.000022
     -3.59943     -7.63736      3.45517         0.000500      0.000958     -0.000013
      0.26781     -3.14424      4.08241         0.000243     -0.000105     -0.000085
     -2.38970     -5.33070      6.60603        -0.000040     -0.000223     -0.000247
     -1.07942     -5.49812      0.78055         0.000321     -0.000069      0.000636
     -6.80745     -5.38561      5.89854        -0.000189     -0.000088     -0.000284
      1.36208      1.78513      8.38642        -0.000169      0.000517     -0.000036
     -1.35108     -2.96486     13.21731        -0.000139      0.000322      0.000352
      2.05651     -0.78568     12.27202         0.000251      0.000285     -0.000074
      0.57137     -7.31188      4.34355        -0.000017     -0.000532      0.000013
     -3.89682     -3.54548      2.92056         0.000807     -0.000502      0.000114
     -5.24399     -4.24040     11.03629         0.000352      0.000034     -0.000485
     -7.92707     -1.91619      8.24254        -0.000041      0.000295     -0.000253
     -4.01504      2.43780     11.06922         0.000796      0.001155      0.000490
     -1.57869     -5.39478      3.71948         0.000228      0.000086      0.000545
     -0.87818      4.30603     13.72563        -0.002129     -0.001656     -0.001083
     -3.52866     -0.29441     14.59188        -0.001297     -0.000298      0.000837
      1.14143     -4.59737      7.20837        -0.002537     -0.000413     -0.000263
     -6.90626      1.07482      6.42052         0.000817     -0.000917      0.000230
 -----------------------------------------------------------------------------------
    total drift:                               -0.002434      0.002296      0.002086
```

Strain 3 is ε₃ = 1%.

```
point 1
DAV:  14    -0.108952535996E+04   -0.10546E-05   -0.57069E-06  1248   0.214E-02
   1 F= -.10895254E+04 E0= -.10895254E+04  d E =-.457341E-21
  in kB      -1.65412    -1.59368    -4.87619     0.02518     0.10830    -0.30889
  largest force 204.0 meV/Å
point 2
DAV:  13    -0.108954013028E+04   -0.11945E-05   -0.10796E-05  1464   0.312E-02
   1 F= -.10895401E+04 E0= -.10895401E+04  d E =-.281446E-20
  in kB      -0.75729    -0.67948    -1.43254     0.06014     0.17074    -0.39284
  largest force 33.9 meV/Å
point 3
DAV:  11    -0.108954071074E+04   -0.38870E-06   -0.14925E-05  1584   0.336E-02
   1 F= -.10895407E+04 E0= -.10895407E+04  d E =-.111053E-21
  in kB      -0.66280    -0.61296    -1.78426    -0.00774     0.13472    -0.36078
  largest force 34.9 meV/Å
point 4
DAV:  11    -0.108954079304E+04   -0.48022E-06   -0.33407E-06  1320   0.223E-02
   1 F= -.10895408E+04 E0= -.10895408E+04  d E =-.927720E-19
  in kB      -0.88212    -0.79657    -2.11814     0.07050     0.09291    -0.25216
  largest force 29.1 meV/Å
point 5
DAV:  14    -0.108954146620E+04   -0.23886E-06   -0.17511E-06  1056   0.204E-02
   1 F= -.10895415E+04 E0= -.10895415E+04  d E =-.447974E-17
  in kB      -0.86993    -0.79048    -1.94904     0.04877     0.10994    -0.32519
  largest force 12.4 meV/Å
point 6
DAV:  14    -0.108954157852E+04   -0.16258E-06   -0.94917E-07   960   0.183E-02
   1 F= -.10895416E+04 E0= -.10895416E+04  d E =-.211785E-15
  in kB      -0.79483    -0.72040    -1.88564     0.04420     0.13352    -0.31878
  largest force 6.5 meV/Å
point 7
DAV:  14    -0.108954161606E+04   -0.13951E-06   -0.82345E-07   960   0.142E-02
   1 F= -.10895416E+04 E0= -.10895416E+04  d E =-.203745E-13
  in kB      -0.82204    -0.74746    -1.92181     0.04753     0.10523    -0.30712
  largest force 4.4 meV/Å
point 8
DAV:  14    -0.108954162606E+04   -0.11973E-06   -0.51872E-07   888   0.109E-02
   1 F= -.10895416E+04 E0= -.10895416E+04  d E =-.798785E-12
  in kB      -0.82999    -0.75593    -1.92690     0.04180     0.11882    -0.30679
  largest force 5.2 meV/Å
point 9
DAV:  14    -0.108954163888E+04   -0.70657E-07   -0.73234E-07   864   0.122E-02
   1 F= -.10895416E+04 E0= -.10895416E+04  d E =-.304623E-31
  in kB      -0.81725    -0.74429    -1.90448     0.04879     0.11661    -0.31060
  largest force 6.1 meV/Å
point 10
DAV:  14    -0.108954150369E+04   -0.22828E-06   -0.10939E-06   960   0.202E-02
   1 F= -.10895415E+04 E0= -.10895415E+04  d E =-.571444E-29
  in kB      -0.77433    -0.70024    -1.82255     0.06720     0.11075    -0.31122
  largest force 7.0 meV/Å
point 11
DAV:  14    -0.108954163431E+04   -0.18702E-06   -0.10788E-06   960   0.200E-02
   1 F= -.10895416E+04 E0= -.10895416E+04  d E =-.517311E-28
  in kB      -0.81276    -0.73276    -1.89123     0.05371     0.11363    -0.30645
  largest force 5.5 meV/Å
point 12
DAV:  14    -0.108954163528E+04   -0.33986E-07   -0.31139E-07   840   0.102E-02
   1 F= -.10895416E+04 E0= -.10895416E+04  d E =-.650067E-28
  in kB      -0.81434    -0.73448    -1.89306     0.05322     0.11377    -0.30664
  largest force 4.1 meV/Å
```

The last point's cell, positions and forces are:

```
  volume of cell :     1707.34
      direct lattice vectors                 reciprocal lattice vectors
   -11.336368800 -0.002185300 -0.004693700    -0.088213150 -0.043650313  0.023902807
     5.027378000-10.158520400  0.002437300     0.000000851 -0.098428610  0.043770556
     0.754853500  6.592324800 14.824411100    -0.000027930  0.000002362  0.067456677

 POSITION                                       TOTAL-FORCE (eV/Angst)
 -----------------------------------------------------------------------------------
     -7.95750      5.13405     12.45443        -0.000242     -0.000903      0.000852
      3.60117     -8.85769      2.36384        -0.002263     -0.000357     -0.001465
     -5.72678     -3.08948      5.05116         0.000412     -0.000351     -0.000328
      1.34325     -0.67057      9.77443         0.000038      0.001701      0.000758
     -0.88080     -2.07546      8.97762        -0.000280      0.000295     -0.000132
     -5.25270     -0.15411     11.62179        -0.000030      0.000101     -0.000229
      2.18170     -4.91269     10.85873         0.000267      0.000358     -0.000234
     -4.38361      3.21077     14.07818        -0.000384      0.000404      0.000407
     -3.75756      2.03427      8.23519        -0.000348     -0.000612     -0.000376
     -8.67892      3.15761     14.17553         0.000143     -0.000362     -0.000013
     -7.46344     -6.24295      1.56376        -0.000036     -0.000112     -0.000335
     -4.27294     -1.56720      6.77108         0.000195     -0.000140     -0.000073
     -0.99076      0.73776      4.94614         0.000129      0.000061      0.000408
     -1.34272      1.37709     11.81950         0.000326      0.000170     -0.000391
     -6.68757      3.76230     10.36908        -0.000135     -0.000055     -0.000334
     -7.45173     -1.37733      3.79289         0.000334      0.000158     -0.000050
    -10.70473      0.01351      0.88977        -0.000266     -0.000581      0.000109
     -3.58830      0.18701      1.06331        -0.000094      0.000337      0.000440
     -3.56370     -7.72228      3.45122        -0.000237     -0.000689     -0.000317
      0.20813     -3.16682      4.20370         0.000027     -0.000097      0.000192
     -2.41416     -5.43326      6.66951        -0.000847      0.000132      0.000385
     -1.09124     -5.48251      0.82539         0.000571     -0.000038     -0.000402
     -6.82784     -5.41117      5.95321         0.000164     -0.000173     -0.000022
      1.38350      1.76079      8.47655         0.000078     -0.000119      0.000180
     -1.33888     -3.00678     13.35823         0.000300     -0.000136      0.000191
      2.04805     -0.80925     12.35731        -0.000194     -0.000079      0.000499
      0.57423     -7.34714      4.40682        -0.000273     -0.000101     -0.000472
     -3.94270     -3.62434      2.95973        -0.000123      0.000372     -0.000514
     -5.22840     -4.24035     11.19419        -0.000221     -0.000365     -0.000083
     -7.92852     -1.94866      8.30389         0.000299      0.000282      0.000006
     -4.01169      2.46911     11.18849         0.000131      0.000516     -0.000050
     -1.59299     -5.44394      3.77801        -0.000360     -0.000307     -0.000036
     -0.87304      4.36118     13.85393         0.001620      0.001111     -0.001049
     -3.50218     -0.29601     14.71933         0.001637      0.003318      0.001812
      1.11831     -4.66289      7.30547        -0.000680     -0.002871      0.001072
     -6.91239      1.06985      6.44507         0.000343     -0.000866     -0.000405
 -----------------------------------------------------------------------------------
    total drift:                                0.004076      0.000247      0.001491
```

Strain 3 reversed is ε₃ = −1%.

```
point 1
DAV:  14    -0.108952543783E+04   -0.80522E-06   -0.64930E-06  1248   0.216E-02
   1 F= -.10895254E+04 E0= -.10895254E+04  d E =-.117152E-21
  in kB       1.31318     1.32581     4.74862    -0.02389    -0.18831     0.16221
  largest force 225.4 meV/Å
point 2
DAV:  16    -0.108954078577E+04    0.10899E-06   -0.30261E-06  1200   0.260E-02
   1 F= -.10895408E+04 E0= -.10895408E+04  d E =-.204893E-24
  in kB       0.39974     0.36448     1.06874    -0.06245    -0.22212     0.23585
  largest force 28.9 meV/Å
point 3
DAV:  24    -0.108954162484E+04   -0.17880E-05   -0.34225E-06  1032   0.187E-02
   1 F= -.10895416E+04 E0= -.10895416E+04  d E =-.406402E-20
  in kB       0.33398     0.34435     1.39666    -0.00861    -0.19259     0.18700
  largest force 32.3 meV/Å
point 4
DAV:  11    -0.108954168625E+04   -0.35892E-06   -0.24336E-06  1224   0.224E-02
   1 F= -.10895417E+04 E0= -.10895417E+04  d E =-.149875E-22
  in kB       0.43025     0.43742     1.61037    -0.04814    -0.15604     0.10203
  largest force 24.7 meV/Å
point 5
DAV:  14    -0.108954221776E+04   -0.19931E-06   -0.13478E-06  1032   0.182E-02
   1 F= -.10895422E+04 E0= -.10895422E+04  d E =-.367886E-21
  in kB       0.40631     0.41325     1.46908    -0.02242    -0.16650     0.15353
  largest force 8.1 meV/Å
point 6
DAV:  14    -0.108954227734E+04   -0.26537E-06   -0.10706E-06   984   0.182E-02
   1 F= -.10895423E+04 E0= -.10895423E+04  d E =-.190269E-19
  in kB       0.39771     0.40043     1.42881    -0.04315    -0.18448     0.14760
  largest force 8.8 meV/Å
point 7
DAV:  14    -0.108954231863E+04   -0.52623E-07   -0.54322E-07   912   0.102E-02
   1 F= -.10895423E+04 E0= -.10895423E+04  d E =-.541684E-18
  in kB       0.39829     0.39582     1.44497    -0.02980    -0.16943     0.14626
  largest force 5.9 meV/Å
point 8
DAV:  14    -0.108954232296E+04   -0.54202E-07   -0.55273E-07   864   0.106E-02
   1 F= -.10895423E+04 E0= -.10895423E+04  d E =-.125888E-16
  in kB       0.40749     0.40941     1.45772    -0.02948    -0.17275     0.14003
  largest force 6.3 meV/Å
point 9
DAV:  14    -0.108954230431E+04   -0.61784E-07   -0.59415E-07   888   0.123E-02
   1 F= -.10895423E+04 E0= -.10895423E+04  d E =-.178617E-15
  in kB       0.42433     0.41112     1.45220    -0.03201    -0.17132     0.14401
  largest force 6.8 meV/Å
point 10
DAV:  14    -0.108954232820E+04   -0.75393E-07   -0.67541E-07   864   0.986E-03
   1 F= -.10895423E+04 E0= -.10895423E+04  d E =-.209305E-14
  in kB       0.40230     0.40084     1.43931    -0.03584    -0.17495     0.14741
  largest force 6.3 meV/Å
point 11
DAV:  14    -0.108954232554E+04   -0.86118E-07   -0.43999E-07   912   0.101E-02
   1 F= -.10895423E+04 E0= -.10895423E+04  d E =-.123118E-13
  in kB       0.41073     0.38957     1.43191    -0.03400    -0.16978     0.13669
  largest force 6.5 meV/Å
point 12
DAV:  14    -0.108954233504E+04   -0.86882E-07   -0.41427E-07   864   0.106E-02
   1 F= -.10895423E+04 E0= -.10895423E+04  d E =-.589842E-13
  in kB       0.40251     0.40341     1.44139    -0.03644    -0.17205     0.14197
  largest force 5.8 meV/Å
point 13
DAV:  14    -0.108954233533E+04   -0.17448E-07   -0.15019E-07   816   0.632E-03
   1 F= -.10895423E+04 E0= -.10895423E+04  d E =-.186769E-12
  in kB       0.40374     0.40454     1.44279    -0.03644    -0.17221     0.14197
  largest force 4.2 meV/Å
```

The last point's cell, positions and forces are:

```
  volume of cell :     1673.53
      direct lattice vectors                 reciprocal lattice vectors
   -11.336368800 -0.002185300 -0.004600700    -0.088213150 -0.043650313  0.024385692
     5.027378000-10.158520400  0.002389100     0.000000851 -0.098428609  0.044654810
     0.754853500  6.592324800 14.530858500    -0.000027930  0.000002363  0.068819437

 POSITION                                       TOTAL-FORCE (eV/Angst)
 -----------------------------------------------------------------------------------
     -7.96437      5.12946     12.23557        -0.000218     -0.000549     -0.000920
      3.56786     -8.86271      2.34360         0.000033      0.000216      0.000027
     -5.72526     -3.08035      4.97784         0.000141     -0.000163     -0.000124
      1.33504     -0.64002      9.60827         0.000012      0.000468      0.000196
     -0.88110     -2.04769      8.80045         0.000222     -0.000376     -0.000661
     -5.24732     -0.16672     11.28996        -0.000055     -0.000074      0.000662
      2.16950     -4.89157     10.66800        -0.000068      0.000261     -0.000044
     -4.40837      3.18179     13.81666        -0.000251      0.000078      0.000282
     -3.68931      2.07705      8.00607        -0.000890     -0.000863     -0.000456
     -8.67811      3.15550     13.95944         0.000129     -0.000645      0.000248
     -7.48919     -6.25432      1.53172         0.000253     -0.000270      0.000214
     -4.26877     -1.56462      6.69798         0.000162     -0.000106      0.000383
     -0.99636      0.72147      4.91659        -0.000068      0.000074      0.000510
     -1.34067      1.37348     11.53328         0.000064      0.000303     -0.000040
     -6.68903      3.74197     10.16189         0.000053     -0.000426     -0.000359
     -7.43084     -1.36764      3.69589         0.000113     -0.000363     -0.000204
    -10.72618      0.01262      0.87940         0.000231     -0.000201      0.000673
     -3.61165      0.16760      1.04319        -0.000078     -0.000291      0.000323
     -3.58891     -7.72124      3.40820        -0.000467      0.000064      0.000207
      0.21862     -3.16498      4.01904         0.000167      0.000022      0.000274
     -2.39952     -5.39731      6.55540         0.000080      0.000523      0.000261
     -1.09886     -5.56316      0.74346        -0.000175     -0.000204     -0.000203
     -6.81222     -5.41285      5.86463         0.000166     -0.000213      0.000044
      1.39153      1.78821      8.30878        -0.000346      0.000004      0.000291
     -1.32936     -3.01939     13.12369        -0.000026     -0.000458     -0.000046
      2.06160     -0.79550     12.18206        -0.000337     -0.000406      0.000392
      0.57757     -7.34688      4.26735         0.000014      0.000178     -0.000051
     -3.92751     -3.61665      2.89670         0.000075      0.000355      0.000006
     -5.22691     -4.26429     10.95024        -0.000239     -0.000279      0.000223
     -7.93511     -1.93044      8.14795         0.000585      0.000363      0.000214
     -4.00740      2.47351     10.93923         0.000239     -0.000192     -0.000003
     -1.59633     -5.45000      3.67583         0.000079     -0.000100     -0.000019
     -0.87524      4.32416     13.61142        -0.000469     -0.000446      0.002332
     -3.53503     -0.32352     14.40263        -0.001637      0.000391     -0.002226
      1.12802     -4.62087      7.13412         0.001859      0.002121     -0.003105
     -6.88026      1.08829      6.34995         0.000646      0.001201      0.000702
 -----------------------------------------------------------------------------------
    total drift:                                0.001336      0.002411     -0.000019
```

Strain 4 is ε₄ = 1.5%.

```
point 1
DAV:  19    -0.108953412895E+04   -0.59472E-06   -0.21260E-06  1248   0.215E-02
   1 F= -.10895341E+04 E0= -.10895341E+04  d E =-.217925E-28
  in kB      -0.52613     0.25062    -0.11897    -0.04867    -2.06357    -0.05463
  largest force 192.0 meV/Å
point 2
DAV:  13    -0.108954351897E+04   -0.17166E-05   -0.16945E-05  1608   0.295E-02
   1 F= -.10895435E+04 E0= -.10895435E+04  d E =-.432223E-22
  in kB      -0.27425    -0.10238     0.02159     0.07942    -0.48357    -0.03704
  largest force 26.6 meV/Å
point 3
DAV:  13    -0.108954456246E+04   -0.58482E-06   -0.64808E-06  1392   0.227E-02
   1 F= -.10895446E+04 E0= -.10895446E+04  d E =-.113482E-21
  in kB      -0.28299    -0.10222    -0.05718     0.06206    -0.67402    -0.10521
  largest force 22.0 meV/Å
point 4
DAV:  10    -0.108954491265E+04   -0.15290E-05   -0.14005E-05  1584   0.311E-02
   1 F= -.10895449E+04 E0= -.10895449E+04  d E =-.116479E-20
  in kB      -0.26727    -0.08150    -0.09464     0.07001    -0.75482    -0.08093
  largest force 14.2 meV/Å
point 5
DAV:  14    -0.108954494779E+04   -0.61151E-07   -0.59124E-07   960   0.123E-02
   1 F= -.10895449E+04 E0= -.10895449E+04  d E =-.165260E-18
  in kB      -0.28484    -0.05551    -0.06343     0.05569    -0.72394    -0.08994
  largest force 7.9 meV/Å
point 6
DAV:  14    -0.108954497981E+04   -0.42197E-07   -0.45016E-07   912   0.102E-02
   1 F= -.10895450E+04 E0= -.10895450E+04  d E =-.203650E-16
  in kB      -0.27625    -0.07190    -0.06952     0.06001    -0.70240    -0.08443
  largest force 3.4 meV/Å
point 7
DAV:  14    -0.108954498743E+04   -0.71988E-07   -0.48407E-07   864   0.145E-02
   1 F= -.10895450E+04 E0= -.10895450E+04  d E =-.865156E-15
  in kB      -0.25763    -0.07203    -0.07019     0.06302    -0.70867    -0.09103
  largest force 5.8 meV/Å
point 8
DAV:  14    -0.108954499199E+04   -0.67113E-07   -0.66585E-07   864   0.122E-02
   1 F= -.10895450E+04 E0= -.10895450E+04  d E =-.192693E-13
  in kB      -0.27157    -0.07499    -0.07927     0.06361    -0.70932    -0.09047
  largest force 4.3 meV/Å
point 9
DAV:  14    -0.108954493562E+04   -0.30671E-06   -0.46752E-06  1072   0.215E-02
   1 F= -.10895449E+04 E0= -.10895449E+04  d E =-.126983E-12
  in kB      -0.43659    -0.24231    -0.23487     0.07954    -0.68929    -0.07609
  largest force 8.6 meV/Å
point 10
DAV:  14    -0.108954498172E+04   -0.20742E-06   -0.85950E-07   888   0.107E-02
   1 F= -.10895450E+04 E0= -.10895450E+04  d E =-.984274E-12
  in kB      -0.27073    -0.07327    -0.07880     0.06281    -0.70224    -0.08489
  largest force 6.5 meV/Å
point 11
DAV:  14    -0.108954498216E+04   -0.96061E-07   -0.42855E-07   912   0.948E-03
   1 F= -.10895450E+04 E0= -.10895450E+04  d E =-.120541E-11
  in kB      -0.25024    -0.09971    -0.08299     0.07364    -0.69823    -0.09218
  largest force 5.6 meV/Å
point 12
DAV:  14    -0.108954498266E+04   -0.15109E-07   -0.14250E-07   864   0.668E-03
   1 F= -.10895450E+04 E0= -.10895450E+04  d E =-.175669E-11
  in kB      -0.24790    -0.09750    -0.08078     0.07343    -0.69832    -0.09216
  largest force 4.8 meV/Å
```

The last point's cell, positions and forces are:

```
  volume of cell :     1690.34
      direct lattice vectors                 reciprocal lattice vectors
   -11.336368800 -0.002220200 -0.004663600    -0.088213150 -0.043833842  0.024470589
     5.027378000-10.158502300 -0.073775700     0.000000852 -0.098765727  0.044949005
     0.754853500  6.702407100 14.727077200    -0.000027930 -0.000508650  0.068135058

 POSITION                                       TOTAL-FORCE (eV/Angst)
 -----------------------------------------------------------------------------------
     -7.96044      5.22424     12.37178        -0.000419      0.000549      0.002373
      3.59288     -8.86769      2.28974         0.000461      0.000775      0.000614
     -5.71641     -3.03600      5.00628        -0.000645     -0.000581     -0.001814
      1.34166     -0.59216      9.68775        -0.001023      0.000702     -0.001681
     -0.87845     -1.98787      8.86654         0.000244      0.000407      0.000171
     -5.25434     -0.07610     11.46887         0.000399      0.000567      0.000070
      2.16844     -4.81783     10.71030         0.000166     -0.000043      0.000080
     -4.39141      3.28145     13.96849        -0.000037     -0.000690      0.000628
     -3.72751      2.12896      8.13950         0.000620      0.000607      0.000488
     -8.68873      3.25540     14.09575         0.000291      0.001422      0.000267
     -7.46029     -6.25566      1.49088        -0.000364     -0.000037      0.000008
     -4.26540     -1.52617      6.73838         0.001086      0.001504      0.000380
     -0.99970      0.74930      4.95198        -0.000099      0.000183     -0.000604
     -1.33660      1.47322     11.68728        -0.000138      0.000762      0.000672
     -6.69286      3.83680     10.29625         0.000696     -0.000395     -0.000258
     -7.43902     -1.31801      3.75439         0.000922      0.000999      0.001128
    -10.71159     -0.00208      0.89700        -0.000728     -0.000575     -0.000414
     -3.59369      0.18512      1.05495        -0.001904      0.000866      0.000752
     -3.59683     -7.68118      3.39498         0.000091     -0.000068     -0.000343
      0.21234     -3.13182      4.04018        -0.000360      0.000527      0.000302
     -2.40000     -5.36644      6.56677         0.000190      0.000139     -0.000287
     -1.10788     -5.51480      0.74033         0.000065      0.000272     -0.000178
     -6.82597     -5.36312      5.88475        -0.000040      0.000620      0.000019
      1.39938      1.84209      8.40050        -0.000570     -0.000618     -0.000307
     -1.33444     -2.92621     13.20476        -0.000337      0.000545      0.001050
      2.05091     -0.72919     12.26832         0.000004      0.000309      0.000615
      0.57392     -7.31004      4.27335         0.001044      0.000725     -0.000003
     -3.94418     -3.57694      2.90779         0.000480     -0.000339     -0.000336
     -5.22581     -4.15608     11.02121         0.000166      0.001366     -0.000862
     -7.93006     -1.87907      8.22228         0.000327      0.000296     -0.000214
     -4.01016      2.55500     11.08316         0.000260      0.000833     -0.000014
     -1.60259     -5.41302      3.67979         0.000268     -0.001362      0.000135
     -0.88095      4.45603     13.75771        -0.000067     -0.003887     -0.000306
     -3.50707     -0.22457     14.55834         0.000570     -0.003969     -0.000145
      1.11860     -4.56497      7.16839         0.000203     -0.001176      0.002295
     -6.88520      1.12809      6.41575        -0.001820     -0.001233     -0.004282
 -----------------------------------------------------------------------------------
    total drift:                               -0.000664     -0.004107      0.000813
```

Strain 4 reversed is ε₄ = −1.5%.

```
point 1
DAV:  14    -0.108953531687E+04    0.14509E-05   -0.62940E-06  1248   0.292E-02
   1 F= -.10895353E+04 E0= -.10895353E+04  d E =-.554515E-12
  in kB       0.05088    -0.57885    -0.43756     0.08106     1.97535    -0.09640
  largest force 187.0 meV/Å
point 2
DAV:  14    -0.108954435204E+04   -0.11330E-05   -0.71925E-06  1344   0.243E-02
   1 F= -.10895444E+04 E0= -.10895444E+04  d E =-.278583E-20
  in kB      -0.23553    -0.22514    -0.56298    -0.03020     0.38224    -0.09942
  largest force 27.9 meV/Å
point 3
DAV:  12    -0.108954558806E+04   -0.90672E-06   -0.13266E-05  1512   0.307E-02
   1 F= -.10895456E+04 E0= -.10895456E+04  d E =-.538127E-17
  in kB      -0.18985    -0.23042    -0.55991    -0.02699     0.59275    -0.05049
  largest force 28.8 meV/Å
point 4
DAV:  11    -0.108954589302E+04   -0.90115E-06   -0.77281E-06  1368   0.231E-02
   1 F= -.10895459E+04 E0= -.10895459E+04  d E =-.257366E-15
  in kB      -0.26253    -0.27771    -0.52013    -0.03194     0.66243    -0.07222
  largest force 16.5 meV/Å
point 5
DAV:  14    -0.108954593677E+04   -0.70289E-07   -0.68733E-07   960   0.126E-02
   1 F= -.10895459E+04 E0= -.10895459E+04  d E =-.157569E-13
  in kB      -0.22491    -0.29856    -0.52240    -0.01827     0.63648    -0.06683
  largest force 8.2 meV/Å
point 6
DAV:  14    -0.108954596534E+04   -0.13374E-06   -0.56356E-07   912   0.105E-02
   1 F= -.10895460E+04 E0= -.10895460E+04  d E =-.212093E-12
  in kB      -0.22762    -0.27209    -0.51963    -0.02303     0.62596    -0.06833
  largest force 6.3 meV/Å
point 7
DAV:  14    -0.108954596211E+04   -0.12359E-06   -0.46900E-07   888   0.110E-02
   1 F= -.10895460E+04 E0= -.10895460E+04  d E =-.204608E-11
  in kB      -0.23063    -0.28010    -0.52316    -0.02406     0.63637    -0.06481
  largest force 5.2 meV/Å
point 8
DAV:  14    -0.108954596859E+04    0.11860E-08   -0.42631E-07   864   0.103E-02
   1 F= -.10895460E+04 E0= -.10895460E+04  d E =-.233891E-31
  in kB      -0.23658    -0.27454    -0.50974    -0.02598     0.63595    -0.06106
  largest force 5.6 meV/Å
point 9
DAV:  14    -0.108954596849E+04   -0.51768E-07   -0.49532E-07   864   0.110E-02
   1 F= -.10895460E+04 E0= -.10895460E+04  d E =-.460006E-30
  in kB      -0.22435    -0.28366    -0.51469    -0.02018     0.62922    -0.06550
  largest force 4.8 meV/Å
point 10
DAV:  14    -0.108954596885E+04   -0.13384E-07   -0.15305E-07   864   0.711E-03
   1 F= -.10895460E+04 E0= -.10895460E+04  d E =-.506062E-29
  in kB      -0.22653    -0.28531    -0.51685    -0.02038     0.62902    -0.06551
  largest force 3.8 meV/Å
```

The last point's cell, positions and forces are:

```
  volume of cell :     1690.34
      direct lattice vectors                 reciprocal lattice vectors
   -11.336368800 -0.002150400 -0.004630800    -0.088213150 -0.043471694  0.023815798
     5.027378000-10.158538500  0.078602100     0.000000851 -0.098102566  0.043472492
     0.754853500  6.482242500 14.628192400    -0.000027930  0.000513376  0.068135094

 POSITION                                       TOTAL-FORCE (eV/Angst)
 -----------------------------------------------------------------------------------
     -7.95995      5.03620     12.31453         0.000333     -0.000057     -0.000203
      3.57548     -8.85267      2.41958         0.000912      0.000369      0.000848
     -5.73664     -3.13512      5.02293         0.000971     -0.000203      0.000406
      1.33597     -0.71616      9.69899         0.000561      0.000078      0.000900
     -0.88351     -2.13262      8.91219         0.000059     -0.000085      0.000075
     -5.24322     -0.24789     11.44203         0.000166      0.000008      0.000264
      2.18147     -4.98642     10.81645         0.000236      0.000042     -0.000331
     -4.39926      3.11091     13.92408        -0.000132     -0.000488      0.000371
     -3.71556      1.98321      8.09829         0.000277      0.000211      0.000371
     -8.66772      3.05730     14.03821        -0.000019      0.000194     -0.000393
     -7.49312     -6.24181      1.60487        -0.000453     -0.000124      0.000126
     -4.27633     -1.60875      6.73114         0.000009     -0.000156      0.000253
     -0.98946      0.71035      4.91302        -0.000047     -0.000012      0.000051
     -1.34487      1.27733     11.66468         0.000365      0.000615      0.000303
     -6.68206      3.66517     10.23060        -0.000050     -0.000040     -0.000036
     -7.44493     -1.42717      3.73697         0.000008      0.000585      0.000133
    -10.71979      0.02980      0.87236        -0.000261      0.000105     -0.000224
     -3.60625      0.17073      1.05137        -0.000082      0.000014      0.000265
     -3.55586     -7.76283      3.46575         0.000017      0.000344      0.000131
      0.21318     -3.19921      4.18306        -0.000482      0.000087     -0.000296
     -2.41314     -5.46355      6.65808        -0.000120     -0.000117     -0.000151
     -1.08100     -5.53098      0.82756         0.000143      0.000140      0.000081
     -6.81502     -5.46106      5.93598         0.000174      0.000296      0.000206
      1.37500      1.70825      8.38698        -0.000114     -0.000080      0.000231
     -1.33494     -3.10116     13.27368        -0.000034      0.000105      0.000054
      2.05697     -0.87595     12.27548         0.000013      0.000114      0.000225
      0.57688     -7.38385      4.39930         0.000281      0.000198      0.000166
     -3.93024     -3.66656      2.94596         0.000509     -0.000571     -0.000000
     -5.22922     -4.35386     11.11993         0.000532      0.000290     -0.000410
     -7.93259     -1.99654      8.23422         0.000087     -0.000124      0.000041
     -4.00718      2.38525     11.04203         0.000220      0.000477      0.000607
     -1.58780     -5.48043      3.77310         0.000249     -0.000230      0.000664
     -0.86707      4.23249     13.70635        -0.001767      0.000696     -0.002340
     -3.52987     -0.39310     14.56523         0.001718     -0.001436     -0.002106
      1.12800     -4.71455      7.27125        -0.003392     -0.000547      0.001709
     -6.90582      1.03142      6.38227        -0.000887     -0.000698     -0.001988
 -----------------------------------------------------------------------------------
    total drift:                               -0.000712     -0.000732      0.000197
```

Strain 5 is ε₅ = 1.5%.

```
point 1
DAV:  13    -0.108953327255E+04   -0.72439E-06   -0.14116E-05  1296   0.293E-02
   1 F= -.10895333E+04 E0= -.10895333E+04  d E =-.200529E-11
  in kB      -0.50116    -0.22776    -0.59621    -0.22059    -0.01150    -2.12879
  largest force 163.9 meV/Å
point 2
DAV:  13    -0.108954256533E+04   -0.14006E-05   -0.13917E-05  1536   0.298E-02
   1 F= -.10895426E+04 E0= -.10895426E+04  d E =-.506038E-25
  in kB      -0.21846    -0.30017    -0.74637    -0.05007     0.01263    -0.54282
  largest force 36.4 meV/Å
point 3
DAV:  12    -0.108954337148E+04   -0.82979E-06   -0.79368E-06  1416   0.273E-02
   1 F= -.10895434E+04 E0= -.10895434E+04  d E =-.179057E-22
  in kB      -0.17318    -0.21319    -0.68477    -0.10893    -0.03470    -0.68026
  largest force 26.5 meV/Å
point 4
DAV:  10    -0.108954418291E+04   -0.11517E-05   -0.12661E-05  1488   0.313E-02
   1 F= -.10895442E+04 E0= -.10895442E+04  d E =-.134060E-17
  in kB      -0.27659    -0.29168    -0.63378    -0.04964    -0.04617    -0.80512
  largest force 12.7 meV/Å
point 5
DAV:  14    -0.108954428260E+04   -0.98029E-07   -0.91387E-07   984   0.169E-02
   1 F= -.10895443E+04 E0= -.10895443E+04  d E =-.329334E-14
  in kB      -0.28149    -0.26867    -0.63883    -0.08692    -0.03608    -0.75225
  largest force 9.1 meV/Å
point 6
DAV:  14    -0.108954435688E+04   -0.48705E-07   -0.56836E-07   960   0.130E-02
   1 F= -.10895444E+04 E0= -.10895444E+04  d E =-.387863E-13
  in kB      -0.27568    -0.27904    -0.64079    -0.07718    -0.04311    -0.71892
  largest force 5.8 meV/Å
point 7
DAV:  14    -0.108954435073E+04   -0.64276E-07   -0.57467E-07   864   0.139E-02
   1 F= -.10895444E+04 E0= -.10895444E+04  d E =-.159757E-12
  in kB      -0.26831    -0.27741    -0.63997    -0.07140    -0.04155    -0.73767
  largest force 6.5 meV/Å
point 8
DAV:  14    -0.108954437316E+04   -0.17280E-07   -0.42565E-07   864   0.113E-02
   1 F= -.10895444E+04 E0= -.10895444E+04  d E =-.562781E-12
  in kB      -0.27331    -0.27836    -0.61964    -0.07409    -0.04744    -0.73360
  largest force 5.5 meV/Å
point 9
DAV:  14    -0.108954436660E+04   -0.44165E-08   -0.48217E-07   864   0.998E-03
   1 F= -.10895444E+04 E0= -.10895444E+04  d E =-.146777E-11
  in kB      -0.28323    -0.28709    -0.64055    -0.07376    -0.04383    -0.72871
  largest force 6.1 meV/Å
point 10
DAV:  14    -0.108954437516E+04   -0.57786E-07   -0.65815E-07   864   0.112E-02
   1 F= -.10895444E+04 E0= -.10895444E+04  d E =-.271357E-11
  in kB      -0.27174    -0.29237    -0.63727    -0.06993    -0.04393    -0.72521
  largest force 5.0 meV/Å
point 11
DAV:  14    -0.108954437557E+04   -0.17735E-07   -0.18024E-07   864   0.674E-03
   1 F= -.10895444E+04 E0= -.10895444E+04  d E =-.511046E-11
  in kB      -0.27597    -0.29654    -0.64056    -0.06998    -0.04405    -0.72559
  largest force 3.7 meV/Å
```

The last point's cell, positions and forces are:

```
  volume of cell :     1690.34
      direct lattice vectors                 reciprocal lattice vectors
   -11.336403700 -0.002185300 -0.089670000    -0.088399186 -0.043650313  0.024804830
     5.027396100-10.158520400  0.040118500    -0.000330729 -0.098428610  0.044210742
     0.864935800  6.592324800 14.683296200    -0.000538945  0.000002362  0.068135286

 POSITION                                       TOTAL-FORCE (eV/Angst)
 -----------------------------------------------------------------------------------
     -7.86029      5.14699     12.27308        -0.000191     -0.000042     -0.000305
      3.58624     -8.85083      2.38352         0.000317      0.000431     -0.000361
     -5.69154     -3.09045      4.97184        -0.000695      0.000497      0.000096
      1.38015     -0.65309      9.70193        -0.000049     -0.001267     -0.000914
     -0.84283     -2.05518      8.89626        -0.000201     -0.000091      0.000131
     -5.15759     -0.15943     11.46332        -0.000268      0.000292     -0.000335
      2.28619     -4.91756     10.76204         0.000023      0.000291     -0.000144
     -4.29785      3.21204     13.92036         0.000405      0.000165     -0.000336
     -3.65050      2.03559      8.09228        -0.000566     -0.000516      0.000291
     -8.57844      3.16046     13.98192        -0.000165      0.000354     -0.000524
     -7.46844     -6.23526      1.50513        -0.000751      0.000067      0.000390
     -4.22568     -1.57517      6.68715        -0.000319      0.000083      0.000148
     -0.97125      0.72693      4.91763         0.000012      0.000004     -0.000354
     -1.25035      1.37126     11.67526         0.000334      0.000190      0.000499
     -6.58029      3.75550     10.20196         0.000011      0.000042      0.000235
     -7.39820     -1.37527      3.69501        -0.000236      0.000037     -0.000381
    -10.71444      0.02284      0.79118         0.000035      0.000276     -0.000057
     -3.59682      0.19141      1.03587        -0.000446      0.000559     -0.000142
     -3.53462     -7.73304      3.41052         0.000088      0.000150     -0.000719
      0.24862     -3.17304      4.12029         0.000286      0.000483      0.000140
     -2.38317     -5.42000      6.59828        -0.000037     -0.000330     -0.000313
     -1.06601     -5.52678      0.77106        -0.000052      0.000247      0.000336
     -6.78589     -5.41919      5.86061        -0.000107      0.000001     -0.000143
      1.44097      1.77980      8.40890         0.000107     -0.000199     -0.000244
     -1.22763     -3.01048     13.22135        -0.000045      0.000357      0.000081
      2.13397     -0.80808     12.26949        -0.000107      0.000070     -0.000269
      0.61662     -7.34009      4.34525         0.000175     -0.000556      0.000234
     -3.89739     -3.63267      2.88641        -0.000063     -0.000459      0.000303
     -5.12033     -4.24396     11.02170         0.000233      0.000443     -0.000658
     -7.89829     -1.94515      8.14704        -0.000146      0.000295     -0.000450
     -3.91584      2.46565     11.03885        -0.000454     -0.000195     -0.000313
     -1.56025     -5.44973      3.71527         0.001183     -0.000297     -0.000735
     -0.77270      4.34934     13.72058         0.001043     -0.002430      0.002545
     -3.39239     -0.29200     14.55454        -0.000793      0.000327     -0.000413
      1.14753     -4.65448      7.23828        -0.000933      0.000332      0.001959
     -6.84449      1.07553      6.34802         0.002376      0.000391      0.000721
 -----------------------------------------------------------------------------------
    total drift:                                0.003312     -0.000536      0.003753
```

Strain 5 reversed is ε₅ = −1.5%.

```
point 1
DAV:  14    -0.108953586298E+04   -0.10974E-05   -0.60422E-06  1248   0.220E-02
   1 F= -.10895359E+04 E0= -.10895359E+04  d E =-.171558E-12
  in kB       0.17931    -0.06370     0.15203     0.22545    -0.05142     1.96177
  largest force 164.5 meV/Å
point 2
DAV:  13    -0.108954575109E+04    0.11029E-05   -0.14452E-05  1640   0.199E-02
   1 F= -.10895458E+04 E0= -.10895458E+04  d E =-.132369E-25
  in kB      -0.15755    -0.05820     0.21887     0.09512    -0.04420     0.38112
  largest force 34.5 meV/Å
point 3
DAV:  12    -0.108954622290E+04   -0.14065E-05   -0.15184E-05  1632   0.306E-02
   1 F= -.10895462E+04 E0= -.10895462E+04  d E =-.129729E-20
  in kB      -0.20266    -0.13327     0.09422     0.14900     0.01585     0.50500
  largest force 33.3 meV/Å
point 4
DAV:  11    -0.108954682521E+04   -0.13009E-05   -0.11725E-05  1512   0.250E-02
   1 F= -.10895468E+04 E0= -.10895468E+04  d E =-.256421E-22
  in kB      -0.21828    -0.08678     0.00927     0.12302    -0.02885     0.62383
  largest force 12.2 meV/Å
point 5
DAV:  14    -0.108954686367E+04   -0.13267E-06   -0.90079E-07   960   0.179E-02
   1 F= -.10895469E+04 E0= -.10895469E+04  d E =-.142068E-20
  in kB      -0.15245    -0.09861     0.07438     0.13268     0.00041     0.58356
  largest force 9.7 meV/Å
point 6
DAV:  14    -0.108954689944E+04   -0.10192E-06   -0.60157E-07   960   0.132E-02
   1 F= -.10895469E+04 E0= -.10895469E+04  d E =-.144330E-18
  in kB      -0.18418    -0.09857     0.07388     0.12117    -0.02312     0.57909
  largest force 4.3 meV/Å
point 7
DAV:  14    -0.108954691418E+04   -0.14108E-06   -0.64315E-07   888   0.135E-02
   1 F= -.10895469E+04 E0= -.10895469E+04  d E =-.735149E-17
  in kB      -0.18499    -0.09529     0.03805     0.11984    -0.01372     0.58843
  largest force 6.0 meV/Å
point 8
DAV:  14    -0.108954692506E+04   -0.20082E-07   -0.50778E-07   864   0.110E-02
   1 F= -.10895469E+04 E0= -.10895469E+04  d E =-.233061E-15
  in kB      -0.19007    -0.09760     0.05279     0.12312    -0.01359     0.58409
  largest force 5.1 meV/Å
point 9
DAV:  14    -0.108954692893E+04   -0.59659E-07   -0.65021E-07   864   0.107E-02
   1 F= -.10895469E+04 E0= -.10895469E+04  d E =-.417708E-14
  in kB      -0.18198    -0.10551     0.05122     0.12182    -0.01938     0.57572
  largest force 6.5 meV/Å
point 10
DAV:  14    -0.108954693790E+04   -0.26987E-07   -0.34182E-07   864   0.101E-02
   1 F= -.10895469E+04 E0= -.10895469E+04  d E =-.452198E-13
  in kB      -0.18938    -0.10146     0.04081     0.11763    -0.01840     0.57705
  largest force 6.0 meV/Å
point 11
DAV:  14    -0.108954693817E+04   -0.10074E-07   -0.10532E-07   864   0.515E-03
   1 F= -.10895469E+04 E0= -.10895469E+04  d E =-.118939E-12
  in kB      -0.18786    -0.10017     0.04232     0.11775    -0.01844     0.57705
  largest force 4.6 meV/Å
```

The last point's cell, positions and forces are:

```
  volume of cell :     1690.34
      direct lattice vectors                 reciprocal lattice vectors
   -11.336333900 -0.002185300  0.080375600    -0.088037039 -0.043650313  0.023481557
     5.027359900-10.158520400 -0.035292100     0.000332432 -0.098428609  0.044210755
     0.644771200  6.592324800 14.671973400     0.000483082  0.000002363  0.068134866

 POSITION                                       TOTAL-FORCE (eV/Angst)
 -----------------------------------------------------------------------------------
     -8.06084      5.11524     12.41672        -0.000238      0.000528      0.000376
      3.58075     -8.87023      2.32773        -0.000182      0.000683     -0.000412
     -5.75851     -3.08034      5.05433        -0.000432     -0.000577      0.000486
      1.29644     -0.65387      9.68249        -0.000343     -0.000610      0.000128
     -0.91968     -2.06446      8.88005         0.000240     -0.000263      0.000093
     -5.34077     -0.16158     11.44790        -0.000210     -0.000383      0.001504
      2.06612     -4.88651     10.76366        -0.000457      0.000624     -0.000072
     -4.49437      3.18026     13.97355        -0.000058      0.000142      0.000393
     -3.79311      2.07409      8.14785        -0.000799      0.000193     -0.000210
     -8.77761      3.15208     14.15347         0.000091      0.000079     -0.000034
     -7.48520     -6.26308      1.59201         0.000025     -0.000358     -0.000012
     -4.31618     -1.55836      6.78137        -0.000088     -0.000123      0.000525
     -1.01777      0.73394      4.94952         0.000161     -0.000448     -0.000004
     -1.43224      1.38021     11.67829         0.000652      0.000455     -0.000160
     -6.79462      3.75197     10.32616         0.000481      0.000273     -0.000117
     -7.48032     -1.36918      3.79023        -0.000854     -0.000594      0.000221
    -10.71865      0.00181      0.98176         0.000062     -0.000403      0.000065
     -3.60506      0.16410      1.07275         0.000344      0.000115     -0.000180
     -3.61810     -7.71067      3.44983        -0.000217     -0.000214      0.000119
      0.18004     -3.15887      4.10096        -0.000070      0.000039      0.000856
     -2.42970     -5.41091      6.62609        -0.000786      0.000169      0.000376
     -1.12238     -5.52437      0.79634         0.000330      0.000455     -0.000363
     -6.85312     -5.40457      5.95605        -0.000505     -0.000155     -0.000312
      1.33273      1.77235      8.37788         0.000951     -0.000434     -0.000378
     -1.44199     -3.01645     13.26282         0.000316     -0.000002     -0.000433
      1.97493     -0.79658     12.27098         0.000294     -0.000134      0.000419
      0.53528     -7.35378      4.33033         0.000317      0.000858     -0.000510
     -3.97181     -3.60888      2.96567        -0.000193     -0.000199     -0.000092
     -5.33593     -4.26271     11.12492         0.000723      0.001152     -0.000435
     -7.96923     -1.93166      8.30272         0.000504     -0.000735      0.000948
     -4.10229      2.47716     11.08744         0.000436     -0.000057      0.000189
     -1.62843     -5.44393      3.73752         0.000350     -0.001005     -0.000950
     -0.97678      4.33690     13.74532        -0.000283     -0.002030     -0.000327
     -3.64665     -0.32805     14.56914        -0.001800     -0.001398     -0.000079
      1.09816     -4.62967      7.20154         0.003785      0.002218     -0.001241
     -6.94884      1.08099      6.44543        -0.002545      0.002138     -0.000380
 -----------------------------------------------------------------------------------
    total drift:                                0.002195      0.001385     -0.004923
```

Strain 6 is ε₆ = 1.5%.

```
point 1
DAV:  20    -0.108953158054E+04   -0.90889E-06   -0.17349E-06  1152   0.222E-02
   1 F= -.10895316E+04 E0= -.10895316E+04  d E =-.683212E-20
  in kB      -0.15190    -0.68172    -0.17869    -2.44073    -0.10192    -0.29577
  largest force 162.0 meV/Å
point 2
DAV:  17    -0.108954497374E+04   -0.10815E-05   -0.13709E-06  1056   0.190E-02
   1 F= -.10895450E+04 E0= -.10895450E+04  d E =-.307166E-18
  in kB      -0.50895    -0.42590    -0.17323    -0.16266     0.01874    -0.15779
  largest force 35.0 meV/Å
point 3
DAV:  13    -0.108954618874E+04   -0.90912E-06   -0.90041E-06  1464   0.265E-02
   1 F= -.10895462E+04 E0= -.10895462E+04  d E =-.802086E-15
  in kB      -0.56064    -0.29149    -0.25824    -0.42078     0.02680    -0.20594
  largest force 31.8 meV/Å
point 4
DAV:  12    -0.108954675246E+04   -0.91159E-06   -0.86840E-06  1368   0.231E-02
   1 F= -.10895468E+04 E0= -.10895468E+04  d E =-.596354E-13
  in kB      -0.49547    -0.45298    -0.24548    -0.59086     0.02506    -0.16306
  largest force 12.2 meV/Å
point 5
DAV:  14    -0.108954682157E+04   -0.11249E-06   -0.71530E-07   960   0.113E-02
   1 F= -.10895468E+04 E0= -.10895468E+04  d E =-.360872E-12
  in kB      -0.49799    -0.39534    -0.23283    -0.51668     0.00065    -0.19164
  largest force 7.3 meV/Å
point 6
DAV:  14    -0.108954685910E+04   -0.91411E-07   -0.53979E-07   912   0.113E-02
   1 F= -.10895469E+04 E0= -.10895469E+04  d E =-.106528E-11
  in kB      -0.48812    -0.39183    -0.22193    -0.51436     0.01736    -0.17457
  largest force 3.9 meV/Å
point 7
DAV:  14    -0.108954686932E+04   -0.12184E-06   -0.55702E-07   864   0.103E-02
   1 F= -.10895469E+04 E0= -.10895469E+04  d E =-.288215E-11
  in kB      -0.49323    -0.39492    -0.23578    -0.52994     0.00812    -0.17662
  largest force 6.9 meV/Å
point 8
DAV:  14    -0.108954687737E+04   -0.52154E-07   -0.58249E-07   864   0.111E-02
   1 F= -.10895469E+04 E0= -.10895469E+04  d E =-.596561E-11
  in kB      -0.49534    -0.39472    -0.23001    -0.52475     0.00731    -0.18281
  largest force 4.8 meV/Å
point 9
DAV:  14    -0.108954686456E+04    0.87795E-07   -0.72082E-07   960   0.182E-02
   1 F= -.10895469E+04 E0= -.10895469E+04  d E =-.973872E-11
  in kB      -0.47481    -0.37637    -0.20501    -0.49657     0.00621    -0.19159
  largest force 4.1 meV/Å
point 10
DAV:  14    -0.108954689529E+04    0.78486E-07   -0.47757E-07   864   0.132E-02
   1 F= -.10895469E+04 E0= -.10895469E+04  d E =-.249752E-31
  in kB      -0.48402    -0.37971    -0.21561    -0.50354     0.01232    -0.17978
  largest force 5.1 meV/Å
point 11
DAV:  14    -0.108954689577E+04   -0.14446E-07   -0.13787E-07   816   0.614E-03
   1 F= -.10895469E+04 E0= -.10895469E+04  d E =-.490317E-31
  in kB      -0.49145    -0.38737    -0.22296    -0.50371     0.01239    -0.17991
  largest force 4.1 meV/Å
```

The last point's cell, positions and forces are:

```
  volume of cell :     1690.34
      direct lattice vectors                 reciprocal lattice vectors
   -11.336385200 -0.087208100 -0.004647200    -0.087890716 -0.042991132  0.024141835
     4.951189100-10.120815100  0.002413200     0.000739108 -0.098434152  0.044208261
     0.804295900  6.597986200 14.677634800    -0.000027949  0.000002572  0.068131243

 POSITION                                       TOTAL-FORCE (eV/Angst)
 -----------------------------------------------------------------------------------
     -7.93668      5.08691     12.34984        -0.000432     -0.001409      0.000335
      3.53162     -8.83413      2.36714        -0.001010      0.000155     -0.000054
     -5.75572     -3.13683      5.02782         0.000467      0.000357     -0.000515
      1.34177     -0.65165      9.70115         0.000304      0.000560      0.000334
     -0.88457     -2.03571      8.87318         0.000450     -0.000315     -0.000049
     -5.26513     -0.16321     11.46658        -0.000646      0.000337      0.000414
      2.14249     -4.89851     10.73986         0.001304      0.000365      0.000208
     -4.36985      3.19262     13.93974        -0.000479     -0.000179      0.000343
     -3.70852      2.01722      8.11779         0.000105      0.000251     -0.000112
     -8.65154      3.07022     14.02853         0.000767     -0.000279      0.000291
     -7.54501     -6.30332      1.56517         0.000077     -0.000070      0.000268
     -4.27525     -1.60334      6.71709         0.000140     -0.000022     -0.000206
     -0.94329      0.72367      4.94338         0.000188     -0.000129      0.000510
     -1.33262      1.34568     11.68121        -0.000207      0.000175      0.000343
     -6.65525      3.75357     10.24721         0.000386      0.000638     -0.000543
     -7.49475     -1.43465      3.77758        -0.000498     -0.000572     -0.000295
    -10.70391     -0.06593      0.87184        -0.000032     -0.000144      0.000393
     -3.58214      0.15093      1.08344         0.000439     -0.000458      0.000727
     -3.62274     -7.74368      3.42334        -0.000270     -0.001277      0.000479
      0.17010     -3.18451      4.08406         0.000279      0.000204      0.000229
     -2.44357     -5.42463      6.60024        -0.000239     -0.000818      0.000100
     -1.13478     -5.54612      0.77229         0.000631      0.000275     -0.000100
     -6.83446     -5.47255      5.91959         0.000013      0.000168      0.000259
      1.41359      1.79895      8.43981         0.001065     -0.000144      0.000429
     -1.37046     -3.02961     13.24260        -0.000203      0.000050      0.000974
      2.05291     -0.84325     12.27952        -0.000122      0.000117      0.000346
      0.52474     -7.37017      4.34181         0.000358      0.000498     -0.000166
     -3.99014     -3.65791      2.91651        -0.000361     -0.000687      0.000004
     -5.28357     -4.25119     11.08922         0.000364     -0.000003      0.000469
     -7.94227     -2.01425      8.21541         0.000104      0.000147      0.000420
     -3.99198      2.45050     11.05786        -0.000497      0.000393      0.000972
     -1.63644     -5.46902      3.71259        -0.000674     -0.000327      0.000296
     -0.84088      4.33468     13.72416         0.001277      0.001739     -0.003024
     -3.53031     -0.32109     14.57191        -0.000755      0.003182     -0.002397
      1.09337     -4.63704      7.20257        -0.001058     -0.000205     -0.003052
     -6.89122      1.03047      6.40946        -0.001233     -0.002573      0.001371
 -----------------------------------------------------------------------------------
    total drift:                               -0.000950      0.001718     -0.004415
```

Strain 6 reversed is ε₆ = −1.5%.

```
point 1
DAV:  15    -0.108953123660E+04    0.93546E-06   -0.50216E-06  1248   0.248E-02
   1 F= -.10895312E+04 E0= -.10895312E+04  d E =-.921460E-12
  in kB      -0.13264     0.46367    -0.30768     2.45898     0.02366     0.16364
  largest force 157.0 meV/Å
point 2
DAV:  19    -0.108954458315E+04   -0.10721E-05   -0.26399E-06  1088   0.179E-02
   1 F= -.10895446E+04 E0= -.10895446E+04  d E =-.213539E-22
  in kB       0.17397     0.11606    -0.37659     0.19627    -0.06918    -0.00333
  largest force 44.8 meV/Å
point 3
DAV:  14    -0.108954430072E+04   -0.12147E-05   -0.12403E-05  1536   0.304E-02
   1 F= -.10895443E+04 E0= -.10895443E+04  d E =-.312168E-20
  in kB       0.14112    -0.23786    -0.36284     0.36156    -0.10532     0.06161
  largest force 34.4 meV/Å
point 4
DAV:  13    -0.108954585754E+04   -0.11129E-05   -0.11227E-05  1536   0.273E-02
   1 F= -.10895459E+04 E0= -.10895459E+04  d E =-.445966E-22
  in kB       0.10147     0.07683    -0.34858     0.46899    -0.07750    -0.01318
  largest force 17.5 meV/Å
point 5
DAV:  14    -0.108954626446E+04   -0.31031E-06   -0.15597E-06  1056   0.197E-02
   1 F= -.10895463E+04 E0= -.10895463E+04  d E =-.212757E-21
  in kB      -0.02317     0.00401    -0.30124     0.64262    -0.09062     0.01804
  largest force 18.4 meV/Å
point 6
DAV:  14    -0.108954652113E+04   -0.30823E-06   -0.13339E-06  1008   0.164E-02
   1 F= -.10895465E+04 E0= -.10895465E+04  d E =-.319554E-20
  in kB       0.03060    -0.04151    -0.36186     0.53948    -0.05968     0.01975
  largest force 9.7 meV/Å
point 7
DAV:  14    -0.108954653270E+04   -0.14616E-06   -0.10456E-06   984   0.183E-02
   1 F= -.10895465E+04 E0= -.10895465E+04  d E =-.177208E-18
  in kB       0.00296     0.00424    -0.35384     0.52544    -0.09967     0.01111
  largest force 6.4 meV/Å
point 8
DAV:  14    -0.108954662138E+04   -0.85827E-07   -0.68322E-07   960   0.156E-02
   1 F= -.10895466E+04 E0= -.10895466E+04  d E =-.494897E-17
  in kB       0.00422    -0.02220    -0.34331     0.55494    -0.07507     0.01155
  largest force 5.7 meV/Å
point 9
DAV:  14    -0.108954665206E+04   -0.43587E-07   -0.43679E-07   936   0.109E-02
   1 F= -.10895467E+04 E0= -.10895467E+04  d E =-.264491E-15
  in kB      -0.01004    -0.01382    -0.35943     0.54089    -0.08033     0.00638
  largest force 7.5 meV/Å
point 10
DAV:  14    -0.108954665525E+04   -0.13955E-06   -0.38326E-07   864   0.111E-02
   1 F= -.10895467E+04 E0= -.10895467E+04  d E =-.937078E-14
  in kB      -0.00408    -0.01229    -0.34658     0.52868    -0.08529     0.01028
  largest force 5.4 meV/Å
point 11
DAV:  14    -0.108954665556E+04   -0.11732E-07   -0.13461E-07   864   0.615E-03
   1 F= -.10895467E+04 E0= -.10895467E+04  d E =-.144880E-12
  in kB      -0.00331    -0.01142    -0.34595     0.52864    -0.08541     0.01030
  largest force 4.5 meV/Å
```

The last point's cell, positions and forces are:

```
  volume of cell :     1690.34
      direct lattice vectors                 reciprocal lattice vectors
   -11.336352400  0.082837500 -0.004647200    -0.088545508 -0.044314404  0.024141836
     5.103566900-10.196225700  0.002413200    -0.000737405 -0.098434140  0.044208262
     0.705411100  6.586663400 14.677634800    -0.000027914  0.000002153  0.068131243

 POSITION                                       TOTAL-FORCE (eV/Angst)
 -----------------------------------------------------------------------------------
     -7.98266      5.17857     12.33964         0.000286     -0.000310      0.000402
      3.63672     -8.88750      2.34294        -0.000200      0.000493      0.000079
     -5.69349     -3.03492      5.00007        -0.000287      0.000295     -0.000013
      1.33548     -0.65931      9.68617        -0.000393     -0.000011      0.000081
     -0.87613     -2.09000      8.90731        -0.000185      0.000113     -0.000387
     -5.24094     -0.15525     11.44732         0.000565     -0.000899      0.000373
      2.21102     -4.90738     10.78372        -0.000964     -0.000248     -0.000032
     -4.41936      3.20115     13.95355        -0.000052      0.000395     -0.000033
     -3.74196      2.09125      8.12102         0.000052      0.000041      0.000024
     -8.70138      3.24504     14.10490         0.000384     -0.000007      0.000121
     -7.40946     -6.19539      1.53154         0.000488      0.000019     -0.000111
     -4.26718     -1.53135      6.75344        -0.000292     -0.000212      0.000869
     -1.04603      0.73755      4.92302        -0.000399     -0.000173     -0.000058
     -1.35368      1.40241     11.66953         0.000726      0.000427      0.000213
     -6.72115      3.75562     10.28095        -0.000511     -0.000866      0.000275
     -7.38621     -1.31314      3.71070         0.000243      0.000802      0.000204
    -10.72738      0.08985      0.90219         0.000533      0.000352      0.000074
     -3.61638      0.20315      1.02164        -0.000107      0.000694     -0.000291
     -3.52836     -7.69998      3.43269        -0.000063      0.000759      0.000604
      0.25661     -3.14524      4.14154        -0.000074      0.000140     -0.001152
     -2.36916     -5.40860      6.62243         0.000578      0.001194      0.000496
     -1.05417     -5.49844      0.79361        -0.000307     -0.000784      0.000440
     -6.80319     -5.35244      5.89881        -0.000407      0.000157     -0.000542
      1.35842      1.74803      8.34827        -0.000186      0.000053     -0.000033
     -1.29713     -2.99405     13.24105        -0.000016     -0.000532     -0.000540
      2.05351     -0.75858     12.26488         0.000327      0.000134     -0.000093
      0.62702     -7.32406      4.33055        -0.000080     -0.000295      0.000598
     -3.87944     -3.58255      2.93691         0.000061      0.001291      0.000178
     -5.16986     -4.25041     11.05626        -0.000511     -0.000966      0.000013
     -7.92053     -1.86219      8.24161        -0.000028     -0.000638     -0.000059
     -4.02905      2.49172     11.06756        -0.000262     -0.000609      0.000372
     -1.55123     -5.42404      3.73884         0.000032      0.000461      0.000355
     -0.90660      4.35123     13.73746        -0.001039     -0.000905      0.000587
     -3.50854     -0.29783     14.55020         0.000675     -0.002973     -0.003283
      1.15467     -4.64770      7.23695         0.000129      0.001855     -0.000920
     -6.90526      1.12653      6.38219         0.001282      0.000755      0.001190
 -----------------------------------------------------------------------------------
    total drift:                               -0.000792     -0.000767     -0.001140
```

### From the stresses to their changes

With a finite basis, VASP's normal stresses carry an offset, which its energies don't, and which falls as one over the volume. It can be read from any strain that changes the volume, provided that both its cells settled and stayed in the same state. Between the two signs, Simpson's rule gives the work per volume as (σ₊ + 4σ₀ + σ₋)·ε/3, and the excess of that over the rise in energy per volume, divided by the change in relative volume, is the offset.

| strain | work (MPa) | rise in energy (MPa) | change in relative volume | offset (GPa) |
| --- | --- | --- | --- | --- |
| 1 | 0.46 | -0.04 | 0.020 | 0.025 |
| 2 | 0.38 | -0.11 | 0.020 | 0.024 |
| 3 | 0.56 | 0.07 | 0.020 | 0.025 |

Their median, 0.025 GPa, times the unstrained volume over the cell's own, is taken off every normal stress from here on. The values span 0.001 GPa. That leaves the unstrained cell with a stress of 0.000 -0.005 0.006 0.004 0.008 -0.001 GPa.

Strain 1. Less the offset, the relaxed stress is 0.126 0.065 0.065 0.004 0.011 0.014 GPa, and the opposite strain's -0.137 -0.081 -0.059 0.002 0.005 -0.017. Half their difference is 0.132 0.073 0.062 0.001 0.003 0.015 GPa. From the first points, with the atoms clamped, it is 0.422 0.174 0.146 0.015 0.021 0.003 GPa. The atoms relaxed away from where the strain put them. Taking half the difference between the two signs, the root mean square and the largest shift of each element are, in mÅ: In 19.0 and 25.2; I 31.6 and 54.3; Ho 15.1 and 21.0; Ra 24.4 and 34.9.

Strain 2. Less the offset, the relaxed stress is 0.071 0.151 0.061 -0.004 0.013 0.014 GPa, and the opposite strain's -0.074 -0.167 -0.054 0.009 0.001 -0.013. Half their difference is 0.072 0.159 0.058 -0.006 0.006 0.013 GPa. From the first points, with the atoms clamped, it is 0.170 0.462 0.139 -0.032 0.004 0.041 GPa. The atoms relaxed away from where the strain put them. Taking half the difference between the two signs, the root mean square and the largest shift of each element are, in mÅ: In 20.3 and 25.6; I 33.7 and 59.9; Ho 14.1 and 17.1; Ra 24.8 and 35.1.

Strain 3. Less the offset, the relaxed stress is 0.057 0.049 0.165 -0.011 0.031 -0.005 GPa, and the opposite strain's -0.065 -0.065 -0.169 0.017 -0.014 0.004. Half their difference is 0.061 0.057 0.167 -0.014 0.022 -0.004 GPa. From the first points, with the atoms clamped, it is 0.149 0.146 0.481 -0.015 0.024 -0.002 GPa. The atoms relaxed away from where the strain put them. Taking half the difference between the two signs, the root mean square and the largest shift of each element are, in mÅ: In 18.2 and 21.5; I 28.2 and 52.3; Ho 14.3 and 14.3; Ra 24.9 and 25.4.

Strain 4. Less the offset, the relaxed stress is 0.000 -0.015 -0.017 0.070 0.009 -0.007 GPa, and the opposite strain's -0.002 0.004 0.027 -0.063 0.007 0.002. Half their difference is 0.001 -0.009 -0.022 0.066 0.001 -0.005 GPa. From the first points, with the atoms clamped, it is 0.029 -0.041 -0.016 0.202 -0.002 0.006 GPa. The atoms relaxed away from where the strain put them. Taking half the difference between the two signs, the root mean square and the largest shift of each element are, in mÅ: In 18.7 and 26.7; I 20.8 and 47.8; Ho 8.1 and 11.0; Ra 21.4 and 27.4.

Strain 5. Less the offset, the relaxed stress is 0.003 0.005 0.039 0.004 0.073 0.007 GPa, and the opposite strain's -0.006 -0.015 -0.029 0.002 -0.058 -0.012. Half their difference is 0.004 0.010 0.034 0.001 0.065 0.009 GPa. From the first points, with the atoms clamped, it is 0.034 0.008 0.037 -0.002 0.205 0.022 GPa. The atoms relaxed away from where the strain put them. Taking half the difference between the two signs, the root mean square and the largest shift of each element are, in mÅ: In 21.1 and 30.8; I 23.4 and 47.5; Ho 10.5 and 13.1; Ra 23.7 and 33.5.

Strain 6. Less the offset, the relaxed stress is 0.024 0.014 -0.002 -0.001 0.018 0.050 GPa, and the opposite strain's -0.024 -0.024 0.010 0.009 -0.001 -0.053. Half their difference is 0.024 0.019 -0.006 -0.005 0.010 0.052 GPa. From the first points, with the atoms clamped, it is 0.001 0.057 -0.006 0.006 0.023 0.245 GPa. The atoms relaxed away from where the strain put them. Taking half the difference between the two signs, the root mean square and the largest shift of each element are, in mÅ: In 17.9 and 21.4; I 34.9 and 58.5; Ho 14.1 and 16.9; Ra 15.6 and 20.2.

### Checks

The energies give a second estimate of each strain's stiffness, ε·Cε/|ε|², which owes nothing to the stresses. It can be much noisier, since the number of plane waves changes in steps with the cell, and so is only a check against gross errors. The sag is the work done on a cell, by the trapezoid rule, less its rise in energy, as a mean over the two signs. It is near zero if the response is linear, and large if the atoms or electrons fell into another state.

| strain | stiffness from the stresses (GPa) | from the energies (GPa) | mean sag (meV/atom) | largest shift of an atom (mÅ) | largest stress that the fit misses (GPa) |
| --- | --- | --- | --- | --- | --- |
| 1 | 13.2 | 13.2 | -0.001 | 58.7 | 0.001 |
| 2 | 15.9 | 15.8 | 0.001 | 61.8 | 0.001 |
| 3 | 16.7 | 16.8 | -0.001 | 53.7 | 0.000 |
| 4 | 4.4 | 4.5 | -0.003 | 47.9 | 0.000 |
| 5 | 4.3 | 4.4 | -0.001 | 47.6 | 0.000 |
| 6 | 3.4 | 3.4 | 0.001 | 59.6 | 0.000 |

To test the k-mesh, strain 1's relaxed cells were calculated again on a 3×3×2 mesh, without relaxing further. Less the offset, the stress came out, in GPa, as:

```
strain 1          0.1296 0.0697 0.0654 0.0028 0.0112 0.0138
strain 1 reversed -0.1338 -0.0763 -0.0589 0.0020 0.0055 -0.0171
```

Divided by the strain's smallest component, 1%, the change in half their difference moves a constant by at most 0.03 GPa.

To test the strain's size, strain 6 was repeated at half of it.

For ε₆ = 0.75%, the points were:

```
point 1
DAV:  24    -0.108954596022E+04   -0.48561E-06   -0.20708E-06  1056   0.221E-02
   1 F= -.10895460E+04 E0= -.10895460E+04  d E =-.420909E-22
  in kB      -0.15983    -0.39407    -0.18282    -1.21789    -0.07357    -0.18551
  largest force 80.2 meV/Å
point 2
DAV:  12    -0.108954925237E+04   -0.53275E-06   -0.77387E-06  1480   0.279E-02
   1 F= -.10895493E+04 E0= -.10895493E+04  d E =-.227898E-19
  in kB      -0.32799    -0.26345    -0.22925    -0.08019     0.00400    -0.11250
  largest force 16.6 meV/Å
point 3
DAV:  11    -0.108954957717E+04   -0.84608E-06   -0.97498E-06  1568   0.303E-02
   1 F= -.10895496E+04 E0= -.10895496E+04  d E =-.120338E-16
  in kB      -0.36917    -0.23001    -0.27984    -0.24628    -0.01210    -0.15096
  largest force 15.6 meV/Å
point 4
DAV:  10    -0.108954969171E+04   -0.13010E-05   -0.92702E-06  1392   0.337E-02
   1 F= -.10895497E+04 E0= -.10895497E+04  d E =-.166668E-14
  in kB      -0.37824    -0.35997    -0.31259    -0.31260    -0.01509    -0.10948
  largest force 10.3 meV/Å
point 5
DAV:  14    -0.108954976457E+04   -0.10173E-06   -0.89403E-07   960   0.166E-02
   1 F= -.10895498E+04 E0= -.10895498E+04  d E =-.116694E-12
  in kB      -0.37083    -0.30070    -0.26680    -0.25066    -0.01452    -0.13719
  largest force 7.4 meV/Å
point 6
DAV:  14    -0.108954979238E+04   -0.50022E-07   -0.52554E-07   888   0.130E-02
   1 F= -.10895498E+04 E0= -.10895498E+04  d E =-.250920E-11
  in kB      -0.37273    -0.28999    -0.26498    -0.25116    -0.01013    -0.12710
  largest force 6.2 meV/Å
point 7
DAV:  14    -0.108954979071E+04   -0.44707E-07   -0.38041E-07   864   0.110E-02
   1 F= -.10895498E+04 E0= -.10895498E+04  d E =-.285208E-31
  in kB      -0.37046    -0.30855    -0.28331    -0.25653    -0.01061    -0.12790
  largest force 4.4 meV/Å
point 8
DAV:  14    -0.108954979607E+04   -0.51783E-07   -0.38214E-07   864   0.924E-03
   1 F= -.10895498E+04 E0= -.10895498E+04  d E =-.230752E-30
  in kB      -0.38096    -0.30254    -0.27669    -0.25627    -0.01346    -0.12589
  largest force 6.1 meV/Å
point 9
DAV:  14    -0.108954980114E+04   -0.50954E-07   -0.50545E-07   864   0.102E-02
   1 F= -.10895498E+04 E0= -.10895498E+04  d E =-.485191E-30
  in kB      -0.37593    -0.30577    -0.28161    -0.24868    -0.01186    -0.12676
  largest force 6.5 meV/Å
point 10
DAV:  14    -0.108954979648E+04   -0.50848E-07   -0.59655E-07   936   0.146E-02
   1 F= -.10895498E+04 E0= -.10895498E+04  d E =-.105193E-29
  in kB      -0.36860    -0.30544    -0.28594    -0.23664    -0.00847    -0.12330
  largest force 6.8 meV/Å
point 11
DAV:  14    -0.108954980381E+04   -0.43376E-07   -0.71939E-07   864   0.130E-02
   1 F= -.10895498E+04 E0= -.10895498E+04  d E =-.113766E-29
  in kB      -0.37398    -0.30139    -0.28198    -0.25035    -0.00848    -0.12377
  largest force 6.2 meV/Å
point 12
DAV:  14    -0.108954980520E+04   -0.62519E-07   -0.48109E-07   864   0.939E-03
   1 F= -.10895498E+04 E0= -.10895498E+04  d E =-.122366E-29
  in kB      -0.36756    -0.30871    -0.27835    -0.24525    -0.01381    -0.12501
  largest force 5.0 meV/Å
point 13
DAV:  14    -0.108954980554E+04   -0.16174E-07   -0.16369E-07   816   0.657E-03
   1 F= -.10895498E+04 E0= -.10895498E+04  d E =-.142285E-29
  in kB      -0.36754    -0.30871    -0.27852    -0.24520    -0.01373    -0.12516
  largest force 3.8 meV/Å
```

For ε₆ = −0.75%, the points were:

```
point 1
DAV:  14    -0.108954594454E+04    0.14301E-05   -0.16413E-05  1656   0.417E-02
   1 F= -.10895459E+04 E0= -.10895459E+04  d E =-.295590E-12
  in kB       0.09403     0.40865     0.00359     1.22800    -0.00203     0.03498
  largest force 80.1 meV/Å
point 2
DAV:  11    -0.108954897478E+04   -0.10736E-05   -0.11042E-05  1512   0.340E-02
   1 F= -.10895490E+04 E0= -.10895490E+04  d E =-.195390E-22
  in kB      -0.02632    -0.03120    -0.32339     0.09004    -0.06765    -0.02290
  largest force 20.9 meV/Å
point 3
DAV:   8    -0.108954952426E+04   -0.34237E-06   -0.15382E-05  1608   0.364E-02
   1 F= -.10895495E+04 E0= -.10895495E+04  d E =-.211216E-20
  in kB      -0.12149    -0.10151    -0.33230     0.19539    -0.06062    -0.04363
  largest force 13.7 meV/Å
point 4
DAV:  10    -0.108954958177E+04   -0.98145E-06   -0.78555E-06  1344   0.326E-02
   1 F= -.10895496E+04 E0= -.10895496E+04  d E =-.385118E-23
  in kB      -0.15655    -0.13747    -0.35980     0.34169    -0.07686    -0.03359
  largest force 12.5 meV/Å
point 5
DAV:  14    -0.108954966736E+04   -0.81673E-07   -0.10734E-06   960   0.190E-02
   1 F= -.10895497E+04 E0= -.10895497E+04  d E =-.112423E-21
  in kB      -0.13594    -0.06207    -0.33952     0.28237    -0.06869    -0.02929
  largest force 7.5 meV/Å
point 6
DAV:  14    -0.108954969847E+04   -0.60711E-07   -0.65568E-07   960   0.136E-02
   1 F= -.10895497E+04 E0= -.10895497E+04  d E =-.163375E-20
  in kB      -0.10354    -0.10386    -0.32976     0.26108    -0.04762    -0.02446
  largest force 7.3 meV/Å
point 7
DAV:  14    -0.108954974424E+04   -0.39337E-07   -0.51882E-07   888   0.112E-02
   1 F= -.10895497E+04 E0= -.10895497E+04  d E =-.143038E-19
  in kB      -0.13279    -0.09987    -0.33687     0.26715    -0.05624    -0.03213
  largest force 4.3 meV/Å
point 8
DAV:  14    -0.108954974914E+04   -0.58160E-07   -0.55882E-07   864   0.109E-02
   1 F= -.10895497E+04 E0= -.10895497E+04  d E =-.182316E-18
  in kB      -0.13936    -0.11149    -0.33975     0.27829    -0.05863    -0.02547
  largest force 6.0 meV/Å
point 9
DAV:  14    -0.108954975162E+04   -0.82531E-07   -0.68936E-07   912   0.149E-02
   1 F= -.10895498E+04 E0= -.10895498E+04  d E =-.327738E-17
  in kB      -0.15496    -0.12205    -0.34451     0.27793    -0.06641    -0.01863
  largest force 5.9 meV/Å
point 10
DAV:  14    -0.108954975225E+04   -0.19980E-07   -0.17813E-07   864   0.781E-03
   1 F= -.10895498E+04 E0= -.10895498E+04  d E =-.664495E-16
  in kB      -0.15578    -0.12308    -0.34523     0.27783    -0.06648    -0.01865
  largest force 4.3 meV/Å
```

Less the offset, the relaxed stress is 0.012 0.006 0.003 0.001 0.013 0.025 GPa, and the opposite strain's -0.009 -0.012 0.010 0.007 0.002 -0.028. Half their difference is 0.011 0.009 -0.003 -0.003 0.005 0.026 GPa. Doubled, that is 0.021 0.019 -0.007 -0.005 0.011 0.052 GPa, against the whole strain's 0.024 0.019 -0.006 -0.005 0.010 0.052. The difference has a part of 0.0013 GPa that is common to the three normal stresses, and at most 0.0019 GPa besides. The first is read as noise in the pressure, which any strain would have, and over a normal strain of 1% it is 0.13 GPa in a constant. The second holds noise as well as any curvature, and over the whole strain's smallest component, 1.5%, it is 0.13 GPa.

### The tensor

A least-squares fit of a tensor with the crystal's symmetry to all these stresses has 15 to spare. It leaves at most 0.06 GPa unexplained in a constant, and a standard deviation of 0.03 GPa. With the atoms relaxed it is, in GPa:

```
    13.2      7.3      6.2      0.1      0.3      1.6
     7.3     15.9      5.7     -0.6      0.6      1.3
     6.2      5.7     16.7     -1.4      2.3     -0.4
     0.1     -0.6     -1.4      4.4      0.1     -0.3
     0.3      0.6      2.3      0.1      4.3      0.6
     1.6      1.3     -0.4     -0.3      0.6      3.4
```

With the atoms clamped it is:

```
    42.2     17.2     14.7      1.8      2.2      0.1
    17.2     46.2     14.3     -2.9      0.5      3.9
    14.7     14.3     48.1     -1.2      2.5     -0.4
     1.8     -2.9     -1.2     13.5     -0.1      0.4
     2.2      0.5      2.5     -0.1     13.6      1.5
     0.1      3.9     -0.4      0.4      1.5     16.3
```

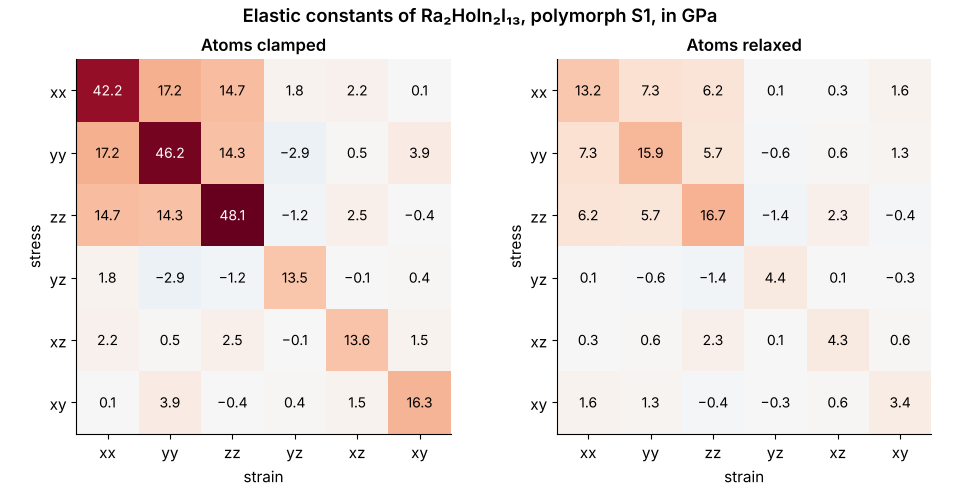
The elastic constants of polymorph S1 in GPa, with the atoms carried along by the strain (left) and after they relax (right). The atoms' own relaxation lowers the six diagonal constants by 65 to 79%.

The error bar of a constant is taken as the root of the summed squares of the fit's scatter, the change with the mesh and the change with the size of the strain, which is √(0.03² + 0.03² + 0.13²) = 0.13 GPa. A constant with an index of 1, 2 or 3 also has the noise in the pressure, which makes √(0.13² + 0.13²) = 0.19 GPa. It covers those alone, as far as the runs here test them. It leaves out the cutoff, the Fourier grids, the limit on forces, the stress left in the unstrained cell, the functional's error and the effect of temperature.

A crystal is mechanically stable if every strain costs energy, which needs all six eigenvalues to be positive in Kelvin's form, where each shear's row and column is multiplied by √2. They are 4.1, 7.3, 8.6, 9.1, 12.4 and 28.8 GPa. It is mechanically stable, since the tensor's least eigenvalue is 4.1 GPa, for a strain in the proportions ε₁ = −0.46, ε₃ = 0.41, ε₄ = 0.43, ε₅ = −0.64, ε₆ = 1. This tests uniform strains only. The atoms relax within each strained cell's own size and symmetry, so an unstable vibration need not show.

### A polycrystal's moduli

The compliance is the tensor's inverse. In 1/TPa it is:

```
  121.86   -39.52   -38.29   -24.43    25.98   -53.81
  -39.52    88.06   -15.50     6.86    -0.10   -15.51
  -38.29   -15.50    89.98    32.19   -49.56    46.67
  -24.43     6.86    32.19   241.31   -26.84    40.08
   25.98    -0.10   -49.56   -26.84   265.02   -69.14
  -53.81   -15.51    46.67    40.08   -69.14   343.50
```

Voigt's bound gives every grain the same strain. With A = C₁₁ + C₂₂ + C₃₃ = 45.8, B = C₁₂ + C₁₃ + C₂₃ = 19.2 and D = C₄₄ + C₅₅ + C₆₆ = 12.2 GPa, the bulk modulus is (A + 2B)/9 = 9.3 GPa and the shear modulus (A − B + 3D)/15 = 4.2 GPa. Reuss's bound gives every grain the same stress. The same sums of the compliance are A′ = 299.91, B′ = -93.31 and D′ = 849.84 per TPa, so the bulk modulus is 1/(A′ + 2B′) = 8.8 GPa and the shear modulus 15/(4A′ − 4B′ + 3D′) = 3.6 GPa.

Hill's means of the two bounds are K = 9.1 GPa and G = 3.9 GPa. Young's modulus is then 9KG/(3K + G) = 10.3 GPa, and Poisson's ratio (3K − 2G)/(6K + 2G) = 0.311. The universal index of anisotropy comes from the ratios of the bounds, as 5 × 4.215/3.639 + 9.341/8.827 − 6 = 0.85, where an isotropic solid has 0.

Pugh's ratio K/G is 2.31. The larger it is, the more easily the crystal shears for its resistance to compression.

### How it depends on direction

Written with four indices, C_ijkl is the entry of Voigt's matrix, and S_ijkl is that of the compliance above, halved for each of its two pairs of indices that is a shear. Along a unit vector n, Young's modulus is 1/(S_ijkl n_i n_j n_k n_l), and the linear compressibility, by which a pressure shortens that direction, is S_ijkk n_i n_j. The shear modulus and Poisson's ratio also depend on a second direction at right angles, so the table has their ranges. The squares of the three sound speeds are the eigenvalues of C_ijkl n_j n_l over the density. The directions are those of the conventional cell.

| direction | Young's modulus (GPa) | linear compressibility (1/TPa) | shear modulus (GPa) | Poisson's ratio | sound speeds (km/s) |
| --- | --- | --- | --- | --- | --- |
| [1 0 0] | 8.2 | 44.21 | 2.6 to 4.5 | 0.23 to 0.41 | 0.77, 0.97, 1.65 |
| [0 1 0] | 8.2 | 44.04 | 2.6 to 4.4 | 0.22 to 0.42 | 0.77, 0.96, 1.65 |
| [0 0 1] | 9.0 | 39.74 | 4.3 to 5.1 | 0.02 to 0.62 | 0.93, 1.03, 1.75 |
| [1 1 0] | 11.8 | 25.96 | 3.7 to 4.5 | -0.03 to 0.72 | 0.87, 0.96, 1.89 |
| [1 −1 0] | 6.2 | 51.13 | 3.5 to 3.7 | 0.32 to 0.36 | 0.87, 0.93, 1.50 |
| [1 0 1] | 9.0 | 56.18 | 3.1 to 3.9 | 0.10 to 0.40 | 0.90, 0.93, 1.56 |
| [1 0 −1] | 12.9 | 27.49 | 2.5 to 5.7 | 0.24 to 0.40 | 0.75, 1.08, 1.89 |
| [0 1 1] | 15.9 | 28.23 | 2.3 to 4.5 | 0.20 to 0.35 | 0.72, 0.96, 1.99 |
| [0 1 −1] | 9.0 | 47.76 | 3.4 to 4.5 | 0.12 to 0.45 | 0.91, 0.98, 1.62 |
| [1 1 1] | 8.9 | 39.69 | 4.3 to 5.1 | 0.02 to 0.63 | 0.93, 1.03, 1.75 |
| [1 1 −1] | 9.6 | 32.52 | 3.9 to 5.6 | 0.07 to 0.62 | 0.89, 1.08, 1.78 |
| [1 −1 1] | 9.7 | 57.75 | 2.4 to 3.9 | 0.16 to 0.28 | 0.76, 0.90, 1.57 |
| [1 −1 −1] | 8.9 | 30.40 | 2.8 to 4.7 | 0.28 to 0.45 | 0.78, 0.99, 1.85 |

Over all directions, given as Cartesian unit vectors, Young's modulus runs from 5.6 GPa along (0.82, -0.51, 0.25) to 16.3 GPa along (0.30, -0.19, 0.93), and the linear compressibility runs from 25.95 per TPa along (0.55, 0.84, 0.03) to 59.45 per TPa along (0.73, -0.45, -0.51). The shear modulus runs from 2.2 to 5.8 GPa, and Poisson's ratio from -0.03 to 0.72.

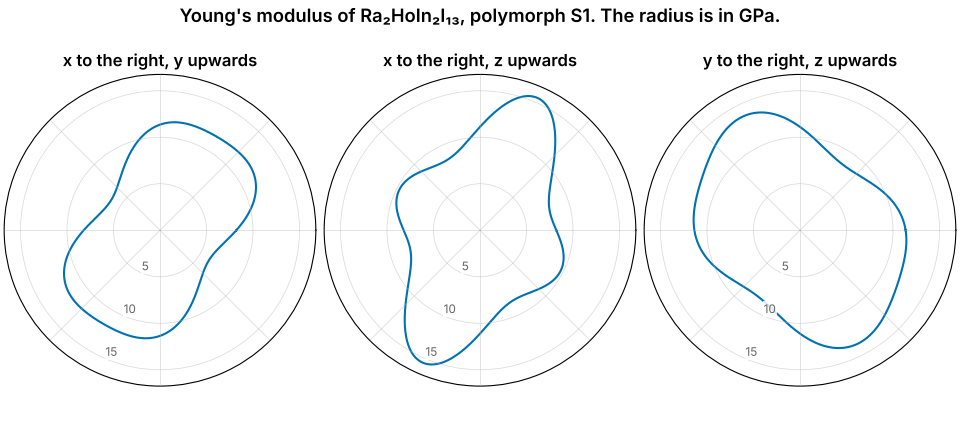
Young's modulus of polymorph S1 along each direction in the three Cartesian planes. An isotropic solid would give three equal circles. Over all directions, in these planes or not, it runs from 5.6 to 16.3 GPa.

### Sound and the Debye temperature

With the standard atomic masses, or that of one of its longest-lived isotopes for an element that has none, the cell's 4992.75 u in 1690.44 Å³ make a density ρ of 4.904 g/cm³. In a polycrystal the longitudinal speed is √((K + 4G/3)/ρ) = 1.709 km/s and the transverse √(G/ρ) = 0.895 km/s. With these as v_l and v_t, Debye's mean speed is v = [(2/v_t³ + 1/v_l³)/3]^(−1/3) = 1.001 km/s. Averaging the single crystal's own 1/v³ over directions gives 0.991 km/s instead. With 36 atoms in the cell, Debye's wave number is k_D = (6π² N/V)^(1/3) = 1.0804 per Å, and the Debye temperature is ħ k_D v/k_B = 83 K. It governs the lattice's heat capacity at low temperatures, and ignores the optical branches.

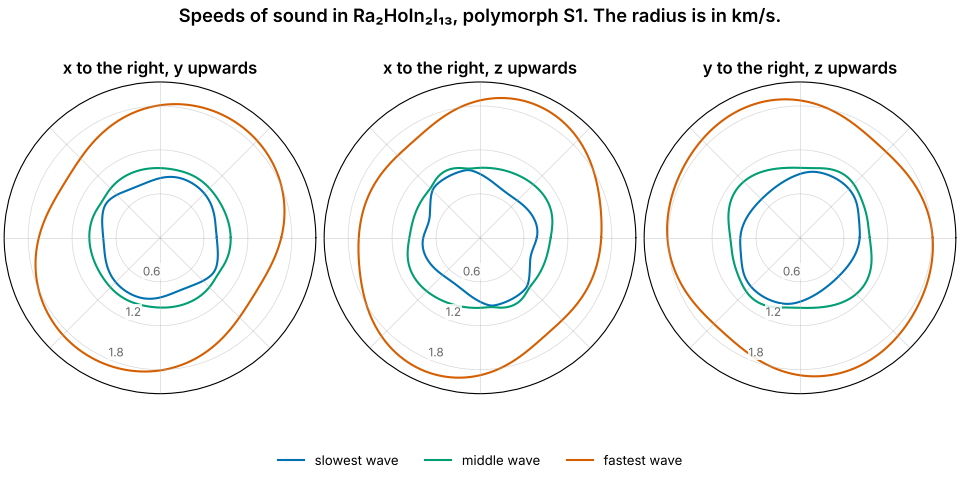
The phase speeds of the three sound waves of polymorph S1 along each direction in the three Cartesian planes. In these planes the slowest falls to 0.71 km/s, and the fastest reaches 1.97 km/s.

For error bars, the working above was repeated on 1,000 tensors. In each, every independent constant was shifted by a Gaussian draw with a standard deviation of 0.13 GPa. The noise in the pressure, 0.13 GPa, was drawn once for all the constants whose indices are both at most 3, and separately for each that has one such index. Half the range that holds the middle 68% of the results gives K = 9.1 ± 0.2 GPa, G = 3.9 ± 0.1 GPa, a Young's modulus of 10.3 ± 0.2 GPa, a Poisson's ratio of 0.311 ± 0.004, a longitudinal speed of 1.71 ± 0.01 km/s, a transverse speed of 0.89 ± 0.01 km/s and a Debye temperature of 83 ± 1 K. These leave out the uncertainty of Hill's mean itself, which the bounds put within ±0.3 GPa for K and ±0.3 GPa for G.

### Films

A film that is held to a substrate has an equal strain e in its plane and no stress on its faces. Its energy per volume is M e², where M is the plane's biaxial modulus, and its strain along the normal is proportional to e. The tensor gives these for the low-index planes:

| plane | biaxial modulus (GPa) | normal strain over e | energy at a misfit of 2% (meV/atom) |
| --- | --- | --- | --- |
| (1 0 0) | 16.1 | -0.83 | 1.9 |
| (0 1 0) | 14.5 | -0.82 | 1.7 |
| (0 0 1) | 17.5 | -0.75 | 2.0 |
| (1 1 0) | 14.6 | -0.82 | 1.7 |
| (1 0 1) | 15.0 | -0.96 | 1.8 |
| (1 0 −1) | 14.4 | -0.82 | 1.7 |
| (1 −1 0) | 10.2 | -1.33 | 1.2 |
| (0 1 1) | 15.1 | -0.75 | 1.8 |
| (0 1 −1) | 16.1 | -0.82 | 1.9 |
| (1 1 1) | 14.2 | -0.88 | 1.7 |
| (1 1 −1) | 15.4 | -0.75 | 1.8 |
| (1 −1 1) | 19.8 | -0.92 | 2.3 |
| (1 −1 −1) | 11.7 | -1.08 | 1.4 |

### How far to trust it

These are the constants of a perfect crystal at 0 K without vibrations. Warming usually softens a crystal, and pores soften a polycrystal much more. No error bar here covers the functional's own error. The cell has no centre of inversion, so a strain may polarise it. These constants are at zero electric field, and the sound speeds leave out the stiffening that such a polarisation would bring.

## Compression and biaxial strain of Ra2HoIn2I13, polymorph S1

The elastic constants hold for small strains. These calculations go further, to see how the crystal stiffens under pressure, which of its bonds give way, and what it would cost to hold it to a substrate. They also follow its gap.

### The set-up

The settings and the unstrained structure are those of the elastic constants: VASP with plane waves up to 600 eV and r²SCAN+rVV10, in a cell of 36 atoms with a 2×2×1 k-mesh. There is no spin polarisation or spin–orbit coupling. The 4f electrons of Ho are frozen in the core, as in the trivalent ion, so any moment of theirs, its coupling to strain and any change of valence are left out. Normal stresses first have the finite basis's offset taken off, which the strained cells put at 0.025 GPa, with tension positive, times the unstrained volume over the cell's own. The unstrained cell keeps a stress of 0.000 -0.005 0.006 0.004 0.008 -0.001 GPa, with tension positive and in the order xx, yy, zz, yz, xz, xy. All pressures, stresses and energies here are counted from the unstrained cell's. A gap is the least over the k-mesh and the two k-points at which an earlier k-mesh had its band edges, so an edge that moved elsewhere, or to another k-point that was equivalent before the strain, would be missed. The k-points are in the calculated cell's reciprocal vectors. A relaxation starts from a guess in the open learned potential PET-MAD, as far as that stays near the start, and DFT takes it to forces under 10 meV/Å, or 20 after eight points. One that doesn't get there may end by repeating its best geometry. For each point the listings have VASP's last cycle, its energy in eV and its stress, and then the largest force. The stress is in kbar, in the order xx, yy, zz, xy, yz, zx, and is positive in compression, so a tenth of the mean of the first three is a pressure in GPa. The unstrained cell's last point was:

```
DAV:  14    -0.108955083789E+04   -0.95060E-08   -0.11055E-07   768   0.597E-03
   1 F= -.10895508E+04 E0= -.10895508E+04  d E =-.648542E-30
  in kB      -0.24973    -0.20114    -0.30892     0.01170    -0.03897    -0.07847
```

The levels, in eV, are:

```
on the mesh  k = 0.0000 0.0000 0.0000  highest filled 0.9525  lowest empty 3.5168
at an edge   k = -0.3333 0.3333 0.5000  highest filled 0.9658  lowest empty 3.6015
at an edge   k = 0.0000 0.0000 0.0000  highest filled 0.9525  lowest empty 3.5168
```

The gap is 3.5168 − 0.9658 = 2.5510 eV.

### Under pressure

At each pressure the cell and the atoms relax to the least enthalpy, E + PV. The cell keeps its atoms and whatever symmetry it has, so a transition that needs a larger or less symmetric one would not show. Space groups are those found within 0.01 Å.

At a target of 0.20 GPa the points were:

```
point 1
DAV:  25    -0.108933655724E+04   -0.18765E-06   -0.81501E-06  1416   0.262E-02
   1 F= -.10893366E+04 E0= -.10893366E+04  d E =-.388273E-21
  in kB       2.37590     3.05764     3.07822     0.07208    -0.32914     0.18820
  largest force 216.3 meV/Å
point 2
DAV:  15    -0.108943621338E+04   -0.16543E-05   -0.16061E-05  1560   0.268E-02
   1 F= -.10894362E+04 E0= -.10894362E+04  d E =-.474614E-23
  in kB       1.67159     1.72420     2.64076    -0.02546    -0.34237     0.24210
  largest force 76.2 meV/Å
point 3
DAV:  15    -0.108948382943E+04   -0.17005E-05   -0.15668E-05  1632   0.292E-02
   1 F= -.10894838E+04 E0= -.10894838E+04  d E =-.504634E-22
  in kB       1.76207     1.72477     1.86041    -0.21832    -0.09628    -0.10169
  largest force 58.5 meV/Å
point 4
DAV:  17    -0.108950448577E+04   -0.10622E-05   -0.95091E-06  1512   0.246E-02
   1 F= -.10895045E+04 E0= -.10895045E+04  d E =-.991366E-18
  in kB       1.58669     1.59631     1.51393    -0.21625     0.00404     0.06369
  largest force 163.1 meV/Å
point 5
DAV:  17    -0.108951603746E+04   -0.77808E-06   -0.78479E-06  1368   0.206E-02
   1 F= -.10895160E+04 E0= -.10895160E+04  d E =-.667361E-13
  in kB       1.49634     1.29470     1.30704    -0.00356    -0.20204     0.07777
  largest force 97.5 meV/Å
point 6
DAV:  16    -0.108952452511E+04   -0.62800E-06   -0.84033E-06  1600   0.274E-02
   1 F= -.10895245E+04 E0= -.10895245E+04  d E =-.528703E-29
  in kB       1.63585     1.59062     1.46637    -0.03359    -0.11056    -0.22193
  largest force 85.6 meV/Å
point 7
DAV:  15    -0.108952566121E+04   -0.13930E-05   -0.11294E-05  1640   0.241E-02
   1 F= -.10895257E+04 E0= -.10895257E+04  d E =-.269311E-31
  in kB       1.85674     1.95195     1.80335     0.00395     0.06924    -0.00458
  largest force 74.7 meV/Å
point 8
DAV:  15    -0.108952786840E+04   -0.89530E-06   -0.83721E-06  1440   0.235E-02
   1 F= -.10895279E+04 E0= -.10895279E+04  d E =-.892422E-30
  in kB       1.58858     1.67799     1.57526    -0.00581    -0.07756    -0.02360
  largest force 40.9 meV/Å
point 9
DAV:  14    -0.108952835976E+04   -0.11799E-05   -0.22152E-06  1184   0.168E-02
   1 F= -.10895284E+04 E0= -.10895284E+04  d E =-.609217E-28
  in kB       1.78447     1.81581     1.67730    -0.02495    -0.16024    -0.02897
  largest force 58.0 meV/Å
point 10
DAV:  13    -0.108952919121E+04   -0.15265E-05   -0.14006E-05  1464   0.305E-02
   1 F= -.10895292E+04 E0= -.10895292E+04  d E =-.253663E-26
  in kB       1.77966     1.76785     1.64319    -0.00487    -0.00945    -0.11448
  largest force 24.8 meV/Å
point 11
DAV:  13    -0.108952925450E+04   -0.65873E-06   -0.25405E-06  1176   0.202E-02
   1 F= -.10895293E+04 E0= -.10895293E+04  d E =-.704308E-29
  in kB       1.64927     1.85334     1.89833     0.11079    -0.02109    -0.06229
  largest force 28.0 meV/Å
point 12
DAV:  11    -0.108952814444E+04   -0.90450E-06   -0.13722E-05  1720   0.360E-02
   1 F= -.10895281E+04 E0= -.10895281E+04  d E =-.215099E-28
  in kB       1.87828     1.80510     1.56232    -0.01980    -0.03642    -0.11947
  largest force 22.2 meV/Å
point 13
DAV:  10    -0.108952967293E+04   -0.67970E-06   -0.15394E-05  1512   0.362E-02
   1 F= -.10895297E+04 E0= -.10895297E+04  d E =-.234048E-27
  in kB       1.73501     1.72142     1.54718    -0.03337    -0.03010    -0.07156
  largest force 13.0 meV/Å
```

The last point's cell, positions and forces are:

```
  volume of cell :     1655.95
      direct lattice vectors                 reciprocal lattice vectors
   -11.234395149 -0.032971251 -0.025439182    -0.088939503 -0.043640296  0.024387514
     4.954665663-10.083912548  0.024626366     0.000190084 -0.098966216  0.044323806
     0.793588714  6.535641976 14.589381223    -0.000155403  0.000090957  0.068510710

 POSITION                                       TOTAL-FORCE (eV/Angst)
 -----------------------------------------------------------------------------------
     -7.84878      5.07783     12.24425         0.000221      0.003785      0.002806
      3.51265     -8.78908      2.39157        -0.002694      0.000576      0.003131
     -5.68725     -3.09821      4.96694         0.004926      0.000463      0.003711
      1.32484     -0.64651      9.67384        -0.003951     -0.001533      0.002426
     -0.90126     -2.04433      8.87301         0.001342      0.000175     -0.001381
     -5.16181     -0.20914     11.35739         0.000678     -0.002034      0.007325
      2.15910     -4.86667     10.71761        -0.001839     -0.001749      0.003053
     -4.35362      3.16513     13.85052        -0.000634     -0.003647     -0.004860
     -3.60381      2.00032      8.04929        -0.002218      0.003846     -0.000472
     -8.55706      3.08818     13.95344         0.000525      0.000946     -0.002731
     -7.45506     -6.20712      1.56462        -0.001125     -0.000580     -0.000526
     -4.21378     -1.58223      6.67455        -0.000959     -0.002900     -0.003042
     -0.94077      0.69352      4.93041         0.000751      0.000473     -0.001444
     -1.27205      1.34145     11.61531        -0.001159      0.002965      0.002132
     -6.59824      3.69081     10.15297         0.001116      0.000174     -0.000607
     -7.37773     -1.37365      3.68735        -0.001660      0.000685      0.001905
    -10.61864     -0.01009      0.85654        -0.001722     -0.002328      0.000578
     -3.60063      0.18413      1.06240         0.002054     -0.000314      0.000979
     -3.57214     -7.69266      3.41955        -0.000563      0.000436     -0.001082
      0.23915     -3.16178      4.07377         0.001512      0.003154      0.003928
     -2.41948     -5.37759      6.57123         0.000886     -0.001110     -0.002358
     -1.05492     -5.54148      0.76783        -0.000397      0.001636      0.001022
     -6.76434     -5.42747      5.86695        -0.000513     -0.000267     -0.001216
      1.36558      1.77974      8.36793        -0.000552     -0.002014      0.000791
     -1.28493     -3.00569     13.16614         0.000287      0.000059     -0.000666
      2.09328     -0.82495     12.23554        -0.001670     -0.002366     -0.001770
      0.58177     -7.32834      4.33322        -0.004926     -0.007622      0.004374
     -3.89626     -3.60984      2.87109        -0.002393     -0.001274      0.002355
     -5.18746     -4.25366     10.98589        -0.000297      0.000388     -0.001626
     -7.85890     -1.96283      8.16312         0.000101     -0.000278      0.001392
     -3.93418      2.42444     10.97660         0.003448      0.000790      0.000049
     -1.57710     -5.43164      3.69617         0.000929      0.000477     -0.003939
     -0.83735      4.30333     13.66312         0.004811     -0.004785      0.008858
     -3.46925     -0.31933     14.48705         0.000274      0.000232     -0.004400
      1.09193     -4.62437      7.20518         0.000579      0.005176     -0.011921
     -6.82610      1.04680      6.36644         0.004826      0.008368     -0.006772
 -----------------------------------------------------------------------------------
    total drift:                                0.001662      0.000448      0.010961
```

The levels, in eV, are:

```
on the mesh  k = 0.0000 0.0000 0.0000  highest filled 1.1357  lowest empty 3.6665
at an edge   k = -0.3333 0.3333 0.5000  highest filled 1.1423  lowest empty 3.7529
at an edge   k = 0.0000 0.0000 0.0000  highest filled 1.1357  lowest empty 3.6665
```

The gap is 3.6665 − 1.1423 = 2.5242 eV.

At a target of 0.75 GPa the points were:

```
point 1
DAV:  20    -0.108905630568E+04   -0.67224E-06   -0.20880E-06  1200   0.169E-02
   1 F= -.10890563E+04 E0= -.10890563E+04  d E =-.153302E-13
  in kB       7.67494     8.16742     8.07226     0.43864    -0.58614     0.91789
  largest force 235.8 meV/Å
point 2
DAV:  15    -0.108918298341E+04   -0.10062E-05   -0.94011E-06  1512   0.260E-02
   1 F= -.10891830E+04 E0= -.10891830E+04  d E =-.277624E-11
  in kB       7.18316     7.29699     8.10783     0.01399    -0.40719     0.56584
  largest force 70.1 meV/Å
point 3
DAV:  16    -0.108927253848E+04   -0.11106E-05   -0.90054E-06  1416   0.242E-02
   1 F= -.10892725E+04 E0= -.10892725E+04  d E =-.108814E-28
  in kB       7.34157     7.11994     7.40862    -0.35120    -0.15901     0.03418
  largest force 63.0 meV/Å
point 4
DAV:  16    -0.108931908474E+04   -0.16642E-05   -0.16612E-05  1584   0.324E-02
   1 F= -.10893191E+04 E0= -.10893191E+04  d E =-.117952E-21
  in kB       7.11569     6.86842     6.89721    -0.25895    -0.07818     0.05437
  largest force 62.9 meV/Å
point 5
DAV:  17    -0.108933223038E+04   -0.23101E-07   -0.35350E-06  1272   0.238E-02
   1 F= -.10893322E+04 E0= -.10893322E+04  d E =-.132257E-19
  in kB       7.04251     6.93846     7.14385    -0.09177    -0.20924     0.00020
  largest force 74.5 meV/Å
point 6
DAV:  17    -0.108930723565E+04   -0.70548E-07   -0.44247E-06  1344   0.241E-02
   1 F= -.10893072E+04 E0= -.10893072E+04  d E =-.245963E-11
  in kB       7.15362     7.32204     7.39535     0.16047     0.20636     0.08646
  largest force 209.7 meV/Å
point 7
DAV:  17    -0.108932239933E+04    0.29501E-06   -0.13991E-06  1104   0.218E-02
   1 F= -.10893224E+04 E0= -.10893224E+04  d E =-.462611E-14
  in kB       7.28638     7.46219     7.08883     0.09810     0.01528    -0.19107
  largest force 32.8 meV/Å
point 8
DAV:  16    -0.108931461573E+04   -0.77475E-06   -0.28788E-06  1072   0.249E-02
   1 F= -.10893146E+04 E0= -.10893146E+04  d E =-.256435E-12
  in kB       7.17449     7.26294     7.14790     0.01963    -0.04324     0.03555
  largest force 33.5 meV/Å
point 9
DAV:  12    -0.108931711636E+04   -0.80652E-06   -0.69041E-06  1272   0.246E-02
   1 F= -.10893171E+04 E0= -.10893171E+04  d E =-.897213E-13
  in kB       7.21931     7.28239     7.18014     0.06666    -0.02518    -0.08734
  largest force 22.6 meV/Å
point 10
DAV:  11    -0.108931651331E+04   -0.19157E-06   -0.15774E-05  1560   0.302E-02
   1 F= -.10893165E+04 E0= -.10893165E+04  d E =-.989002E-12
  in kB       7.18403     7.24157     7.10445    -0.03548    -0.03516    -0.12705
  largest force 49.4 meV/Å
point 11
DAV:  11    -0.108931609694E+04   -0.83346E-06   -0.91612E-06  1368   0.303E-02
   1 F= -.10893161E+04 E0= -.10893161E+04  d E =-.126747E-11
  in kB       7.24062     7.27362     7.19653    -0.01171    -0.05182    -0.06143
  largest force 14.5 meV/Å
point 12
DAV:  10    -0.108931472681E+04   -0.14925E-05   -0.12049E-05  1448   0.270E-02
   1 F= -.10893147E+04 E0= -.10893147E+04  d E =-.539929E-11
  in kB       7.23466     7.25835     7.15252    -0.01235    -0.02729    -0.08916
  largest force 23.2 meV/Å
point 13
DAV:   9    -0.108931285617E+04   -0.55655E-06   -0.10450E-05  1440   0.236E-02
   1 F= -.10893129E+04 E0= -.10893129E+04  d E =-.259972E-11
  in kB       7.27075     7.33308     7.19971     0.01003    -0.05315    -0.06473
  largest force 14.9 meV/Å
```

The last point's cell, positions and forces are:

```
  volume of cell :     1579.96
      direct lattice vectors                 reciprocal lattice vectors
   -11.056570887 -0.040408883 -0.075424700    -0.090453448 -0.044183788  0.025063103
     4.869064977 -9.925834757  0.074321688     0.000061736 -0.100381986  0.044729919
     0.852462086  6.394922284 14.350179595    -0.000475744  0.000287663  0.069585608

 POSITION                                       TOTAL-FORCE (eV/Angst)
 -----------------------------------------------------------------------------------
     -7.69089      4.95805     11.96971        -0.000359     -0.004265      0.000175
      3.40016     -8.62206      2.43169        -0.001787     -0.001741     -0.000598
     -5.58464     -3.04444      4.83449         0.003808      0.003353     -0.000379
      1.28796     -0.62338      9.56770        -0.000983      0.002048     -0.000288
     -0.92664     -2.03559      8.77605        -0.000791      0.000415     -0.001373
     -4.95148     -0.34654     11.11132        -0.004467     -0.003867      0.000259
      2.11949     -4.78418     10.63358        -0.002517      0.001902     -0.006075
     -4.30735      3.07202     13.62409         0.000492      0.001075     -0.000551
     -3.35486      1.92218      7.88698        -0.000382     -0.002758     -0.000758
     -8.36645      2.98167     13.70119        -0.000116      0.001855     -0.001914
     -7.37188     -6.05150      1.56526        -0.000344      0.000350     -0.002666
     -4.11173     -1.56077      6.56352        -0.002377     -0.000792     -0.002065
     -0.87816      0.59925      4.87287        -0.000584     -0.001151     -0.000891
     -1.14503      1.28060     11.45659         0.000494      0.000589     -0.000252
     -6.47345      3.48025      9.90583        -0.002033      0.002002      0.001826
     -7.20217     -1.28589      3.52625         0.000848      0.000523     -0.002029
    -10.45855     -0.00909      0.79520        -0.002401     -0.000938     -0.000287
     -3.62225      0.24623      1.00499         0.000824     -0.000327      0.000265
     -3.56298     -7.55544      3.42508        -0.001269      0.001701     -0.004688
      0.38290     -3.14745      3.97044        -0.001697      0.004849     -0.006063
     -2.39192     -5.23571      6.48750         0.000255     -0.000329     -0.001118
     -0.94401     -5.59393      0.75015         0.000999      0.000468     -0.000060
     -6.62456     -5.38854      5.72245        -0.001123      0.000416      0.000728
      1.28204      1.77534      8.21603         0.000607     -0.000553      0.000458
     -1.18188     -2.99526     12.93011        -0.000400     -0.000098      0.000711
      2.18684     -0.83764     12.08133         0.000349      0.000710     -0.001567
      0.61468     -7.27744      4.31753         0.000129      0.001405     -0.000943
     -3.72595     -3.48633      2.76599        -0.002620      0.000799      0.002458
     -5.11529     -4.29827     10.73558        -0.001249     -0.002296     -0.002335
     -7.71398     -1.95436      8.00412        -0.000010      0.001692      0.000365
     -3.80618      2.32217     10.77611         0.000989      0.004337     -0.003332
     -1.50248     -5.35809      3.63850        -0.002423     -0.001563     -0.003239
     -0.79102      4.18373     13.51247         0.001628      0.000528     -0.001091
     -3.34720     -0.34765     14.27390         0.006753      0.000932      0.013083
      1.09641     -4.57540      7.13512         0.003988     -0.006121      0.012613
     -6.69715      1.04614      6.29810         0.007767     -0.005150      0.011620
 -----------------------------------------------------------------------------------
    total drift:                                0.009022     -0.002377      0.005292
```

The levels, in eV, are:

```
on the mesh  k = 0.0000 0.0000 0.0000  highest filled 1.5683  lowest empty 4.0173
at an edge   k = -0.3333 0.3333 0.5000  highest filled 1.5508  lowest empty 4.0965
at an edge   k = 0.0000 0.0000 0.0000  highest filled 1.5685  lowest empty 4.0173
```

The gap is 4.0173 − 1.5685 = 2.4488 eV.

At a target of 1.00 GPa the points were:

```
point 1
DAV:  16    -0.108890889705E+04   -0.15972E-05   -0.15874E-05  1768   0.262E-02
   1 F= -.10889089E+04 E0= -.10889089E+04  d E =-.800313E-25
  in kB      10.20203    10.59609    10.80739     0.34561    -0.63140     1.07855
  largest force 192.6 meV/Å
point 2
DAV:  15    -0.108906765321E+04   -0.11230E-05   -0.10215E-05  1488   0.219E-02
   1 F= -.10890677E+04 E0= -.10890677E+04  d E =-.312105E-23
  in kB       9.64241     9.67059    10.43764    -0.07359    -0.35323     0.48013
  largest force 72.7 meV/Å
point 3
DAV:  16    -0.108915277663E+04   -0.69313E-06   -0.85188E-06  1464   0.226E-02
   1 F= -.10891528E+04 E0= -.10891528E+04  d E =-.688237E-20
  in kB       9.81158     9.51161     9.78496    -0.40766    -0.01816    -0.15545
  largest force 47.7 meV/Å
point 4
DAV:  27    -0.108918548565E+04   -0.85012E-06   -0.95443E-06  1392   0.251E-02
   1 F= -.10891855E+04 E0= -.10891855E+04  d E =-.106716E-18
  in kB       9.63462     9.51303     9.35159    -0.13969     0.00363    -0.06614
  largest force 53.9 meV/Å
point 5
DAV:  17    -0.108918574062E+04   -0.14181E-05   -0.69178E-06  1344   0.314E-02
   1 F= -.10891857E+04 E0= -.10891857E+04  d E =-.214403E-15
  in kB       9.42526     9.54858     9.40335     0.10678    -0.17680    -0.09428
  largest force 60.5 meV/Å
point 6
DAV:  17    -0.108916156554E+04   -0.51839E-06   -0.45784E-06  1272   0.273E-02
   1 F= -.10891616E+04 E0= -.10891616E+04  d E =-.699015E-12
  in kB       9.46182     9.61236     9.64311     0.16720     0.01521     0.04106
  largest force 71.6 meV/Å
point 7
DAV:  17    -0.108916564655E+04   -0.15468E-06   -0.23397E-06  1128   0.250E-02
   1 F= -.10891656E+04 E0= -.10891656E+04  d E =-.118505E-13
  in kB       9.86744     9.94095     9.73804     0.01334    -0.02192    -0.07465
  largest force 17.9 meV/Å
point 8
DAV:  14    -0.108916280450E+04    0.14545E-07   -0.15588E-05  1576   0.258E-02
   1 F= -.10891628E+04 E0= -.10891628E+04  d E =-.291292E-12
  in kB       9.53831     9.74622     9.55496     0.11302     0.07970    -0.27049
  largest force 54.6 meV/Å
point 9
DAV:  14    -0.108915215244E+04    0.39430E-06   -0.38105E-06  1240   0.272E-02
   1 F= -.10891522E+04 E0= -.10891522E+04  d E =-.695181E-13
  in kB       9.45824     9.32850     9.57607    -0.05504    -0.15533     0.18135
  largest force 63.9 meV/Å
point 10
DAV:  12    -0.108915648507E+04   -0.10414E-05   -0.10293E-05  1464   0.274E-02
   1 F= -.10891565E+04 E0= -.10891565E+04  d E =-.540483E-13
  in kB       9.64617     9.62711     9.50140    -0.03852    -0.09099    -0.01034
  largest force 23.8 meV/Å
point 11
DAV:  13    -0.108915963869E+04    0.10258E-05   -0.28804E-06  1200   0.241E-02
   1 F= -.10891596E+04 E0= -.10891596E+04  d E =-.242529E-13
  in kB       9.90898     9.92643     9.83035    -0.00132    -0.05105    -0.07003
  largest force 38.2 meV/Å
point 12
DAV:  12    -0.108915913176E+04   -0.73188E-06   -0.16632E-05  1576   0.345E-02
   1 F= -.10891591E+04 E0= -.10891591E+04  d E =-.314995E-13
  in kB       9.80237     9.87599     9.77113    -0.03726    -0.05511    -0.06452
  largest force 33.6 meV/Å
point 13
DAV:  12    -0.108915634371E+04   -0.11369E-05   -0.89842E-06  1344   0.269E-02
   1 F= -.10891563E+04 E0= -.10891563E+04  d E =-.724346E-13
  in kB       9.78148     9.87098     9.56655     0.06826     0.00428    -0.14607
  largest force 41.3 meV/Å
point 14
DAV:  12    -0.108916095422E+04   -0.39138E-06   -0.60836E-06  1248   0.269E-02
   1 F= -.10891610E+04 E0= -.10891610E+04  d E =-.465333E-13
  in kB       9.71469     9.69254     9.72794    -0.00746    -0.05413    -0.02207
  largest force 26.2 meV/Å
point 15
DAV:   9    -0.108916129395E+04   -0.14012E-05   -0.13943E-05  1320   0.263E-02
   1 F= -.10891613E+04 E0= -.10891613E+04  d E =-.715523E-13
  in kB       9.71703     9.76264     9.64274     0.04273    -0.04692    -0.06835
  largest force 16.3 meV/Å
```

The last point's cell, positions and forces are:

```
  volume of cell :     1552.11
      direct lattice vectors                 reciprocal lattice vectors
   -10.998943178 -0.030158154 -0.095062309    -0.091014826 -0.044507795  0.025343069
     4.852670275 -9.870387459  0.092954667    -0.000111460 -0.100944903  0.044920585
     0.867534588  6.341339509 14.252320857    -0.000606338  0.000361505  0.070040073

 POSITION                                       TOTAL-FORCE (eV/Angst)
 -----------------------------------------------------------------------------------
     -7.65079      4.92180     11.85279         0.001560     -0.010517      0.001199
      3.36482     -8.56338      2.43638        -0.001542      0.000191     -0.002075
     -5.54917     -3.01019      4.77611         0.007502      0.004913     -0.001057
      1.27556     -0.61197      9.51325         0.000598      0.002837      0.000008
     -0.93028     -2.03427      8.72432        -0.002633     -0.000556      0.002612
     -4.87131     -0.39998     11.02053         0.003271     -0.002458      0.002551
      2.10429     -4.75264     10.59999        -0.003760      0.001023     -0.005706
     -4.29743      3.03878     13.53974         0.001815      0.001510     -0.003700
     -3.26289      1.89301      7.82987        -0.001631      0.003246     -0.000777
     -8.31146      2.96037     13.60511        -0.001439      0.006341     -0.006263
     -7.33568     -5.98595      1.55194        -0.000216      0.001519      0.002075
     -4.08134     -1.54814      6.52587        -0.007395     -0.001595     -0.005510
     -0.86928      0.55497      4.83673        -0.001014      0.000734     -0.002090
     -1.10129      1.26468     11.39167        -0.001467     -0.000285      0.000848
     -6.44205      3.38519      9.81598        -0.004228      0.003712      0.005556
     -7.12993     -1.23344      3.45574         0.002117     -0.004902     -0.000517
    -10.41010      0.00452      0.76977        -0.001123      0.001184     -0.001390
     -3.63714      0.27601      0.96651         0.002725      0.002183      0.001354
     -3.55537     -7.49346      3.43178        -0.001678      0.001642     -0.001891
      0.45071     -3.14263      3.93456         0.003393      0.001854     -0.002688
     -2.37210     -5.17733      6.46079        -0.001074      0.000130     -0.001823
     -0.89578     -5.61100      0.75028        -0.000374      0.000731      0.001423
     -6.57295     -5.36043      5.66041        -0.001581     -0.000605     -0.000496
      1.24839      1.77133      8.13694        -0.001524     -0.003144      0.001609
     -1.14568     -2.98867     12.83002        -0.000840      0.002236     -0.000524
      2.22786     -0.82642     12.00535        -0.001508      0.000321     -0.002711
      0.63418     -7.25434      4.31133         0.000838      0.001638      0.001331
     -3.64323     -3.41979      2.73371        -0.003327      0.002162      0.005233
     -5.09082     -4.31880     10.62412         0.004973     -0.001042     -0.003384
     -7.66392     -1.94162      7.93882        -0.001745      0.002100      0.000021
     -3.76661      2.28539     10.70190        -0.000084     -0.000891      0.000502
     -1.46744     -5.32378      3.62208        -0.000655     -0.000830     -0.004677
     -0.78432      4.14387     13.44726         0.001852     -0.009128      0.013389
     -3.29554     -0.35336     14.19435        -0.003679     -0.005468     -0.007432
      1.10938     -4.56480      7.11046         0.005199     -0.000608      0.002318
     -6.65262      1.05560      6.27670         0.008675     -0.000177      0.012684
 -----------------------------------------------------------------------------------
    total drift:                                0.008157     -0.007686      0.010935
```

The levels, in eV, are:

```
on the mesh  k = 0.0000 0.0000 0.0000  highest filled 1.7445  lowest empty 4.1466
at an edge   k = -0.3333 0.3333 0.5000  highest filled 1.7121  lowest empty 4.2214
at an edge   k = 0.0000 0.0000 0.0000  highest filled 1.7445  lowest empty 4.1466
```

The gap is 4.1466 − 1.7445 = 2.4021 eV.

Together, the points are:

| pressure (GPa) | volume (Å³/atom) | energy (meV/atom) | a, b, c (Å) | space group | gap (eV) | Ho–I (Å) | In–I (Å) | Ra–I (Å) |
| --- | --- | --- | --- | --- | --- | --- | --- | --- |
| 0.000 | 46.957 | 0.00 | 11.3345, 11.3364, 16.0919 | P1 | 2.551 | 2.9960 | 2.7497 | 3.6954 |
| 0.193 | 45.998 | 0.59 | 11.2354, 11.2345, 15.9922 | P1 | 2.524 | 2.9899 | 2.7496 | 3.6854 |
| 0.754 | 43.888 | 6.61 | 11.0560, 11.0569, 15.7198 | P1 | 2.449 | 2.9757 | 2.7485 | 3.6584 |
| 0.998 | 43.114 | 10.82 | 10.9992, 10.9994, 15.6077 | P1 | 2.402 | 2.9707 | 2.7483 | 3.6475 |

By 1.00 GPa the crystal's lengths have changed by -2.81% on average, and its mean bond lengths by -0.84% for Ho–I, -0.05% for In–I and -1.30% for Ra–I. The columns of bonds follow the same pairs of atoms at every pressure, those that at rest are within 1.2 times an atom's nearest distance and under 1 Å longer than the sum of the covalent radii, or else under 1.1 times that sum, counting only a cation's distances to anions. No kind of bond shortens nearly as much as the cell, so the volume is lost largely by bending or from the spaces between the polyhedra.

The Birch–Murnaghan equation of third order is P = (3K/2)(x⁷ − x⁵)[1 + (3/4)(K′ − 4)(x² − 1)], with x = (V₀/V)^(1/3). With V₀ held at 46.957 Å³/atom, a fit to 4 points gives K = 9.0 ± 0.3 GPa and K′ = 6.35 ± 0.97, where the error bars are the standard errors of the fit. It returns the pressures 0.000 0.197 0.749 1.001 GPa, and misses none by more than 0.005. A single crystal under pressure has the same stress everywhere, so K should equal Reuss's bound from the elastic tensor, which is 8.8 GPa.

The parabola through the three points nearest to zero pressure gives the gap a slope of -140.3 ± 33.3 meV/GPa. Against the logarithm of the volume the slope, which is the gap's deformation potential, is +1.21 ± 0.31 eV. The error bar is the largest change as further points join the fit.

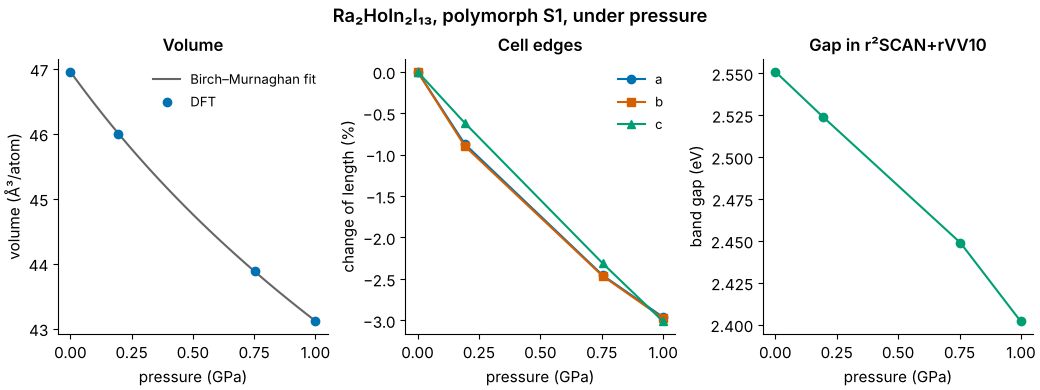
The volume of polymorph S1 against pressure (left), and the change in its cell's edges (middle) and its gap in DFT (right). That is the conventional P1 cell of these runs, whose a, b and c at rest are 11.33, 11.34 and 16.09 Å. At 1.00 GPa the volume is 8.2% smaller than at rest.

### As a strained film

The (0 0 1) planes are the lattice's most widely spaced, with the normal (0.00, 0.00, 1.00), and are the one orientation tried for a film. That plane is stretched or squeezed equally in all directions, as a substrate would hold it, with a positive misfit for a stretch, while the atoms, the thickness and the tilt of the cell's third axis relax. The cell is bulk crystal, with no surface or interface.

At a misfit of -2.0% the points were:

```
point 1
DAV:  14    -0.108946232664E+04   -0.83161E-06   -0.51117E-06  1248   0.239E-02
   1 F= -.10894623E+04 E0= -.10894623E+04  d E =-.566628E-23
  in kB       2.95941     3.74929    -0.49059     0.80570    -0.15588     0.15529
  largest force 37.2 meV/Å
point 2
DAV:  17    -0.108946643163E+04   -0.28438E-06   -0.50363E-06  1368   0.289E-02
   1 F= -.10894664E+04 E0= -.10894664E+04  d E =-.107214E-17
  in kB       3.55617     3.97120    -0.39016     0.33341    -0.00103    -0.15177
  largest force 51.6 meV/Å
point 3
DAV:  16    -0.108947241781E+04   -0.78604E-06   -0.50517E-06  1216   0.246E-02
   1 F= -.10894724E+04 E0= -.10894724E+04  d E =-.149803E-13
  in kB       3.33732     3.89986    -0.27089     0.52972    -0.06703    -0.02793
  largest force 12.6 meV/Å
point 4
DAV:   9    -0.108947265317E+04   -0.89178E-07   -0.12613E-05  1416   0.297E-02
   1 F= -.10894727E+04 E0= -.10894727E+04  d E =-.411003E-11
  in kB       3.24607     3.81780    -0.32802     0.51589    -0.06731    -0.02721
  largest force 10.1 meV/Å
point 5
DAV:   8    -0.108947275400E+04   -0.82508E-06   -0.67528E-06  1320   0.235E-02
   1 F= -.10894728E+04 E0= -.10894728E+04  d E =-.405486E-30
  in kB       3.27309     3.83139    -0.32201     0.53261    -0.05871    -0.04733
  largest force 6.8 meV/Å
```

The last point's cell, positions and forces are:

```
  volume of cell :     1649.71
      direct lattice vectors                 reciprocal lattice vectors
   -11.109377288 -0.002319175  0.027620716    -0.089946090 -0.044586631  0.023589199
     4.926557340 -9.955166217 -0.031486963     0.000129624 -0.100524413  0.043695579
     0.697911136  6.488796095 14.925811035     0.000166722 -0.000129554  0.067046560

 POSITION                                       TOTAL-FORCE (eV/Angst)
 -----------------------------------------------------------------------------------
     -7.83934      5.04164     12.50166         0.001268     -0.005629     -0.002466
      3.49430     -8.66463      2.39178        -0.001774      0.002275     -0.001298
     -5.61902     -3.00584      5.03259         0.005662      0.000820     -0.002387
      1.26615     -0.61904      9.86964        -0.001865     -0.000100      0.000783
     -0.95371     -2.03192      9.08333        -0.001660      0.000804      0.001599
     -5.10824     -0.24171     11.70988        -0.000350      0.000865     -0.000827
      2.03424     -4.74170     10.93942        -0.002960      0.001378      0.001978
     -4.38491      3.16817     14.15532        -0.001092     -0.000488     -0.000425
     -3.62785      1.96339      8.32825        -0.000146     -0.001539      0.003785
     -8.53647      3.10918     14.27582        -0.001553     -0.000003     -0.001176
     -7.33234     -6.05046      1.63444        -0.001680      0.000760     -0.000005
     -4.19198     -1.52542      6.80465        -0.000939      0.000958     -0.000434
     -0.96452      0.66494      4.98844        -0.000382      0.000002     -0.000118
     -1.27458      1.38882     11.94205        -0.000343     -0.000251     -0.002955
     -6.64267      3.60899     10.41169        -0.000855     -0.000334      0.000138
     -7.28982     -1.25247      3.77343         0.000742      0.001729     -0.000748
    -10.49031     -0.01396      0.97325        -0.001599     -0.000042      0.000009
     -3.59488      0.26662      1.05676        -0.001490      0.003609      0.000666
     -3.58378     -7.51782      3.50054        -0.000207      0.001583     -0.000361
      0.32072     -3.10737      4.22461        -0.000865     -0.000225      0.000429
     -2.40457     -5.26506      6.68045        -0.000677      0.000616     -0.000567
     -0.99728     -5.41848      0.85247         0.001722      0.001457      0.003496
     -6.71799     -5.32262      5.93536         0.000880     -0.000780     -0.002511
      1.22695      1.77357      8.50458        -0.003620     -0.000461      0.000588
     -1.32548     -2.90019     13.37390         0.000558      0.000156     -0.000175
      2.04440     -0.75972     12.43193         0.000068      0.000734     -0.000156
      0.56726     -7.26225      4.46123        -0.000063      0.000420     -0.002716
     -3.81534     -3.44860      2.93445         0.001103      0.001918      0.000408
     -5.22285     -4.19742     11.20374        -0.000938      0.000020     -0.000499
     -7.76723     -1.88396      8.41962        -0.001223      0.000301      0.000168
     -3.95437      2.40714     11.26696         0.004252     -0.003097     -0.000385
     -1.54142     -5.31851      3.79008         0.005270     -0.001968     -0.001137
     -0.92466      4.34064     13.96941         0.000393      0.005134      0.001343
     -3.46690     -0.26828     14.85607         0.003803     -0.004202     -0.000093
      1.08147     -4.55763      7.37341         0.003423     -0.002808      0.005143
     -6.83958      1.07118      6.52866        -0.002864     -0.003613      0.000909
 -----------------------------------------------------------------------------------
    total drift:                                0.008528     -0.008748      0.006226
```

The levels, in eV, are:

```
on the mesh  k = 0.0000 0.0000 0.0000  highest filled 1.2020  lowest empty 3.7156
at an edge   k = -0.3333 0.3333 0.5000  highest filled 1.1933  lowest empty 3.8033
at an edge   k = 0.0000 0.0000 0.0000  highest filled 1.2019  lowest empty 3.7155
```

The gap is 3.7155 − 1.2020 = 2.5135 eV.

At a misfit of +2.0% the points were:

```
point 1
DAV:  13    -0.108930414478E+04   -0.10394E-05   -0.11333E-05  1272   0.283E-02
   1 F= -.10893041E+04 E0= -.10893041E+04  d E =-.266003E-19
  in kB     -10.99689   -11.72121    -5.62582    -0.76572     0.23259    -0.49573
  largest force 347.7 meV/Å
point 2
DAV:  17    -0.108947113262E+04   -0.36186E-06   -0.98466E-06  1576   0.350E-02
   1 F= -.10894711E+04 E0= -.10894711E+04  d E =-.206228E-26
  in kB      -2.41679    -2.92593    -0.14693    -0.54238    -0.05557    -0.07110
  largest force 119.8 meV/Å
point 3
DAV:  18    -0.108948097464E+04   -0.12304E-05   -0.29636E-06  1104   0.230E-02
   1 F= -.10894810E+04 E0= -.10894810E+04  d E =-.982980E-22
  in kB      -3.15556    -3.80831    -0.16673    -0.70063    -0.01028    -0.10756
  largest force 35.7 meV/Å
point 4
DAV:  12    -0.108948231117E+04   -0.13780E-05   -0.12636E-05  1464   0.250E-02
   1 F= -.10894823E+04 E0= -.10894823E+04  d E =-.248535E-20
  in kB      -3.22513    -3.91837    -0.32601    -0.70417    -0.11806    -0.01467
  largest force 29.7 meV/Å
point 5
DAV:  11    -0.108948295258E+04   -0.14659E-05   -0.12830E-05  1464   0.250E-02
   1 F= -.10894830E+04 E0= -.10894830E+04  d E =-.363665E-23
  in kB      -3.07411    -3.78187    -0.46285    -0.76023     0.02634    -0.12985
  largest force 16.9 meV/Å
point 6
DAV:  10    -0.108948313925E+04   -0.12143E-05   -0.13918E-05  1512   0.335E-02
   1 F= -.10894831E+04 E0= -.10894831E+04  d E =-.255633E-22
  in kB      -2.99484    -3.68037    -0.26641    -0.70511    -0.04885    -0.08930
  largest force 22.6 meV/Å
point 7
DAV:  10    -0.108948334549E+04   -0.81317E-06   -0.56898E-06  1248   0.236E-02
   1 F= -.10894833E+04 E0= -.10894833E+04  d E =-.839923E-22
  in kB      -3.05154    -3.71493    -0.28714    -0.70974    -0.03664    -0.07956
  largest force 13.0 meV/Å
point 8
DAV:   8    -0.108948333563E+04   -0.49014E-06   -0.91491E-06  1248   0.302E-02
   1 F= -.10894833E+04 E0= -.10894833E+04  d E =-.364975E-21
  in kB      -3.04793    -3.74467    -0.30105    -0.72345    -0.03535    -0.08083
  largest force 10.8 meV/Å
point 9
DAV:   8    -0.108948329538E+04   -0.14120E-05   -0.13572E-05  1416   0.314E-02
   1 F= -.10894833E+04 E0= -.10894833E+04  d E =-.100207E-20
  in kB      -3.03523    -3.74239    -0.34288    -0.72551    -0.04421    -0.08132
  largest force 8.3 meV/Å
```

The last point's cell, positions and forces are:

```
  volume of cell :     1734.26
      direct lattice vectors                 reciprocal lattice vectors
   -11.563088043 -0.002229690 -0.024638740    -0.086526254 -0.042773649  0.024598023
     5.127918405-10.361690191  0.020012551    -0.000076752 -0.096460906  0.044749483
     0.795416984  6.711793730 14.469145087    -0.000147235  0.000060580  0.069092576

 POSITION                                       TOTAL-FORCE (eV/Angst)
 -----------------------------------------------------------------------------------
     -8.10785      5.21179     12.21499        -0.000968     -0.002736     -0.000016
      3.66670     -9.04952      2.30260         0.000960      0.000800     -0.000886
     -5.82782     -3.13720      5.00081         0.001306      0.002328      0.005631
      1.39378     -0.67696      9.52703        -0.000397      0.000199     -0.001361
     -0.81882     -2.08853      8.70720         0.001780      0.000817     -0.000051
     -5.36433     -0.10206     11.24869        -0.000668     -0.001040     -0.002641
      2.26416     -5.05393     10.61267        -0.000097      0.001277     -0.000286
     -4.41093      3.21509     13.78534         0.000509      0.000079      0.000412
     -3.84045      2.15369      7.94933         0.001469      0.001891     -0.000538
     -8.85018      3.23061     13.92460         0.000039      0.001049     -0.000582
     -7.61118     -6.44144      1.46246        -0.000424     -0.002525     -0.000539
     -4.37480     -1.59248      6.70433        -0.000535     -0.000589     -0.000485
     -1.04901      0.79361      4.87868        -0.000130      0.000178     -0.000779
     -1.40951      1.39302     11.43948         0.002196     -0.000419     -0.001114
     -6.76887      3.84185     10.17231        -0.001173      0.002199     -0.000440
     -7.55777     -1.45220      3.70011        -0.000013      0.000964      0.001307
    -10.94140      0.03563      0.83010         0.000295      0.000198      0.000227
     -3.60586      0.11582      1.02704         0.000711      0.000366      0.000230
     -3.59131     -7.88232      3.37747        -0.001107     -0.000390     -0.001580
      0.14452     -3.23616      4.01639         0.000486      0.000913     -0.000500
     -2.39163     -5.55487      6.56543        -0.001264     -0.001189     -0.000418
     -1.19910     -5.60827      0.72735        -0.001317     -0.004528      0.000177
     -6.92961     -5.47163      5.88071         0.000685      0.001191      0.000257
    -10.04823      1.77287      8.24611         0.000459     -0.001596      0.000026
     -1.37721     -3.12518     13.11099        -0.001214      0.000991      0.000293
      2.04794     -0.81399     12.12160         0.000035      0.000201     -0.000357
      0.56587     -7.44143      4.21291         0.001504     -0.000999     -0.001230
     -4.02019     -3.74007      2.94879        -0.001171      0.000218      0.000109
     -5.25606     -4.35147     10.92865        -0.000904      0.000394      0.000650
     -8.10240     -1.98247      8.07773         0.000570      0.000045      0.000519
     -4.07772      2.52909     10.90109         0.000346      0.001149     -0.000983
     -1.64146     -5.55898      3.67857        -0.001846      0.000062     -0.000408
     -0.84487      4.37660     13.52375        -0.000972      0.004037     -0.003383
     -3.57334     -0.34891     14.31411         0.004817      0.000990      0.006734
      1.17148     -4.72075      7.08627        -0.000047     -0.004613      0.004753
     -6.97516      1.09364      6.28419        -0.003921     -0.001914     -0.002751
 -----------------------------------------------------------------------------------
    total drift:                               -0.000412     -0.001328      0.012226
```

The levels, in eV, are:

```
on the mesh  k = 0.0000 0.0000 0.0000  highest filled 0.7062  lowest empty 3.3092
at an edge   k = -0.3333 0.3333 0.5000  highest filled 0.7301  lowest empty 3.3890
at an edge   k = 0.0000 0.0000 0.0000  highest filled 0.7062  lowest empty 3.3092
```

The gap is 3.3092 − 0.7301 = 2.5791 eV.

The stress that the unstrained cell keeps does work on any strain, which would favour one sign. So the strain energy is the energy less V₀ σ₀:ε, where ε is the whole strain of the relaxed cell. Together, the points are:

| misfit (%) | energy (meV/atom) | strain energy (meV/atom) | from the elastic tensor (meV/atom) | mean tension in the plane (GPa) | strain along the normal (%) | space group | gap (eV) |
| --- | --- | --- | --- | --- | --- | --- | --- |
| -2.0 | 2.17 | 2.12 | 2.05 | -0.378 | 1.61 | P1 | 2.514 |
| 0.0 | 0.00 | 0.00 | 0.00 | 0.000 | 0.00 | P1 | 2.551 |
| 2.0 | 1.88 | 1.92 | 2.05 | 0.317 | -1.39 | P1 | 2.579 |

The elastic tensor gives this plane a biaxial modulus M of 17.5 GPa, an energy of M e² per volume, and a strain along the normal of -0.75 e. The strain energies depart from that as the response stops being linear.

A strain can split a band edge or change which band it is, so the gap's slope is given for each side, from the unstrained point and the nearest other. For each 1% by which the misfit rises it is +19 meV when squeezed and +14 meV when stretched.

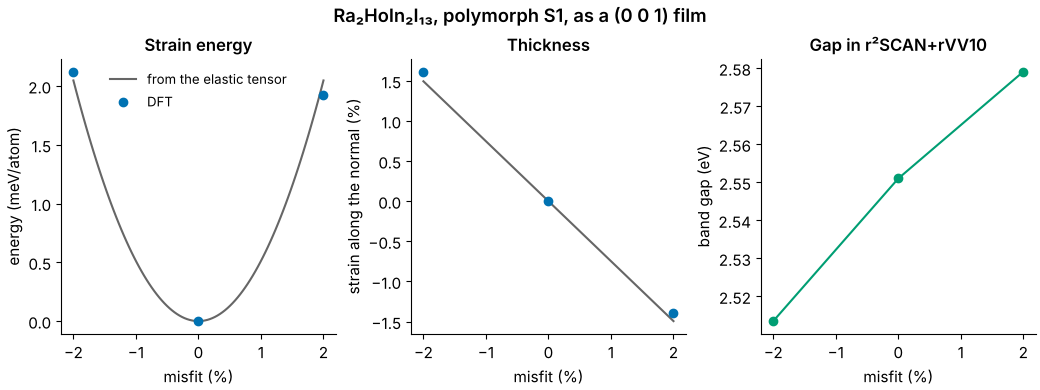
The strain energy of polymorph S1 when its (0 0 1) plane is stretched or squeezed equally in all directions (left), and its strain along the normal (middle) and its gap in DFT (right). The grey lines are what the elastic tensor predicts.

### How far to trust it

The error bars are those of the fits, and leave out the functional's error and the effect of temperature. These runs follow this polymorph alone, in its own cell and symmetry, so they would miss most transitions. These gaps are those of r²SCAN+rVV10, which are usually too small, so their changes mean more than their sizes.

## Ideal strength of Ra2HoIn2I13, polymorph S1

The ideal strength is the highest stress that a perfect crystal bears before it gives way. A real one fails at its flaws far sooner, but the ideal strength sets the limit, and shows which bonds go first and whether shear or tension is the easier way to fail.

The settings and the unstrained structure are those of the elastic constants: VASP with plane waves up to 600 eV and r²SCAN+rVV10, in a cell of 36 atoms with a 2×2×1 k-mesh. There is no spin polarisation or spin–orbit coupling. The 4f electrons of Ho are frozen in the core, as in the trivalent ion, so any moment of theirs, its coupling to strain and any change of valence are left out. A load is applied in steps, each to the last one's relaxed cell. One strain is imposed, and the other five and the atoms relax until those stresses match the unstrained cell's, to forces under 10 meV/Å, or 20 after eight points. A relaxation starts from a guess in the open learned potential PET-MAD, where that stays near the start. That guess could break a bond too soon, so where the stress falls by over 3% straight after its highest, the step is done again without it. A load ends once its stress has fallen by about 2% from its highest, or after twelve steps, or at a step that doesn't settle. So only the first peak is found, which may be a slip or a change of structure rather than a fracture. The first pull is across the most widely spaced planes. The shear slides the most widely spaced planes along their shortest repeat, in one sense only. The cell keeps whatever symmetry the load leaves it, so a weaker way of failing that breaks that symmetry, or needs a larger cell, would be missed. The numbers of k-points and of points in the Fourier grids stay as they were, so along a stretch the k-mesh gets finer and the grids coarser.

For each point the listings have VASP's last cycle, its energy in eV and its stress, and then the largest force. The stress is in kbar, in the order xx, yy, zz, xy, yz, zx, and is positive in compression. In the tables it is multiplied by −0.1 and resolved on the load. It is the true stress, and the strain is the engineering one. Normal stresses first have the finite basis's offset taken off, which is 0.025 GPa, with tension positive, times the unstrained volume over the cell's own. The unstrained cell keeps a stress of 0.000 -0.005 0.006 0.004 0.008 -0.001 GPa, with tension positive and in the order xx, yy, zz, yz, xz, xy. Indices are the conventional cell's, and Cartesian directions refer to the frame that has x along b and y in the plane of a and b. The unstrained cell's last point was:

```
DAV:  14    -0.108955083789E+04   -0.95060E-08   -0.11055E-07   768   0.597E-03
   1 F= -.10895508E+04 E0= -.10895508E+04  d E =-.648542E-30
  in kB      -0.24973    -0.20114    -0.30892     0.01170    -0.03897    -0.07847
```

Gaps are followed on the k-mesh alone, whose points are in the calculated cell's reciprocal vectors, so the true one may be smaller.

The levels, in eV, are:

```
on the mesh  k = 0.0000 0.0000 0.0000  highest filled 0.9525  lowest empty 3.5168
```

The gap is 3.5168 − 0.9525 = 2.5643 eV.

### The pull across (0 0 1)

In Cartesian axes the pull is along (0.00, 0.00, 1.00). Each step adds a strain of 4% to the last cell. At step 5 the stress fell when the relaxation started from the guess, so that run is set aside, and from that step on the listings are of runs without one.

Step 1:

```
point 1
DAV:  13    -0.108918582282E+04   -0.76878E-06   -0.13164E-05  1248   0.303E-02
   1 F= -.10891858E+04 E0= -.10891858E+04  d E =-.195082E-11
  in kB      -5.50440    -5.44347   -16.48327     0.02841     0.47394    -0.88512
  largest force 707.5 meV/Å
point 2
DAV:  15    -0.108943523163E+04   -0.10870E-05   -0.11174E-05  1488   0.265E-02
   1 F= -.10894352E+04 E0= -.10894352E+04  d E =-.215453E-18
  in kB       0.03033     0.35900    -3.15072     0.32077     0.14619    -0.33053
  largest force 164.0 meV/Å
point 3
DAV:  19    -0.108945861543E+04   -0.76671E-06   -0.50039E-06  1344   0.254E-02
   1 F= -.10894586E+04 E0= -.10894586E+04  d E =-.206126E-29
  in kB       0.16324    -0.00657    -4.59958    -0.29962    -0.32005     0.21506
  largest force 111.4 meV/Å
point 4
DAV:  14    -0.108945614599E+04   -0.12712E-05   -0.12612E-05  1512   0.280E-02
   1 F= -.10894561E+04 E0= -.10894561E+04  d E =-.506441E-30
  in kB      -0.39939    -0.36011    -5.11556     0.10115     0.05309    -0.11977
  largest force 99.6 meV/Å
point 5
DAV:  13    -0.108946118193E+04   -0.15837E-05   -0.13592E-05  1536   0.319E-02
   1 F= -.10894612E+04 E0= -.10894612E+04  d E =-.142867E-28
  in kB      -0.43648    -0.28587    -4.45266     0.13702     0.07093    -0.26783
  largest force 42.4 meV/Å
point 6
DAV:  13    -0.108946279829E+04   -0.10419E-05   -0.10938E-05  1264   0.319E-02
   1 F= -.10894628E+04 E0= -.10894628E+04  d E =-.227191E-27
  in kB      -0.15890    -0.07409    -4.00406     0.01833    -0.12337     0.06296
  largest force 38.2 meV/Å
point 7
DAV:  14    -0.108946403182E+04   -0.23360E-06   -0.24973E-06  1176   0.188E-02
   1 F= -.10894640E+04 E0= -.10894640E+04  d E =-.323268E-26
  in kB      -0.26082    -0.13440    -4.27998     0.08484    -0.06721     0.00821
  largest force 117.0 meV/Å
point 8
DAV:  21    -0.108938211916E+04   -0.68278E-06   -0.22980E-06  1152   0.186E-02
   1 F= -.10893821E+04 E0= -.10893821E+04  d E =-.893037E-23
  in kB      -0.61399    -0.92858    -6.17504     0.02775     0.37275    -0.26856
  largest force 249.6 meV/Å
point 9
DAV:  16    -0.108946157949E+04   -0.18122E-06   -0.81427E-06  1392   0.260E-02
   1 F= -.10894616E+04 E0= -.10894616E+04  d E =-.675705E-23
  in kB      -0.36340    -0.38308    -4.69755    -0.03193     0.03457    -0.24567
  largest force 47.5 meV/Å
point 10
DAV:  13    -0.108946347280E+04    0.11030E-05   -0.11570E-05  1512   0.324E-02
   1 F= -.10894635E+04 E0= -.10894635E+04  d E =-.588052E-24
  in kB      -0.06369    -0.03594    -4.19634     0.03717    -0.00087    -0.07143
  largest force 83.5 meV/Å
point 11
DAV:  15    -0.108943725639E+04   -0.12199E-05   -0.16148E-05  1608   0.335E-02
   1 F= -.10894373E+04 E0= -.10894373E+04  d E =-.570714E-11
  in kB      -0.27843    -0.16428    -2.57470     0.13509    -0.21282     0.66528
  largest force 235.4 meV/Å
point 12
DAV:  15    -0.108946364265E+04   -0.21248E-06   -0.77930E-06  1488   0.261E-02
   1 F= -.10894636E+04 E0= -.10894636E+04  d E =-.173809E-24
  in kB      -0.31266    -0.17749    -4.07202     0.08444    -0.06694    -0.01425
  largest force 29.6 meV/Å
point 13
DAV:  20    -0.108946391889E+04   -0.12998E-05   -0.39696E-06  1192   0.182E-02
   1 F= -.10894639E+04 E0= -.10894639E+04  d E =-.324331E-25
  in kB      -0.24810    -0.25579    -4.09361    -0.03309    -0.06797    -0.04227
  largest force 36.0 meV/Å
point 14
DAV:   9    -0.108946432088E+04   -0.14335E-05   -0.13056E-05  1536   0.309E-02
   1 F= -.10894643E+04 E0= -.10894643E+04  d E =-.637671E-24
  in kB      -0.32639    -0.28264    -4.30995     0.00913    -0.04182    -0.08175
  largest force 17.2 meV/Å
```

The last point's cell, positions and forces are:

```
  volume of cell :     1725.42
      direct lattice vectors                 reciprocal lattice vectors
   -11.194014291 -0.075598866  0.130287767    -0.088777799 -0.043505770  0.022496810
     4.898472464-10.066741078 -0.137162306     0.001174994 -0.099355269  0.043302286
     0.606100676  6.678607013 15.307335632     0.000766157 -0.000519981  0.065524687

 POSITION                                       TOTAL-FORCE (eV/Angst)
 -----------------------------------------------------------------------------------
     -7.99193      5.14520     12.92115        -0.000637     -0.005416     -0.002113
      3.54780     -8.77224      2.27878        -0.000030     -0.005174      0.015569
     -5.73769     -3.04858      5.20813         0.002782     -0.000145     -0.002265
      1.24145     -0.64552     10.00149         0.007017      0.001976      0.015596
     -0.99296     -2.03541      9.21366         0.000166      0.002003      0.000220
     -5.31517     -0.10651     12.12419         0.003844      0.001074      0.005613
      1.92977     -4.78888     11.09202        -0.001324     -0.004419      0.001716
     -4.47120      3.28876     14.53066         0.002662     -0.000851     -0.005734
     -3.88643      2.00464      8.66471         0.000098      0.000880      0.005582
     -8.72140      3.17294     14.64903         0.002427      0.001393     -0.001612
     -7.38773     -6.22978      1.61859        -0.005421     -0.000854      0.001964
     -4.29008     -1.52480      6.93706         0.000310     -0.001849     -0.000278
     -0.93857      0.76076      5.01549        -0.001565      0.001792     -0.013766
     -1.42096      1.47276     12.30972        -0.002128      0.002013     -0.003221
     -6.79134      3.78899     10.79305         0.000542     -0.000162      0.002361
     -7.49261     -1.32436      4.01412         0.000206     -0.002440     -0.001347
    -10.51927     -0.07859      1.04724        -0.000943     -0.000177      0.000077
     -3.54287      0.21890      1.13359         0.000749     -0.000387     -0.001036
     -3.63344     -7.61478      3.51386         0.002654      0.004173     -0.001704
      0.14953     -3.11898      4.40045        -0.000360     -0.000733      0.000281
     -2.51240     -5.37971      6.81229         0.001907     -0.003690     -0.006432
     -1.10781     -5.34146      0.94682         0.000228      0.001498      0.004990
     -6.85102     -5.36983      6.10141         0.000050      0.000595     -0.001565
      1.23803      1.79646      8.72103        -0.000347     -0.000369     -0.000981
     -1.50624     -2.89563     13.67881        -0.001084      0.000420      0.000012
      1.91576     -0.77844     12.59773        -0.002081      0.000549     -0.014309
      0.46840     -7.30540      4.58244        -0.004179      0.000353     -0.000091
     -3.99785     -3.52846      3.07454         0.000046     -0.000342      0.002845
     -5.41578     -4.11395     11.58577         0.004212      0.001600     -0.003087
     -7.89499     -1.96415      8.62962        -0.000620      0.000288      0.000782
     -4.10225      2.50846     11.62686         0.000905      0.000500     -0.002147
     -1.65654     -5.36765      3.90752        -0.001088     -0.000811     -0.004928
     -1.02141      4.51011     14.28635        -0.003917     -0.002889      0.011568
     -3.57983     -0.20100     15.22148        -0.001125      0.008142     -0.009904
      1.00553     -4.61878      7.49904        -0.002706     -0.006496      0.000568
     -6.96340      1.05568      6.70427        -0.001248      0.007954      0.006779
 -----------------------------------------------------------------------------------
    total drift:                               -0.007900      0.006366      0.003622
```

The levels, in eV, are:

```
on the mesh  k = 0.0000 0.0000 0.0000  highest filled 0.8274  lowest empty 3.3851
```

The gap is 3.3851 − 0.8274 = 2.5577 eV.

Step 2:

```
point 1
DAV:  13    -0.108894544751E+04   -0.67124E-06   -0.11150E-05  1248   0.296E-02
   1 F= -.10889454E+04 E0= -.10889454E+04  d E =-.114641E-20
  in kB      -5.34133    -5.37412   -19.34634    -0.06721     0.39539    -0.76427
  largest force 719.1 meV/Å
point 2
DAV:  14    -0.108919857102E+04   -0.12695E-05   -0.12360E-05  1512   0.326E-02
   1 F= -.10891986E+04 E0= -.10891986E+04  d E =-.205158E-16
  in kB      -0.03993     0.17621    -6.61970     0.14674     0.16228    -0.34158
  largest force 182.1 meV/Å
point 3
DAV:  23    -0.108923168279E+04   -0.26359E-06   -0.28565E-06  1192   0.285E-02
   1 F= -.10892317E+04 E0= -.10892317E+04  d E =-.111710E-23
  in kB       0.12265     0.06388    -7.22164    -0.12126    -0.17686     0.07942
  largest force 92.0 meV/Å
point 4
DAV:  14    -0.108923902930E+04   -0.11676E-05   -0.55199E-06  1248   0.266E-02
   1 F= -.10892390E+04 E0= -.10892390E+04  d E =-.164890E-21
  in kB      -0.36408    -0.44115    -7.51778    -0.13345     0.03046    -0.08520
  largest force 55.9 meV/Å
point 5
DAV:  15    -0.108924583011E+04   -0.10687E-05   -0.67761E-06  1296   0.242E-02
   1 F= -.10892458E+04 E0= -.10892458E+04  d E =-.969677E-23
  in kB      -0.46654    -0.46305    -6.85884    -0.04639     0.03098    -0.23505
  largest force 35.0 meV/Å
point 6
DAV:  43    -0.108925098000E+04   -0.90887E-06   -0.79385E-06  1240   0.235E-02
   1 F= -.10892510E+04 E0= -.10892510E+04  d E =-.150796E-22
  in kB      -0.32430    -0.28766    -6.05125    -0.02289    -0.04604     0.07820
  largest force 41.8 meV/Å
point 7
DAV:  12    -0.108925306800E+04   -0.38233E-06   -0.53170E-06  1200   0.235E-02
   1 F= -.10892531E+04 E0= -.10892531E+04  d E =-.157282E-20
  in kB      -0.11316    -0.07520    -6.00165    -0.00325    -0.08177    -0.11045
  largest force 25.3 meV/Å
point 8
DAV:  16    -0.108925354737E+04   -0.75686E-06   -0.59552E-06  1360   0.218E-02
   1 F= -.10892535E+04 E0= -.10892535E+04  d E =-.327137E-20
  in kB      -0.22069    -0.16705    -6.14706    -0.01042     0.00922    -0.07281
  largest force 51.2 meV/Å
point 9
DAV:  11    -0.108925436386E+04   -0.17134E-05   -0.14632E-05  1488   0.273E-02
   1 F= -.10892544E+04 E0= -.10892544E+04  d E =-.258623E-19
  in kB      -0.27972    -0.27082    -6.09427    -0.04334    -0.02761    -0.01658
  largest force 16.4 meV/Å
```

The last point's cell, positions and forces are:

```
  volume of cell :     1772.16
      direct lattice vectors                 reciprocal lattice vectors
   -11.152486514 -0.046923687  0.318757764    -0.088890906 -0.044281175  0.020603540
     4.905788928 -9.997590714 -0.321548917     0.001642169 -0.100589947  0.042647482
     0.326128152  6.778182492 15.974716973     0.001806774 -0.001141154  0.063046232

 POSITION                                       TOTAL-FORCE (eV/Angst)
 -----------------------------------------------------------------------------------
     -8.22554      5.23959     13.58153         0.002708     -0.007945     -0.000534
      3.61550     -8.64370      2.04894         0.001208     -0.003668      0.012381
     -5.77897     -2.93405      5.42804         0.005952     -0.000478     -0.000440
      1.08725     -0.65505     10.18628         0.004928      0.000707      0.009099
     -1.12235     -2.09035      9.43924         0.001384     -0.002678     -0.001246
     -5.52530     -0.02108     12.98951        -0.002722      0.001950     -0.006039
      1.67902     -4.69438     11.44594        -0.006403      0.001055     -0.009446
     -4.68573      3.47033     15.21469         0.002515     -0.000916      0.002214
     -4.26875      1.92753      9.36234         0.000925     -0.002365      0.003230
     -8.97991      3.33659     15.37881         0.006047      0.002723     -0.004294
     -7.22389     -6.06771      1.64203         0.001769     -0.001108     -0.001807
     -4.41577     -1.42285      7.23925         0.000513     -0.006271     -0.004051
     -1.00271      0.79842      4.97895        -0.004568     -0.000781     -0.011505
     -1.65590      1.60825     13.05283        -0.004223      0.000793     -0.000139
     -7.08369      3.81217     11.47256        -0.002106      0.003595      0.008931
     -7.54025     -1.21054      4.24372        -0.001102      0.002184     -0.004530
    -10.42027     -0.02306      1.22214        -0.002311      0.001491      0.001130
     -3.50303      0.33970      1.07098         0.002185     -0.003457     -0.001695
     -3.63828     -7.42936      3.62728        -0.002499      0.004279     -0.010665
      0.15799     -3.03248      4.80897        -0.000332     -0.000383      0.003388
     -2.60753     -5.30737      7.06053        -0.000040     -0.002157      0.000513
     -1.07160     -5.02236      1.20090         0.001546      0.000270      0.002468
     -6.92288     -5.25067      6.29517        -0.000623      0.002681     -0.001053
      1.03513      1.78161      8.89297        -0.000639     -0.000383      0.000121
     -1.75256     -2.70569     14.13135        -0.001336      0.001083     -0.000240
      1.68703     -0.66242     12.80024        -0.000872      0.003736     -0.010803
      0.39002     -7.21395      4.89620        -0.002755      0.000344     -0.001018
     -3.98061     -3.30902      3.32622        -0.005695     -0.001028      0.009678
     -5.64495     -3.93895     12.07735        -0.005367     -0.002010     -0.002195
     -7.97424     -1.93199      9.04675        -0.002433      0.004550      0.000636
     -4.37189      2.57458     12.32423         0.001618     -0.004691      0.004607
     -1.67771     -5.20669      4.16508         0.002614      0.002200      0.010173
     -1.28126      4.73578     14.86774         0.003960     -0.000335     -0.002039
     -3.65434      0.01296     15.96451         0.005259     -0.005874      0.009883
      0.94391     -4.70302      7.80906         0.003985      0.009339     -0.012832
     -7.15139      1.07503      7.03639        -0.003089      0.003547      0.008120
 -----------------------------------------------------------------------------------
    total drift:                               -0.002766      0.005291     -0.004433
```

The levels, in eV, are:

```
on the mesh  k = 0.0000 0.0000 0.0000  highest filled 0.6699  lowest empty 3.2236
```

The gap is 3.2236 − 0.6699 = 2.5537 eV.

Step 3:

```
point 1
DAV:  13    -0.108865959216E+04   -0.11391E-05   -0.11937E-05  1248   0.294E-02
   1 F= -.10886596E+04 E0= -.10886596E+04  d E =-.153933E-11
  in kB      -5.15220    -5.29775   -20.38765    -0.21108     0.37315    -0.65699
  largest force 742.0 meV/Å
point 2
DAV:  14    -0.108891561835E+04   -0.94085E-06   -0.80303E-06  1440   0.323E-02
   1 F= -.10889156E+04 E0= -.10889156E+04  d E =-.743061E-24
  in kB      -0.06227    -0.24323    -8.98290    -0.02963     0.17284    -0.44366
  largest force 211.3 meV/Å
point 3
DAV:  30    -0.108896103277E+04    0.44777E-06   -0.26217E-06  1056   0.296E-02
   1 F= -.10889610E+04 E0= -.10889610E+04  d E =-.939525E-15
  in kB       0.03756    -0.15361    -8.15037    -0.16099    -0.03161    -0.12964
  largest force 78.7 meV/Å
point 4
DAV:  20    -0.108897842263E+04   -0.39388E-06   -0.10473E-06  1056   0.167E-02
   1 F= -.10889784E+04 E0= -.10889784E+04  d E =-.168346E-17
  in kB      -0.24573    -0.11356    -7.54773    -0.05333    -0.05081    -0.03792
  largest force 58.6 meV/Å
point 5
DAV:  15    -0.108898647455E+04   -0.15037E-05   -0.14712E-05  1600   0.349E-02
   1 F= -.10889865E+04 E0= -.10889865E+04  d E =-.605069E-20
  in kB      -0.58336    -0.52072    -7.19220     0.06825    -0.14943     0.03015
  largest force 43.9 meV/Å
point 6
DAV:  12    -0.108898971210E+04   -0.64727E-06   -0.74986E-06  1512   0.296E-02
   1 F= -.10889897E+04 E0= -.10889897E+04  d E =-.308820E-19
  in kB      -0.34080    -0.34404    -6.94453     0.07391    -0.01448     0.03424
  largest force 31.8 meV/Å
point 7
DAV:  12    -0.108899072106E+04   -0.88943E-06   -0.14105E-05  1584   0.286E-02
   1 F= -.10889907E+04 E0= -.10889907E+04  d E =-.372737E-16
  in kB      -0.16641    -0.10747    -6.80107     0.03412    -0.15900    -0.06382
  largest force 38.5 meV/Å
point 8
DAV:  12    -0.108899192928E+04   -0.92023E-06   -0.62272E-06  1368   0.243E-02
   1 F= -.10889919E+04 E0= -.10889919E+04  d E =-.915417E-16
  in kB      -0.15094    -0.07033    -6.74854    -0.03540    -0.07681     0.02208
  largest force 24.9 meV/Å
point 9
DAV:  11    -0.108899202584E+04   -0.99085E-06   -0.10060E-05  1536   0.286E-02
   1 F= -.10889920E+04 E0= -.10889920E+04  d E =-.394804E-15
  in kB      -0.23019    -0.23887    -6.76033    -0.03708    -0.09260    -0.07056
  largest force 29.4 meV/Å
point 10
DAV:  11    -0.108899251974E+04   -0.88448E-06   -0.13957E-05  1584   0.368E-02
   1 F= -.10889925E+04 E0= -.10889925E+04  d E =-.475519E-15
  in kB      -0.29500    -0.24698    -6.76246     0.06014    -0.03779     0.01621
  largest force 18.5 meV/Å
```

The last point's cell, positions and forces are:

```
  volume of cell :     1818.82
      direct lattice vectors                 reciprocal lattice vectors
   -11.173716573  0.142990365  0.542493708    -0.089184207 -0.046638493  0.018709538
     5.084955847 -9.945910404 -0.553969588     0.000742662 -0.102521242  0.042319106
    -0.101079691  6.889871358 16.693009688     0.002922977 -0.001886572  0.060701678

 POSITION                                       TOTAL-FORCE (eV/Angst)
 -----------------------------------------------------------------------------------
     -8.59695      5.41038     14.33335        -0.004901      0.004381     -0.001094
      3.78247     -8.55936      1.72114        -0.000686     -0.000826      0.006064
     -5.79513     -2.67392      5.71373        -0.002821     -0.000293      0.003353
      0.91491     -0.58825     10.34067        -0.003164     -0.003549     -0.000974
     -1.23482     -2.13388      9.67022         0.001601      0.000400      0.000988
     -5.82527      0.10721     13.90270         0.001450      0.001664     -0.002908
      1.48562     -4.55905     11.81143        -0.000015      0.000989      0.010259
     -4.99277      3.70023     15.92562        -0.001936      0.002154      0.000346
     -4.76272      1.97527     10.10275        -0.002888     -0.003171     -0.000627
     -9.39781      3.63391     16.23862         0.001360      0.000509     -0.001481
     -6.95808     -5.80048      1.60507        -0.000528      0.001259      0.000255
     -4.55708     -1.18278      7.62862        -0.000980      0.001835     -0.001035
     -1.31073      0.85628      4.89469         0.000151      0.001229     -0.004949
     -1.99423      1.78068     13.82187        -0.002492     -0.002998      0.002406
     -7.49724      3.88690     12.27475         0.003731     -0.003679     -0.001228
     -7.54827     -0.96065      4.49522        -0.000622     -0.000532     -0.000631
    -10.39569      0.12342      1.51000        -0.001068      0.002875      0.003601
      1.62027     -9.49403      0.28695         0.002314     -0.000449     -0.000304
     -3.58381     -7.14420      3.76167        -0.000667     -0.001419      0.009900
      0.18848     -2.81607      5.25491         0.001102     -0.000024     -0.001966
     -2.65871     -5.14086      7.30635        -0.002757      0.000835     -0.000175
     -1.03123     -4.60892      1.47594         0.002802      0.005086     -0.000570
     -7.00016     -4.95988      6.57377         0.000720     -0.000344     -0.001391
      0.79763      1.77313      8.92147        -0.000118     -0.001755     -0.000898
     -2.00269     -2.44557     14.65530         0.000321      0.000516      0.000137
      1.39692     -0.34860     12.95730        -0.000368      0.000262      0.006014
      0.38053     -6.98650      5.19150        -0.001576      0.000549      0.000332
     -3.94408     -2.98286      3.65244         0.002658     -0.001977      0.000340
     -5.81848     -3.71607     12.55172         0.003246      0.000384     -0.002518
     -8.07867     -1.68587      9.56872        -0.004746     -0.004320      0.005462
     -4.74870      2.69017     13.07091         0.006094     -0.003957      0.003175
     -1.66088     -4.92443      4.44452         0.004729     -0.000459      0.002274
     -1.61433      4.97061     15.46147        -0.003467     -0.001262      0.000448
     -3.70654     -6.60830      0.08354         0.000106      0.001625     -0.018415
      0.92998     -4.69085      8.13422        -0.001213      0.002080     -0.006138
     -7.38383      1.21382      7.40446         0.004627      0.002381     -0.008054
 -----------------------------------------------------------------------------------
    total drift:                               -0.001654      0.003599      0.014098
```

The levels, in eV, are:

```
on the mesh  k = 0.0000 0.0000 0.0000  highest filled 0.5197  lowest empty 3.0664
```

The gap is 3.0664 − 0.5197 = 2.5467 eV.

Step 4:

```
point 1
DAV:  17    -0.108836126329E+04    0.34684E-06   -0.20731E-06  1176   0.211E-02
   1 F= -.10883613E+04 E0= -.10883613E+04  d E =-.351603E-20
  in kB      -5.08796    -5.31874   -20.67497    -0.24153     0.24368    -0.48443
  largest force 774.2 meV/Å
point 2
DAV:  14    -0.108861821393E+04   -0.10285E-05   -0.16981E-05  1656   0.345E-02
   1 F= -.10886182E+04 E0= -.10886182E+04  d E =-.342241E-20
  in kB      -0.20237    -0.11238    -8.66844    -0.00807     0.12025    -0.39191
  largest force 234.0 meV/Å
point 3
DAV:  23    -0.108864534528E+04    0.30924E-06   -0.12379E-05  1560   0.306E-02
   1 F= -.10886453E+04 E0= -.10886453E+04  d E =-.428761E-28
  in kB      -0.01133    -0.08067    -8.93568    -0.02610     0.07643    -0.23233
  largest force 228.5 meV/Å
point 4
DAV:  16    -0.108863943146E+04   -0.91199E-06   -0.13499E-05  1608   0.294E-02
   1 F= -.10886394E+04 E0= -.10886394E+04  d E =-.249584E-16
  in kB      -0.67476    -0.53420    -9.55847    -0.11684    -0.09367     0.10621
  largest force 227.1 meV/Å
point 5
DAV:  16    -0.108865522126E+04   -0.65168E-06   -0.92683E-06  1616   0.307E-02
   1 F= -.10886552E+04 E0= -.10886552E+04  d E =-.585685E-12
  in kB      -0.27451    -0.25177    -8.97295     0.04635    -0.12220    -0.00367
  largest force 47.1 meV/Å
point 6
DAV:  16    -0.108865781565E+04   -0.37522E-06   -0.44131E-06  1224   0.283E-02
   1 F= -.10886578E+04 E0= -.10886578E+04  d E =-.399329E-15
  in kB      -0.40730    -0.24811    -8.62918    -0.02102     0.02923    -0.14899
  largest force 121.6 meV/Å
point 7
DAV:  16    -0.108866113657E+04   -0.30245E-06   -0.40052E-06  1256   0.261E-02
   1 F= -.10886611E+04 E0= -.10886611E+04  d E =-.178296E-14
  in kB      -0.36792    -0.31584    -8.57036    -0.01446    -0.11254    -0.02975
  largest force 74.2 meV/Å
point 8
DAV:  14    -0.108866274324E+04    0.22155E-08   -0.13685E-05  1584   0.264E-02
   1 F= -.10886627E+04 E0= -.10886627E+04  d E =-.394681E-14
  in kB      -0.26140    -0.18923    -8.35325    -0.02022    -0.09973     0.02185
  largest force 68.4 meV/Å
point 9
DAV:  28    -0.108866273658E+04   -0.12471E-05   -0.26983E-06  1056   0.229E-02
   1 F= -.10886627E+04 E0= -.10886627E+04  d E =-.435134E-14
  in kB      -0.29596    -0.20130    -8.38102     0.04207    -0.06132     0.00539
  largest force 28.2 meV/Å
point 10
DAV:  11    -0.108866366828E+04   -0.10529E-05   -0.14380E-05  1560   0.369E-02
   1 F= -.10886637E+04 E0= -.10886637E+04  d E =-.945397E-14
  in kB      -0.29921    -0.22526    -8.36986    -0.01185    -0.15183    -0.02755
  largest force 18.0 meV/Å
point 11
DAV:  12    -0.108866436815E+04   -0.96689E-06   -0.10451E-05  1512   0.303E-02
   1 F= -.10886644E+04 E0= -.10886644E+04  d E =-.899597E-14
  in kB      -0.19232    -0.17306    -8.33888     0.03769    -0.03909    -0.03533
  largest force 22.5 meV/Å
point 12
DAV:  16    -0.108866464861E+04    0.38573E-07   -0.13932E-06  1032   0.163E-02
   1 F= -.10886646E+04 E0= -.10886646E+04  d E =-.147816E-13
  in kB      -0.25635    -0.14146    -8.35582     0.07585    -0.03056    -0.00687
  largest force 12.8 meV/Å
```

The last point's cell, positions and forces are:

```
  volume of cell :     1849.33
      direct lattice vectors                 reciprocal lattice vectors
   -11.119910603  0.271979573  0.695279323    -0.090037186 -0.048588324  0.017273021
     5.176943534 -9.843168183 -0.703155314     0.000032095 -0.104534231  0.041405035
    -0.381293481  6.895313634 17.408717170     0.003597253 -0.002281693  0.058425017

 POSITION                                       TOTAL-FORCE (eV/Angst)
 -----------------------------------------------------------------------------------
     -8.77084      5.47306     15.05946        -0.005713      0.000323      0.003455
      3.89005     -8.41769      1.55615         0.005840      0.002425     -0.005773
     -5.75940     -2.51385      6.00194        -0.003440      0.002166      0.002600
      0.79214     -0.57623     10.61635        -0.001704     -0.003467     -0.003119
     -1.34027     -2.17374     10.01050         0.005975      0.001460      0.000780
     -6.00546      0.18357     14.73140        -0.000147     -0.003954      0.006101
      1.39124     -4.46691     12.20922         0.000604      0.002376     -0.003508
     -5.16336      3.84707     16.54493         0.000536      0.002111      0.001490
     -5.08714      1.97091     10.75307        -0.000210     -0.001573     -0.004274
     -9.63703      3.78665     17.02482         0.003995      0.003228     -0.003385
     -6.73553     -5.52608      1.65061        -0.001678     -0.004720      0.001122
     -4.62279     -0.99738      7.96735         0.000486     -0.004576      0.001545
     -1.46545      0.91825      4.87389         0.001122     -0.005479      0.004006
     -2.17272      1.87136     14.54530        -0.001350     -0.002700      0.001141
     -7.70412      3.91731     13.01148         0.001925      0.000501      0.001674
     -7.51739     -0.84403      4.72666        -0.001745      0.001202      0.003807
    -10.30928      0.25469      1.71581        -0.004313     -0.002320      0.003223
      1.76486     -9.28851      0.03429        -0.000518     -0.002141     -0.001092
     -3.47937     -6.94266      3.87075         0.001210     -0.000684     -0.000357
      0.20138     -2.64679      5.66392         0.001705      0.000335      0.004972
     -2.70166     -5.02378      7.49442         0.001286      0.001633     -0.001813
     -0.99251     -4.28176      1.69583         0.000666      0.000920      0.000924
     -6.99982     -4.75616      6.91547        -0.001755      0.000301     -0.001392
      0.62873      1.72269      9.10636         0.003973     -0.001811     -0.001777
     -2.13645     -2.26558     15.27570        -0.001575      0.001309     -0.001622
      1.18352     -0.19847     13.23049         0.003468     -0.000298      0.000067
      0.39316     -6.82665      5.48715        -0.001701     -0.001816     -0.004047
     -3.90050     -2.78631      3.94704         0.002219     -0.000541      0.002889
     -5.86253     -3.52891     13.06903        -0.000686     -0.000778      0.002026
     -8.11024     -1.54452     10.06058         0.000464      0.004965      0.003642
     -4.94047      2.71872     13.72290         0.000907     -0.000617      0.000754
     -1.60197     -4.72835      4.66596         0.000721     -0.002187      0.000618
     -1.82036      5.13881     16.04120        -0.003491      0.006718      0.004353
     -3.52295     -6.39621      0.14621         0.003263      0.001409     -0.012324
      0.85900     -4.66777      8.48621         0.000213      0.002575     -0.002060
     -7.54212      1.25077      7.70087        -0.010553      0.003703     -0.004646
 -----------------------------------------------------------------------------------
    total drift:                                0.000981      0.002457      0.000207
```

The levels, in eV, are:

```
on the mesh  k = 0.0000 0.0000 0.0000  highest filled 0.3837  lowest empty 2.9570
```

The gap is 2.9570 − 0.3837 = 2.5733 eV.

Step 5:

```
point 1
DAV:  17    -0.108795980684E+04    0.37054E-06   -0.19639E-06  1200   0.196E-02
   1 F= -.10879598E+04 E0= -.10879598E+04  d E =-.248610E-25
  in kB      -5.04575    -5.24051   -21.83525    -0.24790     0.17172    -0.33614
  largest force 775.6 meV/Å
point 2
DAV:  15    -0.108822420899E+04   -0.12849E-05   -0.13856E-05  1560   0.312E-02
   1 F= -.10882242E+04 E0= -.10882242E+04  d E =-.168214E-24
  in kB      -0.06762    -0.02032    -9.79888     0.02326     0.10457    -0.30652
  largest force 220.9 meV/Å
point 3
DAV:  17    -0.108825439502E+04   -0.54079E-06   -0.73101E-06  1392   0.240E-02
   1 F= -.10882544E+04 E0= -.10882544E+04  d E =-.103551E-17
  in kB      -0.09787    -0.14271   -10.26926    -0.03342    -0.07990    -0.04020
  largest force 83.6 meV/Å
point 4
DAV:  16    -0.108826689821E+04   -0.68678E-06   -0.74496E-06  1344   0.305E-02
   1 F= -.10882669E+04 E0= -.10882669E+04  d E =-.159725E-17
  in kB      -0.47803    -0.56274   -10.25717    -0.12282    -0.12065     0.22100
  largest force 133.0 meV/Å
point 5
DAV:  17    -0.108828431827E+04   -0.16036E-05   -0.13932E-05  1512   0.354E-02
   1 F= -.10882843E+04 E0= -.10882843E+04  d E =-.684285E-19
  in kB      -0.65248    -0.53808    -9.35827     0.03005    -0.16371    -0.02974
  largest force 85.1 meV/Å
point 6
DAV:  18    -0.108830655852E+04   -0.47991E-06   -0.90648E-06  1512   0.317E-02
   1 F= -.10883066E+04 E0= -.10883066E+04  d E =-.165611E-20
  in kB      -0.34431    -0.12333    -7.86052     0.21145    -0.06580     0.07311
  largest force 124.4 meV/Å
point 7
DAV:  20    -0.108832743412E+04   -0.71838E-06   -0.23920E-06  1152   0.204E-02
   1 F= -.10883274E+04 E0= -.10883274E+04  d E =-.308726E-21
  in kB      -0.15897     0.03685    -6.98047     0.14226    -0.18910    -0.13187
  largest force 97.0 meV/Å
point 8
DAV:  17    -0.108834598059E+04    0.72654E-06   -0.10568E-05  1432   0.301E-02
   1 F= -.10883460E+04 E0= -.10883460E+04  d E =-.644483E-19
  in kB      -0.28868    -0.12801    -6.98886     0.07440     0.04331     0.04585
  largest force 99.3 meV/Å
point 9
DAV:  37    -0.108835627510E+04   -0.87804E-06   -0.42575E-06  1144   0.230E-02
   1 F= -.10883563E+04 E0= -.10883563E+04  d E =-.130942E-20
  in kB      -0.37005    -0.15313    -7.27726     0.18482    -0.03051     0.21018
  largest force 146.5 meV/Å
point 10
DAV:  16    -0.108834738836E+04   -0.10975E-05   -0.81023E-06  1480   0.268E-02
   1 F= -.10883474E+04 E0= -.10883474E+04  d E =-.444238E-14
  in kB      -0.32684    -0.68719    -8.55370    -0.32951    -0.25424     0.01444
  largest force 167.4 meV/Å
point 11
DAV:  20    -0.108836798161E+04   -0.11376E-05   -0.10476E-05  1688   0.258E-02
   1 F= -.10883680E+04 E0= -.10883680E+04  d E =-.161624E-20
  in kB      -0.50491    -0.24703    -7.12387     0.21022     0.05214    -0.15671
  largest force 82.7 meV/Å
point 12
DAV:  34    -0.108837508527E+04   -0.82059E-06   -0.17351E-06  1056   0.214E-02
   1 F= -.10883751E+04 E0= -.10883751E+04  d E =-.471350E-18
  in kB      -0.38613    -0.32224    -7.15335     0.01840    -0.03348    -0.14577
  largest force 47.8 meV/Å
point 13
DAV:  16    -0.108838293296E+04    0.11514E-05   -0.67878E-06  1272   0.258E-02
   1 F= -.10883829E+04 E0= -.10883829E+04  d E =-.972524E-15
  in kB      -0.13470    -0.28471    -7.40600    -0.18211     0.00760    -0.18585
  largest force 87.8 meV/Å
point 14
DAV:  17    -0.108839420275E+04   -0.83751E-06   -0.80384E-06  1320   0.278E-02
   1 F= -.10883942E+04 E0= -.10883942E+04  d E =-.151705E-12
  in kB      -0.27233    -0.36773    -7.80284    -0.08154    -0.11806     0.01860
  largest force 109.4 meV/Å
point 15
DAV:  21    -0.108840100799E+04   -0.14603E-05   -0.23204E-06  1152   0.199E-02
   1 F= -.10884010E+04 E0= -.10884010E+04  d E =-.180892E-11
  in kB      -0.12276    -0.15118    -7.08669    -0.11325    -0.02729    -0.10581
  largest force 52.7 meV/Å
point 16
DAV:  14    -0.108840516093E+04   -0.11804E-05   -0.10440E-05  1440   0.305E-02
   1 F= -.10884052E+04 E0= -.10884052E+04  d E =-.271307E-11
  in kB      -0.23152    -0.08363    -6.41100     0.13083     0.01188    -0.19070
  largest force 41.7 meV/Å
point 17
DAV:  15    -0.108840795800E+04   -0.43779E-06   -0.34143E-06  1224   0.264E-02
   1 F= -.10884080E+04 E0= -.10884080E+04  d E =-.857858E-30
  in kB      -0.33269    -0.32471    -6.50731     0.00611     0.03305    -0.16948
  largest force 24.4 meV/Å
point 18
DAV:  12    -0.108840911168E+04   -0.13300E-05   -0.12094E-05  1440   0.266E-02
   1 F= -.10884091E+04 E0= -.10884091E+04  d E =-.226973E-27
  in kB      -0.21231    -0.11707    -6.37486     0.01260    -0.05749    -0.00887
  largest force 30.8 meV/Å
```

The last point's cell, positions and forces are:

```
  volume of cell :     1764.04
      direct lattice vectors                 reciprocal lattice vectors
   -10.552082911  0.101486675  0.654200915    -0.094181988 -0.048846446  0.017030115
     4.771268578 -9.432637679 -0.668419787     0.001406815 -0.108099593  0.039461117
    -0.152742711  6.598365225 18.080975089     0.003459674 -0.002228891  0.056149376

 POSITION                                       TOTAL-FORCE (eV/Angst)
 -----------------------------------------------------------------------------------
     -8.02459      5.35177     15.33042        -0.002306     -0.015918      0.012255
      3.66221     -7.68746      1.66758         0.003519     -0.010047     -0.000603
     -5.62820     -2.75780      5.96033         0.011323      0.000961      0.010378
      0.50126     -0.82925     11.03538         0.013862      0.001307      0.001026
     -1.66698     -2.43319     10.66475        -0.007541     -0.005578      0.000622
     -5.56031      0.11614     15.86535        -0.003399     -0.012865     -0.006224
      1.38147     -4.43096     12.57818         0.010098     -0.010301      0.027166
     -4.54882      3.93036     17.13223         0.005462     -0.007220     -0.000522
     -4.29409      1.25397     11.66981        -0.001216      0.004800     -0.000992
     -9.00606      3.97452     17.48281         0.010571      0.006731     -0.017611
     -6.40597     -4.93315      1.94206         0.001691      0.008820     -0.001350
     -4.79770     -1.27366      8.10276         0.002104     -0.004311     -0.010732
     -1.08967      0.67793      4.82342        -0.011321     -0.000221     -0.002279
     -1.58895      1.92798     15.37910        -0.004913     -0.011374      0.003575
     -7.15076      3.39338     13.54950        -0.002403      0.006035      0.003797
     -7.42766     -1.30347      4.48495        -0.006002      0.007683     -0.009227
     -9.69327      0.41048      1.60344        -0.008184      0.009735     -0.009337
      1.43597     -8.35920      0.17087        -0.002480     -0.004909     -0.005582
     -3.28002     -6.76548      3.89035         0.009527      0.007610     -0.013794
      0.13846     -2.64543      6.48249         0.019359      0.008110      0.015428
     -2.81853     -5.23748      7.76652         0.000237     -0.007026      0.001573
     -0.31149     -4.30891      2.29896        -0.000448     -0.002349     -0.005045
      3.74959     -5.16020      6.08746         0.005059      0.003573     -0.000277
      0.11033      1.46641      9.54620         0.003503      0.003181     -0.000358
     -1.69996     -2.01695     15.44077        -0.004078     -0.000998     -0.001856
      1.49277     -0.37620     13.51623        -0.008276      0.013025     -0.006003
      0.27542     -7.01728      6.01633         0.002863      0.001966      0.004807
     -3.49865     -2.68716      4.16361        -0.004119      0.001680     -0.000757
     -5.34424     -3.10159     13.17755        -0.006594      0.002584     -0.000207
      2.65330     -1.95676      9.63635        -0.014010      0.000902     -0.009872
     -4.34767      2.41749     14.41700         0.002696      0.001485      0.001584
     -1.38249     -4.75714      5.04664         0.001299     -0.001687      0.006084
      3.18694     -3.51346     15.52066        -0.004812      0.019219     -0.006275
     -3.08633     -5.79853      0.40139         0.010818      0.007381      0.019948
      0.56972     -5.02376      9.11114        -0.005468     -0.011336     -0.008748
     -8.01155      0.65033      7.48148        -0.016421     -0.010650      0.009406
 -----------------------------------------------------------------------------------
    total drift:                               -0.022650      0.016665     -0.001979
```

The levels, in eV, are:

```
on the mesh  k = 0.0000 0.0000 0.0000  highest filled 0.7113  lowest empty 3.3464
```

The gap is 3.3464 − 0.7113 = 2.6351 eV.

The table follows the longest of each kind of bond that the unstrained crystal has, which are the contacts within 1.2 times an atom's nearest distance and under 1 Å longer than the sum of the covalent radii, or else under 1.1 times that sum, counting only a cation's distances to anions. Together, the steps are:

| strain (%) | stress (GPa) | energy (meV/atom) | volume (Å³/atom) | space group | gap on the mesh (eV) | longest Ho–I (Å) | longest In–I (Å) | longest Ra–I (Å) |
| --- | --- | --- | --- | --- | --- | --- | --- | --- |
| 0.00 | 0.006 | 0.00 | 46.957 | P1 | 2.564 | 3.075 | 2.836 | 3.992 |
| 4.00 | 0.407 | 2.40 | 47.928 | P1 | 2.558 | 3.093 | 2.835 | 4.002 |
| 8.19 | 0.586 | 8.24 | 49.227 | P1 | 2.554 | 3.100 | 2.831 | 3.885 |
| 12.60 | 0.653 | 15.51 | 50.523 | P1 | 2.547 | 3.102 | 2.832 | 3.898 |
| 17.18 | 0.813 | 24.62 | 51.370 | P1 | 2.573 | 3.095 | 2.832 | 3.995 |
| 21.82 | 0.614 | 31.71 | 49.001 | P1 | 2.635 | 3.115 | 2.804 | 5.656 |

In the relaxed steps the other five stresses stay within 0.009 GPa of the unstrained cell's. The first step's rise in stress over its strain is 10.0 GPa, where the elastic tensor, calculated separately, gives 11.1 for a very small one. The work of a step is the mean of stress times volume at its two ends, times its logarithmic strain, summed over the components. Up to step 4 that comes to 24.9 meV per atom, against a rise in energy of 24.6.

The highest stress is 0.81 GPa, at step 4, so the peak lies at a strain between 12.6 and 21.8%. The curve doesn't bend steadily downwards before it, so the steps set no upper limit, and the strength is at least that. At step 5 the bond that has stretched most in proportion, which need not be the longest, is Ra–I, from 3.74 Å at rest to 5.66. By the last relaxed step a new bond has formed, Ra–I, from 6.40 Å at rest to 3.98, so the structure is rearranging and not only stretching. A contact that was no bond at rest counts as a new one once it comes from beyond 1.25 to within 1.15 times its atom's nearest distance at rest, or from beyond 1.5 to within 1.2, if it is then under 1 Å longer than the sum of the covalent radii.

### The shear on (0 0 1) along [1 0 0]

In Cartesian axes the plane's normal is (0.00, 0.00, -1.00), and the side that it faces slides along (0.44, -0.90, 0.00). Each step adds a strain of 5.3% to the last cell.

Step 1:

```
point 1
DAV:  14    -0.108934737089E+04   -0.90940E-06   -0.56921E-06  1248   0.230E-02
   1 F= -.10893474E+04 E0= -.10893474E+04  d E =-.610417E-16
  in kB      -0.09063     1.72112     1.64276     0.08968    -6.50888     3.09029
  largest force 587.6 meV/Å
point 2
DAV:  19    -0.108948291529E+04    0.12297E-05   -0.30637E-06  1248   0.271E-02
   1 F= -.10894829E+04 E0= -.10894829E+04  d E =-.132440E-19
  in kB       0.49659     0.36498     0.46601    -0.25725    -1.01451     0.38059
  largest force 104.8 meV/Å
point 3
DAV:  13    -0.108948961885E+04    0.18953E-06   -0.17087E-05  1632   0.310E-02
   1 F= -.10894896E+04 E0= -.10894896E+04  d E =-.626675E-19
  in kB      -0.45413    -0.37666    -0.63461     0.15207    -1.53332     0.70599
  largest force 67.9 meV/Å
point 4
DAV:  13    -0.108949625131E+04   -0.14194E-05   -0.15364E-05  1536   0.270E-02
   1 F= -.10894963E+04 E0= -.10894963E+04  d E =-.258447E-17
  in kB      -0.40178    -0.48834    -0.47404     0.03424    -1.92057     0.71301
  largest force 39.3 meV/Å
point 5
DAV:  13    -0.108949598611E+04   -0.87989E-06   -0.78136E-06  1368   0.278E-02
   1 F= -.10894960E+04 E0= -.10894960E+04  d E =-.199434E-16
  in kB      -0.23242     0.08868    -0.25336     0.07450    -1.54856     0.87022
  largest force 37.5 meV/Å
point 6
DAV:  12    -0.108949742169E+04   -0.93396E-06   -0.97874E-06  1344   0.256E-02
   1 F= -.10894974E+04 E0= -.10894974E+04  d E =-.275668E-15
  in kB      -0.32491    -0.23010    -0.22688     0.01316    -1.77856     0.57917
  largest force 15.2 meV/Å
point 7
DAV:  11    -0.108949783699E+04   -0.37694E-06   -0.33064E-06  1176   0.349E-02
   1 F= -.10894978E+04 E0= -.10894978E+04  d E =-.193529E-14
  in kB      -0.22265    -0.13127    -0.21358    -0.01263    -1.62790     0.68694
  largest force 31.3 meV/Å
point 8
DAV:   8    -0.108949812816E+04   -0.96616E-06   -0.11568E-05  1584   0.310E-02
   1 F= -.10894981E+04 E0= -.10894981E+04  d E =-.380599E-14
  in kB      -0.21314    -0.11144    -0.26171     0.05806    -1.65294     0.73384
  largest force 13.5 meV/Å
point 9
DAV:   9    -0.108949812901E+04   -0.79045E-06   -0.13672E-05  1416   0.283E-02
   1 F= -.10894981E+04 E0= -.10894981E+04  d E =-.161699E-13
  in kB      -0.25290    -0.21077    -0.37691     0.02427    -1.64929     0.76166
  largest force 24.9 meV/Å
point 10
DAV:   8    -0.108949821981E+04   -0.15081E-05   -0.17096E-05  1440   0.287E-02
   1 F= -.10894982E+04 E0= -.10894982E+04  d E =-.362719E-13
  in kB      -0.24086    -0.16591    -0.30648     0.02199    -1.65608     0.72645
  largest force 9.6 meV/Å
point 11
DAV:   7    -0.108949823885E+04   -0.42310E-06   -0.10623E-05  1320   0.317E-02
   1 F= -.10894982E+04 E0= -.10894982E+04  d E =-.549152E-13
  in kB      -0.26789    -0.19052    -0.32948     0.02797    -1.66243     0.72596
  largest force 15.2 meV/Å
```

The last point's cell, positions and forces are:

```
  volume of cell :     1701.60
      direct lattice vectors                 reciprocal lattice vectors
   -11.263805264 -0.074149401  0.022240002    -0.088450464 -0.042964369  0.023624878
     4.930703523-10.149501857  0.002373256     0.000741476 -0.098155500  0.048276391
     0.416462578  7.295774388 14.827363302     0.000132551  0.000080154  0.067399712

 POSITION                                       TOTAL-FORCE (eV/Angst)
 -----------------------------------------------------------------------------------
     -8.20546      5.66455     12.47556        -0.004861     -0.001228      0.001334
      3.51619     -8.82623      2.37281         0.000787     -0.000054      0.002275
     -5.82428     -2.86272      5.11271        -0.001998      0.000166     -0.001396
      1.14759     -0.25481      9.78233         0.001762      0.002373     -0.001071
     -1.07278     -1.63588      8.94076         0.000189      0.001898      0.001160
     -5.52106      0.35993     11.60682         0.000091      0.002556      0.000794
      1.78540     -4.38439     10.84131         0.000426     -0.000315      0.000018
     -4.68160      3.76517     14.07089        -0.001076     -0.000482     -0.001607
     -3.94044      2.45470      8.26988         0.002664      0.002316      0.001513
     -8.97435      3.74334     14.23793        -0.000715     -0.000284     -0.001034
     -7.47061     -6.31275      1.52263        -0.001888     -0.001557      0.000403
     -4.38226     -1.30541      6.81539         0.001406     -0.000454     -0.001143
     -1.03684      0.91805      4.99492         0.000903      0.001265     -0.001850
     -1.58952      1.95542     11.84878        -0.000923      0.000520      0.000393
     -6.96518      4.25432     10.40800         0.003352      0.000203     -0.002727
     -7.57984     -1.16526      3.88115         0.000669      0.000043      0.003297
    -10.62831     -0.07662      0.95039        -0.000238     -0.000016     -0.000722
     -3.57971      0.19156      1.09308         0.000337      0.000340      0.002368
     -3.75128     -7.53653      3.50883         0.001828     -0.000320      0.001516
      0.04523     -2.97348      4.07101        -0.002109      0.000377      0.000157
     -2.55994     -5.15596      6.65938         0.000148     -0.000266     -0.001032
     -1.19034     -5.45343      0.84848        -0.000443      0.000613      0.001431
     -6.96041     -5.16902      6.02240         0.000200      0.001503      0.001287
    -10.04216      2.09251      8.49706         0.001380     -0.001515      0.001143
     -1.68503     -2.45187     13.34972        -0.001127     -0.001390      0.001903
      1.76205     -0.33104     12.39168        -0.000389     -0.001193     -0.000407
      0.41214     -7.16608      4.41510         0.001134      0.001227     -0.000635
     -4.11380     -3.45733      2.98906        -0.000504     -0.002109     -0.000293
     -5.57017     -3.70203     11.20895         0.001445      0.000986      0.004553
     -8.04686     -1.63343      8.36970        -0.000756      0.000671     -0.000552
     -4.26942      2.98106     11.19660         0.000133      0.000775      0.000560
     -1.75130     -5.27626      3.77231        -0.000146      0.000607      0.000260
     -1.21895      5.03353     13.86072         0.010305      0.000593     -0.002706
     -3.83166      0.26647     14.71667         0.000718     -0.000055     -0.003608
      0.92439     -4.25231      7.26130         0.001201     -0.003744     -0.000866
     -6.99817      1.33066      6.49175        -0.013905     -0.004048     -0.004715
 -----------------------------------------------------------------------------------
    total drift:                                0.003733     -0.005495     -0.008689
```

The levels, in eV, are:

```
on the mesh  k = 0.5000 0.5000 0.0000  highest filled 0.8964  lowest empty 3.5720
on the mesh  k = 0.0000 0.0000 0.0000  highest filled 0.8914  lowest empty 3.4738
```

The gap is 3.4738 − 0.8964 = 2.5774 eV.

Step 2:

```
point 1
DAV:  14    -0.108919727171E+04    0.73118E-06   -0.76753E-06  1248   0.315E-02
   1 F= -.10891973E+04 E0= -.10891973E+04  d E =-.982219E-23
  in kB      -0.02368     1.79536     1.36562     0.14868    -7.99084     3.67990
  largest force 579.7 meV/Å
point 2
DAV:  16    -0.108934328549E+04   -0.17878E-05   -0.15730E-05  1808   0.369E-02
   1 F= -.10893433E+04 E0= -.10893433E+04  d E =-.372826E-23
  in kB       0.15383     0.47493     0.45318    -0.17837    -2.72398     1.08059
  largest force 106.5 meV/Å
point 3
DAV:  15    -0.108935312046E+04   -0.89744E-06   -0.76153E-06  1320   0.277E-02
   1 F= -.10893531E+04 E0= -.10893531E+04  d E =-.769972E-15
  in kB      -0.24621    -0.37122    -0.25467     0.16416    -2.92854     1.27647
  largest force 53.0 meV/Å
point 4
DAV:  32    -0.108935600809E+04   -0.98693E-06   -0.19134E-06  1056   0.221E-02
   1 F= -.10893560E+04 E0= -.10893560E+04  d E =-.152638E-12
  in kB      -0.35642    -0.34355    -0.66670     0.08337    -2.95717     1.41216
  largest force 31.1 meV/Å
point 5
DAV:  12    -0.108935849769E+04   -0.88789E-06   -0.11014E-05  1368   0.252E-02
   1 F= -.10893585E+04 E0= -.10893585E+04  d E =-.430234E-12
  in kB      -0.37516    -0.20509    -0.31306    -0.04863    -2.82920     1.36298
  largest force 22.8 meV/Å
point 6
DAV:  14    -0.108936023063E+04   -0.10802E-05   -0.22715E-06  1152   0.229E-02
   1 F= -.10893602E+04 E0= -.10893602E+04  d E =-.324765E-11
  in kB      -0.09216    -0.17688    -0.25618    -0.24578    -2.73832     0.97787
  largest force 41.7 meV/Å
point 7
DAV:  15    -0.108936125191E+04   -0.10844E-06   -0.26569E-06  1200   0.270E-02
   1 F= -.10893613E+04 E0= -.10893613E+04  d E =-.246531E-31
  in kB      -0.45736    -0.19976    -0.18095     0.05867    -2.53370     0.92906
  largest force 58.6 meV/Å
point 8
DAV:  21    -0.108936488577E+04    0.89310E-06   -0.59594E-06  1320   0.148E-02
   1 F= -.10893649E+04 E0= -.10893649E+04  d E =-.229065E-11
  in kB      -0.29891    -0.16763    -0.34299     0.28988    -2.53380     1.25139
  largest force 46.1 meV/Å
point 9
DAV:  20    -0.108935928065E+04    0.10058E-05   -0.24666E-06  1152   0.248E-02
   1 F= -.10893593E+04 E0= -.10893593E+04  d E =-.527207E-14
  in kB       0.31393    -0.53695    -0.70983    -0.53335    -2.55560     0.94587
  largest force 176.6 meV/Å
point 10
DAV:  16    -0.108936714416E+04    0.12434E-05   -0.41653E-06  1248   0.239E-02
   1 F= -.10893671E+04 E0= -.10893671E+04  d E =-.414946E-11
  in kB      -0.22288    -0.23854    -0.38222     0.00446    -2.57245     1.15266
  largest force 12.3 meV/Å
point 11
DAV:  12    -0.108936847505E+04   -0.12465E-05   -0.82991E-06  1392   0.265E-02
   1 F= -.10893685E+04 E0= -.10893685E+04  d E =-.275334E-12
  in kB      -0.16675    -0.18255    -0.30184    -0.12646    -2.53092     1.05634
  largest force 19.2 meV/Å
point 12
DAV:  13    -0.108937032004E+04   -0.15510E-05   -0.11729E-05  1496   0.324E-02
   1 F= -.10893703E+04 E0= -.10893703E+04  d E =-.115490E-12
  in kB      -0.42758    -0.31685    -0.47811     0.01053    -2.41244     1.07147
  largest force 17.1 meV/Å
point 13
DAV:  12    -0.108937205351E+04   -0.12543E-05   -0.13552E-05  1440   0.268E-02
   1 F= -.10893721E+04 E0= -.10893721E+04  d E =-.496311E-14
  in kB      -0.24808    -0.40490    -0.35795    -0.05254    -2.35275     0.99298
  largest force 20.5 meV/Å
point 14
DAV:  28    -0.108937333893E+04    0.12471E-06   -0.33057E-06  1248   0.239E-02
   1 F= -.10893733E+04 E0= -.10893733E+04  d E =-.119027E-17
  in kB      -0.18569    -0.49158    -0.33504    -0.19590    -2.22744     0.84393
  largest force 34.9 meV/Å
point 15
DAV:  12    -0.108937546095E+04   -0.69283E-06   -0.61552E-06  1296   0.253E-02
   1 F= -.10893755E+04 E0= -.10893755E+04  d E =-.293044E-18
  in kB      -0.10760    -0.21800    -0.22626    -0.04257    -2.16261     0.95815
  largest force 33.7 meV/Å
point 16
DAV:  12    -0.108937564516E+04   -0.59133E-06   -0.81343E-06  1536   0.302E-02
   1 F= -.10893756E+04 E0= -.10893756E+04  d E =-.468012E-17
  in kB      -0.12363    -0.15759    -0.22897     0.02327    -2.27169     0.94036
  largest force 17.5 meV/Å
point 17
DAV:  12    -0.108937732187E+04   -0.14164E-05   -0.16786E-05  1632   0.312E-02
   1 F= -.10893773E+04 E0= -.10893773E+04  d E =-.211265E-18
  in kB      -0.24072    -0.29708    -0.30616    -0.00566    -2.22786     0.91208
  largest force 15.9 meV/Å
point 18
DAV:  14    -0.108937983588E+04   -0.99781E-06   -0.82052E-06  1512   0.311E-02
   1 F= -.10893798E+04 E0= -.10893798E+04  d E =-.239632E-20
  in kB      -0.32504    -0.45521    -0.31434    -0.07815    -2.07784     0.87395
  largest force 23.2 meV/Å
```

The last point's cell, positions and forces are:

```
  volume of cell :     1697.30
      direct lattice vectors                 reciprocal lattice vectors
   -11.036690186 -0.265945667  0.034414973    -0.089546804 -0.040978140  0.023295308
     4.657209947-10.175750011  0.002358980     0.002503970 -0.097114663  0.052544478
     0.185244816  8.085116873 14.934386808     0.000205957  0.000109770  0.066897580

 POSITION                                       TOTAL-FORCE (eV/Angst)
 -----------------------------------------------------------------------------------
     -8.13830      6.24035     12.59553         0.003606     -0.002688     -0.006635
      3.40125     -8.86191      2.46042        -0.005481      0.001426     -0.015510
     -5.96614     -2.87087      5.28992         0.000035      0.009847      0.019489
      1.09264      0.09676     10.00186        -0.004366      0.003812     -0.002219
     -1.19086     -1.09220      9.02297         0.006576      0.002281     -0.002635
     -5.94785      1.12889     11.65021         0.011041      0.019664      0.000624
      1.65686     -4.01739     10.64548        -0.005728     -0.019217      0.002782
     -4.79295      4.42670     14.02345         0.001226     -0.001837     -0.003219
     -4.04756      2.89307      8.27076         0.000852     -0.001848      0.003643
     -9.07797      4.20757     14.13811         0.002092      0.004800     -0.009458
     -7.51740     -6.63815      1.34089         0.002246     -0.010833      0.005345
     -4.29703     -1.09263      6.52716        -0.019728     -0.008567     -0.008623
     -0.81272      1.31375      5.11640         0.003980      0.002510      0.005802
     -1.79910      2.33999     11.96033        -0.009261     -0.000884     -0.010772
     -6.93522      5.09107     10.36510         0.003718      0.008881      0.011866
     -8.04535     -1.35926      4.32787         0.001120     -0.012018      0.012959
    -10.32518     -0.28661      0.96054        -0.003964      0.000879      0.002542
     -3.47358     -0.01994      1.49955         0.003437      0.007161      0.002763
     -3.68054     -7.68844      3.30899         0.007068      0.003761      0.003898
     -0.75665     -2.57294      4.02864         0.000131     -0.012210      0.005811
     -2.88059     -5.09051      6.59873        -0.003548      0.000910     -0.003396
     -1.38155     -5.29373      0.82293         0.000443      0.002634      0.000684
     -7.01075     -5.05696      6.56010         0.009454      0.016857     -0.004932
     -9.70213      2.33634      8.93257        -0.003401     -0.003162      0.005734
     -1.89750     -1.98133     13.65231        -0.008940     -0.002320      0.001334
      1.56261     -0.21638     12.64697         0.000279     -0.005895      0.000642
      0.27450     -6.74104      4.45521        -0.000952      0.008375     -0.007273
     -4.75032     -3.71917      2.94607        -0.000108     -0.011393     -0.015467
     -5.72065     -2.87568     11.44459         0.012321      0.007376      0.009396
     -7.94983     -1.40899      8.48561         0.004016     -0.000310     -0.009509
     -4.36297      3.53556     11.16519        -0.002434     -0.005514      0.004276
     -2.08729     -5.15457      3.69918         0.010353      0.001225      0.003946
     -1.46089      5.93495     13.89887        -0.003606      0.000398     -0.002631
     -4.05446      0.84796     14.64913        -0.012262     -0.004225      0.002265
      0.57136     -3.78167      7.13101         0.005734      0.003364     -0.010877
     -6.94739      1.48791      6.49092        -0.005948     -0.003242      0.007354
 -----------------------------------------------------------------------------------
    total drift:                               -0.004605      0.001499      0.000217
```

The levels, in eV, are:

```
on the mesh  k = 0.0000 0.0000 0.0000  highest filled 0.9158  lowest empty 3.4529
```

The gap is 3.4529 − 0.9158 = 2.5371 eV.

Step 3:

```
point 1
DAV:  13    -0.108905677307E+04   -0.76856E-07   -0.11842E-05  1272   0.285E-02
   1 F= -.10890568E+04 E0= -.10890568E+04  d E =-.212184E-18
  in kB       0.19507     1.74467     0.84146     0.09349    -8.38705     3.75556
  largest force 578.3 meV/Å
point 2
DAV:  15    -0.108921032125E+04   -0.16347E-05   -0.15972E-05  1584   0.341E-02
   1 F= -.10892103E+04 E0= -.10892103E+04  d E =-.625901E-26
  in kB      -0.25485     0.15248     0.56612    -0.16293    -3.40906     1.53863
  largest force 70.9 meV/Å
point 3
DAV:  15    -0.108922699914E+04   -0.61524E-06   -0.66240E-06  1416   0.223E-02
   1 F= -.10892270E+04 E0= -.10892270E+04  d E =-.264704E-21
  in kB      -0.28954    -0.20340    -0.61164     0.06462    -2.89673     1.35125
  largest force 42.2 meV/Å
point 4
DAV:  14    -0.108923692581E+04   -0.14988E-05   -0.10382E-05  1392   0.272E-02
   1 F= -.10892369E+04 E0= -.10892369E+04  d E =-.111470E-16
  in kB      -0.39014    -0.42170    -0.68146     0.04884    -2.80914     1.40533
  largest force 36.2 meV/Å
point 5
DAV:  16    -0.108924743539E+04   -0.75682E-06   -0.68173E-06  1272   0.299E-02
   1 F= -.10892474E+04 E0= -.10892474E+04  d E =-.190474E-14
  in kB      -0.56417    -0.55777    -0.59050    -0.17344    -2.89559     1.23537
  largest force 53.0 meV/Å
point 6
DAV:  15    -0.108925537070E+04   -0.15351E-05   -0.12566E-05  1744   0.268E-02
   1 F= -.10892554E+04 E0= -.10892554E+04  d E =-.115402E-14
  in kB      -0.45450    -0.50505    -0.14530     0.01292    -3.02506     1.22419
  largest force 49.9 meV/Å
point 7
DAV:  15    -0.108926432853E+04   -0.80638E-06   -0.74235E-06  1408   0.273E-02
   1 F= -.10892643E+04 E0= -.10892643E+04  d E =-.245703E-17
  in kB      -0.27624    -0.16630    -0.07061    -0.03014    -3.11104     1.32020
  largest force 57.1 meV/Å
point 8
DAV:  16    -0.108927260573E+04   -0.67467E-06   -0.77216E-06  1336   0.247E-02
   1 F= -.10892726E+04 E0= -.10892726E+04  d E =-.169237E-18
  in kB      -0.41946    -0.26481    -0.26221     0.08883    -3.14009     1.43706
  largest force 78.4 meV/Å
point 9
DAV:  14    -0.108927707758E+04   -0.10747E-05   -0.10642E-05  1520   0.329E-02
   1 F= -.10892771E+04 E0= -.10892771E+04  d E =-.183953E-17
  in kB      -0.48944    -0.45781    -0.47158     0.04073    -3.00648     1.41962
  largest force 61.0 meV/Å
point 10
DAV:  19    -0.108927577537E+04   -0.47983E-06   -0.28405E-06  1104   0.258E-02
   1 F= -.10892758E+04 E0= -.10892758E+04  d E =-.271189E-19
  in kB       0.21985     0.30970    -0.36910     0.08653    -3.19308     1.44240
  largest force 95.7 meV/Å
point 11
DAV:  13    -0.108927953814E+04   -0.11506E-05   -0.11594E-05  1488   0.258E-02
   1 F= -.10892795E+04 E0= -.10892795E+04  d E =-.248682E-17
  in kB      -0.24614    -0.36526    -0.23889    -0.08454    -3.14942     1.34064
  largest force 30.8 meV/Å
point 12
DAV:  13    -0.108928100181E+04   -0.15459E-05   -0.75535E-06  1296   0.258E-02
   1 F= -.10892810E+04 E0= -.10892810E+04  d E =-.279920E-17
  in kB      -0.10094    -0.10388    -0.29775     0.02495    -3.20495     1.42968
  largest force 36.3 meV/Å
point 13
DAV:  13    -0.108928362777E+04   -0.93773E-06   -0.22537E-06  1224   0.156E-02
   1 F= -.10892836E+04 E0= -.10892836E+04  d E =-.816985E-17
  in kB      -0.09881    -0.13464    -0.23777     0.06131    -3.17555     1.50185
  largest force 27.1 meV/Å
point 14
DAV:  13    -0.108928672459E+04   -0.52662E-06   -0.48661E-06  1344   0.203E-02
   1 F= -.10892867E+04 E0= -.10892867E+04  d E =-.139522E-16
  in kB      -0.33459    -0.36144    -0.34462     0.03744    -3.19221     1.44097
  largest force 33.8 meV/Å
point 15
DAV:  18    -0.108929148929E+04   -0.89523E-06   -0.15839E-06  1056   0.231E-02
   1 F= -.10892915E+04 E0= -.10892915E+04  d E =-.139180E-15
  in kB      -0.52201    -0.58217    -0.44135    -0.01944    -3.17476     1.44598
  largest force 62.8 meV/Å
point 16
DAV:  19    -0.108929926001E+04    0.61831E-06   -0.16533E-05  1904   0.338E-02
   1 F= -.10892993E+04 E0= -.10892993E+04  d E =-.464094E-14
  in kB      -0.59413    -0.73847    -0.28720    -0.02841    -3.14548     1.39032
  largest force 86.8 meV/Å
point 17
DAV:  29    -0.108930421509E+04   -0.20546E-06   -0.15492E-06  1104   0.192E-02
   1 F= -.10893042E+04 E0= -.10893042E+04  d E =-.538849E-13
  in kB      -0.81234    -0.64282    -0.48008    -0.07735    -3.20563     1.57826
  largest force 86.5 meV/Å
point 18
DAV:  13    -0.108930883229E+04   -0.16713E-05   -0.17310E-05  1560   0.345E-02
   1 F= -.10893088E+04 E0= -.10893088E+04  d E =-.113341E-13
  in kB       0.00974    -0.06652    -0.24941    -0.09563    -3.27816     1.54876
  largest force 50.9 meV/Å
```

The last point's cell, positions and forces are:

```
  volume of cell :     1695.39
      direct lattice vectors                 reciprocal lattice vectors
   -11.004420363 -0.305287375  0.111799437    -0.089514052 -0.040850333  0.022170504
     4.603008097-10.083742984  0.004945538     0.003281908 -0.097643742  0.056405460
    -0.236288489  8.683537883 15.045859130     0.000664062  0.000335637  0.066280190

 POSITION                                       TOTAL-FORCE (eV/Angst)
 -----------------------------------------------------------------------------------
     -8.35505      6.82909     12.90966         0.024999     -0.027704     -0.008448
      3.30059     -8.61030      2.58286         0.000426      0.003603     -0.005311
     -6.02111     -2.68940      5.34813         0.016821     -0.013296      0.010922
      1.02654      0.31993      9.94475        -0.010380      0.013289      0.018359
     -1.14080     -0.81770      8.69589        -0.023212      0.015280     -0.007174
     -6.89176      2.08382     11.98884        -0.034333      0.010756      0.000254
      1.73297     -3.88177     10.59336         0.002387     -0.016091      0.010519
     -5.07318      5.03825     14.05716        -0.004765      0.003692      0.011563
     -4.52353      3.15279      8.40123         0.003944      0.011891      0.009539
     -9.69348      4.76475     14.07429        -0.005291      0.003514     -0.002076
     -7.59554     -6.50800      1.39138         0.008646      0.008230     -0.002741
     -4.43669     -0.73572      6.39919         0.020149      0.012297      0.006498
     -0.80507      1.56532      5.22871         0.009462      0.001636      0.003374
     -2.59147      2.14569     11.97084        -0.000913      0.019595     -0.021335
     -2.58334     -4.12386     10.54718         0.001741     -0.009731      0.008401
     -8.32911     -1.36486      4.61965        -0.050698      0.004577     -0.001483
    -10.38013     -0.31738      1.26198         0.006406     -0.000949      0.008039
     -3.55671      0.18869      1.66422         0.000199     -0.006761     -0.002797
     -3.71753     -7.54281      3.28241        -0.012294     -0.011602     -0.003582
     -1.02239     -2.32545      4.00664        -0.011269      0.023856     -0.005428
     -2.99783     -4.78461      6.57483         0.007659      0.003926     -0.000196
     -1.56344     -5.12597      0.75248         0.011012      0.012286     -0.021189
     -6.98102     -4.81672      6.78025         0.021643     -0.005441     -0.003310
     -9.86234      2.59127      9.12210         0.000758     -0.001472     -0.000867
     -2.33370     -1.57735     14.54659         0.012812     -0.003091      0.021296
      1.02086     -0.07568     12.64486        -0.002584     -0.000318      0.004634
      0.17101     -6.44399      4.48956         0.008306      0.012439      0.020049
     -4.96866     -3.56339      2.94477         0.006826     -0.012340     -0.022920
     -5.78394     -1.57572     12.11301        -0.029054      0.004492     -0.011913
     -7.81137     -1.11889      8.74634         0.012733     -0.017572     -0.021736
     -4.78860      3.96736     11.26087         0.028605      0.009647     -0.014176
     -2.22342     -4.94923      3.63637        -0.014661     -0.012895     -0.005953
     -1.94309      6.89648     14.03670        -0.006907     -0.019314     -0.013158
     -4.66998      1.30967     14.71306        -0.003355     -0.010993      0.017122
      0.56809     -3.54095      6.95277         0.007280     -0.015864      0.025699
     -7.24991      1.69271      6.55478        -0.003099      0.010431     -0.000475
 -----------------------------------------------------------------------------------
    total drift:                                0.004948     -0.000541     -0.000450
```

The levels, in eV, are:

```
on the mesh  k = 0.0000 0.0000 0.0000  highest filled 0.9444  lowest empty 3.4344
```

The gap is 3.4344 − 0.9444 = 2.4900 eV.

The table follows the longest of each kind of bond that the unstrained crystal has, which are the contacts within 1.2 times an atom's nearest distance and under 1 Å longer than the sum of the covalent radii, or else under 1.1 times that sum, counting only a cation's distances to anions. Together, the steps are:

| strain (%) | stress (GPa) | energy (meV/atom) | volume (Å³/atom) | space group | gap on the mesh (eV) | longest Ho–I (Å) | longest In–I (Å) | longest Ra–I (Å) |
| --- | --- | --- | --- | --- | --- | --- | --- | --- |
| 0.00 | 0.000 | 0.00 | 46.957 | P1 | 2.564 | 3.075 | 2.836 | 3.992 |
| 5.31 | 0.181 | 1.46 | 47.267 | P1 | 2.577 | 3.084 | 2.836 | 4.105 |
| 10.60 | 0.225 | 4.75 | 47.147 | P1 | 2.537 | 3.118 | 2.828 | 4.098 |
| 15.88 | 0.362 | 6.72 | 47.094 | P1 | 2.490 | 3.199 | 2.821 | 5.221 |

At step 3 the atoms were still moving when the relaxation stopped, with a force of 51 meV/Å, so that row is no relaxed state. In the relaxed steps the other five stresses stay within 0.025 GPa of the unstrained cell's. The first step's rise in stress over its strain is 3.4 GPa, where the elastic tensor, calculated separately, gives 3.7 for a very small one. The work of a step is the mean of stress times volume at its two ends, times its logarithmic strain, summed over the components. Up to step 2 that comes to 4.6 meV per atom, against a rise in energy of 4.8.

The stress was at its highest in the last relaxed step, and the next step did not settle, so that stress, 0.22 GPa at a strain of 10.6%, is only a lower bound on this path's strength.

### All the loads

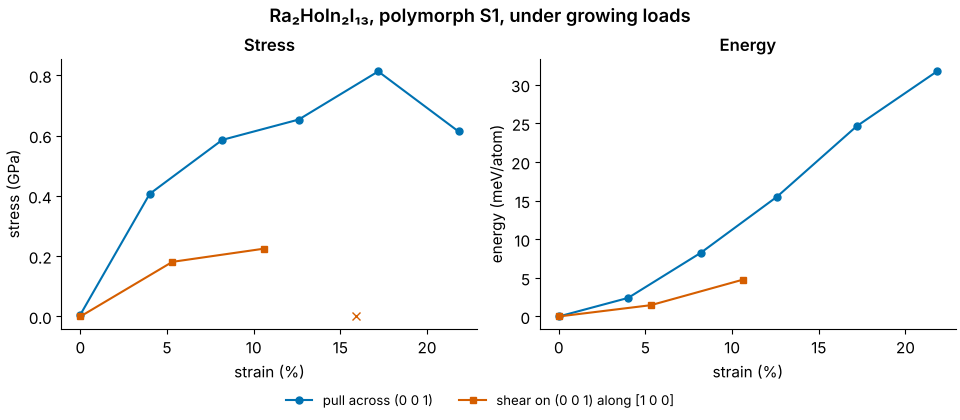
The stress (left) and the energy (right) of polymorph S1 along each load, with the other strains and the atoms relaxed at every step. A curve's peak, which lies near its highest point, is its ideal strength. A curve that ends without a peak gives only a lower bound on its strength. A cross at zero stress marks the strain of a further step, which isn't drawn since its atoms didn't settle.

In the pull across (0 0 1), step 5 stopped short of the limits, with a force of 31 meV/Å. In the shear on (0 0 1) along [1 0 0], step 2 stopped short of the limits, with a force of 23 meV/Å. In the shear on (0 0 1) along [1 0 0], the atoms were still moving when the last step stopped, with a force of 51 meV/Å. By then one Ra–I contact had come from 5.63 Å at rest to a bond's 3.78, so the structure may have been changing into another. These strengths are for a perfect crystal at 0 K, with its symmetry kept, and along these loads alone. The weakest direction may be another, and vibrations and flaws would lower them all. Their ranges come from the steps' size alone, and leave out the k-mesh and the functional's error.

## Vibrations at the zone centre, in DFT: polymorph S1 of Ra2HoIn2I13

### The relaxed cell

Frequencies are curvatures of the energy at its minimum, and a low one moves a lot with a small error in the structure. So the cell and the atoms were relaxed again with the settings that give the forces: r²SCAN+rVV10 in our DFT code, with projector-augmented waves up to 500 eV and a mesh of 3×3×2 k-points through Γ. All the runs here are without spin polarisation or spin–orbit coupling. Our DFT code's steps follow, between which the energy can also shift slightly as the basis follows the cell. The aim was forces under 0.004 eV/Å and stresses under 0.01 GPa.

| Step | Energy above the lowest (meV/atom) | Largest force component (eV/Å) | Pressure (GPa) |
| --- | --- | --- | --- |
| 1 | 0.637 | 0.0974 | -0.133 |
| 2 | 0.171 | 0.0616 | 0.012 |
| 3 | 0.006 | 0.0074 | -0.001 |
| 4 | 0.003 | 0.0045 | 0.000 |
| 5 | 0.000 | 0.0017 | 0.000 |
| 6 | 0.062 | 0.0017 | -0.002 |

The volume went from 47.031 to 46.554 Å³ per atom. The total energy at rest is -8223.1815 eV per atom, which compares only with runs of the same build and settings. The space group is Cc and the point group m. The gap on this mesh is 2.56 eV. The primitive cell that it returned, averaged over that symmetry, has these vectors, as rows in Å. They fix the Cartesian axes x, y and z of every tensor below:

```
11.2967   0.0142  -0.0012
-4.9990  10.1305  -0.0055
-5.5461  -3.5745  14.6383
```

The conventional cell, to whose axes a, b and c the modes' labels refer, is:

```
-16.2957   10.1162   -0.0042
 -6.2977  -10.1447    0.0067
  5.7506   -3.5603   14.6371
```

| Atom | Fractional coordinates in the primitive cell |
| --- | --- |
| In1 | 0.06486 0.80060 0.84142 |
| In2 | 0.03293 0.18457 0.16094 |
| In3 | 0.58081 0.81655 0.34142 |
| In4 | 0.51635 0.16800 0.66094 |
| I1 | 0.22317 0.01033 0.60593 |
| I2 | 0.03327 0.25775 0.77928 |
| I3 | 0.45119 0.77598 0.73392 |
| I4 | 0.36427 0.64802 0.95026 |
| I5 | 0.12024 0.39648 0.55298 |
| I6 | 0.99142 0.64693 0.95884 |
| I7 | 0.13559 0.42275 0.10593 |
| I8 | 0.85189 0.00741 0.45884 |
| I9 | 0.16251 0.18976 0.33694 |
| I10 | 0.45587 0.41460 0.79549 |
| I11 | 0.02469 0.61478 0.69881 |
| I12 | 0.44847 0.95558 0.25478 |
| I13 | 0.09470 0.02269 0.06082 |
| I14 | 0.73590 0.04328 0.07218 |
| I15 | 0.49793 0.32272 0.23392 |
| I16 | 0.06152 0.78600 0.27928 |
| I17 | 0.84223 0.62597 0.45026 |
| I18 | 0.69648 0.47272 0.05298 |
| I19 | 0.42206 0.60834 0.40219 |
| I20 | 0.56889 0.37628 0.57218 |
| I21 | 0.33383 0.02012 0.90219 |
| I22 | 0.68716 0.21442 0.83694 |
| I23 | 0.92088 0.37961 0.29549 |
| I24 | 0.62402 0.71411 0.19881 |
| I25 | 0.83920 0.84630 0.75478 |
| I26 | 0.57813 0.00612 0.56082 |
| Ho1 | 0.24097 0.50821 0.75347 |
| Ho2 | 0.78525 0.55249 0.25347 |
| Ra1 | 0.71650 0.75571 0.93655 |
| Ra2 | 0.31593 0.31766 0.99186 |
| Ra3 | 0.21419 0.71592 0.49186 |
| Ra4 | 0.72083 0.26004 0.43655 |

The PAW data set of Ho is a trivalent one, with the 4f shell in the core. That fixes the shell's number of electrons, and leaves it with no bands and no magnetic moment in this calculation. So transitions from or to 4f levels are in none of the results, and nor is any coupling of those transitions to the vibrations.

### Displaced cells and force constants

Each atom that symmetry doesn't relate to an earlier one was moved by 0.015 Å, in as many directions as its site's symmetry needs, and in both senses unless symmetry turns one into the other. That takes 108 cells, where there would be 216 without symmetry. Our DFT code returned these energies in eV (at zero smearing) and forces along x, y and z in eV/Å, with the shifts in Å:

```
at rest; energy -296034.533832
In1 -0.00100 0.00070 0.00014
In2 0.00084 -0.00084 -0.00018
In3 -0.00107 0.00058 0.00014
In4 0.00113 -0.00038 -0.00018
I1 -0.00014 0.00037 0.00027
I2 0.00035 0.00082 0.00037
I3 0.00026 0.00003 -0.00018
I4 0.00054 0.00000 0.00073
I5 -0.00025 -0.00024 0.00022
I6 0.00051 0.00002 -0.00085
I7 -0.00039 -0.00003 0.00027
I8 0.00021 -0.00046 -0.00085
I9 0.00016 -0.00018 -0.00030
I10 0.00064 -0.00029 0.00040
I11 0.00039 -0.00003 -0.00038
I12 0.00032 -0.00006 0.00010
I13 -0.00063 0.00057 -0.00020
I14 -0.00004 0.00008 0.00018
I15 0.00009 -0.00024 -0.00018
I16 -0.00058 -0.00068 0.00037
I17 0.00024 -0.00048 0.00072
I18 0.00010 0.00032 0.00022
I19 0.00024 -0.00044 -0.00019
I20 -0.00009 -0.00001 0.00019
I21 0.00050 -0.00002 -0.00019
I22 0.00023 -0.00006 -0.00030
I23 0.00055 -0.00046 0.00040
I24 0.00020 -0.00033 -0.00038
I25 0.00020 -0.00026 0.00010
I26 -0.00079 0.00031 -0.00020
Ho1 -0.00165 -0.00042 -0.00086
Ho2 -0.00036 0.00166 -0.00086
Ra1 0.00034 0.00016 0.00014
Ra2 -0.00029 0.00073 0.00061
Ra3 -0.00078 -0.00007 0.00061
Ra4 0.00001 -0.00038 0.00014

In1 moved by 0.01500 0.00002 0.00000; energy -296034.532857
In1 -0.12861 -0.02568 -0.01283
In2 0.00357 -0.00088 -0.00113
In3 -0.00146 0.00056 0.00085
In4 0.00282 -0.00026 -0.00067
I1 -0.00118 -0.00009 0.00054
I2 0.00058 0.00295 0.00014
I3 -0.00212 -0.00095 -0.00064
I4 -0.00127 0.00063 0.00088
I5 -0.00139 0.00006 0.00091
I6 0.00886 0.01816 -0.01612
I7 -0.00033 -0.00026 0.00020
I8 0.00004 -0.00048 -0.00111
I9 -0.00010 -0.00024 0.00035
I10 -0.00077 -0.00094 0.00035
I11 0.01059 -0.01206 -0.02176
I12 0.00020 0.00002 0.00002
I13 -0.00151 0.00146 0.00065
I14 -0.00069 0.00011 0.00047
I15 0.00027 -0.00009 -0.00034
I16 -0.00085 -0.00101 0.00053
I17 0.00019 -0.00077 0.00203
I18 0.00044 -0.00030 -0.00014
I19 0.00026 -0.00027 -0.00041
I20 0.00033 0.00014 0.00043
I21 0.03993 0.04024 0.01721
I22 -0.00005 -0.00002 -0.00046
I23 0.00040 -0.00039 0.00052
I24 0.00048 -0.00044 -0.00061
I25 0.06219 -0.02253 0.03647
I26 -0.00128 0.00053 -0.00003
Ho1 0.00515 -0.00396 -0.00093
Ho2 0.00022 0.00182 -0.00113
Ra1 0.00925 0.00427 -0.00473
Ra2 -0.00452 0.00186 0.00183
Ra3 0.00073 0.00069 -0.00019
Ra4 -0.00034 -0.00188 -0.00110

In1 moved by -0.01500 -0.00002 0.00000; energy -296034.532876
In1 0.12884 0.02454 0.01520
In2 -0.00189 -0.00080 0.00078
In3 -0.00068 0.00060 -0.00056
In4 -0.00055 -0.00050 0.00032
I1 0.00089 0.00082 0.00000
I2 0.00013 -0.00133 0.00061
I3 0.00262 0.00100 0.00030
I4 0.00233 -0.00061 0.00059
I5 0.00092 -0.00054 -0.00047
I6 -0.00754 -0.01804 0.01434
I7 -0.00045 0.00020 0.00034
I8 0.00039 -0.00045 -0.00060
I9 0.00042 -0.00012 -0.00095
I10 0.00206 0.00036 0.00045
I11 -0.00976 0.01162 0.02046
I12 0.00044 -0.00014 0.00017
I13 0.00027 -0.00034 -0.00107
I14 0.00060 0.00006 -0.00010
I15 -0.00010 -0.00040 -0.00002
I16 -0.00031 -0.00035 0.00022
I17 0.00030 -0.00019 -0.00057
I18 -0.00025 0.00094 0.00059
I19 0.00022 -0.00061 0.00003
I20 -0.00052 -0.00014 -0.00006
I21 -0.03830 -0.03873 -0.01689
I22 0.00051 -0.00010 -0.00014
I23 0.00071 -0.00052 0.00027
I24 -0.00008 -0.00023 -0.00017
I25 -0.06490 0.02334 -0.03843
I26 -0.00029 0.00009 -0.00037
Ho1 -0.00847 0.00313 -0.00086
Ho2 -0.00092 0.00150 -0.00060
Ra1 -0.00862 -0.00397 0.00504
Ra2 0.00396 -0.00041 -0.00062
Ra3 -0.00230 -0.00083 0.00142
Ra4 0.00036 0.00113 0.00140

In1 moved by -0.00664 0.01345 -0.00001; energy -296034.532994
In1 0.03414 -0.10881 0.01594
In2 -0.00027 0.00199 0.00120
In3 -0.00063 0.00036 -0.00053
In4 0.00113 0.00108 -0.00032
I1 -0.00042 0.00037 0.00042
I2 0.00067 -0.00204 0.00125
I3 0.00355 0.00182 0.00054
I4 0.00233 -0.00084 0.00103
I5 0.00158 -0.00117 -0.00082
I6 0.01070 0.04233 -0.03546
I7 -0.00054 -0.00052 -0.00002
I8 0.00029 -0.00036 -0.00061
I9 0.00026 -0.00040 -0.00109
I10 0.00200 -0.00074 0.00051
I11 -0.01369 0.01865 0.03127
I12 0.00031 -0.00012 0.00023
I13 0.00062 -0.00053 -0.00115
I14 0.00013 -0.00050 0.00000
I15 -0.00036 -0.00070 -0.00059
I16 -0.00051 -0.00065 0.00043
I17 0.00011 -0.00025 -0.00105
I18 -0.00104 -0.00040 0.00048
I19 0.00022 -0.00052 0.00002
I20 -0.00052 -0.00081 0.00011
I21 0.02239 0.02842 0.01081
I22 -0.00006 -0.00072 0.00016
I23 0.00074 -0.00067 0.00023
I24 -0.00013 -0.00024 -0.00024
I25 -0.04675 0.01921 -0.02922
I26 -0.00072 0.00016 -0.00019
Ho1 -0.01110 0.00422 -0.00238
Ho2 -0.00035 0.00219 -0.00043
Ra1 -0.00064 -0.00529 0.00417
Ra2 -0.00118 0.00598 0.00249
Ra3 -0.00268 -0.00176 0.00130
Ra4 0.00047 0.00125 0.00156

In1 moved by 0.00664 -0.01345 0.00001; energy -296034.532960
In1 -0.03502 0.11129 -0.01440
In2 0.00193 -0.00366 -0.00155
In3 -0.00151 0.00080 0.00081
In4 0.00114 -0.00184 -0.00004
I1 0.00013 0.00036 0.00011
I2 0.00004 0.00366 -0.00050
I3 -0.00304 -0.00178 -0.00089
I4 -0.00127 0.00084 0.00043
I5 -0.00205 0.00068 0.00126
I6 -0.01038 -0.04300 0.03484
I7 -0.00025 0.00046 0.00056
I8 0.00014 -0.00056 -0.00109
I9 0.00006 0.00004 0.00048
I10 -0.00072 0.00016 0.00029
I11 0.01517 -0.01927 -0.03346
I12 0.00033 0.00000 -0.00003
I13 -0.00185 0.00164 0.00073
I14 -0.00021 0.00067 0.00037
I15 0.00054 0.00021 0.00022
I16 -0.00064 -0.00071 0.00032
I17 0.00038 -0.00071 0.00251
I18 0.00124 0.00105 -0.00003
I19 0.00026 -0.00036 -0.00040
I20 0.00034 0.00080 0.00026
I21 -0.02086 -0.02836 -0.01098
I22 0.00052 0.00061 -0.00075
I23 0.00037 -0.00025 0.00057
I24 0.00053 -0.00042 -0.00053
I25 0.04547 -0.01963 0.02836
I26 -0.00086 0.00046 -0.00021
Ho1 0.00781 -0.00504 0.00059
Ho2 -0.00036 0.00113 -0.00131
Ra1 0.00134 0.00560 -0.00390
Ra2 0.00063 -0.00451 -0.00126
Ra3 0.00112 0.00161 -0.00008
Ra4 -0.00045 -0.00200 -0.00126

In1 moved by -0.00518 -0.00334 0.01367; energy -296034.532952
In1 0.03634 0.05113 -0.10311
In2 -0.00307 -0.00088 0.00281
In3 -0.00038 0.00023 0.00178
In4 -0.00039 -0.00012 -0.00307
I1 0.00107 0.00103 0.00078
I2 0.00107 -0.00079 0.00222
I3 0.00122 -0.00010 0.00086
I4 0.00101 0.00023 0.00337
I5 0.00176 -0.00105 -0.00133
I6 -0.01795 -0.06303 0.05335
I7 0.00014 -0.00005 0.00023
I8 -0.00008 -0.00067 -0.00141
I9 0.00046 0.00006 -0.00196
I10 0.00280 -0.00075 0.00177
I11 -0.01578 0.02024 0.03797
I12 0.00003 0.00001 -0.00066
I13 0.00095 -0.00002 -0.00039
I14 0.00104 0.00030 0.00022
I15 -0.00026 -0.00026 -0.00113
I16 -0.00047 -0.00017 -0.00069
I17 0.00057 -0.00037 -0.00126
I18 0.00127 0.00093 -0.00103
I19 0.00041 -0.00023 -0.00053
I20 -0.00040 -0.00054 0.00026
I21 -0.00507 -0.00585 -0.00073
I22 0.00014 -0.00031 0.00148
I23 0.00074 -0.00040 -0.00041
I24 0.00038 -0.00035 -0.00088
I25 0.01491 -0.00775 0.01450
I26 -0.00047 0.00024 -0.00012
Ho1 -0.01265 0.00469 -0.00742
Ho2 -0.00106 0.00156 0.00275
Ra1 -0.00718 0.00192 -0.00362
Ra2 0.00063 0.00126 -0.00148
Ra3 -0.00207 -0.00114 0.00361
Ra4 0.00036 0.00097 0.00336

In1 moved by 0.00518 0.00334 -0.01367; energy -296034.532953
In1 -0.03813 -0.04437 0.10246
In2 0.00471 -0.00077 -0.00315
In3 -0.00175 0.00092 -0.00150
In4 0.00267 -0.00063 0.00271
I1 -0.00138 -0.00031 -0.00024
I2 -0.00037 0.00244 -0.00149
I3 -0.00072 0.00016 -0.00121
I4 0.00007 -0.00024 -0.00191
I5 -0.00223 0.00056 0.00176
I6 0.01801 0.05972 -0.05280
I7 -0.00092 -0.00003 0.00031
I8 0.00050 -0.00025 -0.00029
I9 -0.00014 -0.00042 0.00135
I10 -0.00151 0.00017 -0.00097
I11 0.01757 -0.02171 -0.04021
I12 0.00061 -0.00013 0.00086
I13 -0.00218 0.00113 -0.00002
I14 -0.00112 -0.00013 0.00015
I15 0.00043 -0.00023 0.00078
I16 -0.00068 -0.00119 0.00144
I17 -0.00009 -0.00058 0.00271
I18 -0.00108 -0.00029 0.00149
I19 0.00007 -0.00065 0.00015
I20 0.00022 0.00052 0.00012
I21 0.00567 0.00534 0.00022
I22 0.00032 0.00019 -0.00207
I23 0.00036 -0.00052 0.00121
I24 0.00002 -0.00031 0.00012
I25 -0.01434 0.00711 -0.01398
I26 -0.00111 0.00038 -0.00027
Ho1 0.00935 -0.00551 0.00569
Ho2 0.00035 0.00176 -0.00449
Ra1 0.00783 -0.00162 0.00389
Ra2 -0.00118 0.00020 0.00268
Ra3 0.00051 0.00099 -0.00239
Ra4 -0.00034 -0.00172 -0.00306

In2 moved by 0.01500 0.00002 0.00000; energy -296034.533147
In1 0.00173 0.00083 -0.00305
In2 -0.09192 -0.01205 -0.02312
In3 0.00024 0.00051 -0.00089
In4 0.00157 -0.00007 0.00072
I1 -0.00038 0.00032 0.00013
I2 0.00022 0.00001 0.00071
I3 0.00017 -0.00015 -0.00050
I4 0.00071 -0.00132 -0.00034
I5 -0.00022 -0.00042 0.00037
I6 -0.00034 0.00110 0.00073
I7 0.00348 0.00685 -0.00250
I8 0.00012 -0.00048 -0.00062
I9 0.00488 -0.00428 0.01857
I10 0.00050 -0.00051 0.00045
I11 -0.00021 0.00023 0.00000
I12 0.00018 -0.00006 0.00034
I13 0.03410 -0.01902 -0.01862
I14 0.05491 0.02201 0.02650
I15 -0.00186 -0.00155 -0.00133
I16 -0.00041 0.00029 -0.00009
I17 -0.00056 -0.00022 0.00103
I18 -0.00048 0.00024 -0.00008
I19 0.00011 -0.00044 -0.00002
I20 -0.00001 0.00034 0.00020
I21 -0.00069 -0.00054 0.00051
I22 -0.00026 -0.00057 -0.00066
I23 -0.00243 0.00140 0.00094
I24 -0.00023 -0.00046 0.00022
I25 0.00022 -0.00008 0.00111
I26 -0.00068 0.00019 -0.00037
Ho1 -0.00100 0.00038 0.00024
Ho2 0.00292 0.00072 0.00032
Ra1 -0.00771 0.00093 0.00119
Ra2 0.00294 0.00667 -0.00192
Ra3 -0.00098 -0.00094 0.00007
Ra4 0.00140 0.00011 -0.00020

In2 moved by -0.01500 -0.00002 0.00000; energy -296034.533115
In1 -0.00373 0.00059 0.00336
In2 0.09493 0.01328 0.02612
In3 -0.00239 0.00064 0.00118
In4 0.00069 -0.00069 -0.00108
I1 0.00009 0.00041 0.00041
I2 0.00049 0.00163 0.00002
I3 0.00034 0.00021 0.00013
I4 0.00038 0.00131 0.00178
I5 -0.00027 -0.00005 0.00007
I6 0.00137 -0.00107 -0.00244
I7 -0.00437 -0.00736 0.00317
I8 0.00032 -0.00044 -0.00109
I9 -0.00485 0.00403 -0.01962
I10 0.00079 -0.00007 0.00035
I11 0.00100 -0.00030 -0.00077
I12 0.00046 -0.00006 -0.00014
I13 -0.03406 0.01911 0.01700
I14 -0.05725 -0.02336 -0.02791
I15 0.00202 0.00105 0.00096
I16 -0.00075 -0.00166 0.00084
I17 0.00106 -0.00075 0.00040
I18 0.00069 0.00039 0.00054
I19 0.00037 -0.00044 -0.00037
I20 -0.00017 -0.00035 0.00017
I21 0.00170 0.00049 -0.00089
I22 0.00072 0.00044 0.00007
I23 0.00360 -0.00237 -0.00017
I24 0.00064 -0.00021 -0.00099
I25 0.00017 -0.00044 -0.00090
I26 -0.00089 0.00042 -0.00003
Ho1 -0.00230 -0.00121 -0.00195
Ho2 -0.00367 0.00268 -0.00208
Ra1 0.00839 -0.00060 -0.00090
Ra2 -0.00352 -0.00520 0.00310
Ra3 -0.00057 0.00082 0.00118
Ra4 -0.00140 -0.00090 0.00052

In2 moved by -0.00664 0.01345 -0.00001; energy -296034.533035
In1 -0.00225 0.00345 0.00219
In2 0.02970 -0.10279 0.02842
In3 -0.00108 0.00246 0.00098
In4 0.00090 0.00000 -0.00071
I1 0.00008 0.00039 0.00029
I2 0.00020 0.00090 0.00089
I3 -0.00006 -0.00024 -0.00016
I4 -0.00049 0.00000 0.00210
I5 -0.00046 -0.00022 0.00020
I6 0.00060 -0.00128 -0.00121
I7 0.00112 0.07037 -0.01835
I8 0.00022 -0.00061 -0.00101
I9 -0.00564 0.00833 -0.03004
I10 0.00035 -0.00060 0.00036
I11 0.00081 -0.00046 -0.00057
I12 0.00026 -0.00043 -0.00009
I13 -0.03113 0.02330 0.01710
I14 -0.00149 0.00353 0.00113
I15 0.00066 0.00050 0.00001
I16 -0.00084 -0.00197 0.00088
I17 0.00084 -0.00087 0.00034
I18 0.00028 -0.00022 0.00049
I19 0.00026 -0.00135 -0.00064
I20 0.00023 -0.00033 0.00042
I21 0.00133 -0.00021 -0.00113
I22 0.00010 -0.00032 -0.00028
I23 0.00315 -0.00192 -0.00027
I24 0.00010 -0.00054 -0.00069
I25 0.00053 -0.00086 -0.00066
I26 -0.00070 0.00032 -0.00019
Ho1 -0.00155 -0.00014 -0.00238
Ho2 -0.00233 0.00438 -0.00157
Ra1 0.00431 0.00437 0.00305
Ra2 0.00409 -0.00642 -0.00120
Ra3 -0.00097 0.00080 0.00138
Ra4 -0.00115 -0.00133 0.00096

In2 moved by 0.00664 -0.01345 0.00001; energy -296034.533077
In1 0.00024 -0.00205 -0.00188
In2 -0.03054 0.09803 -0.02647
In3 -0.00106 -0.00130 -0.00070
In4 0.00136 -0.00075 0.00035
I1 -0.00037 0.00034 0.00024
I2 0.00050 0.00073 -0.00015
I3 0.00057 0.00030 -0.00020
I4 0.00158 -0.00002 -0.00065
I5 -0.00004 -0.00025 0.00024
I6 0.00044 0.00130 -0.00051
I7 -0.00116 -0.06715 0.01768
I8 0.00021 -0.00032 -0.00070
I9 0.00579 -0.00838 0.02935
I10 0.00094 0.00002 0.00044
I11 -0.00002 0.00039 -0.00020
I12 0.00038 0.00031 0.00028
I13 0.03137 -0.02285 -0.01871
I14 0.00184 -0.00317 -0.00052
I15 -0.00048 -0.00099 -0.00037
I16 -0.00031 0.00062 -0.00015
I17 -0.00034 -0.00009 0.00110
I18 -0.00007 0.00086 -0.00003
I19 0.00022 0.00046 0.00026
I20 -0.00041 0.00032 -0.00005
I21 -0.00033 0.00017 0.00076
I22 0.00036 0.00020 -0.00031
I23 -0.00197 0.00098 0.00104
I24 0.00031 -0.00013 -0.00008
I25 -0.00015 0.00035 0.00086
I26 -0.00088 0.00030 -0.00021
Ho1 -0.00175 -0.00068 0.00068
Ho2 0.00156 -0.00103 -0.00018
Ra1 -0.00364 -0.00405 -0.00278
Ra2 -0.00468 0.00788 0.00242
Ra3 -0.00059 -0.00093 -0.00014
Ra4 0.00115 0.00056 -0.00066

In2 moved by -0.00518 -0.00334 0.01367; energy -296034.532758
In1 -0.00281 0.00094 0.00399
In2 0.01194 0.04676 -0.14141
In3 -0.00154 0.00071 -0.00275
In4 0.00147 -0.00129 0.00303
I1 -0.00033 0.00036 -0.00044
I2 0.00053 0.00173 -0.00087
I3 -0.00006 0.00024 -0.00128
I4 0.00064 0.00025 0.00000
I5 0.00012 -0.00039 -0.00142
I6 0.00164 -0.00101 -0.00241
I7 -0.00465 -0.04219 0.01526
I8 0.00061 -0.00034 -0.00022
I9 0.01672 -0.02279 0.09656
I10 0.00079 -0.00045 -0.00034
I11 0.00100 -0.00057 -0.00147
I12 0.00062 -0.00034 0.00076
I13 -0.02754 0.01617 0.01796
I14 0.00408 0.00310 0.00683
I15 0.00162 -0.00015 0.00196
I16 -0.00013 -0.00030 0.00099
I17 0.00085 -0.00066 0.00049
I18 0.00052 0.00028 0.00208
I19 -0.00004 -0.00010 0.00123
I20 -0.00041 0.00061 -0.00121
I21 0.00122 -0.00020 -0.00102
I22 0.00024 0.00017 -0.00164
I23 0.00257 -0.00159 0.00040
I24 0.00065 -0.00052 0.00046
I25 0.00028 -0.00023 -0.00101
I26 -0.00071 0.00037 -0.00081
Ho1 -0.00236 -0.00089 0.00221
Ho2 -0.00409 0.00282 -0.00400
Ra1 0.00384 0.00322 0.00216
Ra2 -0.00625 -0.00333 0.00280
Ra3 -0.00062 0.00036 0.00238
Ra4 -0.00041 -0.00075 0.00077

In2 moved by 0.00518 0.00334 -0.01367; energy -296034.532783
In1 0.00081 0.00048 -0.00369
In2 -0.01318 -0.04795 0.13642
In3 -0.00060 0.00045 0.00302
In4 0.00078 0.00053 -0.00339
I1 0.00004 0.00036 0.00098
I2 0.00018 -0.00010 0.00162
I3 0.00057 -0.00018 0.00091
I4 0.00045 -0.00026 0.00145
I5 -0.00061 -0.00008 0.00186
I6 -0.00060 0.00104 0.00070
I7 0.00386 0.04328 -0.01469
I8 -0.00017 -0.00058 -0.00150
I9 -0.01498 0.02137 -0.09234
I10 0.00050 -0.00013 0.00113
I11 -0.00021 0.00051 0.00070
I12 0.00001 0.00023 -0.00057
I13 0.02734 -0.01583 -0.01888
I14 -0.00374 -0.00273 -0.00616
I15 -0.00145 -0.00034 -0.00232
I16 -0.00103 -0.00105 -0.00024
I17 -0.00035 -0.00030 0.00097
I18 -0.00032 0.00036 -0.00163
I19 0.00051 -0.00080 -0.00162
I20 0.00023 -0.00062 0.00158
I21 -0.00021 0.00016 0.00064
I22 0.00022 -0.00030 0.00106
I23 -0.00143 0.00065 0.00040
I24 -0.00024 -0.00015 -0.00123
I25 0.00010 -0.00029 0.00121
I26 -0.00086 0.00025 0.00041
Ho1 -0.00094 0.00007 -0.00392
Ho2 0.00334 0.00053 0.00225
Ra1 -0.00316 -0.00290 -0.00187
Ra2 0.00570 0.00481 -0.00160
Ra3 -0.00094 -0.00049 -0.00115
Ra4 0.00041 -0.00001 -0.00047

I1 moved by 0.01500 0.00002 0.00000; energy -296034.533186
In1 -0.00203 -0.00011 0.00089
In2 0.00061 -0.00071 -0.00044
In3 -0.00145 0.00015 0.00063
In4 0.06356 0.03606 0.02145
I1 -0.08647 -0.03339 -0.01940
I2 0.00039 0.00096 0.00044
I3 0.00091 -0.00116 0.00056
I4 0.00055 -0.00007 0.00074
I5 -0.00024 -0.00050 0.00038
I6 0.00065 0.00013 -0.00098
I7 -0.00030 -0.00015 0.00038
I8 0.00370 0.00002 0.00049
I9 0.00042 0.00004 -0.00033
I10 0.00096 -0.00107 0.00004
I11 0.00032 0.00052 -0.00065
I12 0.00072 -0.00020 0.00023
I13 -0.00058 0.00055 -0.00017
I14 0.00007 0.00001 0.00027
I15 0.00014 -0.00007 -0.00005
I16 -0.00069 -0.00060 0.00041
I17 0.00065 0.00116 0.00190
I18 0.00010 0.00035 0.00026
I19 0.00054 -0.00025 -0.00039
I20 0.00133 0.00257 0.00006
I21 0.00086 0.00024 -0.00093
I22 0.00191 0.00134 0.00122
I23 0.00042 -0.00043 0.00023
I24 0.00031 -0.00037 -0.00042
I25 0.00034 -0.00022 0.00012
I26 0.00717 0.00070 -0.00236
Ho1 -0.00146 0.00001 -0.00086
Ho2 -0.00009 0.00159 -0.00161
Ra1 0.00024 0.00042 0.00010
Ra2 -0.00059 0.00095 0.00082
Ra3 0.00779 -0.00678 -0.00411
Ra4 -0.00073 -0.00171 0.00112

I1 moved by -0.01500 -0.00002 0.00000; energy -296034.533204
In1 0.00003 0.00152 -0.00062
In2 0.00108 -0.00097 0.00008
In3 -0.00070 0.00103 -0.00034
In4 -0.05869 -0.03465 -0.02055
I1 0.08329 0.03218 0.01895
I2 0.00032 0.00069 0.00030
I3 -0.00038 0.00121 -0.00092
I4 0.00054 0.00006 0.00072
I5 -0.00025 0.00004 0.00007
I6 0.00038 -0.00009 -0.00073
I7 -0.00048 0.00009 0.00016
I8 -0.00336 -0.00096 -0.00228
I9 -0.00011 -0.00040 -0.00027
I10 0.00033 0.00049 0.00075
I11 0.00047 -0.00058 -0.00012
I12 -0.00009 0.00009 -0.00005
I13 -0.00068 0.00059 -0.00023
I14 -0.00015 0.00016 0.00010
I15 0.00004 -0.00042 -0.00031
I16 -0.00046 -0.00076 0.00035
I17 -0.00016 -0.00214 -0.00047
I18 0.00011 0.00030 0.00019
I19 -0.00008 -0.00064 0.00001
I20 -0.00152 -0.00256 0.00032
I21 0.00015 -0.00029 0.00054
I22 -0.00143 -0.00144 -0.00178
I23 0.00069 -0.00049 0.00057
I24 0.00009 -0.00031 -0.00035
I25 0.00004 -0.00030 0.00009
I26 -0.00851 -0.00009 0.00189
Ho1 -0.00185 -0.00085 -0.00087
Ho2 -0.00063 0.00173 -0.00011
Ra1 0.00044 -0.00011 0.00018
Ra2 0.00002 0.00052 0.00039
Ra3 -0.00924 0.00639 0.00517
Ra4 0.00075 0.00095 -0.00084

I1 moved by -0.00664 0.01345 -0.00001; energy -296034.533673
In1 -0.00095 0.00086 0.00026
In2 0.00090 -0.00089 -0.00008
In3 -0.00122 0.00056 -0.00043
In4 0.00223 0.00450 0.00220
I1 0.00799 -0.01993 -0.00707
I2 0.00039 0.00099 0.00013
I3 -0.00091 0.00190 -0.00172
I4 0.00043 0.00016 0.00075
I5 -0.00012 0.00050 -0.00023
I6 0.00049 -0.00001 -0.00088
I7 -0.00038 0.00007 0.00025
I8 -0.00086 -0.00053 -0.00128
I9 0.00008 -0.00023 -0.00022
I10 -0.00049 0.00210 0.00182
I11 0.00052 0.00073 -0.00064
I12 0.00032 -0.00008 0.00013
I13 -0.00059 0.00055 -0.00021
I14 -0.00010 0.00005 0.00022
I15 0.00019 -0.00019 -0.00015
I16 -0.00014 -0.00054 0.00093
I17 0.00107 0.00020 0.00079
I18 0.00013 0.00038 0.00045
I19 -0.00053 -0.00068 0.00013
I20 0.00363 0.00377 -0.00116
I21 0.00050 -0.00009 -0.00045
I22 0.00102 -0.00049 -0.00009
I23 0.00085 -0.00018 0.00068
I24 0.00011 -0.00028 -0.00023
I25 0.00015 -0.00021 0.00012
I26 -0.00374 -0.00114 0.00037
Ho1 -0.00107 -0.00188 -0.00008
Ho2 -0.00085 0.00130 -0.00101
Ra1 0.00051 -0.00020 0.00018
Ra2 -0.00015 0.00076 0.00030
Ra3 -0.00835 0.00777 0.00572
Ra4 -0.00103 0.00039 0.00055

I1 moved by 0.00664 -0.01345 0.00001; energy -296034.533658
In1 -0.00105 0.00054 0.00002
In2 0.00078 -0.00079 -0.00028
In3 -0.00092 0.00058 0.00070
In4 -0.00020 -0.00547 -0.00266
I1 -0.00843 0.02133 0.00805
I2 0.00032 0.00064 0.00061
I3 0.00146 -0.00188 0.00139
I4 0.00066 -0.00017 0.00071
I5 -0.00039 -0.00097 0.00068
I6 0.00054 0.00005 -0.00083
I7 -0.00040 -0.00013 0.00029
I8 0.00128 -0.00040 -0.00043
I9 0.00024 -0.00013 -0.00039
I10 0.00177 -0.00264 -0.00098
I11 0.00026 -0.00081 -0.00012
I12 0.00032 -0.00003 0.00007
I13 -0.00066 0.00058 -0.00019
I14 0.00002 0.00012 0.00015
I15 -0.00001 -0.00030 -0.00022
I16 -0.00101 -0.00082 -0.00018
I17 -0.00058 -0.00117 0.00066
I18 0.00007 0.00026 0.00000
I19 0.00102 -0.00019 -0.00051
I20 -0.00379 -0.00377 0.00152
I21 0.00051 0.00005 0.00007
I22 -0.00058 0.00035 -0.00052
I23 0.00026 -0.00074 0.00011
I24 0.00029 -0.00038 -0.00054
I25 0.00024 -0.00031 0.00009
I26 0.00215 0.00177 -0.00077
Ho1 -0.00221 0.00106 -0.00165
Ho2 0.00014 0.00203 -0.00072
Ra1 0.00016 0.00051 0.00010
Ra2 -0.00042 0.00071 0.00091
Ra3 0.00717 -0.00837 -0.00486
Ra4 0.00106 -0.00114 -0.00027

I1 moved by -0.00518 -0.00334 0.01367; energy -296034.533721
In1 -0.00029 0.00131 0.00044
In2 0.00081 -0.00092 -0.00086
In3 -0.00060 0.00099 -0.00008
In4 -0.01079 -0.00685 -0.00113
I1 0.01910 0.00425 -0.00815
I2 0.00042 0.00074 0.00025
I3 0.00055 -0.00044 -0.00016
I4 0.00047 0.00004 0.00077
I5 -0.00023 0.00018 -0.00027
I6 0.00045 0.00002 -0.00093
I7 -0.00041 -0.00010 0.00045
I8 0.00045 -0.00065 -0.00035
I9 0.00012 -0.00002 0.00001
I10 0.00017 0.00081 0.00121
I11 0.00029 -0.00065 -0.00033
I12 0.00020 -0.00004 0.00012
I13 -0.00069 0.00063 -0.00004
I14 -0.00001 0.00016 0.00037
I15 0.00017 -0.00026 -0.00003
I16 -0.00023 -0.00035 0.00090
I17 0.00037 -0.00064 0.00077
I18 0.00012 0.00036 0.00052
I19 -0.00015 -0.00063 0.00002
I20 -0.00167 -0.00279 0.00003
I21 0.00007 -0.00062 0.00214
I22 0.00237 0.00069 0.00179
I23 0.00064 -0.00035 0.00055
I24 0.00015 -0.00036 -0.00030
I25 0.00017 -0.00020 -0.00010
I26 -0.00517 0.00030 -0.00007
Ho1 -0.00113 -0.00029 -0.00035
Ho2 -0.00084 0.00127 -0.00120
Ra1 0.00019 -0.00002 -0.00016
Ra2 -0.00006 0.00058 0.00019
Ra3 -0.00558 0.00380 0.00432
Ra4 0.00059 0.00007 -0.00032

I1 moved by 0.00518 0.00334 -0.01367; energy -296034.533716
In1 -0.00170 0.00009 -0.00016
In2 0.00088 -0.00076 0.00050
In3 -0.00154 0.00018 0.00036
In4 0.01274 0.00590 0.00080
I1 -0.01915 -0.00317 0.00856
I2 0.00029 0.00090 0.00049
I3 -0.00004 0.00050 -0.00020
I4 0.00062 -0.00004 0.00068
I5 -0.00026 -0.00066 0.00072
I6 0.00058 0.00002 -0.00078
I7 -0.00037 0.00004 0.00009
I8 -0.00003 -0.00028 -0.00135
I9 0.00019 -0.00034 -0.00062
I10 0.00112 -0.00137 -0.00041
I11 0.00049 0.00058 -0.00044
I12 0.00044 -0.00007 0.00008
I13 -0.00057 0.00050 -0.00036
I14 -0.00007 0.00001 0.00000
I15 0.00001 -0.00023 -0.00033
I16 -0.00092 -0.00101 -0.00016
I17 0.00012 -0.00032 0.00067
I18 0.00008 0.00028 -0.00008
I19 0.00062 -0.00025 -0.00040
I20 0.00149 0.00279 0.00035
I21 0.00092 0.00055 -0.00241
I22 -0.00191 -0.00082 -0.00239
I23 0.00046 -0.00057 0.00025
I24 0.00025 -0.00031 -0.00047
I25 0.00022 -0.00031 0.00030
I26 0.00362 0.00031 -0.00031
Ho1 -0.00217 -0.00055 -0.00138
Ho2 0.00012 0.00205 -0.00052
Ra1 0.00049 0.00033 0.00045
Ra2 -0.00051 0.00088 0.00102
Ra3 0.00408 -0.00406 -0.00312
Ra4 -0.00057 -0.00082 0.00060

I2 moved by 0.01500 0.00002 0.00000; energy -296034.533580
In1 -0.00077 0.00116 0.00112
In2 0.00071 -0.00107 -0.00009
In3 -0.00107 0.00038 -0.00022
In4 0.00009 0.00000 -0.00044
I1 -0.00011 0.00042 0.00037
I2 -0.03388 -0.03221 -0.00635
I3 0.00174 0.00250 -0.00051
I4 -0.00014 0.00073 0.00166
I5 -0.00062 0.00056 -0.00137
I6 0.00057 0.00025 -0.00091
I7 -0.00046 0.00007 0.00007
I8 0.00042 -0.00031 -0.00070
I9 0.00015 -0.00015 -0.00033
I10 0.00763 0.00382 0.00137
I11 0.00035 -0.00239 -0.00032
I12 0.00035 -0.00005 0.00020
I13 -0.00064 0.00056 -0.00027
I14 -0.00004 0.00018 0.00027
I15 0.00035 -0.00040 0.00061
I16 -0.00052 -0.00059 0.00043
I17 0.00022 -0.00044 0.00095
I18 0.00020 0.00042 0.00050
I19 0.00023 -0.00041 -0.00017
I20 0.00002 -0.00014 0.00010
I21 0.00033 -0.00036 -0.00038
I22 0.00577 0.00093 -0.00094
I23 0.00054 -0.00045 0.00039
I24 0.00010 -0.00026 -0.00022
I25 -0.00010 0.00010 -0.00017
I26 0.00006 0.00096 0.00035
Ho1 0.01356 0.02447 -0.00324
Ho2 -0.00041 0.00141 -0.00134
Ra1 -0.00025 -0.00096 -0.00059
Ra2 0.00639 0.00171 0.01025
Ra3 -0.00070 -0.00047 0.00077
Ra4 -0.00006 0.00002 -0.00082

I2 moved by -0.01500 -0.00002 0.00000; energy -296034.533569
In1 -0.00123 0.00024 -0.00084
In2 0.00098 -0.00061 -0.00027
In3 -0.00107 0.00078 0.00051
In4 0.00218 -0.00075 0.00009
I1 -0.00018 0.00031 0.00017
I2 0.03468 0.03328 0.00688
I3 -0.00123 -0.00247 0.00016
I4 0.00121 -0.00077 -0.00023
I5 0.00012 -0.00104 0.00183
I6 0.00046 -0.00022 -0.00080
I7 -0.00032 -0.00013 0.00047
I8 0.00001 -0.00061 -0.00101
I9 0.00017 -0.00021 -0.00027
I10 -0.00616 -0.00429 -0.00055
I11 0.00045 0.00234 -0.00045
I12 0.00029 -0.00007 0.00000
I13 -0.00062 0.00058 -0.00013
I14 -0.00005 -0.00002 0.00010
I15 -0.00017 -0.00008 -0.00097
I16 -0.00064 -0.00077 0.00032
I17 0.00026 -0.00052 0.00050
I18 -0.00001 0.00022 -0.00006
I19 0.00025 -0.00047 -0.00022
I20 -0.00020 0.00013 0.00027
I21 0.00068 0.00032 0.00000
I22 -0.00553 -0.00110 0.00040
I23 0.00057 -0.00046 0.00041
I24 0.00030 -0.00041 -0.00054
I25 0.00050 -0.00060 0.00038
I26 -0.00166 -0.00036 -0.00076
Ho1 -0.01692 -0.02472 0.00143
Ho2 -0.00031 0.00192 -0.00038
Ra1 0.00094 0.00127 0.00086
Ra2 -0.00692 -0.00026 -0.00879
Ra3 -0.00086 0.00034 0.00045
Ra4 0.00007 -0.00078 0.00112

I2 moved by -0.00664 0.01345 -0.00001; energy -296034.533548
In1 0.00083 -0.00139 -0.00163
In2 0.00018 -0.00102 0.00034
In3 -0.00101 0.00031 0.00014
In4 0.00086 -0.00032 -0.00069
I1 -0.00004 0.00058 0.00025
I2 -0.01418 -0.04987 0.00767
I3 0.00170 0.00441 -0.00049
I4 0.00269 0.00291 0.00437
I5 0.00051 0.00049 -0.00233
I6 0.00038 0.00005 -0.00080
I7 0.00005 0.00006 -0.00017
I8 0.00027 -0.00031 -0.00092
I9 0.00021 -0.00014 -0.00050
I10 0.00097 -0.00271 0.00075
I11 -0.00217 0.00568 -0.00076
I12 0.00032 -0.00006 0.00008
I13 -0.00025 0.00089 -0.00044
I14 0.00027 0.00018 0.00030
I15 -0.00032 -0.00015 -0.00110
I16 -0.00063 -0.00064 0.00016
I17 0.00021 -0.00053 0.00035
I18 -0.00044 -0.00012 0.00001
I19 0.00027 -0.00037 -0.00024
I20 -0.00005 -0.00015 0.00031
I21 0.00019 0.00097 0.00012
I22 -0.00065 -0.00054 0.00039
I23 0.00044 -0.00040 0.00017
I24 0.00018 -0.00035 -0.00037
I25 -0.00003 0.00546 0.00042
I26 -0.00065 0.00063 -0.00011
Ho1 0.01260 0.03340 -0.00575
Ho2 -0.00021 0.00193 -0.00026
Ra1 -0.00111 -0.00006 -0.00014
Ra2 -0.00108 0.00210 -0.00134
Ra3 -0.00075 -0.00088 0.00154
Ra4 0.00048 -0.00008 0.00069

I2 moved by 0.00664 -0.01345 0.00001; energy -296034.533534
In1 -0.00282 0.00281 0.00189
In2 0.00151 -0.00068 -0.00070
In3 -0.00113 0.00085 0.00014
In4 0.00139 -0.00045 0.00032
I1 -0.00025 0.00016 0.00029
I2 0.01409 0.05043 -0.00667
I3 -0.00120 -0.00434 0.00013
I4 -0.00158 -0.00289 -0.00288
I5 -0.00100 -0.00098 0.00278
I6 0.00065 -0.00002 -0.00090
I7 -0.00083 -0.00011 0.00071
I8 0.00016 -0.00062 -0.00079
I9 0.00011 -0.00022 -0.00010
I10 0.00028 0.00210 0.00004
I11 0.00292 -0.00560 -0.00005
I12 0.00032 -0.00006 0.00011
I13 -0.00101 0.00024 0.00004
I14 -0.00036 -0.00001 0.00007
I15 0.00049 -0.00034 0.00073
I16 -0.00053 -0.00072 0.00059
I17 0.00028 -0.00043 0.00109
I18 0.00064 0.00076 0.00043
I19 0.00021 -0.00051 -0.00015
I20 -0.00013 0.00013 0.00007
I21 0.00082 -0.00103 -0.00049
I22 0.00111 0.00041 -0.00098
I23 0.00067 -0.00051 0.00063
I24 0.00022 -0.00032 -0.00039
I25 0.00040 -0.00617 -0.00023
I26 -0.00092 0.00000 -0.00028
Ho1 -0.01502 -0.03311 0.00380
Ho2 -0.00051 0.00139 -0.00146
Ra1 0.00179 0.00038 0.00042
Ra2 0.00050 -0.00063 0.00255
Ra3 -0.00081 0.00074 -0.00032
Ra4 -0.00046 -0.00067 -0.00041

I2 moved by -0.00518 -0.00334 0.01367; energy -296034.533599
In1 -0.00177 0.00180 0.00210
In2 0.00139 -0.00001 -0.00131
In3 -0.00114 0.00055 -0.00068
In4 0.00120 -0.00033 0.00059
I1 -0.00012 0.00008 0.00008
I2 0.01317 0.03208 -0.02121
I3 -0.00152 -0.00362 0.00035
I4 0.00205 0.00272 -0.00001
I5 -0.00199 -0.00466 0.00503
I6 0.00071 -0.00010 -0.00123
I7 -0.00098 -0.00038 0.00116
I8 0.00038 -0.00045 -0.00075
I9 0.00018 -0.00034 0.00022
I10 -0.00247 -0.00100 -0.00146
I11 0.00217 -0.00252 -0.00124
I12 0.00040 -0.00004 0.00035
I13 -0.00111 0.00006 0.00007
I14 -0.00012 -0.00004 0.00017
I15 0.00073 -0.00042 0.00139
I16 -0.00040 -0.00069 0.00081
I17 0.00038 -0.00045 0.00119
I18 0.00106 0.00101 0.00063
I19 0.00014 -0.00055 0.00000
I20 -0.00008 0.00004 0.00016
I21 0.00069 -0.00098 -0.00068
I22 -0.00294 -0.00051 -0.00066
I23 0.00078 -0.00058 0.00094
I24 0.00003 -0.00024 -0.00010
I25 0.00053 -0.00165 -0.00053
I26 -0.00051 0.00038 0.00021
Ho1 -0.01249 -0.02206 0.00665
Ho2 -0.00090 0.00136 -0.00191
Ra1 0.00066 0.00061 0.00137
Ra2 0.00399 0.00022 0.01012
Ra3 -0.00110 0.00103 -0.00043
Ra4 -0.00097 -0.00033 -0.00134

I2 moved by 0.00518 0.00334 -0.01367; energy -296034.533599
In1 -0.00023 -0.00039 -0.00181
In2 0.00031 -0.00166 0.00095
In3 -0.00101 0.00060 0.00095
In4 0.00106 -0.00043 -0.00096
I1 -0.00017 0.00065 0.00046
I2 -0.01295 -0.03116 0.02153
I3 0.00203 0.00365 -0.00072
I4 -0.00096 -0.00273 0.00144
I5 0.00157 0.00431 -0.00470
I6 0.00032 0.00014 -0.00048
I7 0.00019 0.00031 -0.00060
I8 0.00005 -0.00047 -0.00096
I9 0.00013 -0.00002 -0.00082
I10 0.00373 0.00041 0.00227
I11 -0.00138 0.00245 0.00049
I12 0.00024 -0.00007 -0.00015
I13 -0.00015 0.00107 -0.00046
I14 0.00004 0.00020 0.00020
I15 -0.00055 -0.00007 -0.00174
I16 -0.00076 -0.00067 -0.00006
I17 0.00011 -0.00051 0.00026
I18 -0.00084 -0.00036 -0.00019
I19 0.00034 -0.00033 -0.00038
I20 -0.00011 -0.00006 0.00022
I21 0.00031 0.00093 0.00030
I22 0.00335 0.00038 0.00006
I23 0.00033 -0.00033 -0.00014
I24 0.00037 -0.00043 -0.00067
I25 -0.00014 0.00114 0.00073
I26 -0.00107 0.00023 -0.00061
Ho1 0.00942 0.02189 -0.00822
Ho2 0.00018 0.00196 0.00018
Ra1 0.00003 -0.00029 -0.00107
Ra2 -0.00430 0.00123 -0.00853
Ra3 -0.00046 -0.00118 0.00164
Ra4 0.00098 -0.00042 0.00162

I3 moved by 0.01500 0.00002 0.00000; energy -296034.533612
In1 -0.00338 0.00322 0.00090
In2 0.00076 -0.00124 -0.00066
In3 -0.00128 0.00054 0.00001
In4 0.00155 -0.00051 0.00052
I1 0.00049 -0.00062 0.00058
I2 0.00184 0.00319 -0.00045
I3 -0.02955 -0.01910 -0.00698
I4 0.00060 0.00199 -0.00250
I5 -0.00030 0.00092 0.00149
I6 0.00105 -0.00012 -0.00106
I7 -0.00038 0.00012 0.00025
I8 0.00031 -0.00042 -0.00077
I9 0.00019 -0.00017 -0.00011
I10 -0.00014 -0.00342 0.00106
I11 0.00909 0.00222 -0.00063
I12 0.00036 -0.00006 0.00013
I13 -0.00045 0.00098 -0.00002
I14 0.00001 0.00044 0.00053
I15 0.00014 -0.00019 -0.00005
I16 -0.00031 -0.00084 0.00092
I17 0.00031 -0.00042 0.00098
I18 -0.00002 -0.00005 0.00061
I19 0.00019 -0.00034 -0.00013
I20 -0.00001 0.00030 0.00025
I21 0.00156 -0.00012 -0.00011
I22 0.00017 0.00033 -0.00052
I23 0.00063 -0.00038 0.00061
I24 0.00019 -0.00031 -0.00037
I25 0.00786 -0.00068 0.00197
I26 -0.00050 0.00204 -0.00165
Ho1 0.00602 0.01186 -0.00053
Ho2 -0.00041 0.00148 -0.00156
Ra1 0.00299 -0.00081 0.00329
Ra2 0.00034 0.00033 0.00075
Ra3 0.00044 0.00052 0.00342
Ra4 -0.00034 -0.00069 -0.00013

I3 moved by -0.01500 -0.00002 0.00000; energy -296034.533605
In1 0.00137 -0.00179 -0.00065
In2 0.00093 -0.00045 0.00029
In3 -0.00086 0.00062 0.00027
In4 0.00072 -0.00024 -0.00087
I1 -0.00080 0.00137 -0.00006
I2 -0.00113 -0.00152 0.00118
I3 0.02987 0.01951 0.00645
I4 0.00050 -0.00200 0.00395
I5 -0.00017 -0.00138 -0.00102
I6 -0.00002 0.00015 -0.00065
I7 -0.00040 -0.00018 0.00029
I8 0.00012 -0.00051 -0.00094
I9 0.00012 -0.00019 -0.00049
I10 0.00142 0.00283 -0.00026
I11 -0.00852 -0.00240 -0.00017
I12 0.00028 -0.00005 0.00007
I13 -0.00081 0.00016 -0.00038
I14 -0.00009 -0.00027 -0.00016
I15 0.00004 -0.00029 -0.00031
I16 -0.00084 -0.00052 -0.00016
I17 0.00018 -0.00054 0.00047
I18 0.00022 0.00069 -0.00016
I19 0.00029 -0.00053 -0.00025
I20 -0.00017 -0.00032 0.00012
I21 -0.00055 0.00010 -0.00024
I22 0.00029 -0.00046 -0.00008
I23 0.00048 -0.00053 0.00019
I24 0.00021 -0.00035 -0.00040
I25 -0.00720 0.00018 -0.00170
I26 -0.00109 -0.00142 0.00124
Ho1 -0.00928 -0.01300 -0.00116
Ho2 -0.00031 0.00184 -0.00017
Ra1 -0.00223 0.00109 -0.00285
Ra2 -0.00091 0.00112 0.00047
Ra3 -0.00198 -0.00065 -0.00224
Ra4 0.00035 -0.00007 0.00042

I3 moved by -0.00664 0.01345 -0.00001; energy -296034.533518
In1 -0.00082 0.00096 -0.00032
In2 0.00071 -0.00102 0.00009
In3 -0.00152 0.00057 0.00055
In4 0.00170 -0.00227 -0.00105
I1 -0.00152 0.00220 -0.00042
I2 0.00192 0.00524 -0.00067
I3 -0.00355 -0.04824 0.01214
I4 0.00186 0.00054 -0.00199
I5 0.00154 0.00166 0.00365
I6 0.00038 -0.00010 -0.00068
I7 -0.00029 0.00007 0.00013
I8 0.00049 -0.00049 -0.00089
I9 0.00017 -0.00018 -0.00039
I10 -0.00151 0.00615 -0.00187
I11 0.00005 -0.00161 -0.00022
I12 0.00036 -0.00006 -0.00006
I13 -0.00071 0.00049 -0.00031
I14 0.00007 0.00004 0.00003
I15 0.00000 -0.00023 -0.00045
I16 -0.00098 -0.00059 -0.00035
I17 0.00007 -0.00058 0.00050
I18 0.00005 0.00032 -0.00019
I19 0.00059 -0.00032 -0.00045
I20 -0.00016 0.00028 0.00013
I21 0.00002 0.00046 0.00014
I22 -0.00003 0.00298 0.00080
I23 0.00060 -0.00064 0.00027
I24 0.00027 -0.00033 -0.00054
I25 -0.00193 -0.00073 -0.00002
I26 0.00046 0.00397 -0.00264
Ho1 0.00570 0.02575 -0.00405
Ho2 -0.00021 0.00196 -0.00014
Ra1 -0.00247 0.00369 -0.00449
Ra2 -0.00019 -0.00007 0.00192
Ra3 -0.00037 0.00103 0.00166
Ra4 -0.00074 -0.00093 0.00022

I3 moved by 0.00664 -0.01345 0.00001; energy -296034.533517
In1 -0.00116 0.00044 0.00062
In2 0.00097 -0.00066 -0.00045
In3 -0.00062 0.00060 -0.00026
In4 0.00055 0.00150 0.00069
I1 0.00118 -0.00142 0.00092
I2 -0.00121 -0.00363 0.00141
I3 0.00466 0.04928 -0.01280
I4 -0.00077 -0.00052 0.00343
I5 -0.00205 -0.00215 -0.00323
I6 0.00065 0.00014 -0.00103
I7 -0.00049 -0.00013 0.00041
I8 -0.00006 -0.00044 -0.00082
I9 0.00015 -0.00018 -0.00021
I10 0.00285 -0.00690 0.00273
I11 0.00077 0.00156 -0.00054
I12 0.00028 -0.00006 0.00025
I13 -0.00055 0.00064 -0.00009
I14 -0.00016 0.00012 0.00034
I15 0.00018 -0.00026 0.00009
I16 -0.00017 -0.00077 0.00110
I17 0.00042 -0.00037 0.00094
I18 0.00015 0.00033 0.00064
I19 -0.00012 -0.00056 0.00007
I20 -0.00002 -0.00028 0.00024
I21 0.00096 -0.00050 -0.00051
I22 0.00049 -0.00301 -0.00135
I23 0.00051 -0.00027 0.00053
I24 0.00013 -0.00034 -0.00023
I25 0.00231 0.00023 0.00022
I26 -0.00200 -0.00330 0.00219
Ho1 -0.00969 -0.02761 0.00247
Ho2 -0.00051 0.00136 -0.00159
Ra1 0.00321 -0.00338 0.00493
Ra2 -0.00037 0.00153 -0.00071
Ra3 -0.00119 -0.00115 -0.00042
Ra4 0.00075 0.00016 0.00007

I3 moved by -0.00518 -0.00334 0.01367; energy -296034.533559
In1 -0.00039 0.00001 0.00092
In2 0.00063 -0.00074 -0.00126
In3 -0.00050 0.00094 -0.00103
In4 0.00063 0.00122 0.00138
I1 0.00057 -0.00087 0.00026
I2 -0.00101 -0.00180 0.00131
I3 0.00873 0.03074 -0.02880
I4 -0.00277 -0.00673 0.00815
I5 0.00136 0.00254 0.00021
I6 0.00095 0.00018 -0.00118
I7 -0.00045 -0.00028 0.00053
I8 0.00019 -0.00029 -0.00051
I9 0.00025 -0.00026 0.00020
I10 0.00202 -0.00257 0.00013
I11 -0.00181 -0.00048 -0.00173
I12 0.00033 -0.00008 0.00041
I13 -0.00049 0.00085 0.00016
I14 -0.00001 0.00032 0.00049
I15 0.00033 -0.00028 0.00039
I16 0.00023 -0.00102 0.00200
I17 0.00071 -0.00033 0.00112
I18 0.00019 -0.00002 0.00103
I19 -0.00031 -0.00085 0.00014
I20 0.00010 -0.00041 -0.00001
I21 -0.00014 -0.00011 -0.00022
I22 0.00021 -0.00019 -0.00094
I23 0.00061 -0.00026 0.00087
I24 -0.00003 -0.00030 0.00015
I25 -0.00135 0.00012 -0.00089
I26 -0.00223 -0.00478 0.00271
Ho1 -0.00714 -0.01535 0.00539
Ho2 -0.00098 0.00127 -0.00227
Ra1 0.00241 -0.00254 0.00570
Ra2 -0.00089 0.00202 -0.00028
Ra3 0.00020 0.00020 0.00592
Ra4 -0.00016 0.00010 -0.00038

I3 moved by 0.00518 0.00334 -0.01367; energy -296034.533567
In1 -0.00161 0.00139 -0.00061
In2 0.00106 -0.00094 0.00090
In3 -0.00165 0.00021 0.00131
In4 0.00164 -0.00199 -0.00176
I1 -0.00087 0.00161 0.00028
I2 0.00173 0.00347 -0.00056
I3 -0.00806 -0.03023 0.02865
I4 0.00375 0.00654 -0.00649
I5 -0.00185 -0.00302 0.00026
I6 0.00008 -0.00014 -0.00054
I7 -0.00033 0.00021 0.00001
I8 0.00024 -0.00064 -0.00119
I9 0.00006 -0.00009 -0.00080
I10 -0.00074 0.00202 0.00065
I11 0.00264 0.00043 0.00095
I12 0.00031 -0.00004 -0.00021
I13 -0.00077 0.00028 -0.00056
I14 -0.00008 -0.00015 -0.00012
I15 -0.00015 -0.00021 -0.00076
I16 -0.00140 -0.00033 -0.00127
I17 -0.00023 -0.00063 0.00033
I18 0.00002 0.00066 -0.00059
I19 0.00079 -0.00002 -0.00053
I20 -0.00029 0.00040 0.00039
I21 0.00113 0.00007 -0.00015
I22 0.00025 0.00006 0.00036
I23 0.00050 -0.00066 -0.00007
I24 0.00043 -0.00037 -0.00092
I25 0.00172 -0.00064 0.00109
I26 0.00070 0.00555 -0.00321
Ho1 0.00371 0.01409 -0.00724
Ho2 0.00027 0.00207 0.00055
Ra1 -0.00154 0.00277 -0.00518
Ra2 0.00031 -0.00054 0.00152
Ra3 -0.00192 -0.00031 -0.00512
Ra4 0.00017 -0.00087 0.00066

I4 moved by 0.01500 0.00002 0.00000; energy -296034.533618
In1 -0.00280 0.00181 0.00025
In2 0.00101 -0.00192 -0.00028
In3 -0.00081 0.00045 0.00024
In4 0.00052 -0.00002 0.00016
I1 -0.00014 0.00024 0.00015
I2 -0.00031 0.00288 0.00227
I3 0.00030 0.00151 -0.00338
I4 -0.02915 0.00267 0.01102
I5 0.00022 -0.00025 -0.00012
I6 0.00538 -0.00049 -0.00078
I7 -0.00015 0.00153 -0.00022
I8 0.00024 -0.00037 -0.00077
I9 0.00011 0.00000 -0.00049
I10 0.00411 -0.00318 -0.00393
I11 0.00145 -0.00045 0.00204
I12 0.00027 -0.00001 0.00012
I13 -0.00062 0.00094 0.00023
I14 0.00046 0.00122 0.00088
I15 0.00007 -0.00023 -0.00011
I16 -0.00061 -0.00065 0.00040
I17 0.00024 -0.00057 0.00116
I18 0.00044 -0.00015 0.00089
I19 0.00022 -0.00043 -0.00019
I20 0.00016 0.00003 0.00000
I21 0.00119 -0.00114 -0.00020
I22 0.00037 -0.00018 -0.00017
I23 0.00059 -0.00049 0.00048
I24 0.00004 -0.00037 0.00301
I25 0.00097 -0.00006 -0.00041
I26 -0.00067 0.00042 -0.00030
Ho1 0.00448 -0.00307 -0.01102
Ho2 -0.00017 0.00164 -0.00181
Ra1 0.01069 0.00264 -0.00133
Ra2 0.00246 -0.00355 0.00139
Ra3 -0.00052 0.00001 0.00083
Ra4 -0.00004 -0.00046 0.00002

I4 moved by -0.01500 -0.00002 0.00000; energy -296034.533603
In1 0.00080 -0.00042 0.00004
In2 0.00068 0.00023 -0.00009
In3 -0.00134 0.00071 0.00004
In4 0.00174 -0.00074 -0.00052
I1 -0.00015 0.00049 0.00038
I2 0.00104 -0.00122 -0.00152
I3 0.00019 -0.00146 0.00303
I4 0.02986 -0.00294 -0.00960
I5 -0.00070 -0.00023 0.00062
I6 -0.00453 0.00053 -0.00093
I7 -0.00064 -0.00161 0.00077
I8 0.00019 -0.00055 -0.00094
I9 0.00020 -0.00036 -0.00010
I10 -0.00277 0.00255 0.00465
I11 -0.00066 0.00038 -0.00286
I12 0.00037 -0.00010 0.00008
I13 -0.00064 0.00020 -0.00062
I14 -0.00055 -0.00105 -0.00050
I15 0.00010 -0.00026 -0.00025
I16 -0.00055 -0.00071 0.00035
I17 0.00025 -0.00039 0.00029
I18 -0.00023 0.00078 -0.00044
I19 0.00026 -0.00045 -0.00019
I20 -0.00034 -0.00005 0.00037
I21 -0.00020 0.00112 -0.00018
I22 0.00009 0.00006 -0.00042
I23 0.00052 -0.00042 0.00032
I24 0.00033 -0.00030 -0.00378
I25 -0.00057 -0.00046 0.00060
I26 -0.00090 0.00020 -0.00010
Ho1 -0.00792 0.00229 0.00940
Ho2 -0.00055 0.00169 0.00007
Ra1 -0.00931 -0.00208 0.00157
Ra2 -0.00305 0.00498 -0.00015
Ra3 -0.00105 -0.00014 0.00039
Ra4 0.00005 -0.00030 0.00026

I4 moved by -0.00664 0.01345 -0.00001; energy -296034.533567
In1 0.00037 -0.00035 0.00041
In2 -0.00041 -0.00094 -0.00048
In3 -0.00121 0.00045 -0.00016
In4 0.00172 -0.00099 -0.00059
I1 -0.00020 0.00056 0.00037
I2 0.00132 0.00314 0.00324
I3 0.00203 0.00077 -0.00427
I4 0.01611 -0.03105 -0.01445
I5 -0.00042 0.00005 0.00194
I6 -0.00148 0.00017 -0.00097
I7 0.00043 0.00084 -0.00030
I8 0.00030 -0.00042 -0.00084
I9 0.00033 -0.00019 -0.00007
I10 -0.00370 0.00143 0.00443
I11 -0.00030 -0.00020 -0.00231
I12 0.00039 -0.00005 0.00010
I13 0.00011 0.00119 -0.00054
I14 0.00150 0.00109 0.00115
I15 -0.00008 -0.00026 -0.00068
I16 -0.00061 -0.00072 0.00025
I17 0.00022 -0.00050 0.00041
I18 -0.00045 0.00016 -0.00030
I19 0.00026 -0.00042 -0.00018
I20 -0.00036 0.00001 0.00040
I21 -0.00106 0.00292 0.00002
I22 0.00010 0.00007 -0.00037
I23 0.00054 -0.00048 0.00044
I24 0.00018 -0.00090 -0.00237
I25 -0.00016 -0.00018 0.00001
I26 -0.00077 0.00061 -0.00019
Ho1 -0.00627 0.00836 0.01430
Ho2 -0.00051 0.00206 -0.00007
Ra1 -0.00317 0.00088 0.00059
Ra2 -0.00399 0.01333 -0.00017
Ra3 -0.00060 -0.00001 0.00117
Ra4 -0.00010 -0.00041 0.00011

I4 moved by 0.00664 -0.01345 0.00001; energy -296034.533571
In1 -0.00234 0.00177 -0.00010
In2 0.00209 -0.00075 0.00011
In3 -0.00094 0.00071 0.00044
In4 0.00054 0.00024 0.00023
I1 -0.00009 0.00017 0.00017
I2 -0.00062 -0.00151 -0.00254
I3 -0.00151 -0.00074 0.00392
I4 -0.01510 0.03171 0.01596
I5 -0.00006 -0.00053 -0.00144
I6 0.00247 -0.00013 -0.00075
I7 -0.00121 -0.00089 0.00084
I8 0.00013 -0.00050 -0.00087
I9 -0.00001 -0.00017 -0.00053
I10 0.00505 -0.00203 -0.00370
I11 0.00109 0.00012 0.00152
I12 0.00025 -0.00006 0.00010
I13 -0.00139 -0.00007 0.00015
I14 -0.00156 -0.00091 -0.00077
I15 0.00027 -0.00023 0.00033
I16 -0.00054 -0.00064 0.00051
I17 0.00026 -0.00046 0.00104
I18 0.00066 0.00048 0.00074
I19 0.00022 -0.00046 -0.00020
I20 0.00018 -0.00002 -0.00002
I21 0.00201 -0.00287 -0.00042
I22 0.00036 -0.00020 -0.00022
I23 0.00057 -0.00044 0.00036
I24 0.00021 0.00024 0.00157
I25 0.00054 -0.00033 0.00019
I26 -0.00081 0.00000 -0.00021
Ho1 0.00288 -0.00905 -0.01616
Ho2 -0.00020 0.00126 -0.00167
Ra1 0.00384 -0.00054 -0.00028
Ra2 0.00362 -0.01273 0.00154
Ra3 -0.00097 -0.00012 0.00004
Ra4 0.00011 -0.00034 0.00017

I4 moved by -0.00518 -0.00334 0.01367; energy -296034.533310
In1 -0.00039 0.00083 0.00281
In2 0.00011 0.00060 -0.00092
In3 0.00047 0.00015 -0.00167
In4 0.00161 -0.00054 -0.00043
I1 -0.00013 0.00040 0.00035
I2 0.00128 0.00342 -0.00059
I3 -0.00309 -0.00497 0.00737
I4 0.01922 -0.00400 -0.07017
I5 -0.00014 -0.00021 0.00614
I6 -0.00158 0.00048 -0.00157
I7 -0.00077 -0.00222 0.00126
I8 0.00023 0.00007 -0.00005
I9 0.00030 -0.00050 0.00034
I10 -0.00394 0.00259 0.00223
I11 0.00254 -0.00096 0.00071
I12 0.00034 0.00003 0.00036
I13 -0.00082 -0.00007 -0.00033
I14 0.00027 -0.00019 0.00031
I15 0.00034 -0.00041 0.00037
I16 -0.00022 -0.00075 0.00087
I17 0.00054 -0.00073 0.00155
I18 0.00075 0.00026 0.00044
I19 -0.00022 -0.00069 0.00023
I20 -0.00024 0.00001 0.00042
I21 0.00055 -0.00089 -0.00077
I22 0.00008 0.00002 -0.00047
I23 0.00085 -0.00080 0.00128
I24 0.00267 -0.00087 0.00974
I25 0.00015 -0.00009 -0.00043
I26 -0.00098 -0.00007 0.00015
Ho1 -0.01013 0.00907 0.03843
Ho2 -0.00188 0.00270 -0.00197
Ra1 -0.00542 -0.00145 0.00375
Ra2 -0.00059 -0.00029 0.00274
Ra3 -0.00127 0.00060 -0.00134
Ra4 -0.00047 -0.00053 -0.00107

I4 moved by 0.00518 0.00334 -0.01367; energy -296034.533285
In1 -0.00162 0.00057 -0.00253
In2 0.00157 -0.00226 0.00058
In3 -0.00260 0.00101 0.00195
In4 0.00065 -0.00022 0.00006
I1 -0.00016 0.00033 0.00019
I2 -0.00057 -0.00177 0.00136
I3 0.00370 0.00516 -0.00792
I4 -0.01870 0.00475 0.07395
I5 -0.00034 -0.00025 -0.00574
I6 0.00259 -0.00044 -0.00015
I7 -0.00003 0.00210 -0.00069
I8 0.00020 -0.00099 -0.00165
I9 0.00001 0.00013 -0.00094
I10 0.00527 -0.00320 -0.00144
I11 -0.00177 0.00090 -0.00149
I12 0.00030 -0.00014 -0.00016
I13 -0.00043 0.00120 -0.00007
I14 -0.00037 0.00033 0.00005
I15 -0.00016 -0.00008 -0.00073
I16 -0.00094 -0.00061 -0.00012
I17 -0.00005 -0.00023 -0.00010
I18 -0.00055 0.00038 -0.00001
I19 0.00070 -0.00019 -0.00061
I20 0.00006 -0.00002 -0.00005
I21 0.00046 0.00084 0.00039
I22 0.00038 -0.00014 -0.00012
I23 0.00026 -0.00011 -0.00048
I24 -0.00215 0.00020 -0.01025
I25 0.00023 -0.00044 0.00064
I26 -0.00060 0.00070 -0.00054
Ho1 0.00705 -0.01072 -0.04255
Ho2 0.00115 0.00064 0.00026
Ra1 0.00627 0.00181 -0.00344
Ra2 0.00001 0.00172 -0.00152
Ra3 -0.00029 -0.00074 0.00256
Ra4 0.00049 -0.00023 0.00136

I5 moved by 0.01500 0.00002 0.00000; energy -296034.533693
In1 -0.00215 0.00215 0.00224
In2 0.00087 -0.00107 0.00018
In3 -0.00122 -0.00028 0.00050
In4 0.00057 -0.00044 0.00012
I1 -0.00014 0.00052 0.00032
I2 -0.00001 0.00149 -0.00156
I3 0.00018 0.00199 0.00203
I4 0.00101 0.00001 0.00099
I5 -0.01820 0.00102 0.00410
I6 0.00096 0.00010 -0.00141
I7 -0.00035 0.00002 0.00022
I8 0.00025 0.00129 -0.00020
I9 0.00055 -0.00033 -0.00144
I10 0.00173 -0.00058 0.00385
I11 0.00385 -0.00343 -0.00542
I12 0.00008 0.00066 0.00034
I13 -0.00043 0.00057 -0.00040
I14 -0.00003 0.00014 0.00022
I15 0.00011 -0.00054 0.00033
I16 -0.00073 -0.00071 0.00018
I17 0.00034 -0.00105 0.00135
I18 0.00018 0.00021 0.00072
I19 0.00037 0.00017 -0.00024
I20 0.00023 0.00003 -0.00015
I21 0.00053 -0.00054 -0.00061
I22 0.00025 0.00002 -0.00029
I23 -0.00001 -0.00094 0.00223
I24 0.00035 -0.00034 -0.00039
I25 0.00097 -0.00062 -0.00006
I26 -0.00063 0.00052 -0.00045
Ho1 0.00235 -0.00143 -0.01085
Ho2 0.00006 0.00200 -0.00172
Ra1 -0.00034 -0.00022 -0.00041
Ra2 0.00001 0.00110 0.00041
Ra3 0.00044 -0.00290 0.00190
Ra4 0.00804 0.00138 0.00342

I5 moved by -0.01500 -0.00002 0.00000; energy -296034.533699
In1 0.00016 -0.00075 -0.00196
In2 0.00082 -0.00062 -0.00053
In3 -0.00093 0.00144 -0.00022
In4 0.00169 -0.00032 -0.00049
I1 -0.00015 0.00021 0.00021
I2 0.00073 0.00016 0.00230
I3 0.00031 -0.00195 -0.00240
I4 0.00008 -0.00004 0.00040
I5 0.01800 -0.00128 -0.00327
I6 0.00007 -0.00006 -0.00029
I7 -0.00043 -0.00008 0.00032
I8 0.00019 -0.00219 -0.00150
I9 -0.00023 -0.00004 0.00080
I10 -0.00044 -0.00001 -0.00300
I11 -0.00313 0.00343 0.00475
I12 0.00056 -0.00079 -0.00015
I13 -0.00083 0.00057 0.00000
I14 -0.00006 0.00002 0.00015
I15 0.00007 0.00006 -0.00070
I16 -0.00042 -0.00065 0.00057
I17 0.00014 0.00011 0.00009
I18 0.00003 0.00043 -0.00027
I19 0.00011 -0.00103 -0.00014
I20 -0.00041 -0.00004 0.00053
I21 0.00047 0.00050 0.00024
I22 0.00021 -0.00014 -0.00030
I23 0.00113 0.00002 -0.00139
I24 0.00005 -0.00033 -0.00039
I25 -0.00059 0.00010 0.00027
I26 -0.00095 0.00009 0.00005
Ho1 -0.00552 0.00057 0.00894
Ho2 -0.00078 0.00132 -0.00001
Ra1 0.00103 0.00053 0.00070
Ra2 -0.00057 0.00036 0.00081
Ra3 -0.00197 0.00268 -0.00068
Ra4 -0.00844 -0.00229 -0.00340

I5 moved by -0.00664 0.01345 -0.00001; energy -296034.533563
In1 -0.00022 -0.00073 -0.00167
In2 0.00067 -0.00081 -0.00056
In3 -0.00221 0.00039 -0.00100
In4 0.00131 -0.00095 -0.00041
I1 -0.00039 0.00091 0.00072
I2 0.00123 0.00163 -0.00265
I3 0.00132 0.00158 0.00257
I4 0.00033 0.00026 0.00065
I5 0.00883 -0.03560 -0.00990
I6 0.00013 -0.00005 -0.00025
I7 -0.00036 -0.00002 0.00024
I8 0.00258 0.00419 0.00212
I9 -0.00012 -0.00003 0.00072
I10 -0.00033 -0.00070 -0.00204
I11 -0.00329 0.00299 0.00438
I12 0.00053 -0.00023 0.00017
I13 -0.00074 0.00071 -0.00001
I14 0.00003 0.00011 0.00025
I15 0.00004 -0.00040 -0.00020
I16 -0.00112 -0.00083 -0.00058
I17 -0.00032 -0.00038 0.00000
I18 -0.00018 0.00026 -0.00012
I19 0.00109 0.00020 -0.00040
I20 -0.00008 0.00015 0.00016
I21 0.00045 0.00041 0.00014
I22 0.00025 0.00008 -0.00025
I23 0.00046 -0.00078 -0.00195
I24 -0.00026 -0.00001 0.00010
I25 -0.00042 0.00000 0.00027
I26 -0.00043 0.00095 0.00011
Ho1 -0.00386 0.00459 0.01303
Ho2 0.00007 0.00203 0.00011
Ra1 0.00037 0.00074 -0.00013
Ra2 0.00004 0.00048 0.00114
Ra3 -0.00220 0.01902 -0.00342
Ra4 -0.00319 -0.00016 -0.00128

I5 moved by 0.00664 -0.01345 0.00001; energy -296034.533569
In1 -0.00178 0.00213 0.00196
In2 0.00102 -0.00088 0.00021
In3 0.00008 0.00076 0.00130
In4 0.00095 0.00018 0.00003
I1 0.00011 -0.00019 -0.00017
I2 -0.00053 0.00003 0.00339
I3 -0.00080 -0.00151 -0.00290
I4 0.00076 -0.00028 0.00075
I5 -0.00934 0.03445 0.01072
I6 0.00090 0.00009 -0.00146
I7 -0.00042 -0.00004 0.00030
I8 -0.00221 -0.00523 -0.00390
I9 0.00044 -0.00033 -0.00135
I10 0.00161 0.00013 0.00285
I11 0.00400 -0.00301 -0.00507
I12 0.00010 0.00012 0.00003
I13 -0.00052 0.00042 -0.00039
I14 -0.00011 0.00006 0.00011
I15 0.00014 -0.00009 -0.00016
I16 -0.00004 -0.00053 0.00132
I17 0.00080 -0.00057 0.00145
I18 0.00038 0.00037 0.00056
I19 -0.00063 -0.00110 0.00002
I20 -0.00009 -0.00016 0.00022
I21 0.00055 -0.00045 -0.00052
I22 0.00021 -0.00020 -0.00034
I23 0.00066 -0.00015 0.00278
I24 0.00067 -0.00066 -0.00089
I25 0.00081 -0.00052 -0.00007
I26 -0.00114 -0.00033 -0.00050
Ho1 0.00066 -0.00555 -0.01483
Ho2 -0.00079 0.00132 -0.00183
Ra1 0.00032 -0.00043 0.00043
Ra2 -0.00061 0.00098 0.00008
Ra3 0.00066 -0.01822 0.00435
Ra4 0.00323 -0.00062 0.00157

I5 moved by -0.00518 -0.00334 0.01367; energy -296034.533288
In1 -0.00003 -0.00035 -0.00185
In2 0.00101 -0.00070 -0.00183
In3 -0.00096 0.00126 -0.00111
In4 0.00110 -0.00001 0.00152
I1 0.00006 -0.00023 -0.00040
I2 -0.00117 -0.00304 0.00557
I3 0.00116 0.00281 -0.00048
I4 0.00004 0.00147 0.00683
I5 0.00923 -0.00136 -0.07719
I6 0.00019 -0.00005 -0.00039
I7 -0.00062 -0.00019 0.00067
I8 0.00078 0.00031 -0.00031
I9 -0.00034 -0.00001 0.00171
I10 0.00354 -0.00091 0.00258
I11 -0.00381 0.00342 0.00362
I12 0.00039 -0.00007 0.00036
I13 -0.00092 0.00066 0.00049
I14 -0.00004 0.00032 0.00065
I15 0.00047 -0.00028 0.00048
I16 -0.00018 -0.00082 0.00119
I17 0.00081 -0.00068 0.00103
I18 0.00045 0.00003 0.00171
I19 0.00017 -0.00096 0.00003
I20 0.00011 0.00000 -0.00024
I21 0.00045 0.00034 0.00013
I22 0.00018 -0.00007 -0.00090
I23 0.00394 -0.00322 0.01079
I24 0.00005 -0.00050 0.00049
I25 -0.00039 -0.00005 0.00039
I26 -0.00090 -0.00003 -0.00088
Ho1 -0.00809 0.00518 0.04669
Ho2 -0.00251 0.00308 -0.00269
Ra1 -0.00022 -0.00033 -0.00101
Ra2 -0.00098 0.00146 -0.00167
Ra3 -0.00052 -0.00513 0.00380
Ra4 -0.00242 -0.00137 0.00028

I5 moved by 0.00518 0.00334 -0.01367; energy -296034.533289
In1 -0.00196 0.00176 0.00214
In2 0.00067 -0.00098 0.00146
In3 -0.00119 -0.00012 0.00137
In4 0.00115 -0.00075 -0.00186
I1 -0.00035 0.00096 0.00094
I2 0.00183 0.00459 -0.00470
I3 -0.00065 -0.00274 0.00010
I4 0.00103 -0.00147 -0.00530
I5 -0.00946 0.00009 0.07503
I6 0.00084 0.00009 -0.00132
I7 -0.00016 0.00013 -0.00013
I8 -0.00034 -0.00120 -0.00137
I9 0.00069 -0.00037 -0.00236
I10 -0.00221 0.00032 -0.00176
I11 0.00454 -0.00344 -0.00435
I12 0.00025 -0.00004 -0.00015
I13 -0.00034 0.00047 -0.00089
I14 -0.00004 -0.00015 -0.00028
I15 -0.00029 -0.00022 -0.00083
I16 -0.00097 -0.00054 -0.00043
I17 -0.00032 -0.00028 0.00044
I18 -0.00025 0.00061 -0.00127
I19 0.00032 0.00010 -0.00041
I20 -0.00029 -0.00001 0.00060
I21 0.00056 -0.00038 -0.00051
I22 0.00028 -0.00005 0.00031
I23 -0.00294 0.00237 -0.01029
I24 0.00034 -0.00016 -0.00125
I25 0.00078 -0.00046 -0.00018
I26 -0.00067 0.00065 0.00048
Ho1 0.00467 -0.00544 -0.04568
Ho2 0.00182 0.00022 0.00094
Ra1 0.00089 0.00064 0.00129
Ra2 0.00040 0.00001 0.00287
Ra3 -0.00107 0.00515 -0.00259
Ra4 0.00245 0.00062 -0.00002

I6 moved by 0.01500 0.00002 0.00000; energy -296034.533625
In1 0.00708 0.01657 -0.01270
In2 -0.00002 -0.00118 0.00064
In3 -0.00102 0.00068 0.00015
In4 0.00100 -0.00041 -0.00009
I1 -0.00001 0.00040 0.00026
I2 0.00041 0.00069 0.00057
I3 0.00079 0.00014 0.00052
I4 0.00558 0.00024 0.00037
I5 0.00020 -0.00045 -0.00001
I6 -0.02795 -0.01283 0.01660
I7 0.00003 -0.00108 0.00103
I8 0.00023 -0.00046 -0.00084
I9 0.00020 -0.00014 -0.00062
I10 0.00143 -0.00003 0.00054
I11 0.00304 -0.00002 -0.00476
I12 0.00038 -0.00009 0.00006
I13 0.00065 -0.00278 -0.00179
I14 0.00013 -0.00033 -0.00029
I15 -0.00006 -0.00032 -0.00032
I16 -0.00047 -0.00058 0.00039
I17 0.00024 -0.00040 0.00018
I18 0.00322 0.00356 -0.00186
I19 0.00024 -0.00047 -0.00020
I20 -0.00014 -0.00005 0.00011
I21 0.00077 0.00338 -0.00071
I22 0.00043 0.00040 -0.00030
I23 0.00066 -0.00054 0.00030
I24 0.00010 -0.00033 -0.00042
I25 0.00081 -0.00249 0.00270
I26 -0.00072 0.00025 -0.00023
Ho1 -0.00347 0.00038 -0.00102
Ho2 -0.00047 0.00179 -0.00073
Ra1 0.00708 -0.00382 0.00110
Ra2 0.00074 0.00074 -0.00005
Ra3 -0.00119 -0.00030 0.00093
Ra4 0.00009 -0.00016 0.00052

I6 moved by -0.01500 -0.00002 0.00000; energy -296034.533606
In1 -0.00933 -0.01513 0.01295
In2 0.00168 -0.00052 -0.00100
In3 -0.00112 0.00048 0.00012
In4 0.00126 -0.00035 -0.00027
I1 -0.00028 0.00033 0.00028
I2 0.00030 0.00094 0.00017
I3 -0.00028 -0.00008 -0.00089
I4 -0.00433 -0.00025 0.00107
I5 -0.00069 -0.00003 0.00046
I6 0.02971 0.01262 -0.01824
I7 -0.00080 0.00102 -0.00048
I8 0.00020 -0.00046 -0.00087
I9 0.00011 -0.00021 0.00001
I10 -0.00015 -0.00056 0.00025
I11 -0.00226 -0.00005 0.00395
I12 0.00026 -0.00002 0.00014
I13 -0.00189 0.00392 0.00139
I14 -0.00021 0.00051 0.00067
I15 0.00024 -0.00017 -0.00004
I16 -0.00069 -0.00079 0.00036
I17 0.00025 -0.00056 0.00127
I18 -0.00309 -0.00300 0.00235
I19 0.00024 -0.00041 -0.00019
I20 -0.00005 0.00004 0.00026
I21 0.00025 -0.00338 0.00034
I22 0.00003 -0.00052 -0.00029
I23 0.00045 -0.00037 0.00050
I24 0.00030 -0.00034 -0.00035
I25 -0.00041 0.00196 -0.00249
I26 -0.00086 0.00036 -0.00017
Ho1 0.00019 -0.00120 -0.00068
Ho2 -0.00024 0.00154 -0.00098
Ra1 -0.00702 0.00437 -0.00087
Ra2 -0.00131 0.00073 0.00125
Ra3 -0.00038 0.00016 0.00030
Ra4 -0.00007 -0.00060 -0.00023

I6 moved by -0.00664 0.01345 -0.00001; energy -296034.533378
In1 0.01193 0.04474 -0.03668
In2 0.00220 -0.00150 -0.00138
In3 -0.00099 0.00042 0.00053
In4 0.00114 -0.00049 -0.00056
I1 -0.00011 0.00037 0.00031
I2 0.00054 0.00101 0.00027
I3 -0.00010 -0.00020 -0.00043
I4 -0.00209 -0.00018 0.00114
I5 -0.00037 -0.00018 0.00028
I6 0.00182 -0.06648 0.03998
I7 -0.00145 0.00334 -0.00143
I8 0.00013 -0.00049 -0.00100
I9 0.00004 0.00000 -0.00002
I10 0.00048 -0.00031 0.00043
I11 -0.00065 -0.00022 0.00146
I12 0.00021 0.00003 -0.00010
I13 -0.00521 0.00804 0.00426
I14 -0.00021 0.00025 0.00034
I15 0.00037 0.00000 -0.00028
I16 -0.00052 -0.00042 0.00008
I17 0.00033 -0.00041 0.00068
I18 0.00249 0.00155 -0.00106
I19 0.00025 -0.00037 -0.00027
I20 -0.00008 0.00008 0.00021
I21 0.00137 0.00140 -0.00094
I22 0.00083 0.00188 0.00050
I23 0.00043 -0.00031 0.00039
I24 0.00033 -0.00033 -0.00044
I25 -0.00159 0.00304 -0.00453
I26 -0.00091 0.00039 -0.00021
Ho1 -0.00106 -0.00059 -0.00136
Ho2 -0.00064 0.00132 0.00000
Ra1 -0.00766 0.00540 -0.00163
Ra2 -0.00070 -0.00028 0.00039
Ra3 -0.00049 -0.00001 0.00089
Ra4 -0.00001 -0.00049 0.00023

I6 moved by 0.00664 -0.01345 0.00001; energy -296034.533388
In1 -0.01318 -0.04257 0.03579
In2 -0.00049 -0.00016 0.00103
In3 -0.00114 0.00074 -0.00025
In4 0.00113 -0.00027 0.00020
I1 -0.00018 0.00036 0.00023
I2 0.00017 0.00063 0.00046
I3 0.00061 0.00026 0.00007
I4 0.00321 0.00018 0.00030
I5 -0.00013 -0.00029 0.00017
I6 -0.00102 0.06546 -0.04059
I7 0.00070 -0.00347 0.00204
I8 0.00030 -0.00044 -0.00071
I9 0.00027 -0.00036 -0.00057
I10 0.00082 -0.00027 0.00037
I11 0.00140 0.00017 -0.00219
I12 0.00043 -0.00014 0.00030
I13 0.00384 -0.00669 -0.00453
I14 0.00013 -0.00009 0.00003
I15 -0.00019 -0.00049 -0.00008
I16 -0.00063 -0.00093 0.00067
I17 0.00016 -0.00055 0.00078
I18 -0.00231 -0.00088 0.00151
I19 0.00022 -0.00051 -0.00011
I20 -0.00010 -0.00009 0.00017
I21 -0.00034 -0.00144 0.00055
I22 -0.00039 -0.00205 -0.00113
I23 0.00068 -0.00060 0.00042
I24 0.00007 -0.00034 -0.00033
I25 0.00192 -0.00351 0.00463
I26 -0.00067 0.00022 -0.00019
Ho1 -0.00222 -0.00024 -0.00034
Ho2 -0.00007 0.00200 -0.00174
Ra1 0.00795 -0.00499 0.00186
Ra2 0.00012 0.00175 0.00084
Ra3 -0.00107 -0.00013 0.00033
Ra4 0.00003 -0.00027 0.00005

I6 moved by -0.00518 -0.00334 0.01367; energy -296034.533160
In1 -0.02117 -0.05816 0.05128
In2 0.00234 -0.00016 -0.00117
In3 -0.00133 0.00073 -0.00059
In4 0.00133 -0.00051 0.00057
I1 -0.00033 0.00027 0.00013
I2 0.00023 0.00085 -0.00009
I3 -0.00008 0.00012 -0.00080
I4 -0.00098 -0.00015 0.00008
I5 -0.00093 0.00020 0.00068
I6 0.02859 0.06919 -0.06891
I7 0.00009 -0.00164 0.00139
I8 0.00036 -0.00040 -0.00062
I9 0.00010 -0.00045 0.00032
I10 0.00023 -0.00037 0.00006
I11 -0.00510 -0.00035 0.00656
I12 0.00036 -0.00015 0.00034
I13 -0.00181 0.00313 0.00063
I14 -0.00035 0.00001 0.00023
I15 0.00012 -0.00034 0.00028
I16 -0.00058 -0.00092 0.00060
I17 0.00021 -0.00062 0.00183
I18 -0.00474 -0.00354 0.00310
I19 0.00018 -0.00053 -0.00005
I20 -0.00008 0.00004 0.00008
I21 0.00066 -0.00189 0.00023
I22 -0.00010 0.00011 -0.00073
I23 0.00053 -0.00046 0.00067
I24 0.00013 -0.00032 -0.00017
I25 0.00239 -0.00395 0.00299
I26 -0.00071 0.00022 -0.00022
Ho1 0.00069 -0.00167 0.00083
Ho2 -0.00013 0.00158 -0.00255
Ra1 0.00128 -0.00053 0.00248
Ra2 -0.00090 0.00096 0.00190
Ra3 -0.00036 0.00037 -0.00048
Ra4 -0.00013 -0.00069 -0.00084

I6 moved by 0.00518 0.00334 -0.01367; energy -296034.533172
In1 0.02017 0.06299 -0.05322
In2 -0.00066 -0.00151 0.00081
In3 -0.00081 0.00043 0.00086
In4 0.00093 -0.00025 -0.00095
I1 0.00004 0.00047 0.00041
I2 0.00048 0.00078 0.00083
I3 0.00060 -0.00006 0.00045
I4 0.00208 0.00014 0.00138
I5 0.00044 -0.00068 -0.00023
I6 -0.02857 -0.07255 0.06963
I7 -0.00085 0.00153 -0.00084
I8 0.00007 -0.00052 -0.00109
I9 0.00022 0.00008 -0.00093
I10 0.00107 -0.00020 0.00074
I11 0.00603 0.00028 -0.00755
I12 0.00028 0.00003 -0.00014
I13 0.00057 -0.00201 -0.00105
I14 0.00026 0.00015 0.00013
I15 0.00006 -0.00015 -0.00064
I16 -0.00058 -0.00045 0.00016
I17 0.00028 -0.00033 -0.00038
I18 0.00481 0.00408 -0.00261
I19 0.00030 -0.00035 -0.00033
I20 -0.00011 -0.00006 0.00030
I21 0.00036 0.00189 -0.00062
I22 0.00056 -0.00021 0.00016
I23 0.00058 -0.00045 0.00013
I24 0.00026 -0.00034 -0.00060
I25 -0.00206 0.00350 -0.00284
I26 -0.00087 0.00040 -0.00017
Ho1 -0.00400 0.00085 -0.00258
Ho2 -0.00059 0.00175 0.00082
Ra1 -0.00059 0.00084 -0.00217
Ra2 0.00033 0.00050 -0.00067
Ra3 -0.00122 -0.00052 0.00170
Ra4 0.00015 -0.00006 0.00113

I9 moved by 0.01500 0.00002 0.00000; energy -296034.533707
In1 -0.00126 0.00068 0.00036
In2 0.00586 -0.00482 0.01818
In3 -0.00154 0.00052 0.00039
In4 0.00095 -0.00073 -0.00025
I1 0.00013 0.00041 0.00034
I2 0.00034 0.00087 0.00040
I3 0.00029 0.00006 -0.00005
I4 0.00050 0.00017 0.00091
I5 0.00014 -0.00036 -0.00021
I6 0.00056 -0.00009 -0.00093
I7 -0.00112 0.00017 0.00052
I8 0.00169 0.00062 -0.00173
I9 -0.01676 0.00671 -0.01734
I10 0.00067 -0.00026 0.00044
I11 0.00039 -0.00003 -0.00037
I12 0.00019 0.00005 0.00010
I13 0.00015 -0.00020 -0.00354
I14 0.00107 0.00090 0.00364
I15 0.00293 0.00159 -0.00104
I16 -0.00062 -0.00248 0.00009
I17 0.00042 -0.00058 0.00061
I18 0.00022 0.00045 0.00014
I19 0.00043 0.00002 -0.00025
I20 0.00018 0.00016 0.00083
I21 0.00070 0.00007 -0.00021
I22 0.00030 0.00001 -0.00019
I23 0.00669 -0.00443 0.00094
I24 0.00049 -0.00058 -0.00052
I25 0.00021 -0.00030 0.00000
I26 -0.00089 0.00041 -0.00019
Ho1 -0.00165 -0.00052 -0.00134
Ho2 -0.00137 0.00190 -0.00142
Ra1 0.00117 -0.00009 -0.00006
Ra2 -0.00022 0.00022 0.00096
Ra3 -0.00069 0.00010 0.00073
Ra4 -0.00053 -0.00064 0.00009

I9 moved by -0.01500 -0.00002 0.00000; energy -296034.533703
In1 -0.00073 0.00072 -0.00009
In2 -0.00387 0.00306 -0.01823
In3 -0.00060 0.00063 -0.00012
In4 0.00130 -0.00003 -0.00012
I1 -0.00041 0.00032 0.00020
I2 0.00036 0.00077 0.00034
I3 0.00022 0.00000 -0.00030
I4 0.00059 -0.00017 0.00055
I5 -0.00064 -0.00012 0.00068
I6 0.00047 0.00013 -0.00078
I7 0.00034 -0.00024 0.00004
I8 -0.00129 -0.00158 0.00005
I9 0.01694 -0.00711 0.01645
I10 0.00062 -0.00032 0.00036
I11 0.00039 -0.00003 -0.00039
I12 0.00045 -0.00017 0.00010
I13 -0.00142 0.00133 0.00315
I14 -0.00116 -0.00075 -0.00329
I15 -0.00267 -0.00203 0.00064
I16 -0.00055 0.00111 0.00066
I17 0.00006 -0.00038 0.00084
I18 -0.00001 0.00020 0.00030
I19 0.00005 -0.00091 -0.00013
I20 -0.00035 -0.00017 -0.00044
I21 0.00030 -0.00011 -0.00016
I22 0.00016 -0.00013 -0.00040
I23 -0.00574 0.00363 -0.00017
I24 -0.00010 -0.00008 -0.00025
I25 0.00019 -0.00022 0.00020
I26 -0.00069 0.00020 -0.00021
Ho1 -0.00165 -0.00031 -0.00037
Ho2 0.00065 0.00142 -0.00031
Ra1 -0.00049 0.00040 0.00034
Ra2 -0.00034 0.00125 0.00026
Ra3 -0.00088 -0.00023 0.00049
Ra4 0.00053 -0.00011 0.00019

I9 moved by -0.00664 0.01345 -0.00001; energy -296034.533633
In1 -0.00093 0.00046 0.00019
In2 -0.00498 0.00727 -0.02987
In3 -0.00136 0.00012 0.00046
In4 0.00100 -0.00099 0.00008
I1 -0.00006 0.00039 0.00048
I2 0.00039 0.00085 0.00022
I3 0.00025 0.00002 -0.00031
I4 0.00073 -0.00001 0.00042
I5 -0.00055 -0.00010 0.00057
I6 0.00052 0.00026 -0.00102
I7 0.00041 0.00224 -0.00315
I8 0.00083 0.00007 -0.00077
I9 0.01383 -0.02240 0.02943
I10 0.00068 -0.00029 0.00032
I11 0.00040 -0.00007 -0.00049
I12 0.00040 0.00016 -0.00004
I13 -0.00190 0.00057 0.00280
I14 0.00042 -0.00045 -0.00030
I15 -0.00018 -0.00044 -0.00006
I16 -0.00144 0.00508 0.00122
I17 0.00011 -0.00039 0.00087
I18 0.00012 0.00035 0.00026
I19 0.00085 0.00260 -0.00036
I20 -0.00041 0.00035 -0.00032
I21 0.00038 -0.00005 -0.00015
I22 0.00025 0.00003 -0.00039
I23 -0.00557 0.00343 -0.00013
I24 -0.00007 -0.00028 -0.00042
I25 0.00015 -0.00018 0.00012
I26 -0.00077 0.00036 -0.00015
Ho1 -0.00172 -0.00038 -0.00018
Ho2 -0.00052 0.00024 -0.00070
Ra1 -0.00005 -0.00001 0.00004
Ra2 -0.00098 0.00136 0.00083
Ra3 -0.00076 -0.00011 0.00070
Ra4 0.00055 -0.00010 -0.00014

I9 moved by 0.00664 -0.01345 0.00001; energy -296034.533639
In1 -0.00106 0.00094 0.00008
In2 0.00682 -0.00925 0.02945
In3 -0.00078 0.00104 -0.00017
In4 0.00126 0.00024 -0.00046
I1 -0.00022 0.00033 0.00006
I2 0.00032 0.00079 0.00052
I3 0.00026 0.00004 -0.00004
I4 0.00036 0.00000 0.00104
I5 0.00005 -0.00038 -0.00011
I6 0.00050 -0.00022 -0.00068
I7 -0.00118 -0.00226 0.00366
I8 -0.00040 -0.00098 -0.00095
I9 -0.01356 0.02230 -0.02994
I10 0.00060 -0.00029 0.00048
I11 0.00038 0.00001 -0.00027
I12 0.00023 -0.00027 0.00024
I13 0.00062 0.00057 -0.00317
I14 -0.00050 0.00061 0.00070
I15 0.00034 -0.00006 -0.00030
I16 0.00033 -0.00665 -0.00051
I17 0.00038 -0.00057 0.00059
I18 0.00008 0.00029 0.00018
I19 -0.00035 -0.00338 -0.00001
I20 0.00024 -0.00036 0.00070
I21 0.00062 0.00001 -0.00023
I22 0.00022 -0.00015 -0.00019
I23 0.00650 -0.00427 0.00090
I24 0.00047 -0.00039 -0.00035
I25 0.00024 -0.00034 0.00009
I26 -0.00081 0.00025 -0.00025
Ho1 -0.00158 -0.00045 -0.00154
Ho2 -0.00018 0.00310 -0.00102
Ra1 0.00073 0.00031 0.00023
Ra2 0.00042 0.00011 0.00038
Ra3 -0.00081 -0.00002 0.00052
Ra4 -0.00055 -0.00065 0.00042

I9 moved by -0.00518 -0.00334 0.01367; energy -296034.533079
In1 -0.00030 0.00026 -0.00153
In2 0.01681 -0.02209 0.09223
In3 -0.00119 0.00068 0.00177
In4 0.00123 0.00030 -0.00174
I1 -0.00032 0.00041 0.00051
I2 0.00033 0.00058 0.00085
I3 0.00042 0.00001 0.00036
I4 0.00034 0.00006 0.00133
I5 -0.00139 0.00034 0.00215
I6 0.00021 0.00014 -0.00023
I7 -0.00045 -0.00226 0.00380
I8 -0.00139 -0.00147 -0.00072
I9 -0.01032 0.02417 -0.10696
I10 0.00062 -0.00020 0.00070
I11 0.00014 0.00028 0.00015
I12 0.00030 0.00008 -0.00023
I13 -0.00308 0.00161 0.00694
I14 0.00031 -0.00010 0.00181
I15 -0.00208 -0.00127 -0.00031
I16 -0.00097 -0.00093 -0.00020
I17 0.00026 -0.00055 0.00060
I18 0.00000 0.00023 -0.00034
I19 0.00032 -0.00140 -0.00091
I20 0.00064 -0.00018 0.00215
I21 0.00030 0.00018 0.00021
I22 0.00028 -0.00018 0.00039
I23 0.00038 -0.00031 -0.00005
I24 0.00038 -0.00035 -0.00080
I25 0.00021 -0.00023 0.00069
I26 -0.00090 0.00031 0.00011
Ho1 -0.00146 -0.00047 -0.00262
Ho2 0.00050 0.00249 0.00004
Ra1 -0.00032 -0.00107 -0.00065
Ra2 0.00116 0.00172 0.00014
Ra3 -0.00062 0.00001 0.00010
Ra4 -0.00031 -0.00081 0.00029

I9 moved by 0.00518 0.00334 -0.01367; energy -296034.533066
In1 -0.00170 0.00114 0.00181
In2 -0.01661 0.02147 -0.09745
In3 -0.00094 0.00049 -0.00147
In4 0.00103 -0.00105 0.00137
I1 0.00003 0.00032 0.00004
I2 0.00038 0.00106 -0.00011
I3 0.00010 0.00005 -0.00072
I4 0.00075 -0.00007 0.00013
I5 0.00086 -0.00079 -0.00165
I6 0.00083 -0.00011 -0.00148
I7 -0.00034 0.00228 -0.00333
I8 0.00177 0.00051 -0.00099
I9 0.01204 -0.02562 0.11139
I10 0.00067 -0.00038 0.00010
I11 0.00065 -0.00034 -0.00091
I12 0.00034 -0.00020 0.00042
I13 0.00191 -0.00053 -0.00752
I14 -0.00042 0.00027 -0.00147
I15 0.00230 0.00080 -0.00005
I16 -0.00019 -0.00040 0.00095
I17 0.00022 -0.00041 0.00085
I18 0.00020 0.00041 0.00079
I19 0.00015 0.00049 0.00054
I20 -0.00079 0.00017 -0.00175
I21 0.00071 -0.00022 -0.00059
I22 0.00018 0.00006 -0.00098
I23 0.00075 -0.00062 0.00085
I24 0.00002 -0.00032 0.00002
I25 0.00018 -0.00030 -0.00049
I26 -0.00067 0.00031 -0.00051
Ho1 -0.00184 -0.00036 0.00089
Ho2 -0.00122 0.00084 -0.00177
Ra1 0.00101 0.00138 0.00093
Ra2 -0.00174 -0.00027 0.00106
Ra3 -0.00094 -0.00015 0.00114
Ra4 0.00034 0.00005 0.00002

I10 moved by 0.01500 0.00002 0.00000; energy -296034.533266
In1 -0.00241 0.00151 0.00216
In2 0.00069 -0.00124 -0.00017
In3 -0.00134 0.00059 0.00018
In4 -0.00131 0.00180 0.00105
I1 0.00016 -0.00073 -0.00040
I2 0.00717 0.00456 0.00050
I3 -0.00051 -0.00278 0.00036
I4 0.00397 -0.00316 -0.00376
I5 0.00085 -0.00078 0.00365
I6 0.00131 0.00022 -0.00096
I7 -0.00027 0.00012 0.00013
I8 0.00040 -0.00051 -0.00085
I9 0.00018 -0.00012 -0.00031
I10 -0.07564 0.02652 -0.01043
I11 0.00569 -0.00322 -0.00014
I12 0.00032 -0.00006 0.00007
I13 -0.00033 0.00097 -0.00017
I14 -0.00034 0.00056 0.00057
I15 -0.00010 -0.00030 -0.00032
I16 -0.00048 -0.00062 0.00057
I17 0.00023 -0.00054 0.00123
I18 -0.00015 0.00001 0.00478
I19 0.00032 -0.00043 -0.00021
I20 0.00277 -0.00012 -0.00271
I21 0.00052 -0.00035 -0.00046
I22 0.00645 -0.00420 0.00100
I23 0.00077 -0.00062 0.00081
I24 0.00014 -0.00026 -0.00042
I25 0.00102 -0.00006 -0.00029
I26 -0.00027 -0.00017 -0.00054
Ho1 0.04675 -0.01772 0.00685
Ho2 0.00019 0.00159 -0.00219
Ra1 0.00227 -0.00119 -0.00032
Ra2 0.00297 0.00030 0.00085
Ra3 -0.00095 0.00089 0.00005
Ra4 -0.00104 -0.00048 -0.00012

I10 moved by -0.01500 -0.00002 0.00000; energy -296034.533232
In1 0.00042 -0.00013 -0.00190
In2 0.00099 -0.00044 -0.00018
In3 -0.00080 0.00057 0.00010
In4 0.00356 -0.00254 -0.00140
I1 -0.00046 0.00146 0.00093
I2 -0.00662 -0.00300 0.00023
I3 0.00105 0.00283 -0.00071
I4 -0.00292 0.00320 0.00528
I5 -0.00133 0.00030 -0.00322
I6 -0.00027 -0.00018 -0.00074
I7 -0.00051 -0.00018 0.00041
I8 0.00003 -0.00042 -0.00086
I9 0.00013 -0.00024 -0.00030
I10 0.07986 -0.02831 0.01194
I11 -0.00497 0.00319 -0.00062
I12 0.00032 -0.00006 0.00013
I13 -0.00093 0.00016 -0.00024
I14 0.00025 -0.00040 -0.00020
I15 0.00027 -0.00019 -0.00005
I16 -0.00068 -0.00074 0.00017
I17 0.00026 -0.00042 0.00021
I18 0.00032 0.00063 -0.00438
I19 0.00016 -0.00045 -0.00017
I20 -0.00291 0.00011 0.00300
I21 0.00049 0.00033 0.00009
I22 -0.00581 0.00394 -0.00155
I23 0.00034 -0.00029 -0.00001
I24 0.00026 -0.00041 -0.00035
I25 -0.00064 -0.00045 0.00050
I26 -0.00130 0.00078 0.00013
Ho1 -0.05286 0.01828 -0.00934
Ho2 -0.00092 0.00174 0.00049
Ra1 -0.00157 0.00149 0.00058
Ra2 -0.00363 0.00110 0.00047
Ra3 -0.00062 -0.00102 0.00118
Ra4 0.00104 -0.00028 0.00042

I10 moved by -0.00664 0.01345 -0.00001; energy -296034.533331
In1 -0.00094 -0.00040 -0.00161
In2 0.00071 -0.00108 -0.00052
In3 -0.00088 0.00050 -0.00004
In4 0.00367 -0.00247 -0.00156
I1 -0.00098 0.00284 0.00184
I2 0.00097 -0.00146 0.00085
I3 -0.00225 0.00649 -0.00251
I4 -0.00358 0.00187 0.00474
I5 -0.00098 -0.00055 -0.00212
I6 0.00040 0.00002 -0.00078
I7 -0.00009 -0.00004 0.00016
I8 0.00009 -0.00041 -0.00085
I9 0.00017 -0.00019 -0.00019
I10 0.06058 -0.04424 0.00250
I11 -0.00328 0.00259 -0.00051
I12 0.00033 -0.00006 0.00017
I13 -0.00012 0.00124 0.00010
I14 -0.00015 0.00039 0.00046
I15 0.00013 -0.00014 -0.00029
I16 -0.00069 -0.00075 0.00017
I17 0.00023 -0.00045 0.00038
I18 -0.00001 -0.00036 -0.00326
I19 0.00018 -0.00044 -0.00016
I20 -0.00160 -0.00005 0.00164
I21 0.00085 0.00141 0.00017
I22 -0.00570 0.00383 -0.00153
I23 0.00038 -0.00031 0.00020
I24 0.00022 -0.00038 -0.00032
I25 0.00001 -0.00032 0.00021
I26 -0.00122 0.00090 0.00017
Ho1 -0.04260 0.01962 -0.00785
Ho2 -0.00076 0.00179 0.00014
Ra1 -0.00074 0.01051 0.00633
Ra2 -0.00280 0.00130 0.00199
Ra3 -0.00029 -0.00091 0.00173
Ra4 0.00076 -0.00034 0.00019

I10 moved by 0.00664 -0.01345 0.00001; energy -296034.533355
In1 -0.00103 0.00181 0.00189
In2 0.00097 -0.00061 0.00016
In3 -0.00126 0.00066 0.00032
In4 -0.00145 0.00172 0.00121
I1 0.00070 -0.00218 -0.00136
I2 -0.00021 0.00311 -0.00010
I3 0.00269 -0.00628 0.00211
I4 0.00461 -0.00186 -0.00324
I5 0.00050 0.00006 0.00258
I6 0.00062 0.00001 -0.00093
I7 -0.00068 -0.00003 0.00038
I8 0.00034 -0.00052 -0.00086
I9 0.00014 -0.00017 -0.00041
I10 -0.05750 0.04285 -0.00150
I11 0.00405 -0.00263 -0.00024
I12 0.00031 -0.00006 0.00003
I13 -0.00113 -0.00011 -0.00050
I14 0.00007 -0.00023 -0.00010
I15 0.00005 -0.00035 -0.00007
I16 -0.00046 -0.00061 0.00058
I17 0.00026 -0.00051 0.00106
I18 0.00019 0.00102 0.00365
I19 0.00030 -0.00044 -0.00022
I20 0.00143 0.00005 -0.00128
I21 0.00014 -0.00150 -0.00054
I22 0.00637 -0.00407 0.00099
I23 0.00073 -0.00061 0.00060
I24 0.00018 -0.00029 -0.00045
I25 0.00037 -0.00020 -0.00001
I26 -0.00034 -0.00029 -0.00058
Ho1 0.03731 -0.01999 0.00561
Ho2 0.00004 0.00154 -0.00184
Ra1 0.00151 -0.00983 -0.00574
Ra2 0.00223 0.00012 -0.00076
Ra3 -0.00128 0.00079 -0.00051
Ra4 -0.00075 -0.00042 0.00010

I10 moved by -0.00518 -0.00334 0.01367; energy -296034.533656
In1 -0.00041 0.00070 0.00103
In2 0.00099 -0.00062 -0.00082
In3 -0.00084 0.00055 -0.00063
In4 0.00219 -0.00112 -0.00030
I1 -0.00040 0.00149 0.00116
I2 -0.00205 0.00046 -0.00116
I3 0.00182 -0.00232 -0.00037
I4 -0.00396 0.00321 0.00270
I5 0.00254 -0.00086 0.00236
I6 0.00032 0.00003 -0.00109
I7 -0.00078 -0.00006 0.00051
I8 0.00018 -0.00034 -0.00064
I9 0.00017 -0.00026 -0.00002
I10 0.01106 -0.00490 -0.02295
I11 0.00016 -0.00003 -0.00022
I12 0.00035 0.00001 0.00035
I13 -0.00071 0.00041 0.00007
I14 -0.00013 0.00011 0.00027
I15 0.00028 -0.00040 0.00044
I16 -0.00038 -0.00057 0.00082
I17 0.00022 -0.00056 0.00151
I18 0.00244 -0.00014 0.00989
I19 0.00009 -0.00051 -0.00006
I20 -0.00316 0.00002 0.00335
I21 0.00029 -0.00065 -0.00034
I22 -0.00060 0.00048 -0.00089
I23 0.00069 -0.00074 0.00103
I24 -0.00007 -0.00026 -0.00011
I25 0.00011 -0.00019 -0.00017
I26 -0.00111 0.00048 0.00004
Ho1 -0.00736 0.00009 0.00215
Ho2 -0.00012 0.00158 -0.00272
Ra1 -0.00004 0.00386 0.00426
Ra2 -0.00097 0.00140 0.00148
Ra3 -0.00084 0.00016 -0.00024
Ra4 0.00004 -0.00048 -0.00065

I10 moved by 0.00518 0.00334 -0.01367; energy -296034.533651
In1 -0.00159 0.00072 -0.00073
In2 0.00070 -0.00105 0.00046
In3 -0.00131 0.00061 0.00091
In4 0.00006 0.00036 -0.00005
I1 0.00012 -0.00078 -0.00064
I2 0.00277 0.00119 0.00188
I3 -0.00131 0.00236 0.00004
I4 0.00498 -0.00316 -0.00121
I5 -0.00308 0.00039 -0.00194
I6 0.00071 0.00001 -0.00063
I7 -0.00001 0.00000 0.00003
I8 0.00025 -0.00058 -0.00107
I9 0.00014 -0.00009 -0.00058
I10 -0.01006 0.00450 0.02343
I11 0.00068 -0.00005 -0.00054
I12 0.00029 -0.00013 -0.00015
I13 -0.00056 0.00072 -0.00047
I14 0.00004 0.00005 0.00009
I15 -0.00010 -0.00009 -0.00080
I16 -0.00077 -0.00079 -0.00006
I17 0.00027 -0.00040 -0.00005
I18 -0.00214 0.00077 -0.00920
I19 0.00039 -0.00037 -0.00032
I20 0.00309 -0.00003 -0.00309
I21 0.00072 0.00060 -0.00004
I22 0.00105 -0.00060 0.00030
I23 0.00042 -0.00017 -0.00022
I24 0.00047 -0.00041 -0.00066
I25 0.00028 -0.00033 0.00038
I26 -0.00046 0.00013 -0.00044
Ho1 0.00432 -0.00103 -0.00389
Ho2 -0.00059 0.00174 0.00099
Ra1 0.00075 -0.00349 -0.00397
Ra2 0.00025 -0.00004 -0.00007
Ra3 -0.00073 -0.00030 0.00144
Ra4 -0.00003 -0.00027 0.00094

I11 moved by 0.01500 0.00002 0.00000; energy -296034.533340
In1 0.00913 -0.01014 -0.01666
In2 0.00024 -0.00067 0.00029
In3 -0.00084 0.00045 0.00029
In4 0.00099 -0.00036 0.00023
I1 -0.00022 0.00047 0.00016
I2 0.00030 -0.00204 0.00160
I3 0.00917 0.00402 0.00170
I4 0.00160 -0.00026 0.00344
I5 0.00330 -0.00261 -0.00364
I6 0.00317 0.00017 -0.00589
I7 -0.00030 -0.00007 0.00028
I8 0.00016 -0.00043 -0.00091
I9 0.00016 -0.00017 -0.00058
I10 0.00601 -0.00175 0.00179
I11 -0.06623 0.03022 0.00791
I12 0.00026 -0.00006 -0.00002
I13 -0.00031 0.00035 -0.00048
I14 0.00014 0.00006 0.00020
I15 0.00006 -0.00023 -0.00033
I16 -0.00058 -0.00056 0.00014
I17 -0.00025 -0.00069 0.00257
I18 0.00060 0.00049 0.00022
I19 0.00025 -0.00041 -0.00023
I20 0.00234 0.00172 0.00184
I21 0.00085 -0.00076 -0.00102
I22 0.00040 -0.00038 -0.00006
I23 0.00050 -0.00038 0.00016
I24 0.00023 -0.00037 -0.00034
I25 0.00844 -0.00476 -0.00226
I26 -0.00081 0.00035 -0.00023
Ho1 0.02500 -0.01324 0.00797
Ho2 -0.00043 0.00163 -0.00042
Ra1 -0.00237 -0.00081 -0.00031
Ra2 -0.00061 0.00196 -0.00020
Ra3 -0.00079 -0.00084 0.00171
Ra4 0.00046 0.00010 0.00113

I11 moved by -0.01500 -0.00002 0.00000; energy -296034.533337
In1 -0.01121 0.01196 0.01755
In2 0.00144 -0.00101 -0.00065
In3 -0.00130 0.00070 -0.00001
In4 0.00127 -0.00040 -0.00058
I1 -0.00007 0.00025 0.00038
I2 0.00040 0.00367 -0.00085
I3 -0.00843 -0.00386 -0.00201
I4 -0.00051 0.00025 -0.00196
I5 -0.00368 0.00207 0.00400
I6 -0.00214 -0.00015 0.00422
I7 -0.00048 0.00001 0.00026
I8 0.00026 -0.00049 -0.00080
I9 0.00016 -0.00019 -0.00003
I10 -0.00465 0.00116 -0.00098
I11 0.06531 -0.02974 -0.00984
I12 0.00038 -0.00006 0.00022
I13 -0.00094 0.00078 0.00008
I14 -0.00022 0.00011 0.00017
I15 0.00011 -0.00026 -0.00003
I16 -0.00057 -0.00080 0.00061
I17 0.00075 -0.00027 -0.00107
I18 -0.00040 0.00015 0.00023
I19 0.00023 -0.00047 -0.00015
I20 -0.00258 -0.00178 -0.00153
I21 0.00017 0.00069 0.00062
I22 0.00006 0.00025 -0.00053
I23 0.00061 -0.00054 0.00064
I24 0.00017 -0.00030 -0.00042
I25 -0.00822 0.00434 0.00250
I26 -0.00077 0.00027 -0.00017
Ho1 -0.02672 0.01145 -0.00915
Ho2 -0.00028 0.00169 -0.00131
Ra1 0.00304 0.00113 0.00058
Ra2 0.00003 -0.00049 0.00141
Ra3 -0.00076 0.00070 -0.00051
Ra4 -0.00043 -0.00086 -0.00084

I11 moved by -0.00664 0.01345 -0.00001; energy -296034.533340
In1 -0.01648 0.01959 0.02839
In2 0.00134 -0.00123 -0.00091
In3 -0.00140 0.00073 -0.00011
In4 0.00102 -0.00091 -0.00042
I1 0.00039 0.00135 0.00014
I2 -0.00172 0.00660 -0.00227
I3 -0.00159 -0.00228 -0.00080
I4 -0.00030 -0.00023 -0.00161
I5 -0.00480 0.00225 0.00444
I6 -0.00063 -0.00024 0.00101
I7 -0.00048 0.00004 0.00030
I8 0.00034 -0.00051 -0.00077
I9 0.00016 -0.00022 0.00012
I10 -0.00457 0.00153 -0.00100
I11 0.05608 -0.04515 -0.02536
I12 0.00041 -0.00006 0.00024
I13 -0.00100 0.00088 0.00019
I14 -0.00017 0.00021 0.00025
I15 0.00016 -0.00022 0.00006
I16 -0.00060 -0.00080 0.00062
I17 0.00023 -0.00066 -0.00182
I18 -0.00036 0.00026 0.00044
I19 0.00026 -0.00046 -0.00017
I20 0.00062 0.00012 0.00037
I21 -0.00035 0.00446 0.00409
I22 -0.00004 0.00013 -0.00056
I23 0.00058 -0.00052 0.00072
I24 0.00017 -0.00031 -0.00033
I25 -0.00797 0.00352 0.00282
I26 -0.00078 0.00023 -0.00024
Ho1 -0.02046 0.00960 -0.00644
Ho2 -0.00026 0.00163 -0.00183
Ra1 0.00245 0.00147 -0.00009
Ra2 0.00087 -0.00100 0.00160
Ra3 -0.00044 0.00133 0.00000
Ra4 -0.00066 -0.00113 -0.00104

I11 moved by 0.00664 -0.01345 0.00001; energy -296034.533345
In1 0.01378 -0.01763 -0.02664
In2 0.00034 -0.00046 0.00055
In3 -0.00074 0.00044 0.00039
In4 0.00123 0.00015 0.00007
I1 -0.00067 -0.00059 0.00039
I2 0.00249 -0.00511 0.00307
I3 0.00205 0.00234 0.00043
I4 0.00138 0.00023 0.00307
I5 0.00444 -0.00278 -0.00409
I6 0.00168 0.00028 -0.00275
I7 -0.00030 -0.00011 0.00024
I8 0.00008 -0.00041 -0.00094
I9 0.00016 -0.00014 -0.00072
I10 0.00591 -0.00214 0.00180
I11 -0.05599 0.04503 0.02271
I12 0.00023 -0.00006 -0.00004
I13 -0.00026 0.00025 -0.00058
I14 0.00009 -0.00004 0.00012
I15 0.00002 -0.00026 -0.00042
I16 -0.00056 -0.00056 0.00013
I17 0.00027 -0.00032 0.00331
I18 0.00057 0.00039 0.00001
I19 0.00022 -0.00042 -0.00021
I20 -0.00079 -0.00011 0.00002
I21 0.00137 -0.00446 -0.00441
I22 0.00050 -0.00026 -0.00003
I23 0.00053 -0.00040 0.00008
I24 0.00023 -0.00036 -0.00044
I25 0.00818 -0.00397 -0.00258
I26 -0.00080 0.00038 -0.00016
Ho1 0.01844 -0.01084 0.00510
Ho2 -0.00045 0.00169 0.00008
Ra1 -0.00177 -0.00116 0.00036
Ra2 -0.00144 0.00246 -0.00041
Ra3 -0.00109 -0.00147 0.00120
Ra4 0.00068 0.00038 0.00134

I11 moved by -0.00518 -0.00334 0.01367; energy -296034.533366
In1 -0.02164 0.02528 0.03932
In2 0.00135 -0.00083 -0.00117
In3 -0.00123 0.00076 -0.00043
In4 0.00149 -0.00073 0.00073
I1 -0.00048 -0.00030 0.00022
I2 0.00095 0.00035 -0.00046
I3 -0.00351 -0.00114 -0.00227
I4 0.00253 -0.00068 0.00183
I5 -0.00526 0.00267 0.00371
I6 -0.00444 -0.00011 0.00660
I7 -0.00055 -0.00006 0.00036
I8 0.00025 -0.00041 -0.00067
I9 0.00017 -0.00028 0.00023
I10 -0.00029 -0.00010 0.00035
I11 0.02516 -0.02379 -0.06402
I12 0.00041 -0.00006 0.00033
I13 -0.00097 0.00076 0.00018
I14 -0.00017 0.00015 0.00029
I15 0.00022 -0.00021 0.00033
I16 -0.00058 -0.00087 0.00078
I17 0.00223 -0.00285 0.01142
I18 -0.00046 0.00004 0.00116
I19 0.00011 -0.00050 -0.00008
I20 0.00048 0.00037 0.00002
I21 -0.00040 0.00239 0.00168
I22 0.00026 0.00019 -0.00081
I23 0.00051 -0.00047 0.00071
I24 0.00014 -0.00039 0.00009
I25 -0.00219 0.00145 0.00035
I26 -0.00084 0.00035 -0.00026
Ho1 0.00451 -0.00276 0.00383
Ho2 0.00007 0.00162 -0.00280
Ra1 0.00195 -0.00011 0.00081
Ra2 0.00016 0.00032 0.00061
Ra3 0.00039 0.00105 -0.00134
Ra4 -0.00031 -0.00110 -0.00157

I11 moved by 0.00518 0.00334 -0.01367; energy -296034.533387
In1 0.01867 -0.02239 -0.03761
In2 0.00034 -0.00085 0.00081
In3 -0.00091 0.00040 0.00071
In4 0.00076 -0.00003 -0.00111
I1 0.00020 0.00105 0.00032
I2 -0.00026 0.00132 0.00117
I3 0.00401 0.00119 0.00193
I4 -0.00140 0.00066 -0.00034
I5 0.00490 -0.00323 -0.00333
I6 0.00534 0.00011 -0.00811
I7 -0.00023 0.00000 0.00018
I8 0.00018 -0.00052 -0.00104
I9 0.00015 -0.00008 -0.00083
I10 0.00153 -0.00046 0.00043
I11 -0.02316 0.02209 0.06205
I12 0.00023 -0.00006 -0.00013
I13 -0.00029 0.00038 -0.00058
I14 0.00008 0.00001 0.00008
I15 -0.00005 -0.00028 -0.00070
I16 -0.00058 -0.00049 -0.00003
I17 -0.00184 0.00198 -0.01030
I18 0.00066 0.00060 -0.00072
I19 0.00037 -0.00038 -0.00030
I20 -0.00065 -0.00038 0.00037
I21 0.00141 -0.00240 -0.00204
I22 0.00020 -0.00031 0.00023
I23 0.00060 -0.00044 0.00009
I24 0.00026 -0.00028 -0.00086
I25 0.00257 -0.00196 -0.00015
I26 -0.00074 0.00026 -0.00013
Ho1 -0.00792 0.00203 -0.00567
Ho2 -0.00079 0.00171 0.00109
Ra1 -0.00126 0.00042 -0.00050
Ra2 -0.00072 0.00115 0.00063
Ra3 -0.00196 -0.00120 0.00257
Ra4 0.00033 0.00036 0.00187

I12 moved by 0.01500 0.00002 0.00000; energy -296034.533412
In1 -0.00112 0.00063 -0.00024
In2 0.00071 -0.00097 0.00007
In3 0.03723 -0.03579 0.02917
In4 0.00043 -0.00055 -0.00005
I1 0.00026 0.00057 0.00034
I2 0.00039 0.00083 0.00048
I3 0.00029 0.00009 -0.00014
I4 0.00050 0.00005 0.00075
I5 -0.00049 -0.00012 0.00023
I6 0.00057 -0.00008 -0.00082
I7 -0.00032 -0.00003 0.00020
I8 0.00397 -0.00115 0.00406
I9 0.00002 -0.00015 -0.00037
I10 0.00064 -0.00028 0.00043
I11 0.00033 0.00004 -0.00029
I12 -0.05652 0.03920 -0.03569
I13 -0.00037 0.00052 -0.00011
I14 0.00022 0.00020 0.00001
I15 0.00061 -0.00412 0.00042
I16 0.00464 0.00238 0.00024
I17 0.00047 -0.00055 0.00056
I18 0.00061 -0.00017 -0.00007
I19 0.00028 0.00025 -0.00024
I20 -0.00006 -0.00001 0.00015
I21 0.00064 0.00005 -0.00004
I22 0.00033 -0.00006 -0.00033
I23 0.00058 -0.00067 0.00039
I24 0.00720 -0.00562 -0.00124
I25 0.00027 -0.00030 0.00018
I26 -0.00045 0.00033 -0.00127
Ho1 -0.00165 -0.00051 -0.00112
Ho2 -0.00145 0.00308 -0.00164
Ra1 0.00017 0.00002 0.00026
Ra2 -0.00031 0.00118 0.00036
Ra3 -0.00102 -0.00064 0.00113
Ra4 0.00241 0.00232 0.00427

I12 moved by -0.01500 -0.00002 0.00000; energy -296034.533406
In1 -0.00088 0.00077 0.00052
In2 0.00099 -0.00071 -0.00043
In3 -0.03853 0.03540 -0.02775
In4 0.00182 -0.00021 -0.00030
I1 -0.00055 0.00016 0.00020
I2 0.00032 0.00081 0.00026
I3 0.00022 -0.00003 -0.00022
I4 0.00059 -0.00006 0.00071
I5 0.00000 -0.00036 0.00021
I6 0.00046 0.00012 -0.00089
I7 -0.00046 -0.00003 0.00034
I8 -0.00347 0.00023 -0.00567
I9 0.00029 -0.00021 -0.00023
I10 0.00064 -0.00030 0.00036
I11 0.00045 -0.00010 -0.00047
I12 0.05633 -0.03763 0.03474
I13 -0.00091 0.00062 -0.00029
I14 -0.00030 -0.00003 0.00035
I15 -0.00042 0.00367 -0.00078
I16 -0.00597 -0.00385 0.00052
I17 0.00002 -0.00041 0.00090
I18 -0.00040 0.00081 0.00051
I19 0.00021 -0.00111 -0.00016
I20 -0.00012 -0.00001 0.00022
I21 0.00037 -0.00009 -0.00034
I22 0.00013 -0.00006 -0.00026
I23 0.00053 -0.00026 0.00042
I24 -0.00667 0.00486 0.00043
I25 0.00012 -0.00022 0.00002
I26 -0.00112 0.00029 0.00087
Ho1 -0.00165 -0.00032 -0.00060
Ho2 0.00072 0.00024 -0.00010
Ra1 0.00051 0.00029 0.00003
Ra2 -0.00026 0.00028 0.00087
Ra3 -0.00055 0.00051 0.00009
Ra4 -0.00245 -0.00308 -0.00401

I12 moved by -0.00664 0.01345 -0.00001; energy -296034.533197
In1 -0.00087 0.00071 0.00040
In2 0.00091 -0.00116 -0.00066
In3 -0.04596 0.04750 -0.03401
In4 0.00147 -0.00018 -0.00039
I1 -0.00045 0.00019 0.00018
I2 0.00035 0.00082 0.00034
I3 0.00024 0.00000 -0.00022
I4 0.00060 0.00000 0.00082
I5 0.00051 -0.00015 0.00049
I6 0.00046 0.00013 -0.00095
I7 -0.00044 0.00011 0.00024
I8 -0.00153 -0.00064 -0.00311
I9 0.00031 0.00007 -0.00004
I10 0.00064 -0.00030 0.00045
I11 0.00042 -0.00007 -0.00042
I12 0.05848 -0.06473 0.03570
I13 -0.00109 0.00087 -0.00032
I14 -0.00003 0.00007 0.00030
I15 -0.00208 0.00722 -0.00170
I16 -0.00077 -0.00111 0.00022
I17 -0.00011 0.00021 0.00047
I18 -0.00051 0.00088 0.00064
I19 -0.00063 0.00260 -0.00316
I20 -0.00053 0.00004 0.00051
I21 0.00041 -0.00004 -0.00023
I22 0.00018 -0.00007 -0.00030
I23 0.00038 0.00038 0.00012
I24 -0.00777 0.00491 0.00023
I25 0.00011 -0.00022 0.00003
I26 -0.00100 -0.00012 0.00023
Ho1 -0.00167 -0.00045 -0.00102
Ho2 0.00142 -0.00093 0.00048
Ra1 0.00060 0.00048 -0.00006
Ra2 -0.00033 0.00016 0.00064
Ra3 -0.00165 0.00027 0.00067
Ra4 -0.00005 0.00252 0.00346

I12 moved by 0.00664 -0.01345 0.00001; energy -296034.533188
In1 -0.00112 0.00070 -0.00012
In2 0.00078 -0.00053 0.00031
In3 0.04636 -0.04856 0.03650
In4 0.00079 -0.00057 0.00002
I1 0.00016 0.00054 0.00035
I2 0.00036 0.00082 0.00040
I3 0.00028 0.00006 -0.00014
I4 0.00048 -0.00001 0.00063
I5 -0.00100 -0.00032 -0.00003
I6 0.00057 -0.00009 -0.00076
I7 -0.00034 -0.00017 0.00030
I8 0.00198 -0.00026 0.00142
I9 0.00000 -0.00043 -0.00057
I10 0.00065 -0.00028 0.00035
I11 0.00037 0.00001 -0.00034
I12 -0.06058 0.06664 -0.03784
I13 -0.00019 0.00027 -0.00009
I14 -0.00006 0.00010 0.00007
I15 0.00218 -0.00747 0.00131
I16 -0.00035 -0.00023 0.00053
I17 0.00059 -0.00117 0.00097
I18 0.00072 -0.00025 -0.00020
I19 0.00111 -0.00360 0.00286
I20 0.00034 -0.00006 -0.00014
I21 0.00059 -0.00001 -0.00015
I22 0.00028 -0.00005 -0.00029
I23 0.00073 -0.00130 0.00068
I24 0.00838 -0.00568 -0.00106
I25 0.00028 -0.00030 0.00017
I26 -0.00057 0.00074 -0.00065
Ho1 -0.00163 -0.00038 -0.00070
Ho2 -0.00215 0.00426 -0.00222
Ra1 0.00008 -0.00017 0.00034
Ra2 -0.00024 0.00131 0.00058
Ra3 0.00009 -0.00042 0.00055
Ra4 0.00010 -0.00314 -0.00299

I12 moved by -0.00518 -0.00334 0.01367; energy -296034.533631
In1 -0.00104 0.00083 -0.00051
In2 0.00111 -0.00079 0.00054
In3 0.01962 -0.02029 0.01999
In4 0.00206 -0.00103 -0.00102
I1 -0.00012 0.00041 0.00034
I2 0.00043 0.00084 0.00061
I3 0.00027 -0.00013 0.00009
I4 0.00057 -0.00002 0.00096
I5 -0.00010 -0.00013 0.00054
I6 0.00047 -0.00018 -0.00068
I7 -0.00042 -0.00009 0.00012
I8 0.00314 -0.00067 0.00044
I9 0.00018 -0.00040 -0.00069
I10 0.00062 -0.00023 0.00062
I11 0.00030 0.00003 -0.00021
I12 -0.02110 0.02023 -0.03243
I13 -0.00064 0.00051 -0.00002
I14 -0.00045 0.00001 0.00017
I15 0.00050 -0.00209 -0.00026
I16 -0.00326 -0.00186 -0.00021
I17 0.00031 -0.00006 0.00008
I18 -0.00013 0.00050 0.00050
I19 0.00112 -0.00305 0.00086
I20 -0.00028 0.00002 0.00024
I21 0.00052 0.00008 -0.00024
I22 0.00018 0.00004 0.00027
I23 0.00049 -0.00022 0.00005
I24 -0.00343 0.00195 -0.00032
I25 0.00024 -0.00031 0.00029
I26 -0.00177 0.00051 0.00261
Ho1 -0.00155 -0.00046 -0.00169
Ho2 0.00054 0.00101 0.00033
Ra1 0.00037 0.00010 -0.00051
Ra2 -0.00031 0.00063 -0.00001
Ra3 0.00003 0.00027 0.00105
Ra4 0.00156 0.00403 0.00810

I12 moved by 0.00518 0.00334 -0.01367; energy -296034.533630
In1 -0.00095 0.00057 0.00080
In2 0.00058 -0.00090 -0.00093
In3 -0.02132 0.02126 -0.01987
In4 0.00021 0.00027 0.00067
I1 -0.00017 0.00032 0.00019
I2 0.00028 0.00080 0.00012
I3 0.00024 0.00019 -0.00046
I4 0.00052 0.00001 0.00049
I5 -0.00039 -0.00034 -0.00009
I6 0.00056 0.00022 -0.00103
I7 -0.00036 0.00003 0.00042
I8 -0.00270 -0.00024 -0.00216
I9 0.00013 0.00004 0.00010
I10 0.00067 -0.00035 0.00017
I11 0.00048 -0.00009 -0.00056
I12 0.02128 -0.02031 0.03261
I13 -0.00062 0.00063 -0.00038
I14 0.00038 0.00016 0.00020
I15 -0.00031 0.00163 -0.00009
I16 0.00207 0.00049 0.00094
I17 0.00018 -0.00089 0.00137
I18 0.00033 0.00015 -0.00006
I19 -0.00064 0.00214 -0.00124
I20 0.00010 -0.00003 0.00013
I21 0.00049 -0.00013 -0.00014
I22 0.00027 -0.00016 -0.00086
I23 0.00062 -0.00069 0.00075
I24 0.00381 -0.00261 -0.00043
I25 0.00015 -0.00021 -0.00009
I26 0.00018 0.00011 -0.00292
Ho1 -0.00174 -0.00037 -0.00003
Ho2 -0.00127 0.00229 -0.00206
Ra1 0.00031 0.00022 0.00079
Ra2 -0.00026 0.00082 0.00123
Ra3 -0.00160 -0.00041 0.00017
Ra4 -0.00149 -0.00463 -0.00773

I13 moved by 0.01500 0.00002 0.00000; energy -296034.533363
In1 -0.00188 0.00165 0.00177
In2 0.03427 -0.01831 -0.02110
In3 -0.00124 0.00097 0.00020
In4 0.00110 -0.00056 -0.00012
I1 -0.00009 0.00043 0.00024
I2 0.00034 0.00124 -0.00006
I3 0.00044 0.00003 0.00004
I4 0.00056 0.00084 0.00072
I5 -0.00005 -0.00026 -0.00003
I6 0.00177 -0.00442 -0.00276
I7 -0.00038 -0.00351 -0.00029
I8 0.00035 -0.00049 -0.00072
I9 0.00095 -0.00119 -0.00299
I10 0.00094 0.00042 0.00060
I11 0.00071 -0.00028 -0.00070
I12 0.00059 -0.00044 0.00010
I13 -0.06161 0.01611 0.02188
I14 0.01050 -0.00002 -0.00025
I15 0.00281 0.00271 0.00276
I16 -0.00035 -0.00033 0.00027
I17 0.00051 -0.00029 0.00092
I18 0.00052 0.00066 0.00033
I19 0.00025 -0.00043 -0.00013
I20 -0.00019 -0.00001 0.00010
I21 0.00379 0.00006 -0.00242
I22 0.00027 0.00011 -0.00043
I23 0.00129 -0.00083 0.00020
I24 0.00013 -0.00032 -0.00046
I25 -0.00010 -0.00054 -0.00042
I26 -0.00081 0.00030 -0.00021
Ho1 -0.00225 -0.00073 -0.00075
Ho2 -0.00155 0.00085 -0.00102
Ra1 0.00855 0.00525 0.00398
Ra2 0.00120 0.00141 -0.00002
Ra3 -0.00095 0.00005 0.00079
Ra4 -0.00033 -0.00015 0.00001

I13 moved by -0.01500 -0.00002 0.00000; energy -296034.533374
In1 -0.00010 -0.00023 -0.00145
In2 -0.03389 0.01771 0.02204
In3 -0.00091 0.00020 0.00008
In4 0.00116 -0.00020 -0.00024
I1 -0.00020 0.00030 0.00030
I2 0.00036 0.00039 0.00079
I3 0.00008 0.00003 -0.00040
I4 0.00054 -0.00084 0.00073
I5 -0.00044 -0.00021 0.00048
I6 -0.00077 0.00441 0.00103
I7 -0.00039 0.00344 0.00084
I8 0.00009 -0.00043 -0.00098
I9 -0.00062 0.00084 0.00238
I10 0.00034 -0.00100 0.00019
I11 0.00008 0.00022 -0.00007
I12 0.00006 0.00031 0.00011
I13 0.06197 -0.01589 -0.02338
I14 -0.01088 0.00018 0.00062
I15 -0.00261 -0.00314 -0.00307
I16 -0.00080 -0.00102 0.00048
I17 -0.00002 -0.00066 0.00053
I18 -0.00031 -0.00002 0.00012
I19 0.00023 -0.00045 -0.00025
I20 0.00001 0.00000 0.00027
I21 -0.00269 -0.00010 0.00196
I22 0.00019 -0.00023 -0.00016
I23 -0.00017 -0.00009 0.00060
I24 0.00027 -0.00035 -0.00031
I25 0.00048 0.00003 0.00064
I26 -0.00076 0.00032 -0.00019
Ho1 -0.00104 -0.00009 -0.00097
Ho2 0.00082 0.00246 -0.00071
Ra1 -0.00805 -0.00519 -0.00389
Ra2 -0.00172 0.00010 0.00122
Ra3 -0.00061 -0.00019 0.00043
Ra4 0.00035 -0.00060 0.00027

I13 moved by -0.00664 0.01345 -0.00001; energy -296034.533372
In1 0.00020 -0.00040 -0.00098
In2 -0.03211 0.02210 0.02283
In3 -0.00100 0.00007 0.00001
In4 0.00122 -0.00022 -0.00034
I1 -0.00019 0.00031 0.00033
I2 0.00035 0.00095 0.00013
I3 0.00055 0.00014 0.00017
I4 0.00087 0.00041 0.00043
I5 -0.00033 -0.00008 0.00046
I6 -0.00300 0.00772 0.00274
I7 -0.00339 0.00737 0.00199
I8 0.00010 -0.00044 -0.00094
I9 -0.00088 -0.00007 0.00159
I10 0.00087 0.00025 0.00050
I11 0.00006 0.00030 -0.00008
I12 0.00016 0.00038 0.00010
I13 0.04176 -0.04889 -0.03118
I14 -0.00459 -0.00123 0.00041
I15 0.00133 0.00070 0.00095
I16 -0.00044 0.00033 -0.00039
I17 0.00026 -0.00034 0.00087
I18 0.00046 0.00068 0.00018
I19 0.00022 -0.00038 -0.00019
I20 -0.00006 -0.00003 0.00028
I21 -0.00148 -0.00035 0.00103
I22 0.00025 -0.00016 -0.00013
I23 0.00011 -0.00010 0.00062
I24 0.00021 -0.00036 -0.00032
I25 -0.00003 0.00001 0.00107
I26 -0.00084 0.00026 -0.00015
Ho1 -0.00170 -0.00094 -0.00077
Ho2 -0.00053 0.00084 -0.00088
Ra1 -0.00011 0.00051 0.00076
Ra2 0.00226 0.01117 -0.00129
Ra3 -0.00065 -0.00026 0.00034
Ra4 0.00011 -0.00024 -0.00013

I13 moved by 0.00664 -0.01345 0.00001; energy -296034.533355
In1 -0.00220 0.00181 0.00129
In2 0.03229 -0.02312 -0.02192
In3 -0.00114 0.00110 0.00026
In4 0.00104 -0.00054 -0.00002
I1 -0.00010 0.00042 0.00020
I2 0.00036 0.00068 0.00061
I3 -0.00003 -0.00008 -0.00053
I4 0.00022 -0.00043 0.00103
I5 -0.00016 -0.00039 -0.00001
I6 0.00415 -0.00795 -0.00459
I7 0.00252 -0.00721 -0.00142
I8 0.00033 -0.00048 -0.00076
I9 0.00119 -0.00030 -0.00220
I10 0.00042 -0.00083 0.00030
I11 0.00073 -0.00036 -0.00069
I12 0.00049 -0.00050 0.00011
I13 -0.04171 0.04917 0.02965
I14 0.00447 0.00137 -0.00003
I15 -0.00114 -0.00119 -0.00131
I16 -0.00072 -0.00171 0.00116
I17 0.00022 -0.00062 0.00058
I18 -0.00025 -0.00003 0.00027
I19 0.00026 -0.00050 -0.00019
I20 -0.00013 0.00002 0.00010
I21 0.00249 0.00032 -0.00142
I22 0.00021 0.00004 -0.00046
I23 0.00099 -0.00081 0.00018
I24 0.00019 -0.00031 -0.00045
I25 0.00041 -0.00052 -0.00086
I26 -0.00074 0.00036 -0.00025
Ho1 -0.00160 0.00011 -0.00095
Ho2 -0.00018 0.00249 -0.00085
Ra1 0.00079 -0.00021 -0.00048
Ra2 -0.00265 -0.00941 0.00241
Ra3 -0.00092 0.00013 0.00087
Ra4 -0.00009 -0.00052 0.00042

I13 moved by -0.00518 -0.00334 0.01367; energy -296034.533516
In1 -0.00011 -0.00002 -0.00034
In2 -0.02349 0.01237 0.01910
In3 -0.00102 0.00035 0.00030
In4 0.00111 -0.00016 -0.00085
I1 -0.00013 0.00035 0.00044
I2 0.00030 0.00032 0.00080
I3 0.00027 -0.00003 0.00005
I4 0.00085 -0.00065 0.00078
I5 -0.00049 -0.00016 0.00092
I6 -0.00063 0.00381 0.00031
I7 -0.00017 0.00162 -0.00060
I8 0.00019 -0.00042 -0.00094
I9 -0.00302 0.00181 0.00698
I10 0.00048 -0.00043 0.00065
I11 0.00008 0.00027 0.00003
I12 0.00032 -0.00008 0.00029
I13 0.03826 -0.01581 -0.03553
I14 -0.00499 0.00040 -0.00105
I15 0.00075 0.00074 -0.00010
I16 -0.00079 -0.00171 0.00131
I17 0.00011 -0.00050 0.00090
I18 -0.00045 0.00020 -0.00053
I19 0.00024 -0.00055 -0.00034
I20 0.00002 -0.00012 0.00047
I21 -0.00242 -0.00013 0.00162
I22 0.00016 -0.00014 0.00004
I23 -0.00001 -0.00021 0.00062
I24 0.00026 -0.00029 -0.00046
I25 -0.00002 0.00069 0.00246
I26 -0.00081 0.00031 -0.00005
Ho1 -0.00122 0.00005 -0.00169
Ho2 0.00035 0.00183 -0.00003
Ra1 -0.00059 0.00068 0.00162
Ra2 -0.00273 -0.00393 0.00323
Ra3 -0.00080 -0.00016 -0.00015
Ra4 0.00015 -0.00032 -0.00024

I13 moved by 0.00518 0.00334 -0.01367; energy -296034.533522
In1 -0.00189 0.00143 0.00062
In2 0.02406 -0.01321 -0.01895
In3 -0.00111 0.00080 -0.00001
In4 0.00114 -0.00060 0.00050
I1 -0.00016 0.00038 0.00010
I2 0.00041 0.00132 -0.00006
I3 0.00025 0.00009 -0.00040
I4 0.00024 0.00064 0.00067
I5 0.00001 -0.00031 -0.00047
I6 0.00166 -0.00382 -0.00201
I7 -0.00060 -0.00173 0.00114
I8 0.00023 -0.00051 -0.00078
I9 0.00328 -0.00213 -0.00742
I10 0.00081 -0.00015 0.00016
I11 0.00071 -0.00033 -0.00080
I12 0.00032 -0.00004 -0.00009
I13 -0.03859 0.01595 0.03458
I14 0.00489 -0.00022 0.00139
I15 -0.00057 -0.00123 -0.00027
I16 -0.00037 0.00032 -0.00053
I17 0.00038 -0.00045 0.00054
I18 0.00066 0.00045 0.00098
I19 0.00024 -0.00033 -0.00005
I20 -0.00020 0.00010 -0.00010
I21 0.00352 0.00009 -0.00205
I22 0.00030 0.00002 -0.00064
I23 0.00112 -0.00071 0.00018
I24 0.00013 -0.00038 -0.00031
I25 0.00041 -0.00123 -0.00233
I26 -0.00076 0.00030 -0.00035
Ho1 -0.00209 -0.00088 -0.00003
Ho2 -0.00107 0.00150 -0.00170
Ra1 0.00131 -0.00035 -0.00132
Ra2 0.00226 0.00561 -0.00205
Ra3 -0.00077 0.00002 0.00137
Ra4 -0.00014 -0.00044 0.00054

I14 moved by 0.01500 0.00002 0.00000; energy -296034.533236
In1 -0.00163 0.00058 0.00105
In2 0.05804 0.02578 0.03261
In3 -0.00161 0.00025 0.00069
In4 0.00070 -0.00029 -0.00096
I1 -0.00004 0.00035 0.00034
I2 0.00036 0.00117 0.00037
I3 0.00031 0.00019 -0.00008
I4 0.00105 0.00194 0.00175
I5 -0.00023 -0.00015 0.00025
I6 0.00068 -0.00008 -0.00115
I7 0.00134 0.00270 0.00095
I8 0.00029 -0.00045 -0.00091
I9 0.00128 0.00089 0.00079
I10 0.00035 -0.00055 0.00013
I11 0.00057 -0.00009 -0.00047
I12 0.00057 0.00008 -0.00021
I13 0.01022 0.00078 -0.00153
I14 -0.07979 -0.02511 -0.02967
I15 0.00037 0.00016 0.00011
I16 -0.00072 -0.00094 0.00045
I17 0.00038 -0.00049 0.00064
I18 0.00024 0.00027 0.00033
I19 0.00034 -0.00042 -0.00030
I20 0.00010 -0.00027 0.00065
I21 0.00178 0.00032 -0.00009
I22 0.00070 0.00020 0.00009
I23 0.00118 -0.00166 -0.00063
I24 -0.00001 0.00010 -0.00067
I25 0.00042 -0.00016 -0.00007
I26 -0.00083 0.00033 -0.00004
Ho1 -0.00156 -0.00085 -0.00159
Ho2 -0.00066 0.00183 -0.00091
Ra1 0.00833 -0.00528 -0.00417
Ra2 -0.00134 -0.00095 0.00132
Ra3 -0.00076 0.00016 0.00066
Ra4 -0.00040 -0.00037 0.00033

I14 moved by -0.01500 -0.00002 0.00000; energy -296034.533250
In1 -0.00035 0.00084 -0.00077
In2 -0.05411 -0.02591 -0.03111
In3 -0.00054 0.00092 -0.00041
In4 0.00156 -0.00047 0.00059
I1 -0.00025 0.00038 0.00020
I2 0.00035 0.00047 0.00037
I3 0.00021 -0.00012 -0.00027
I4 0.00004 -0.00198 -0.00031
I5 -0.00026 -0.00032 0.00020
I6 0.00034 0.00012 -0.00056
I7 -0.00212 -0.00274 -0.00040
I8 0.00014 -0.00048 -0.00080
I9 -0.00095 -0.00124 -0.00138
I10 0.00094 -0.00002 0.00067
I11 0.00021 0.00003 -0.00030
I12 0.00006 -0.00021 0.00043
I13 -0.01117 0.00033 0.00109
I14 0.07710 0.02391 0.02840
I15 -0.00019 -0.00065 -0.00047
I16 -0.00043 -0.00042 0.00029
I17 0.00011 -0.00046 0.00081
I18 -0.00004 0.00038 0.00011
I19 0.00014 -0.00046 -0.00008
I20 -0.00028 0.00026 -0.00028
I21 -0.00082 -0.00038 -0.00033
I22 -0.00024 -0.00033 -0.00067
I23 -0.00007 0.00075 0.00143
I24 0.00041 -0.00075 -0.00012
I25 -0.00005 -0.00036 0.00028
I26 -0.00075 0.00029 -0.00035
Ho1 -0.00175 0.00002 -0.00012
Ho2 -0.00005 0.00148 -0.00082
Ra1 -0.00756 0.00540 0.00430
Ra2 0.00078 0.00241 -0.00011
Ra3 -0.00081 -0.00030 0.00056
Ra4 0.00042 -0.00039 -0.00005

I14 moved by -0.00664 0.01345 -0.00001; energy -296034.533677
In1 -0.00069 0.00018 -0.00019
In2 -0.00380 0.00105 -0.00053
In3 -0.00150 0.00084 0.00038
In4 0.00145 -0.00013 0.00004
I1 -0.00026 0.00031 0.00027
I2 0.00044 0.00080 0.00032
I3 0.00055 0.00008 0.00016
I4 0.00134 0.00062 0.00077
I5 -0.00020 -0.00022 0.00047
I6 0.00006 0.00005 -0.00094
I7 0.00333 0.00340 0.00028
I8 0.00022 -0.00051 -0.00085
I9 0.00039 -0.00082 -0.00073
I10 0.00120 0.00035 0.00083
I11 0.00029 0.00011 -0.00026
I12 0.00031 -0.00009 0.00021
I13 -0.00545 -0.00086 0.00032
I14 0.01275 -0.01678 -0.00485
I15 0.00002 -0.00019 -0.00042
I16 -0.00054 -0.00054 0.00030
I17 -0.00003 -0.00034 0.00084
I18 0.00010 0.00069 -0.00016
I19 0.00039 -0.00033 -0.00030
I20 -0.00014 0.00019 0.00000
I21 0.00028 0.00012 -0.00017
I22 -0.00010 0.00007 -0.00113
I23 -0.00097 0.00198 0.00285
I24 0.00089 0.00271 -0.00241
I25 -0.00024 -0.00043 0.00041
I26 -0.00075 0.00021 -0.00028
Ho1 -0.00204 -0.00051 -0.00086
Ho2 0.00095 0.00064 -0.00015
Ra1 -0.00652 0.00613 0.00483
Ra2 -0.00108 0.00172 0.00106
Ra3 -0.00088 -0.00030 0.00009
Ra4 0.00025 -0.00020 -0.00016

I14 moved by 0.00664 -0.01345 0.00001; energy -296034.533672
In1 -0.00131 0.00122 0.00046
In2 0.00519 -0.00285 -0.00002
In3 -0.00064 0.00032 -0.00010
In4 0.00081 -0.00063 -0.00040
I1 -0.00003 0.00042 0.00027
I2 0.00027 0.00084 0.00042
I3 -0.00004 -0.00002 -0.00052
I4 -0.00025 -0.00064 0.00069
I5 -0.00029 -0.00026 -0.00003
I6 0.00097 -0.00001 -0.00076
I7 -0.00410 -0.00345 0.00026
I8 0.00021 -0.00042 -0.00086
I9 -0.00010 0.00045 0.00012
I10 0.00008 -0.00093 -0.00004
I11 0.00050 -0.00017 -0.00051
I12 0.00033 -0.00003 -0.00001
I13 0.00419 0.00201 -0.00072
I14 -0.01279 0.01742 0.00570
I15 0.00015 -0.00030 0.00006
I16 -0.00062 -0.00082 0.00045
I17 0.00051 -0.00062 0.00061
I18 0.00009 -0.00003 0.00061
I19 0.00009 -0.00055 -0.00008
I20 -0.00005 -0.00020 0.00037
I21 0.00072 -0.00016 -0.00020
I22 0.00056 -0.00019 0.00052
I23 0.00207 -0.00286 -0.00199
I24 -0.00052 -0.00347 0.00169
I25 0.00063 -0.00008 -0.00021
I26 -0.00082 0.00040 -0.00012
Ho1 -0.00124 -0.00032 -0.00087
Ho2 -0.00166 0.00268 -0.00158
Ra1 0.00750 -0.00614 -0.00489
Ra2 0.00052 -0.00025 0.00015
Ra3 -0.00068 0.00016 0.00113
Ra4 -0.00024 -0.00056 0.00044

I14 moved by -0.00518 -0.00334 0.01367; energy -296034.533724
In1 -0.00052 0.00083 -0.00008
In2 0.00107 -0.00008 0.00435
In3 -0.00065 0.00045 0.00000
In4 0.00103 -0.00060 -0.00121
I1 -0.00009 0.00046 0.00046
I2 0.00041 0.00082 0.00044
I3 0.00047 -0.00005 0.00011
I4 0.00074 0.00022 0.00093
I5 -0.00023 -0.00019 0.00064
I6 0.00011 0.00000 -0.00082
I7 -0.00089 -0.00140 -0.00059
I8 0.00016 -0.00039 -0.00098
I9 0.00276 0.00055 0.00242
I10 0.00099 0.00013 0.00075
I11 0.00035 0.00004 -0.00024
I12 0.00005 -0.00008 0.00016
I13 -0.00470 0.00085 -0.00108
I14 0.00617 -0.00280 -0.01434
I15 0.00003 -0.00049 -0.00044
I16 -0.00063 -0.00057 0.00032
I17 0.00006 -0.00041 0.00094
I18 0.00006 0.00061 -0.00031
I19 0.00018 -0.00050 -0.00025
I20 0.00000 -0.00032 0.00087
I21 0.00059 -0.00018 0.00014
I22 0.00056 -0.00061 0.00182
I23 -0.00069 0.00176 0.00257
I24 -0.00004 -0.00312 0.00089
I25 -0.00010 -0.00037 0.00023
I26 -0.00086 0.00036 0.00002
Ho1 -0.00191 -0.00047 -0.00155
Ho2 0.00009 0.00142 -0.00021
Ra1 -0.00389 0.00356 0.00356
Ra2 0.00002 0.00108 0.00093
Ra3 -0.00092 -0.00032 -0.00012
Ra4 0.00025 -0.00017 -0.00029

I14 moved by 0.00518 0.00334 -0.01367; energy -296034.533718
In1 -0.00147 0.00058 0.00036
In2 0.00033 -0.00174 -0.00494
In3 -0.00149 0.00071 0.00029
In4 0.00122 -0.00015 0.00085
I1 -0.00020 0.00027 0.00007
I2 0.00030 0.00082 0.00030
I3 0.00004 0.00012 -0.00047
I4 0.00034 -0.00025 0.00052
I5 -0.00026 -0.00028 -0.00020
I6 0.00092 0.00004 -0.00088
I7 0.00009 0.00132 0.00113
I8 0.00027 -0.00053 -0.00074
I9 -0.00243 -0.00090 -0.00300
I10 0.00030 -0.00071 0.00005
I11 0.00043 -0.00010 -0.00052
I12 0.00058 -0.00005 0.00005
I13 0.00343 0.00028 0.00071
I14 -0.00600 0.00328 0.01497
I15 0.00015 0.00000 0.00008
I16 -0.00052 -0.00079 0.00043
I17 0.00043 -0.00054 0.00051
I18 0.00014 0.00003 0.00076
I19 0.00030 -0.00037 -0.00014
I20 -0.00018 0.00032 -0.00050
I21 0.00040 0.00013 -0.00052
I22 -0.00011 0.00053 -0.00248
I23 0.00178 -0.00263 -0.00173
I24 0.00043 0.00239 -0.00165
I25 0.00049 -0.00015 -0.00002
I26 -0.00071 0.00025 -0.00042
Ho1 -0.00138 -0.00036 -0.00016
Ho2 -0.00080 0.00190 -0.00152
Ra1 0.00465 -0.00340 -0.00334
Ra2 -0.00058 0.00039 0.00028
Ra3 -0.00065 0.00018 0.00134
Ra4 -0.00023 -0.00058 0.00058

I19 moved by 0.01500 0.00002 0.00000; energy -296034.533577
In1 -0.00097 0.00069 0.00033
In2 0.00071 -0.00089 -0.00053
In3 0.01474 0.02889 -0.01048
In4 0.00058 -0.00058 0.00046
I1 0.00016 -0.00034 -0.00021
I2 0.00034 0.00084 0.00026
I3 0.00021 0.00040 -0.00070
I4 0.00053 0.00000 0.00022
I5 -0.00012 0.00078 0.00044
I6 0.00051 0.00004 -0.00092
I7 -0.00045 0.00003 0.00061
I8 0.00111 0.00324 -0.00062
I9 0.00035 0.00058 0.00004
I10 0.00073 -0.00032 0.00026
I11 0.00040 0.00000 -0.00051
I12 0.00036 -0.00103 0.00085
I13 -0.00062 0.00055 -0.00020
I14 0.00005 0.00030 0.00021
I15 0.00074 -0.00057 -0.00030
I16 0.00045 -0.00042 0.00123
I17 0.00356 -0.00034 0.00136
I18 0.00051 -0.00001 -0.00003
I19 -0.03403 -0.03016 0.01644
I20 0.00013 -0.00019 0.00045
I21 0.00049 -0.00006 -0.00023
I22 0.00025 -0.00006 -0.00059
I23 0.00169 -0.00025 0.00075
I24 0.00459 0.00094 -0.00400
I25 0.00022 -0.00025 0.00000
I26 -0.00020 -0.00092 -0.00101
Ho1 -0.00190 -0.00075 -0.00055
Ho2 -0.00302 0.00257 -0.00167
Ra1 0.00015 -0.00007 0.00088
Ra2 -0.00014 0.00106 0.00106
Ra3 0.00705 -0.00300 -0.00303
Ra4 0.00086 -0.00074 -0.00024

I19 moved by -0.01500 -0.00002 0.00000; energy -296034.533568
In1 -0.00102 0.00071 -0.00006
In2 0.00098 -0.00080 0.00019
In3 -0.01695 -0.02707 0.01049
In4 0.00166 -0.00020 -0.00082
I1 -0.00045 0.00109 0.00075
I2 0.00036 0.00079 0.00048
I3 0.00030 -0.00034 0.00035
I4 0.00056 -0.00001 0.00124
I5 -0.00038 -0.00127 0.00001
I6 0.00052 0.00000 -0.00079
I7 -0.00033 -0.00009 -0.00007
I8 -0.00067 -0.00414 -0.00107
I9 -0.00003 -0.00095 -0.00066
I10 0.00056 -0.00026 0.00054
I11 0.00038 -0.00005 -0.00025
I12 0.00029 0.00087 -0.00064
I13 -0.00064 0.00059 -0.00020
I14 -0.00014 -0.00013 0.00016
I15 -0.00055 0.00006 -0.00007
I16 -0.00162 -0.00094 -0.00049
I17 -0.00299 -0.00062 0.00009
I18 -0.00031 0.00065 0.00047
I19 0.03500 0.02852 -0.01680
I20 -0.00031 0.00018 -0.00008
I21 0.00051 0.00002 -0.00015
I22 0.00021 -0.00007 0.00000
I23 -0.00061 -0.00069 0.00004
I24 -0.00416 -0.00159 0.00318
I25 0.00017 -0.00027 0.00020
I26 -0.00136 0.00154 0.00061
Ho1 -0.00140 -0.00008 -0.00118
Ho2 0.00233 0.00077 -0.00004
Ra1 0.00053 0.00038 -0.00059
Ra2 -0.00043 0.00041 0.00014
Ra3 -0.00916 0.00299 0.00451
Ra4 -0.00083 0.00000 0.00054

I19 moved by -0.00664 0.01345 -0.00001; energy -296034.533395
In1 -0.00085 0.00070 0.00032
In2 0.00090 -0.00173 0.00010
In3 0.02113 0.05554 -0.01982
In4 0.00197 -0.00129 -0.00059
I1 -0.00011 0.00051 0.00031
I2 0.00038 0.00089 0.00034
I3 0.00036 0.00003 -0.00029
I4 0.00056 0.00001 0.00072
I5 0.00023 0.00022 0.00004
I6 0.00049 0.00007 -0.00091
I7 -0.00040 0.00037 0.00057
I8 0.00109 0.00026 -0.00138
I9 0.00048 0.00263 -0.00045
I10 0.00062 -0.00027 0.00040
I11 0.00042 -0.00005 -0.00038
I12 0.00090 0.00381 -0.00176
I13 -0.00063 0.00064 -0.00029
I14 -0.00006 0.00010 0.00015
I15 -0.00037 0.00070 0.00011
I16 -0.00089 -0.00102 0.00034
I17 -0.00128 -0.00046 0.00075
I18 0.00005 0.00033 0.00028
I19 -0.01121 -0.06999 0.01637
I20 -0.00031 0.00131 -0.00049
I21 0.00045 -0.00006 -0.00025
I22 0.00011 0.00010 -0.00013
I23 0.00091 -0.00026 0.00053
I24 -0.00066 -0.00038 0.00067
I25 0.00011 -0.00015 0.00004
I26 -0.00279 0.00297 0.00200
Ho1 -0.00169 -0.00047 -0.00061
Ho2 -0.00004 0.00200 -0.00132
Ra1 0.00040 0.00023 0.00021
Ra2 -0.00016 0.00059 0.00054
Ra3 -0.00995 0.00382 0.00428
Ra4 -0.00014 -0.00174 -0.00036

I19 moved by 0.00664 -0.01345 0.00001; energy -296034.533414
In1 -0.00114 0.00070 -0.00004
In2 0.00078 0.00005 -0.00047
In3 -0.02207 -0.05310 0.01938
In4 0.00031 0.00055 0.00023
I1 -0.00018 0.00021 0.00022
I2 0.00033 0.00075 0.00040
I3 0.00015 0.00004 -0.00008
I4 0.00053 -0.00002 0.00074
I5 -0.00073 -0.00070 0.00042
I6 0.00054 -0.00003 -0.00080
I7 -0.00039 -0.00042 -0.00002
I8 -0.00063 -0.00117 -0.00032
I9 -0.00018 -0.00308 -0.00016
I10 0.00067 -0.00031 0.00040
I11 0.00037 -0.00001 -0.00039
I12 -0.00028 -0.00383 0.00189
I13 -0.00063 0.00050 -0.00010
I14 -0.00002 0.00006 0.00023
I15 0.00057 -0.00119 -0.00049
I16 -0.00026 -0.00033 0.00041
I17 0.00179 -0.00049 0.00070
I18 0.00015 0.00032 0.00016
I19 0.01073 0.06779 -0.01620
I20 0.00014 -0.00137 0.00089
I21 0.00055 0.00001 -0.00013
I22 0.00035 -0.00023 -0.00045
I23 0.00020 -0.00065 0.00027
I24 0.00104 -0.00030 -0.00143
I25 0.00028 -0.00037 0.00017
I26 0.00118 -0.00229 -0.00235
Ho1 -0.00161 -0.00037 -0.00112
Ho2 -0.00068 0.00131 -0.00040
Ra1 0.00029 0.00008 0.00007
Ra2 -0.00041 0.00087 0.00067
Ra3 0.00814 -0.00397 -0.00294
Ra4 0.00015 0.00098 0.00065

I19 moved by -0.00518 -0.00334 0.01367; energy -296034.533448
In1 -0.00124 0.00082 -0.00038
In2 0.00104 -0.00099 0.00131
In3 -0.02317 -0.04690 0.01969
In4 0.00203 -0.00035 -0.00111
I1 -0.00048 0.00089 0.00068
I2 0.00038 0.00076 0.00062
I3 0.00031 -0.00038 0.00039
I4 0.00055 0.00000 0.00139
I5 -0.00047 -0.00106 0.00032
I6 0.00052 -0.00008 -0.00069
I7 -0.00013 0.00070 0.00189
I8 0.00027 -0.00146 -0.00083
I9 -0.00006 -0.00143 -0.00122
I10 0.00060 -0.00026 0.00060
I11 0.00034 -0.00003 -0.00023
I12 0.00011 -0.00362 0.00050
I13 -0.00058 0.00059 -0.00029
I14 -0.00018 -0.00018 0.00005
I15 -0.00038 -0.00055 -0.00013
I16 -0.00125 -0.00065 -0.00051
I17 -0.00108 -0.00064 -0.00010
I18 -0.00037 0.00075 0.00053
I19 0.03344 0.05293 -0.03019
I20 -0.00015 -0.00039 0.00063
I21 0.00057 0.00008 -0.00006
I22 0.00021 -0.00010 0.00020
I23 -0.00038 -0.00049 0.00002
I24 -0.00539 -0.00196 0.00348
I25 0.00024 -0.00043 0.00017
I26 -0.00168 0.00189 0.00077
Ho1 -0.00135 -0.00002 -0.00165
Ho2 0.00241 0.00006 0.00081
Ra1 0.00057 0.00044 -0.00095
Ra2 -0.00036 0.00040 -0.00016
Ra3 -0.00460 0.00119 0.00304
Ra4 -0.00028 0.00045 0.00151

I19 moved by 0.00518 0.00334 -0.01367; energy -296034.533448
In1 -0.00075 0.00058 0.00066
In2 0.00064 -0.00071 -0.00167
In3 0.02183 0.05007 -0.01962
In4 0.00023 -0.00040 0.00075
I1 0.00018 -0.00015 -0.00014
I2 0.00033 0.00088 0.00012
I3 0.00020 0.00044 -0.00074
I4 0.00054 -0.00001 0.00007
I5 -0.00003 0.00057 0.00013
I6 0.00051 0.00012 -0.00102
I7 -0.00066 -0.00078 -0.00141
I8 0.00015 0.00052 -0.00088
I9 0.00038 0.00109 0.00060
I10 0.00069 -0.00032 0.00020
I11 0.00044 -0.00002 -0.00054
I12 0.00050 0.00355 -0.00031
I13 -0.00068 0.00055 -0.00011
I14 0.00009 0.00035 0.00032
I15 0.00056 0.00005 -0.00024
I16 0.00010 -0.00071 0.00126
I17 0.00155 -0.00032 0.00155
I18 0.00058 -0.00012 -0.00008
I19 -0.03362 -0.05590 0.03016
I20 -0.00003 0.00036 -0.00024
I21 0.00043 -0.00012 -0.00031
I22 0.00025 -0.00003 -0.00079
I23 0.00149 -0.00043 0.00078
I24 0.00591 0.00133 -0.00435
I25 0.00015 -0.00009 0.00003
I26 0.00010 -0.00127 -0.00117
Ho1 -0.00195 -0.00081 -0.00007
Ho2 -0.00313 0.00328 -0.00254
Ra1 0.00011 -0.00013 0.00124
Ra2 -0.00021 0.00106 0.00137
Ra3 0.00283 -0.00129 -0.00176
Ra4 0.00029 -0.00120 -0.00121

Ho1 moved by 0.01500 0.00002 0.00000; energy -296034.533003
In1 0.00578 -0.00644 -0.01106
In2 0.00148 -0.00041 -0.00061
In3 -0.00059 0.00069 -0.00018
In4 0.00442 -0.00138 -0.00283
I1 0.00004 0.00109 0.00109
I2 0.01563 0.02356 -0.00026
I3 0.00790 0.01250 -0.00023
I4 0.00683 -0.00210 -0.00698
I5 0.00365 -0.00078 -0.00524
I6 -0.00131 -0.00024 0.00095
I7 -0.00050 -0.00029 0.00055
I8 0.00003 -0.00036 -0.00069
I9 0.00016 -0.00026 -0.00012
I10 0.05189 -0.02093 0.00836
I11 0.02543 -0.00850 0.01375
I12 0.00032 -0.00008 0.00020
I13 -0.00124 0.00021 -0.00004
I14 0.00005 -0.00032 -0.00017
I15 0.00030 -0.00030 -0.00008
I16 -0.00040 -0.00082 0.00046
I17 0.00067 -0.00039 -0.00108
I18 0.00023 0.00052 -0.00234
I19 -0.00001 -0.00061 0.00000
I20 -0.00158 -0.00041 0.00090
I21 0.00068 0.00228 0.00169
I22 -0.00097 0.00008 -0.00069
I23 0.00084 -0.00066 0.00067
I24 0.00013 -0.00037 -0.00011
I25 -0.00293 0.00015 0.00115
I26 -0.00145 -0.00023 0.00026
Ho1 -0.10914 -0.00251 -0.00768
Ho2 -0.00181 0.00204 0.00160
Ra1 0.00488 0.00671 0.00766
Ra2 -0.00591 -0.00148 0.00073
Ra3 -0.00306 -0.00025 -0.00095
Ra4 -0.00040 0.00027 0.00136

Ho1 moved by -0.01500 -0.00002 0.00000; energy -296034.533058
In1 -0.00785 0.00791 0.01140
In2 0.00019 -0.00127 0.00025
In3 -0.00154 0.00047 0.00046
In4 -0.00214 0.00060 0.00248
I1 -0.00035 -0.00036 -0.00055
I2 -0.01486 -0.02236 0.00107
I3 -0.00740 -0.01228 -0.00014
I4 -0.00557 0.00198 0.00814
I5 -0.00422 0.00036 0.00605
I6 0.00234 0.00027 -0.00268
I7 -0.00028 0.00022 0.00000
I8 0.00039 -0.00056 -0.00102
I9 0.00016 -0.00010 -0.00049
I10 -0.04773 0.01898 -0.00683
I11 -0.02629 0.00933 -0.01511
I12 0.00032 -0.00004 0.00000
I13 -0.00002 0.00092 -0.00036
I14 -0.00013 0.00048 0.00053
I15 -0.00012 -0.00019 -0.00029
I16 -0.00075 -0.00054 0.00028
I17 -0.00018 -0.00057 0.00254
I18 -0.00002 0.00012 0.00276
I19 0.00049 -0.00027 -0.00038
I20 0.00140 0.00041 -0.00052
I21 0.00034 -0.00233 -0.00208
I22 0.00145 -0.00021 0.00010
I23 0.00027 -0.00025 0.00013
I24 0.00027 -0.00030 -0.00066
I25 0.00331 -0.00068 -0.00094
I26 -0.00013 0.00086 -0.00066
Ho1 0.10455 0.00239 0.00558
Ho2 0.00109 0.00129 -0.00332
Ra1 -0.00419 -0.00632 -0.00730
Ra2 0.00529 0.00297 0.00048
Ra3 0.00152 0.00009 0.00218
Ra4 0.00044 -0.00103 -0.00107

Ho1 moved by -0.00664 0.01345 -0.00001; energy -296034.533004
In1 -0.00723 0.00696 0.00970
In2 0.00127 -0.00041 -0.00004
In3 -0.00106 0.00122 0.00063
In4 -0.00081 0.00234 0.00278
I1 0.00015 -0.00124 -0.00013
I2 0.01525 0.03422 -0.00174
I3 0.00828 0.02721 -0.00264
I4 -0.00456 0.00834 0.01467
I5 -0.00292 0.00469 0.00882
I6 0.00204 0.00031 -0.00259
I7 -0.00088 0.00003 0.00080
I8 -0.00007 -0.00073 -0.00098
I9 0.00006 -0.00016 -0.00048
I10 -0.03660 0.02009 -0.00541
I11 -0.02276 0.00888 -0.01238
I12 0.00023 -0.00012 -0.00004
I13 -0.00065 0.00006 -0.00009
I14 -0.00047 -0.00003 0.00006
I15 0.00024 -0.00023 0.00049
I16 -0.00043 -0.00066 0.00095
I17 0.00009 -0.00034 0.00234
I18 0.00054 0.00101 0.00226
I19 0.00005 -0.00057 -0.00005
I20 0.00121 0.00030 -0.00050
I21 0.00083 -0.00285 -0.00198
I22 0.00006 -0.00128 -0.00069
I23 0.00015 -0.00003 -0.00003
I24 0.00030 -0.00037 -0.00085
I25 0.00197 -0.00059 -0.00083
I26 -0.00096 -0.00111 -0.00033
Ho1 0.04332 -0.10206 0.00505
Ho2 0.00078 0.00061 -0.00308
Ra1 0.00342 -0.00586 0.00079
Ra2 -0.00109 0.00293 -0.00939
Ra3 -0.00079 0.00024 -0.00526
Ra4 0.00107 -0.00081 0.00021

Ho1 moved by 0.00664 -0.01345 0.00001; energy -296034.532990
In1 0.00517 -0.00552 -0.00937
In2 0.00042 -0.00127 -0.00031
In3 -0.00107 -0.00006 -0.00035
In4 0.00308 -0.00310 -0.00313
I1 -0.00045 0.00196 0.00067
I2 -0.01530 -0.03374 0.00270
I3 -0.00719 -0.02619 0.00216
I4 0.00574 -0.00850 -0.01328
I5 0.00237 -0.00507 -0.00813
I6 -0.00100 -0.00027 0.00087
I7 0.00010 -0.00009 -0.00026
I8 0.00050 -0.00019 -0.00073
I9 0.00025 -0.00020 -0.00012
I10 0.03980 -0.02125 0.00668
I11 0.02230 -0.00852 0.01119
I12 0.00040 0.00001 0.00024
I13 -0.00061 0.00108 -0.00031
I14 0.00039 0.00019 0.00030
I15 -0.00006 -0.00026 -0.00085
I16 -0.00073 -0.00070 -0.00020
I17 0.00040 -0.00062 -0.00088
I18 -0.00033 -0.00037 -0.00183
I19 0.00043 -0.00031 -0.00033
I20 -0.00139 -0.00031 0.00088
I21 0.00018 0.00281 0.00159
I22 0.00041 0.00114 0.00010
I23 0.00095 -0.00088 0.00083
I24 0.00010 -0.00030 0.00008
I25 -0.00159 0.00007 0.00104
I26 -0.00061 0.00172 -0.00006
Ho1 -0.04707 0.10163 -0.00716
Ho2 -0.00150 0.00272 0.00135
Ra1 -0.00277 0.00616 -0.00049
Ra2 0.00050 -0.00147 0.01065
Ra3 -0.00077 -0.00039 0.00643
Ra4 -0.00103 0.00006 0.00008

Ho1 moved by -0.00518 -0.00334 0.01367; energy -296034.532961
In1 -0.00259 0.00089 -0.00407
In2 0.00145 -0.00221 0.00317
In3 -0.00169 0.00044 0.00376
In4 0.00075 -0.00151 -0.00244
I1 -0.00030 0.00123 0.00070
I2 -0.01258 -0.02421 0.00635
I3 -0.00482 -0.01526 0.00613
I4 -0.01046 0.01012 0.04153
I5 -0.01030 0.00825 0.04443
I6 0.00082 -0.00053 0.00026
I7 -0.00009 0.00090 -0.00070
I8 -0.00042 -0.00095 -0.00230
I9 -0.00026 0.00032 -0.00215
I10 -0.00537 0.00055 0.00346
I11 0.00217 -0.00021 0.00324
I12 0.00011 -0.00031 -0.00090
I13 -0.00025 0.00099 -0.00106
I14 -0.00065 -0.00004 -0.00065
I15 -0.00071 0.00016 -0.00194
I16 -0.00124 -0.00040 -0.00093
I17 -0.00064 0.00004 -0.00020
I18 -0.00095 0.00049 -0.00108
I19 0.00068 0.00007 -0.00090
I20 -0.00039 -0.00017 0.00084
I21 0.00077 0.00067 0.00059
I22 0.00068 0.00067 0.00067
I23 -0.00038 0.00044 -0.00183
I24 0.00108 -0.00034 -0.00237
I25 -0.00006 -0.00020 0.00105
I26 -0.00043 0.00107 0.00038
Ho1 0.02985 0.02916 -0.10872
Ho2 0.00204 0.00025 0.00223
Ra1 0.00447 0.00312 -0.00320
Ra2 0.00431 -0.00750 0.00852
Ra3 0.00041 -0.00721 0.00530
Ra4 0.00503 0.00118 0.00286

Ho1 moved by 0.00518 0.00334 -0.01367; energy -296034.532964
In1 0.00060 0.00051 0.00431
In2 0.00024 0.00052 -0.00353
In3 -0.00046 0.00072 -0.00349
In4 0.00150 0.00076 0.00210
I1 0.00002 -0.00050 -0.00017
I2 0.01310 0.02531 -0.00574
I3 0.00539 0.01556 -0.00642
I4 0.01126 -0.00939 -0.03766
I5 0.01003 -0.00932 -0.04677
I6 0.00021 0.00056 -0.00196
I7 -0.00069 -0.00095 0.00124
I8 0.00086 0.00004 0.00061
I9 0.00058 -0.00068 0.00155
I10 0.00626 -0.00098 -0.00270
I11 -0.00107 0.00000 -0.00390
I12 0.00053 0.00019 0.00110
I13 -0.00101 0.00014 0.00066
I14 0.00056 0.00020 0.00102
I15 0.00088 -0.00065 0.00159
I16 0.00009 -0.00096 0.00168
I17 0.00113 -0.00100 0.00165
I18 0.00115 0.00015 0.00153
I19 -0.00021 -0.00095 0.00052
I20 0.00021 0.00015 -0.00047
I21 0.00024 -0.00071 -0.00096
I22 -0.00022 -0.00079 -0.00126
I23 0.00149 -0.00135 0.00263
I24 -0.00068 -0.00033 0.00161
I25 0.00044 -0.00032 -0.00084
I26 -0.00114 -0.00045 -0.00079
Ho1 -0.03288 -0.02979 0.10739
Ho2 -0.00275 0.00308 -0.00397
Ra1 -0.00377 -0.00282 0.00343
Ra2 -0.00483 0.00886 -0.00725
Ra3 -0.00199 0.00716 -0.00413
Ra4 -0.00505 -0.00195 -0.00259

Ra1 moved by 0.01500 0.00002 0.00000; energy -296034.533503
In1 0.00797 0.00402 -0.00394
In2 -0.00722 -0.00038 0.00073
In3 0.00018 -0.00014 -0.00076
In4 0.00078 -0.00073 0.00016
I1 -0.00025 0.00051 0.00011
I2 -0.00024 -0.00109 0.00002
I3 0.00282 -0.00182 0.00243
I4 0.01020 0.00091 -0.00162
I5 -0.00093 -0.00055 -0.00071
I6 0.00788 -0.00532 0.00161
I7 0.00076 -0.00043 0.00023
I8 0.00013 -0.00033 -0.00067
I9 0.00099 -0.00020 -0.00072
I10 0.00254 -0.00057 0.00063
I11 -0.00232 0.00099 0.00061
I12 0.00015 0.00015 0.00011
I13 0.00776 0.00427 0.00287
I14 0.00785 -0.00372 -0.00237
I15 -0.00007 -0.00046 -0.00063
I16 -0.00052 -0.00022 -0.00035
I17 0.00026 -0.00053 0.00066
I18 0.00172 -0.00110 0.00058
I19 0.00005 -0.00047 -0.00002
I20 -0.00004 0.00023 0.00000
I21 -0.00065 -0.00138 -0.00047
I22 0.00023 -0.00007 -0.00002
I23 0.00026 -0.00019 0.00042
I24 -0.00018 -0.00026 0.00016
I25 0.00282 0.00255 -0.00488
I26 -0.00071 0.00074 -0.00038
Ho1 0.00290 0.00524 0.00672
Ho2 -0.00120 0.00209 -0.00012
Ra1 -0.04411 -0.00616 -0.00238
Ra2 -0.00029 0.00550 -0.00057
Ra3 0.00008 -0.00050 0.00231
Ra4 0.00041 -0.00058 0.00030

Ra1 moved by -0.01500 -0.00002 0.00000; energy -296034.533494
In1 -0.00990 -0.00256 0.00414
In2 0.00888 -0.00132 -0.00109
In3 -0.00232 0.00130 0.00104
In4 0.00146 -0.00003 -0.00052
I1 -0.00004 0.00022 0.00043
I2 0.00095 0.00274 0.00072
I3 -0.00240 0.00192 -0.00297
I4 -0.00981 -0.00114 0.00312
I5 0.00043 0.00008 0.00117
I6 -0.00623 0.00512 -0.00324
I7 -0.00154 0.00037 0.00031
I8 0.00030 -0.00060 -0.00104
I9 -0.00067 -0.00016 0.00012
I10 -0.00129 0.00002 0.00018
I11 0.00309 -0.00105 -0.00136
I12 0.00049 -0.00026 0.00008
I13 -0.00884 -0.00292 -0.00311
I14 -0.00803 0.00406 0.00288
I15 0.00025 -0.00002 0.00027
I16 -0.00063 -0.00114 0.00110
I17 0.00023 -0.00043 0.00079
I18 -0.00154 0.00175 -0.00012
I19 0.00043 -0.00041 -0.00036
I20 -0.00014 -0.00024 0.00038
I21 0.00166 0.00133 0.00009
I22 0.00023 -0.00006 -0.00057
I23 0.00085 -0.00072 0.00039
I24 0.00058 -0.00040 -0.00094
I25 -0.00231 -0.00297 0.00490
I26 -0.00087 -0.00012 -0.00001
Ho1 -0.00618 -0.00614 -0.00854
Ho2 0.00050 0.00122 -0.00164
Ra1 0.04474 0.00642 0.00272
Ra2 -0.00026 -0.00405 0.00179
Ra3 -0.00165 0.00037 -0.00109
Ra4 -0.00039 -0.00017 -0.00002

Ra1 moved by -0.00664 0.01345 -0.00001; energy -296034.533563
In1 -0.00127 -0.00436 0.00418
In2 0.00512 0.00351 0.00380
In3 -0.00061 0.00042 -0.00020
In4 -0.00002 0.00061 -0.00013
I1 0.00014 0.00006 0.00020
I2 -0.00038 0.00095 0.00041
I3 -0.00180 0.00397 -0.00363
I4 -0.00175 0.00129 0.00140
I5 -0.00028 0.00032 0.00014
I6 -0.00610 0.00566 -0.00314
I7 -0.00143 -0.00137 0.00029
I8 0.00019 -0.00038 -0.00073
I9 -0.00043 -0.00044 -0.00147
I10 -0.00145 0.00925 0.00566
I11 0.00072 0.00041 -0.00119
I12 0.00027 0.00012 0.00005
I13 0.00039 0.00166 0.00142
I14 -0.00851 0.00575 0.00404
I15 -0.00065 -0.00099 0.00037
I16 -0.00011 -0.00052 0.00135
I17 0.00014 -0.00058 0.00130
I18 -0.00308 0.00770 -0.00024
I19 0.00012 -0.00045 -0.00006
I20 0.00015 -0.00034 0.00006
I21 0.00036 0.00085 -0.00025
I22 0.00078 -0.00038 0.00019
I23 0.00130 -0.00125 0.00068
I24 -0.00047 -0.00016 -0.00007
I25 0.00014 0.00240 -0.00277
I26 -0.00069 -0.00002 -0.00022
Ho1 0.00219 -0.00604 0.00016
Ho2 0.00069 0.00171 -0.00645
Ra1 0.01439 -0.03271 -0.00454
Ra2 0.00365 0.00315 -0.00018
Ra3 -0.00155 0.00021 -0.00067
Ra4 -0.00012 0.00000 0.00028

Ra1 moved by 0.00664 -0.01345 0.00001; energy -296034.533561
In1 -0.00077 0.00580 -0.00393
In2 -0.00338 -0.00518 -0.00415
In3 -0.00153 0.00074 0.00048
In4 0.00227 -0.00138 -0.00026
I1 -0.00042 0.00067 0.00034
I2 0.00109 0.00068 0.00032
I3 0.00223 -0.00391 0.00311
I4 0.00287 -0.00131 0.00005
I5 -0.00021 -0.00080 0.00031
I6 0.00749 -0.00573 0.00149
I7 0.00065 0.00130 0.00025
I8 0.00024 -0.00054 -0.00098
I9 0.00074 0.00008 0.00087
I10 0.00267 -0.01016 -0.00513
I11 0.00007 -0.00047 0.00043
I12 0.00036 -0.00023 0.00014
I13 -0.00163 -0.00050 -0.00180
I14 0.00810 -0.00523 -0.00334
I15 0.00084 0.00051 -0.00074
I16 -0.00105 -0.00084 -0.00060
I17 0.00035 -0.00038 0.00014
I18 0.00336 -0.00750 0.00091
I19 0.00035 -0.00043 -0.00032
I20 -0.00034 0.00033 0.00032
I21 0.00065 -0.00089 -0.00012
I22 -0.00031 0.00026 -0.00075
I23 -0.00020 0.00033 0.00012
I24 0.00087 -0.00050 -0.00070
I25 0.00029 -0.00295 0.00298
I26 -0.00089 0.00064 -0.00018
Ho1 -0.00549 0.00525 -0.00185
Ho2 -0.00141 0.00162 0.00476
Ra1 -0.01373 0.03352 0.00454
Ra2 -0.00424 -0.00170 0.00140
Ra3 -0.00001 -0.00035 0.00190
Ra4 0.00014 -0.00076 0.00001

Ra1 moved by -0.00518 -0.00334 0.01367; energy -296034.533579
In1 -0.00942 0.00234 -0.00397
In2 0.00441 0.00130 0.00163
In3 -0.00305 0.00159 0.00364
In4 0.00083 -0.00047 0.00032
I1 -0.00021 0.00039 0.00004
I2 0.00015 0.00105 0.00133
I3 0.00229 -0.00346 0.00498
I4 -0.00483 -0.00102 0.00466
I5 -0.00044 -0.00077 -0.00080
I6 -0.00011 -0.00034 0.00095
I7 -0.00103 -0.00069 0.00037
I8 0.00018 -0.00097 -0.00176
I9 -0.00025 -0.00029 -0.00072
I10 -0.00015 0.00336 0.00437
I11 0.00113 -0.00102 -0.00024
I12 0.00052 -0.00035 -0.00054
I13 -0.00109 0.00107 0.00144
I14 -0.00552 0.00361 0.00323
I15 0.00027 0.00029 -0.00073
I16 -0.00122 -0.00018 -0.00133
I17 0.00029 -0.00029 -0.00067
I18 0.00148 -0.00384 0.00160
I19 0.00103 -0.00003 -0.00105
I20 0.00010 -0.00009 -0.00012
I21 0.00152 0.00101 0.00101
I22 0.00035 0.00020 -0.00050
I23 0.00046 -0.00013 -0.00058
I24 0.00164 -0.00087 -0.00230
I25 -0.00366 -0.00762 0.01331
I26 -0.00060 0.00045 -0.00063
Ho1 0.00216 0.00240 -0.00432
Ho2 -0.00027 0.00017 0.00347
Ra1 0.01470 0.00527 -0.02994
Ra2 -0.00114 -0.00128 -0.00244
Ra3 -0.00023 -0.00022 0.00424
Ra4 -0.00026 -0.00060 0.00206

Ra1 moved by 0.00518 0.00334 -0.01367; energy -296034.533576
In1 0.00749 -0.00098 0.00432
In2 -0.00271 -0.00299 -0.00201
In3 0.00089 -0.00042 -0.00333
In4 0.00142 -0.00029 -0.00067
I1 -0.00008 0.00034 0.00049
I2 0.00056 0.00058 -0.00060
I3 -0.00194 0.00360 -0.00557
I4 0.00577 0.00097 -0.00325
I5 -0.00006 0.00029 0.00124
I6 0.00114 0.00040 -0.00268
I7 0.00025 0.00064 0.00017
I8 0.00025 0.00004 0.00005
I9 0.00057 -0.00007 0.00013
I10 0.00141 -0.00397 -0.00357
I11 -0.00036 0.00097 -0.00053
I12 0.00013 0.00023 0.00074
I13 -0.00020 0.00006 -0.00187
I14 0.00532 -0.00327 -0.00278
I15 -0.00010 -0.00077 0.00038
I16 0.00006 -0.00117 0.00207
I17 0.00020 -0.00066 0.00212
I18 -0.00124 0.00428 -0.00106
I19 -0.00054 -0.00085 0.00066
I20 -0.00028 0.00008 0.00049
I21 -0.00053 -0.00105 -0.00139
I22 0.00011 -0.00032 -0.00010
I23 0.00065 -0.00078 0.00138
I24 -0.00122 0.00020 0.00150
I25 0.00451 0.00753 -0.01378
I26 -0.00098 0.00017 0.00023
Ho1 -0.00543 -0.00324 0.00264
Ho2 -0.00042 0.00311 -0.00521
Ra1 -0.01412 -0.00531 0.03098
Ra2 0.00056 0.00273 0.00365
Ra3 -0.00134 0.00008 -0.00301
Ra4 0.00028 -0.00015 -0.00177

Ra2 moved by 0.01500 0.00002 0.00000; energy -296034.533486
In1 -0.00523 -0.00239 -0.00123
In2 0.00407 0.00560 -0.00393
In3 -0.00174 0.00027 0.00074
In4 0.00199 -0.00073 -0.00041
I1 -0.00045 0.00037 0.00040
I2 0.00698 0.00325 0.00790
I3 0.00088 0.00044 -0.00050
I4 0.00331 -0.00286 0.00073
I5 0.00004 0.00026 -0.00030
I6 0.00154 0.00006 -0.00113
I7 0.00998 -0.00547 -0.00384
I8 0.00014 -0.00053 -0.00105
I9 0.00022 -0.00092 0.00113
I10 0.00398 -0.00144 0.00067
I11 0.00007 0.00110 0.00026
I12 0.00030 -0.00012 0.00005
I13 0.00081 0.00398 -0.00152
I14 -0.00110 -0.00133 -0.00023
I15 0.00089 0.00014 -0.00014
I16 -0.00131 -0.00149 -0.00047
I17 0.00022 -0.00055 -0.00014
I18 0.01784 0.00569 0.00234
I19 0.00038 -0.00023 -0.00017
I20 -0.00025 0.00013 0.00032
I21 0.00806 -0.00342 -0.00217
I22 0.00018 0.00004 -0.00033
I23 -0.00042 0.00010 -0.00005
I24 0.00131 -0.00055 -0.00088
I25 0.00089 -0.00038 0.00018
I26 -0.00102 0.00040 -0.00015
Ho1 -0.00725 -0.00407 0.00115
Ho2 -0.00008 0.00277 0.00630
Ra1 0.00033 0.00456 0.00027
Ra2 -0.04586 -0.00149 -0.00524
Ra3 -0.00027 -0.00026 0.00069
Ra4 0.00060 -0.00095 0.00078

Ra2 moved by -0.01500 -0.00002 0.00000; energy -296034.533496
In1 0.00324 0.00380 0.00150
In2 -0.00239 -0.00735 0.00359
In3 -0.00040 0.00089 -0.00046
In4 0.00027 -0.00002 0.00004
I1 0.00016 0.00036 0.00014
I2 -0.00633 -0.00158 -0.00741
I3 -0.00036 -0.00038 0.00014
I4 -0.00220 0.00287 0.00071
I5 -0.00053 -0.00074 0.00075
I6 -0.00051 -0.00003 -0.00058
I7 -0.01137 0.00558 0.00473
I8 0.00029 -0.00039 -0.00066
I9 0.00010 0.00057 -0.00174
I10 -0.00262 0.00090 0.00007
I11 0.00071 -0.00116 -0.00102
I12 0.00034 0.00000 0.00015
I13 -0.00211 -0.00295 0.00117
I14 0.00102 0.00151 0.00060
I15 -0.00070 -0.00061 -0.00024
I16 0.00016 0.00013 0.00122
I17 0.00028 -0.00041 0.00158
I18 -0.01681 -0.00464 -0.00164
I19 0.00010 -0.00065 -0.00022
I20 0.00007 -0.00015 0.00006
I21 -0.00694 0.00316 0.00169
I22 0.00028 -0.00016 -0.00024
I23 0.00153 -0.00101 0.00085
I24 -0.00091 -0.00012 0.00011
I25 -0.00050 -0.00014 0.00002
I26 -0.00055 0.00022 -0.00025
Ho1 0.00394 0.00322 -0.00283
Ho2 -0.00066 0.00055 -0.00798
Ra1 0.00035 -0.00423 0.00001
Ra2 0.04496 0.00264 0.00615
Ra3 -0.00129 0.00012 0.00053
Ra4 -0.00059 0.00019 -0.00050

Ra2 moved by -0.00664 0.01345 -0.00001; energy -296034.533539
In1 0.00188 0.00779 0.00304
In2 0.00475 -0.00822 -0.00161
In3 -0.00297 0.00133 0.00132
In4 0.00094 -0.00070 -0.00020
I1 0.00018 0.00048 0.00016
I2 -0.00170 0.00156 -0.00274
I3 -0.00037 -0.00113 0.00085
I4 -0.00462 0.01283 0.00092
I5 -0.00004 -0.00054 0.00128
I6 0.00007 -0.00101 -0.00075
I7 -0.00827 0.00564 0.00349
I8 0.00051 -0.00077 -0.00121
I9 -0.00033 0.00055 -0.00004
I10 -0.00118 0.00066 0.00094
I11 0.00164 -0.00172 -0.00094
I12 0.00073 -0.00041 0.00009
I13 -0.00078 0.00947 -0.00145
I14 -0.00108 0.00095 0.00019
I15 0.00050 0.00131 -0.00204
I16 -0.00055 -0.00058 0.00069
I17 0.00043 -0.00009 0.00108
I18 -0.00134 0.00096 -0.00029
I19 0.00047 -0.00052 -0.00041
I20 -0.00019 -0.00003 0.00035
I21 -0.00834 0.00432 0.00218
I22 0.00025 0.00005 -0.00052
I23 0.00104 -0.00040 0.00041
I24 0.00053 -0.00018 -0.00176
I25 -0.00067 -0.00095 -0.00043
I26 -0.00065 0.00019 -0.00014
Ho1 -0.00115 0.00240 -0.01030
Ho2 -0.00036 -0.00090 -0.00104
Ra1 0.00464 0.00275 0.00084
Ra2 0.01812 -0.03556 0.00845
Ra3 -0.00127 0.00026 0.00035
Ra4 -0.00077 0.00021 -0.00069

Ra2 moved by 0.00664 -0.01345 0.00001; energy -296034.533516
In1 -0.00389 -0.00644 -0.00279
In2 -0.00306 0.00656 0.00126
In3 0.00083 -0.00017 -0.00103
In4 0.00132 -0.00005 -0.00016
I1 -0.00047 0.00025 0.00038
I2 0.00243 0.00009 0.00350
I3 0.00088 0.00119 -0.00120
I4 0.00549 -0.01199 0.00039
I5 -0.00045 0.00008 -0.00082
I6 0.00096 0.00106 -0.00096
I7 0.00724 -0.00569 -0.00281
I8 -0.00008 -0.00016 -0.00051
I9 0.00065 -0.00091 -0.00057
I10 0.00246 -0.00121 -0.00014
I11 -0.00085 0.00166 0.00019
I12 -0.00009 0.00029 0.00011
I13 -0.00064 -0.00863 0.00114
I14 0.00100 -0.00079 0.00017
I15 -0.00032 -0.00179 0.00171
I16 -0.00060 -0.00078 0.00007
I17 0.00006 -0.00086 0.00038
I18 0.00148 -0.00033 0.00073
I19 0.00001 -0.00035 0.00003
I20 0.00001 0.00001 0.00002
I21 0.00975 -0.00483 -0.00281
I22 0.00020 -0.00018 -0.00007
I23 0.00007 -0.00051 0.00040
I24 -0.00013 -0.00047 0.00099
I25 0.00107 0.00044 0.00064
I26 -0.00092 0.00043 -0.00026
Ho1 -0.00212 -0.00326 0.00848
Ho2 -0.00035 0.00420 -0.00073
Ra1 -0.00393 -0.00244 -0.00055
Ra2 -0.01847 0.03693 -0.00698
Ra3 -0.00029 -0.00040 0.00086
Ra4 0.00078 -0.00096 0.00097

Ra2 moved by -0.00518 -0.00334 0.01367; energy -296034.533532
In1 0.00135 0.00281 -0.00101
In2 -0.00390 -0.00494 0.00250
In3 -0.00092 0.00105 0.00238
In4 0.00009 0.00008 0.00163
I1 0.00011 0.00012 -0.00016
I2 0.00638 0.00187 0.01063
I3 0.00026 0.00153 -0.00080
I4 0.00125 -0.00228 0.00291
I5 -0.00061 0.00006 -0.00202
I6 -0.00044 -0.00027 0.00018
I7 -0.00833 0.00347 0.00443
I8 -0.00008 -0.00080 -0.00155
I9 0.00057 0.00037 -0.00127
I10 -0.00017 0.00154 0.00123
I11 -0.00050 0.00053 -0.00066
I12 -0.00001 -0.00003 -0.00060
I13 -0.00188 -0.00552 0.00265
I14 0.00135 0.00130 0.00114
I15 -0.00126 -0.00421 0.00760
I16 -0.00109 -0.00092 -0.00005
I17 -0.00031 -0.00102 -0.00068
I18 -0.00392 -0.00176 0.00228
I19 0.00054 -0.00037 -0.00072
I20 0.00048 0.00012 -0.00075
I21 -0.00394 0.00250 0.00165
I22 0.00017 -0.00030 -0.00066
I23 -0.00015 -0.00066 -0.00021
I24 0.00016 -0.00113 -0.00141
I25 0.00004 -0.00059 0.00089
I26 -0.00048 0.00024 -0.00098
Ho1 0.00087 -0.00952 0.00599
Ho2 0.00485 0.00603 -0.00155
Ra1 -0.00179 -0.00382 -0.00386
Ra2 0.01090 0.01596 -0.03633
Ra3 -0.00067 -0.00003 0.00309
Ra4 0.00110 -0.00141 0.00415

Ra2 moved by 0.00518 0.00334 -0.01367; energy -296034.533519
In1 -0.00331 -0.00139 0.00130
In2 0.00554 0.00323 -0.00285
In3 -0.00121 0.00011 -0.00210
In4 0.00217 -0.00085 -0.00199
I1 -0.00040 0.00061 0.00069
I2 -0.00595 -0.00019 -0.01029
I3 0.00026 -0.00148 0.00044
I4 -0.00016 0.00229 -0.00147
I5 0.00012 -0.00053 0.00247
I6 0.00146 0.00030 -0.00189
I7 0.00719 -0.00343 -0.00375
I8 0.00051 -0.00012 -0.00016
I9 -0.00025 -0.00072 0.00067
I10 0.00160 -0.00202 -0.00062
I11 0.00129 -0.00060 -0.00011
I12 0.00064 -0.00009 0.00080
I13 0.00053 0.00642 -0.00302
I14 -0.00143 -0.00113 -0.00077
I15 0.00156 0.00358 -0.00743
I16 -0.00006 -0.00045 0.00080
I17 0.00079 0.00006 0.00213
I18 0.00409 0.00240 -0.00179
I19 -0.00006 -0.00051 0.00034
I20 -0.00067 -0.00013 0.00112
I21 0.00498 -0.00264 -0.00203
I22 0.00029 0.00018 0.00007
I23 0.00124 -0.00026 0.00102
I24 0.00023 0.00045 0.00065
I25 0.00035 0.00007 -0.00069
I26 -0.00110 0.00038 0.00058
Ho1 -0.00424 0.00879 -0.00777
Ho2 -0.00553 -0.00266 -0.00022
Ra1 0.00247 0.00414 0.00417
Ra2 -0.01095 -0.01437 0.03746
Ra3 -0.00090 -0.00011 -0.00187
Ra4 -0.00108 0.00066 -0.00385
```

The force constants are Φ(iα, jβ) = −ΔF(jβ)/Δu(iα), with the forces at rest taken off. In the first cell the force on In1 changes by -0.12765 eV/Å along its shift, so its spring that way is 0.12765/0.015 = 8.510 eV/Å² from this one sense. The two senses are averaged, and symmetry supplies the other atoms.

An exact Φ is symmetric, and each row sums to zero over the atoms, since moving the whole crystal costs nothing. The raw one is asymmetric by 0.00014 eV/Å² in root mean square and 0.0027 at most, and its sums miss zero by up to 0.00033. Both faults were taken out. That repair, weighted by the masses and applied to a mode's eigenvector, measures the mode's noise, which is taken as no less than the root-mean-square asymmetry divided by the mode's mean mass, weighted by the squared displacements. For the lowest mode its size is 4.17e-06 eV/Å²/amu, which is worth 521.47 × √4.17e-06 = 1.1 cm⁻¹. A mode whose frequency is under its own noise can't be told from zero.

Each site's own block of Φ gives the springs that hold it when all other atoms stand still, and the frequencies at which it would rattle alone:

| Site | Atoms | Principal springs (eV/Å²) | Lone frequencies (cm⁻¹) |
| --- | --- | --- | --- |
| In1 | 2 | 6.23 8.58 10.47 | 121 143 157 |
| In2 | 2 | 5.13 8.16 11.29 | 110 139 164 |
| I1 | 2 | 0.66 1.72 7.28 | 38 61 125 |
| I2 | 2 | 0.72 1.96 6.06 | 39 65 114 |
| I3 | 2 | 0.96 2.47 4.91 | 45 73 103 |
| I4 | 2 | 1.82 2.04 5.54 | 63 66 109 |
| I5 | 2 | 1.19 2.43 5.78 | 51 72 111 |
| I6 | 2 | 0.74 1.78 8.48 | 40 62 135 |
| I9 | 2 | 0.79 1.18 8.59 | 41 50 136 |
| I10 | 2 | 1.12 2.28 6.16 | 49 70 115 |
| I11 | 2 | 0.87 4.03 6.61 | 43 93 119 |
| I12 | 2 | 0.76 1.67 7.83 | 40 60 130 |
| I13 | 2 | 1.04 2.54 6.02 | 47 74 114 |
| I14 | 2 | 0.74 1.68 7.02 | 40 60 123 |
| I19 | 2 | 0.57 1.58 7.58 | 35 58 127 |
| Ho1 | 2 | 6.87 7.67 8.24 | 106 112 117 |
| Ra1 | 2 | 2.07 2.54 3.41 | 50 55 64 |
| Ra2 | 2 | 2.20 3.01 3.33 | 51 60 63 |

### The modes

Where an element has no stable isotope, one isotope's mass is used: Ra-226. Dividing Φ by the square roots of the two masses gives the dynamical matrix, whose eigenvalues are the squared frequencies. Three are the crystal's rigid translations, which leaves 105 optical modes. The matrix was first split by the point group's representations, so that each mode has a label however close two frequencies lie. By symmetry the optical modes are 52A′ + 53A″, allowed in both Raman and infrared spectra.

For the highest mode the eigenvalue is 0.1591 eV/Å²/amu, and 521.47 × √0.1591 = 208.0 cm⁻¹. These are transverse frequencies, without the field of a long polar wave. The number of atoms that take part is the inverse of the sum of the squares of their shares of the kinetic energy.

| Mode | cm⁻¹ | THz | Symmetry | Allowed in | Atoms taking part | Kinetic energy and motion |
| --- | --- | --- | --- | --- | --- | --- |
| 1 | 10.9 | 0.33 | A′ | Raman and infrared | 18.9 | I 86% |
| 2 | 12.2 | 0.36 | A″ | Raman and infrared | 22.9 | I 72% |
| 3 | 13.9 | 0.42 | A″ | Raman and infrared | 25.0 | I 83% |
| 4 | 15.2 | 0.46 | A′ | Raman and infrared | 17.4 | I 60%, Ra 31% |
| 5 | 18.5 | 0.55 | A″ | Raman and infrared | 15.8 | I 71%, Ra 16% |
| 6 | 19.1 | 0.57 | A′ | Raman and infrared | 24.4 | I 74% |
| 7 | 21.0 | 0.63 | A″ | Raman and infrared | 19.4 | I 65%, Ra 24% |
| 8 | 22.0 | 0.66 | A′ | Raman and infrared | 22.9 | I 77% |
| 9 | 24.5 | 0.73 | A″ | Raman and infrared | 17.8 | I 80% |
| 10 | 24.9 | 0.75 | A′ | Raman and infrared | 19.8 | I 77% |
| 11 | 26.0 | 0.78 | A″ | Raman and infrared | 13.5 | I 85% |
| 12 | 27.1 | 0.81 | A″ | Raman and infrared | 21.2 | I 69%, Ra 18% |
| 13 | 28.1 | 0.84 | A′ | Raman and infrared | 17.6 | I 58%, Ra 35% |
| 14 | 28.7 | 0.86 | A′ | Raman and infrared | 23.1 | I 75% |
| 15 | 29.5 | 0.89 | A′ | Raman and infrared | 16.3 | I 87% |
| 16 | 31.1 | 0.93 | A″ | Raman and infrared | 23.5 | I 67%, Ra 21% |
| 17 | 31.7 | 0.95 | A′ | Raman and infrared | 20.1 | I 71%, Ra 21% |
| 18 | 33.3 | 1.00 | A″ | Raman and infrared | 23.4 | I 71%, Ra 20% |
| 19 | 34.8 | 1.04 | A″ | Raman and infrared | 17.2 | I 64%, Ra 26% |
| 20 | 35.1 | 1.05 | A′ | Raman and infrared | 23.5 | I 75% |
| 21 | 35.9 | 1.08 | A″ | Raman and infrared | 26.6 | I 73% |
| 22 | 36.2 | 1.08 | A′ | Raman and infrared | 21.1 | I 72% |
| 23 | 37.5 | 1.13 | A″ | Raman and infrared | 13.7 | I 90% |
| 24 | 38.7 | 1.16 | A″ | Raman and infrared | 13.8 | I 76% |
| 25 | 39.0 | 1.17 | A′ | Raman and infrared | 23.4 | I 77% |
| 26 | 39.5 | 1.19 | A′ | Raman and infrared | 13.8 | I 82% |
| 27 | 40.2 | 1.20 | A″ | Raman and infrared | 16.8 | I 84% |
| 28 | 41.1 | 1.23 | A′ | Raman and infrared | 25.9 | I 78% |
| 29 | 41.5 | 1.24 | A″ | Raman and infrared | 22.1 | I 70%, Ra 18% |
| 30 | 42.2 | 1.26 | A′ | Raman and infrared | 25.2 | I 84% |
| 31 | 43.1 | 1.29 | A″ | Raman and infrared | 20.5 | I 77% |
| 32 | 43.1 | 1.29 | A′ | Raman and infrared | 26.8 | I 76% |
| 33 | 45.7 | 1.37 | A′ | Raman and infrared | 19.3 | I 72%, In 16% |
| 34 | 46.7 | 1.40 | A″ | Raman and infrared | 19.3 | I 78% |
| 35 | 47.1 | 1.41 | A″ | Raman and infrared | 21.8 | I 70% |
| 36 | 48.3 | 1.45 | A″ | Raman and infrared | 22.7 | I 67%, In 16% |
| 37 | 48.6 | 1.46 | A′ | Raman and infrared | 21.3 | I 74% |
| 38 | 50.2 | 1.51 | A′ | Raman and infrared | 15.7 | I 74%, Ra 17% |
| 39 | 50.6 | 1.52 | A″ | Raman and infrared | 13.4 | I 81% |
| 40 | 50.9 | 1.53 | A′ | Raman and infrared | 19.6 | I 83% |
| 41 | 53.0 | 1.59 | A″ | Raman and infrared | 28.0 | I 76% |
| 42 | 53.3 | 1.60 | A′ | Raman and infrared | 17.5 | I 79% |
| 43 | 53.9 | 1.62 | A′ | Raman and infrared | 22.2 | I 66%, Ra 24% |
| 44 | 54.1 | 1.62 | A″ | Raman and infrared | 26.4 | I 82% |
| 45 | 55.0 | 1.65 | A″ | Raman and infrared | 28.7 | I 73% |
| 46 | 55.3 | 1.66 | A′ | Raman and infrared | 20.5 | I 71%, In 19% |
| 47 | 55.8 | 1.67 | A″ | Raman and infrared | 19.1 | I 70% |
| 48 | 56.1 | 1.68 | A′ | Raman and infrared | 22.0 | I 87% |
| 49 | 56.3 | 1.69 | A″ | Raman and infrared | 25.5 | I 75% |
| 50 | 58.5 | 1.75 | A′ | Raman and infrared | 16.2 | I 84% |
| 51 | 59.0 | 1.77 | A″ | Raman and infrared | 28.6 | I 77% |
| 52 | 60.2 | 1.81 | A″ | Raman and infrared | 21.2 | I 77% |
| 53 | 61.3 | 1.84 | A′ | Raman and infrared | 20.9 | I 86% |
| 54 | 63.3 | 1.90 | A″ | Raman and infrared | 20.2 | I 82% |
| 55 | 63.4 | 1.90 | A″ | Raman and infrared | 15.3 | I 85% |
| 56 | 63.4 | 1.90 | A′ | Raman and infrared | 25.5 | I 77% |
| 57 | 64.6 | 1.94 | A′ | Raman and infrared | 18.0 | I 75%, Ra 17% |
| 58 | 67.0 | 2.01 | A″ | Raman and infrared | 23.2 | I 90% |
| 59 | 68.4 | 2.05 | A″ | Raman and infrared | 17.3 | I 70%, Ra 18% |
| 60 | 68.6 | 2.06 | A′ | Raman and infrared | 21.0 | I 80% |
| 61 | 70.4 | 2.11 | A′ | Raman and infrared | 17.5 | I 60%, Ra 35% |
| 62 | 71.0 | 2.13 | A″ | Raman and infrared | 15.9 | I 87% |
| 63 | 71.3 | 2.14 | A″ | Raman and infrared | 17.8 | I 67%, Ra 30% |
| 64 | 73.1 | 2.19 | A′ | Raman and infrared | 14.4 | I 74%, Ra 23% |
| 65 | 73.6 | 2.21 | A′ | Raman and infrared | 16.4 | I 70%, Ra 27% |
| 66 | 74.9 | 2.25 | A′ | Raman and infrared | 25.7 | I 78% |
| 67 | 75.9 | 2.27 | A′ | Raman and infrared | 10.8 | I 68%, Ra 24% |
| 68 | 76.1 | 2.28 | A″ | Raman and infrared | 17.1 | I 75%, Ra 22% |
| 69 | 79.5 | 2.38 | A′ | Raman and infrared | 12.3 | I 67%, Ra 27% |
| 70 | 79.6 | 2.39 | A″ | Raman and infrared | 17.3 | I 78%, Ra 17% |
| 71 | 80.8 | 2.42 | A″ | Raman and infrared | 12.2 | I 78%, Ra 17% |
| 72 | 82.6 | 2.48 | A′ | Raman and infrared | 10.5 | I 71%, Ra 26% |
| 73 | 82.9 | 2.49 | A″ | Raman and infrared | 15.6 | I 64%, Ra 34% |
| 74 | 85.2 | 2.55 | A′ | Raman and infrared | 10.8 | I 91% |
| 75 | 85.8 | 2.57 | A″ | Raman and infrared | 11.5 | I 77%, Ra 20% |
| 76 | 85.9 | 2.57 | A′ | Raman and infrared | 13.9 | I 78%, Ra 19% |
| 77 | 87.9 | 2.63 | A″ | Raman and infrared | 7.5 | I 65%, Ra 35% |
| 78 | 100.6 | 3.02 | A′ | Raman and infrared | 7.2 | I 95% |
| 79 | 101.6 | 3.05 | A″ | Raman and infrared | 10.6 | I 92% |
| 80 | 106.7 | 3.20 | A′ | Raman and infrared | 7.1 | I 97% |
| 81 | 111.0 | 3.33 | A″ | Raman and infrared | 11.7 | I 96% |
| 82 | 119.6 | 3.59 | A″ | Raman and infrared | 10.1 | I 96% |
| 83 | 123.8 | 3.71 | A′ | Raman and infrared | 11.4 | I 95% |
| 84 | 131.3 | 3.94 | A″ | Raman and infrared | 9.7 | I 96% |
| 85 | 131.7 | 3.95 | A′ | Raman and infrared | 8.7 | I 97%; stretches In–I |
| 86 | 133.9 | 4.02 | A′ | Raman and infrared | 9.4 | I 96% |
| 87 | 134.8 | 4.04 | A″ | Raman and infrared | 11.1 | I 99% |
| 88 | 140.2 | 4.20 | A″ | Raman and infrared | 6.6 | I 53%, Ho 46% |
| 89 | 142.9 | 4.28 | A′ | Raman and infrared | 7.4 | I 52%, Ho 44% |
| 90 | 144.2 | 4.32 | A′ | Raman and infrared | 7.3 | I 51%, Ho 45% |
| 91 | 146.8 | 4.40 | A″ | Raman and infrared | 5.1 | Ho 50%, I 48% |
| 92 | 147.2 | 4.41 | A′ | Raman and infrared | 4.9 | Ho 51%, I 47% |
| 93 | 149.2 | 4.47 | A″ | Raman and infrared | 7.9 | I 49%, Ho 43% |
| 94 | 151.3 | 4.54 | A″ | Raman and infrared | 7.1 | I 53%, In 44%; stretches In–I |
| 95 | 151.6 | 4.55 | A′ | Raman and infrared | 7.5 | I 51%, In 43%; stretches In–I |
| 96 | 163.1 | 4.89 | A′ | Raman and infrared | 7.1 | I 48%, In 47%; stretches In–I |
| 97 | 163.4 | 4.90 | A″ | Raman and infrared | 8.0 | I 47%, In 44%; stretches In–I |
| 98 | 178.5 | 5.35 | A″ | Raman and infrared | 5.0 | In 57%, I 42%; stretches In–I |
| 99 | 178.8 | 5.36 | A′ | Raman and infrared | 4.9 | In 58%, I 42%; stretches In–I |
| 100 | 187.0 | 5.60 | A′ | Raman and infrared | 5.2 | In 55%, I 44%; stretches In–I |
| 101 | 189.0 | 5.67 | A″ | Raman and infrared | 5.3 | In 56%, I 44%; stretches In–I |
| 102 | 198.6 | 5.95 | A′ | Raman and infrared | 4.6 | In 60%, I 40%; stretches In–I |
| 103 | 199.0 | 5.97 | A″ | Raman and infrared | 4.7 | In 60%, I 39%; stretches In–I |
| 104 | 203.8 | 6.11 | A′ | Raman and infrared | 4.3 | In 61%, I 39%; stretches In–I |
| 105 | 208.0 | 6.24 | A″ | Raman and infrared | 4.4 | In 62%, I 38%; stretches In–I |

The eigenvectors of the lowest and highest modes follow, weighted by mass and of unit length, with one partner of any degenerate set:

| Atom | 11 cm⁻¹ (A′) | 12 cm⁻¹ (A″) | 14 cm⁻¹ (A″) | 204 cm⁻¹ (A′) | 208 cm⁻¹ (A″) |
| --- | --- | --- | --- | --- | --- |
| In1 | -0.081 -0.107 -0.026 | -0.097 0.098 0.071 | -0.081 -0.012 -0.053 | -0.004 -0.013 0.017 | -0.009 0.011 -0.065 |
| In2 | -0.064 0.036 -0.062 | -0.048 0.019 0.041 | -0.099 0.086 0.021 | 0.139 -0.162 0.509 | 0.142 -0.143 0.513 |
| In3 | 0.060 0.120 -0.026 | 0.131 -0.044 -0.071 | 0.025 -0.078 0.053 | 0.010 0.009 0.017 | 0.014 -0.004 0.065 |
| In4 | -0.060 0.042 -0.062 | 0.038 -0.035 -0.041 | 0.121 -0.051 -0.021 | 0.207 -0.052 0.509 | -0.191 0.064 -0.513 |
| I1 | -0.011 -0.050 -0.024 | 0.072 -0.030 -0.123 | 0.110 -0.020 -0.037 | -0.122 -0.069 -0.037 | 0.111 0.063 0.038 |
| I2 | 0.169 -0.166 -0.047 | -0.235 0.133 0.132 | 0.206 -0.129 -0.031 | 0.003 0.004 0.002 | -0.004 -0.009 0.007 |
| I3 | -0.175 0.020 0.108 | -0.083 0.044 0.031 | -0.150 0.043 -0.003 | 0.000 0.002 0.000 | 0.003 -0.003 0.010 |
| I4 | -0.038 -0.128 0.053 | -0.109 0.118 0.073 | -0.075 0.014 -0.037 | -0.002 0.003 0.010 | -0.002 0.004 0.015 |
| I5 | 0.057 0.022 0.028 | -0.139 -0.011 0.079 | 0.047 0.014 -0.014 | -0.003 0.004 0.004 | -0.002 0.003 0.021 |
| I6 | -0.042 0.023 0.141 | -0.053 0.053 0.042 | -0.072 0.145 0.135 | 0.001 0.013 -0.008 | -0.008 -0.026 0.025 |
| I7 | 0.040 0.032 -0.024 | -0.059 0.051 0.123 | -0.066 0.090 0.037 | 0.008 0.140 -0.037 | 0.007 0.128 -0.038 |
| I8 | -0.039 0.028 0.141 | 0.071 -0.024 -0.042 | 0.162 0.000 -0.135 | -0.011 -0.007 -0.008 | -0.019 -0.019 -0.025 |
| I9 | -0.102 -0.074 -0.086 | 0.085 -0.113 -0.004 | 0.042 0.100 -0.002 | -0.065 0.089 -0.377 | -0.062 0.086 -0.369 |
| I10 | 0.040 0.051 0.004 | -0.180 0.028 -0.002 | 0.077 0.132 -0.012 | 0.003 -0.001 0.002 | 0.000 0.002 0.005 |
| I11 | -0.131 -0.297 0.060 | -0.125 0.164 0.028 | -0.099 -0.217 0.069 | -0.001 0.000 -0.004 | -0.004 0.008 0.020 |
| I12 | 0.120 0.179 -0.033 | 0.147 -0.065 -0.107 | -0.097 -0.160 0.119 | -0.003 0.004 -0.003 | -0.016 0.014 -0.018 |
| I13 | -0.033 -0.001 0.009 | -0.068 0.073 -0.029 | -0.131 0.136 -0.063 | 0.020 -0.013 -0.010 | 0.023 -0.014 -0.015 |
| I14 | -0.063 0.148 -0.174 | -0.040 0.031 0.013 | -0.125 0.008 0.126 | -0.109 -0.053 -0.053 | -0.116 -0.052 -0.068 |
| I15 | -0.096 0.148 0.107 | 0.077 -0.055 -0.031 | 0.105 -0.116 0.003 | -0.002 0.000 0.000 | -0.004 0.001 -0.010 |
| I16 | 0.224 -0.078 -0.047 | 0.223 -0.151 -0.132 | -0.207 0.127 0.031 | -0.002 -0.005 0.002 | -0.006 -0.008 -0.007 |
| I17 | 0.098 0.090 0.053 | 0.154 -0.046 -0.073 | 0.046 -0.061 0.037 | -0.004 0.001 0.010 | 0.004 0.000 -0.015 |
| I18 | 0.006 -0.061 0.028 | 0.052 -0.130 -0.079 | -0.009 0.048 0.014 | -0.005 0.001 0.004 | 0.004 0.000 -0.021 |
| I19 | 0.052 0.075 -0.161 | 0.154 -0.037 -0.025 | 0.117 -0.079 0.161 | -0.002 -0.007 -0.002 | 0.007 0.009 -0.010 |
| I20 | -0.160 -0.010 -0.174 | 0.045 -0.022 -0.013 | 0.062 -0.109 -0.126 | -0.001 0.121 -0.053 | 0.005 -0.127 0.068 |
| I21 | -0.044 -0.080 -0.161 | -0.102 0.121 0.025 | -0.123 0.070 -0.161 | 0.005 0.005 -0.002 | 0.005 0.010 0.010 |
| I22 | 0.021 0.124 -0.086 | -0.139 0.026 0.004 | 0.070 0.082 0.001 | -0.109 0.018 -0.377 | 0.105 -0.017 0.369 |
| I23 | -0.028 -0.059 0.004 | 0.105 -0.149 0.002 | 0.084 0.128 0.012 | 0.002 -0.002 0.002 | 0.002 0.000 -0.005 |
| I24 | 0.208 0.250 0.060 | 0.202 -0.040 -0.029 | -0.151 -0.185 -0.068 | -0.001 0.001 -0.004 | 0.009 0.000 -0.020 |
| I25 | -0.107 -0.187 -0.032 | -0.123 0.103 0.107 | -0.101 -0.158 -0.119 | -0.005 0.001 -0.003 | 0.019 -0.008 0.018 |
| I26 | -0.014 0.031 0.009 | 0.095 -0.029 0.029 | 0.180 -0.057 0.063 | 0.021 -0.012 -0.010 | -0.023 0.014 0.015 |
| Ho1 | -0.012 -0.067 0.040 | -0.203 0.107 0.080 | 0.019 -0.031 -0.017 | 0.004 -0.008 -0.010 | -0.003 0.008 -0.036 |
| Ho2 | 0.055 0.040 0.040 | 0.186 -0.135 -0.080 | -0.037 0.004 0.017 | 0.009 0.000 -0.010 | 0.008 0.001 0.036 |
| Ra1 | -0.088 -0.041 0.103 | -0.092 -0.029 0.066 | -0.134 0.117 0.022 | 0.004 -0.006 -0.005 | 0.003 -0.006 -0.008 |
| Ra2 | 0.060 -0.119 0.017 | -0.128 0.141 0.063 | -0.025 0.105 0.107 | 0.010 0.000 -0.005 | 0.009 -0.001 0.001 |
| Ra3 | 0.134 -0.001 0.017 | 0.183 -0.053 -0.063 | 0.106 0.024 -0.107 | 0.005 -0.009 -0.005 | -0.005 0.007 -0.001 |
| Ra4 | -0.003 0.097 0.103 | 0.015 -0.095 -0.066 | 0.164 -0.068 -0.022 | 0.007 -0.001 -0.005 | -0.007 0.000 0.008 |

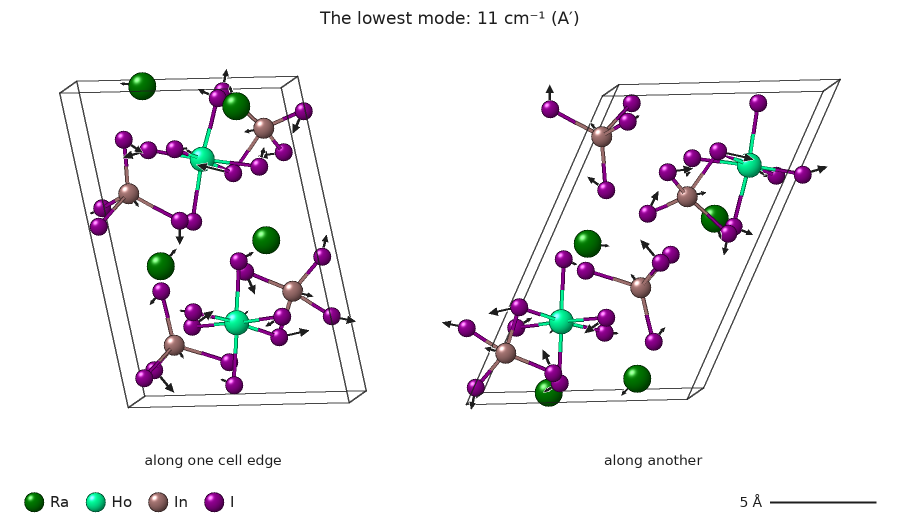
The lowest mode of polymorph S1 of Ra2HoIn2I13, at 11 cm⁻¹ (A′). Its kinetic energy and motion: I 86%. The arrows give the atoms' displacements, much enlarged and seen along two edges of the cell. Those under 15% of the largest are left out.

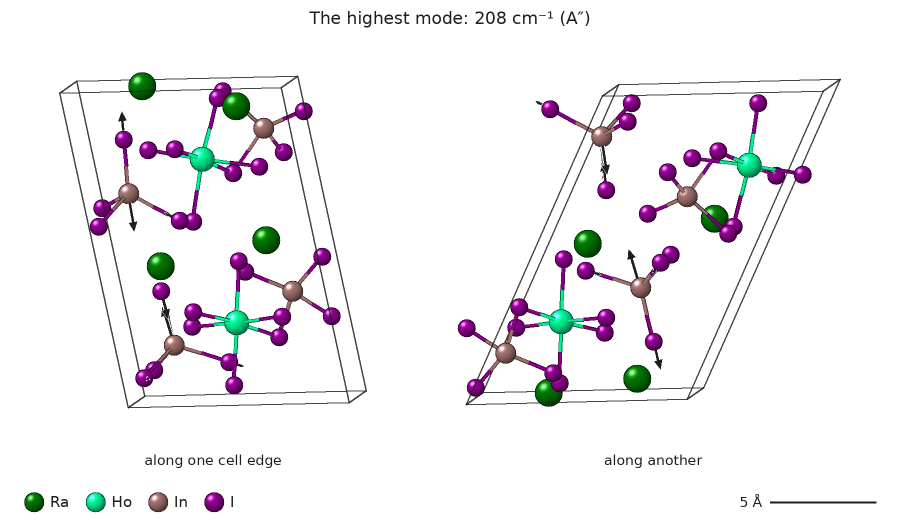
The highest mode of polymorph S1 of Ra2HoIn2I13, at 208 cm⁻¹ (A″). Its kinetic energy and motion: In 62%, I 38%; stretches In–I. The arrows give the atoms' displacements, much enlarged and seen along two edges of the cell. Those under 15% of the largest are left out.

### Convergence and error bars

To test the settings, a mode was frozen in, by 0.03 Å for the atom that moves most, in both senses. The table has its normal coordinate Q in Å √amu, and the returned forces projected on it, in eV/(Å √amu). The frequency is 521.47 times the root of (F₋ − F₊)/2Q.

| Mode | k-mesh | Cutoff (eV) | Q | F₊ | F₋ | cm⁻¹ |
| --- | --- | --- | --- | --- | --- | --- |
| 74 cm⁻¹ (A′) | 3×3×2 | 500 | 1.26360 | -0.025527 | 0.024976 | 73.72 |
| 74 cm⁻¹ (A′) | 4×4×3 | 500 | 1.26360 | -0.025527 | 0.024976 | 73.72 |
| 74 cm⁻¹ (A′) | 3×3×2 | 650 | 1.26360 | -0.025507 | 0.024942 | 73.68 |
| 208 cm⁻¹ (A″) | 3×3×2 | 500 | 0.58354 | -0.093163 | 0.093164 | 208.36 |
| 208 cm⁻¹ (A″) | 4×4×3 | 500 | 0.58354 | -0.093164 | 0.093164 | 208.36 |
| 208 cm⁻¹ (A″) | 3×3×2 | 650 | 0.58354 | -0.093157 | 0.093158 | 208.35 |

So the mode at 74 cm⁻¹ (A′) moves by 0.00 for the finer mesh, 0.04 for the higher cutoff, 0.09 for freezing the mode in place of single atoms and 0.01 for the noise in the force constants, which add in quadrature to ±0.2 cm⁻¹.

So the mode at 208 cm⁻¹ (A″) moves by 0.00 for the finer mesh, 0.01 for the higher cutoff, 0.38 for freezing the mode in place of single atoms and 0.01 for the noise in the force constants, which add in quadrature to ±0.4 cm⁻¹.

The error bars are numerical, and rounded up. They leave out the functional's own error, which is usually the larger, and all effects of temperature.

### Against the learned potential

The search for structures calculated the same modes in its learned interatomic potential, PET-MAD (pet-mad-s v1.6.0), an open potential that learned r²SCAN, and returned the frequencies in the last column.

| Place | DFT (cm⁻¹) | Potential (cm⁻¹) |
| --- | --- | --- |
| 1 | 11 | 11 |
| 2 | 12 | 15 |
| 3 | 14 | 16 |
| 4 | 15 | 17 |
| 5 | 18 | 19 |
| 6 | 19 | 21 |
| 7 | 21 | 22 |
| 8 | 22 | 22 |
| 9 | 24 | 23 |
| 10 | 25 | 23 |
| 11 | 26 | 24 |
| 12 | 27 | 25 |
| 13 | 28 | 26 |
| 14 | 29 | 27 |
| 15 | 30 | 28 |
| 16 | 31 | 29 |
| 17 | 32 | 30 |
| 18 | 33 | 31 |
| 19 | 35 | 31 |
| 20 | 35 | 32 |
| 21 | 36 | 33 |
| 22 | 36 | 33 |
| 23 | 38 | 34 |
| 24 | 39 | 35 |
| 25 | 39 | 36 |
| 26 | 40 | 36 |
| 27 | 40 | 37 |
| 28 | 41 | 37 |
| 29 | 41 | 37 |
| 30 | 42 | 38 |
| 31 | 43 | 38 |
| 32 | 43 | 39 |
| 33 | 46 | 41 |
| 34 | 47 | 42 |
| 35 | 47 | 43 |
| 36 | 48 | 43 |
| 37 | 49 | 44 |
| 38 | 50 | 44 |
| 39 | 51 | 46 |
| 40 | 51 | 46 |
| 41 | 53 | 47 |
| 42 | 53 | 48 |
| 43 | 54 | 49 |
| 44 | 54 | 50 |
| 45 | 55 | 50 |
| 46 | 55 | 50 |
| 47 | 56 | 52 |
| 48 | 56 | 52 |
| 49 | 56 | 52 |
| 50 | 58 | 53 |
| 51 | 59 | 53 |
| 52 | 60 | 54 |
| 53 | 61 | 55 |
| 54 | 63 | 56 |
| 55 | 63 | 56 |
| 56 | 63 | 57 |
| 57 | 65 | 57 |
| 58 | 67 | 60 |
| 59 | 68 | 60 |
| 60 | 69 | 62 |
| 61 | 70 | 63 |
| 62 | 71 | 64 |
| 63 | 71 | 65 |
| 64 | 73 | 65 |
| 65 | 74 | 66 |
| 66 | 75 | 68 |
| 67 | 76 | 69 |
| 68 | 76 | 70 |
| 69 | 80 | 70 |
| 70 | 80 | 71 |
| 71 | 81 | 71 |
| 72 | 83 | 74 |
| 73 | 83 | 75 |
| 74 | 85 | 78 |
| 75 | 86 | 78 |
| 76 | 86 | 81 |
| 77 | 88 | 83 |
| 78 | 101 | 85 |
| 79 | 102 | 87 |
| 80 | 107 | 91 |
| 81 | 111 | 93 |
| 82 | 120 | 97 |
| 83 | 124 | 100 |
| 84 | 131 | 120 |
| 85 | 132 | 123 |
| 86 | 134 | 124 |
| 87 | 135 | 125 |
| 88 | 140 | 127 |
| 89 | 143 | 129 |
| 90 | 144 | 131 |
| 91 | 147 | 132 |
| 92 | 147 | 132 |
| 93 | 149 | 133 |
| 94 | 151 | 150 |
| 95 | 152 | 151 |
| 96 | 163 | 152 |
| 97 | 163 | 153 |
| 98 | 179 | 176 |
| 99 | 179 | 176 |
| 100 | 187 | 183 |
| 101 | 189 | 185 |
| 102 | 199 | 194 |
| 103 | 199 | 195 |
| 104 | 204 | 205 |
| 105 | 208 | 209 |

Paired in order of frequency, the learned potential's 105 optical modes differ from DFT's by 8 cm⁻¹ in root mean square, and by 24 at most. Above 100 cm⁻¹ the potential is 7.0% lower at the median. Its lowest is 11 cm⁻¹ and its highest 209. Each method is on its own relaxed cell.

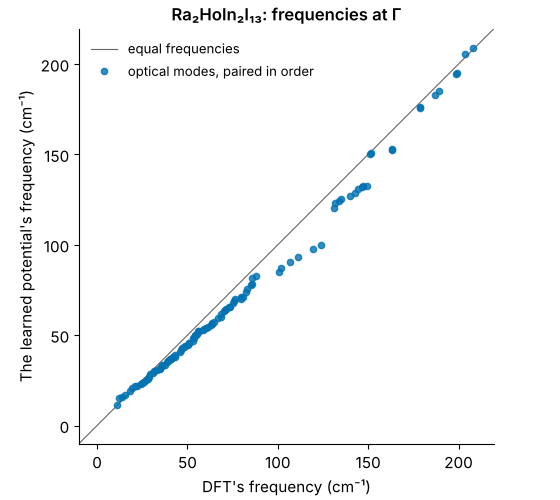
The optical frequencies at Γ of polymorph S1 of Ra2HoIn2I13, in the learned potential against DFT, paired in order of frequency and not by symmetry. An imaginary frequency is drawn as negative.


```
Our DFT code, r²SCAN+rVV10, a relaxation of the cell and the atoms: 36 atoms (Cc at rest), 3×3×2 k-points, 500 eV, 96 s on one NVIDIA H100 GPU
Our DFT code, r²SCAN+rVV10, the forces and stress at rest: 36 atoms (Cc at rest), 3×3×2 k-points, 500 eV, 15 s on one NVIDIA H100 GPU
Our DFT code, r²SCAN+rVV10, the forces of a displaced cell: 36 atoms (Cc at rest), 3×3×2 k-points, 500 eV, 14 s (median of 108 runs) on one NVIDIA H100 GPU
Our DFT code, r²SCAN+rVV10, the forces of a frozen mode: 36 atoms (Cc at rest), 3×3×2 k-points, 500 eV, 14 s (median of 4 runs) on one NVIDIA H100 GPU
Our DFT code, r²SCAN+rVV10, the forces of a frozen mode: 36 atoms (Cc at rest), 4×4×3 k-points, 500 eV, 22 s (median of 4 runs) on one NVIDIA H100 GPU
Our DFT code, r²SCAN+rVV10, the forces of a frozen mode: 36 atoms (Cc at rest), 3×3×2 k-points, 650 eV, 21 s (median of 4 runs) on one NVIDIA H100 GPU
```

### Limits

Only Γ was calculated, so these modes say nothing of distortions that enlarge the cell. They are harmonic, at 0 K.

## The vibrations under pressure: polymorph S1 of Ra2HoIn2I13

The modes are from r²SCAN+rVV10, in our DFT code. The log of the vibrations tells of the 4f electrons.

Pressure shortens bonds and usually raises their frequencies, and a mode that falls instead may point to a coming distortion. The elastic constants and the atoms' shifts under strain, from strained cells, gave the cell and the atoms for a small pressure of each sign. Each of those cells then had its force constants calculated as the relaxed one had, by displacements of 0.015 Å in r²SCAN+rVV10, in our DFT code.

### The squeezed cell

Its vectors, as rows in Å, are:

```
11.2442   0.0261   0.0127
-4.9650  10.0887  -0.0194
-5.5061  -3.5787  14.5793
```

It returned this stress in GPa, positive in tension:

```
-0.1100   0.0004   0.0003
 0.0004  -0.1096  -0.0002
 0.0003  -0.0002  -0.1098
```

So its pressure is +0.1114 GPa from the relaxed cell's -0.0016, at a volume -1.20% from it. The largest force left on an atom is 2.8 meV/Å. Its displaced cells returned these forces in eV/Å, with the shifts in Å:

```
at rest
In1 -0.00140 0.00115 0.00025
In2 0.00088 -0.00131 0.00146
In3 -0.00165 0.00074 0.00024
In4 0.00156 -0.00020 0.00146
I1 0.00029 -0.00020 -0.00019
I2 0.00104 0.00155 0.00055
I3 -0.00017 -0.00084 -0.00037
I4 0.00106 -0.00026 -0.00022
I5 -0.00064 0.00075 0.00197
I6 -0.00005 0.00043 -0.00126
I7 0.00031 -0.00017 -0.00019
I8 -0.00040 -0.00014 -0.00126
I9 0.00047 -0.00016 -0.00281
I10 -0.00051 0.00029 0.00147
I11 0.00087 -0.00042 -0.00040
I12 0.00078 -0.00027 0.00045
I13 -0.00050 0.00069 -0.00034
I14 0.00058 -0.00057 -0.00051
I15 0.00068 0.00053 -0.00037
I16 -0.00093 -0.00162 0.00055
I17 0.00070 -0.00082 -0.00022
I18 -0.00095 0.00024 0.00197
I19 0.00008 0.00004 0.00009
I20 0.00077 -0.00027 -0.00050
I21 0.00000 -0.00009 0.00010
I22 0.00035 -0.00035 -0.00280
I23 -0.00048 0.00032 0.00147
I24 0.00076 -0.00059 -0.00040
I25 0.00059 -0.00057 0.00046
I26 -0.00084 0.00014 -0.00034
Ho1 -0.00171 -0.00050 -0.00108
Ho2 -0.00031 0.00175 -0.00108
Ra1 0.00000 0.00008 0.00043
Ra2 -0.00010 0.00106 0.00050
Ra3 -0.00099 -0.00038 0.00050
Ra4 -0.00007 -0.00004 0.00044

In1 moved by 0.01500 0.00003 0.00002
In1 -0.12959 -0.02603 -0.01397
In2 0.00364 -0.00133 0.00050
In3 -0.00205 0.00071 0.00096
In4 0.00327 -0.00005 0.00095
I1 -0.00076 -0.00067 0.00010
I2 0.00125 0.00368 0.00033
I3 -0.00254 -0.00181 -0.00083
I4 -0.00073 0.00038 -0.00001
I5 -0.00177 0.00103 0.00264
I6 0.00803 0.01845 -0.01641
I7 0.00035 -0.00043 -0.00025
I8 -0.00058 -0.00015 -0.00152
I9 0.00021 -0.00023 -0.00215
I10 -0.00191 -0.00036 0.00143
I11 0.01060 -0.01216 -0.02124
I12 0.00065 -0.00019 0.00038
I13 -0.00140 0.00158 0.00050
I14 -0.00006 -0.00055 -0.00022
I15 0.00087 0.00069 -0.00053
I16 -0.00121 -0.00195 0.00070
I17 0.00065 -0.00113 0.00109
I18 -0.00058 -0.00037 0.00157
I19 0.00010 0.00021 -0.00013
I20 0.00121 -0.00015 -0.00024
I21 0.04001 0.04070 0.01769
I22 0.00007 -0.00031 -0.00298
I23 -0.00064 0.00039 0.00159
I24 0.00103 -0.00069 -0.00064
I25 0.06325 -0.02266 0.03731
I26 -0.00133 0.00036 -0.00018
Ho1 0.00505 -0.00402 -0.00120
Ho2 0.00027 0.00190 -0.00130
Ra1 0.00889 0.00418 -0.00445
Ra2 -0.00434 0.00217 0.00173
Ra3 0.00052 0.00038 -0.00030
Ra4 -0.00043 -0.00159 -0.00088

In1 moved by -0.01500 -0.00003 -0.00002
In1 0.12902 0.02574 0.01655
In2 -0.00189 -0.00128 0.00243
In3 -0.00126 0.00078 -0.00047
In4 -0.00014 -0.00036 0.00198
I1 0.00134 0.00028 -0.00047
I2 0.00082 -0.00058 0.00077
I3 0.00217 0.00011 0.00011
I4 0.00281 -0.00087 -0.00040
I5 0.00052 0.00046 0.00130
I6 -0.00783 -0.01751 0.01381
I7 0.00026 0.00009 -0.00013
I8 -0.00022 -0.00012 -0.00100
I9 0.00073 -0.00010 -0.00347
I10 0.00089 0.00094 0.00151
I11 -0.00882 0.01096 0.01992
I12 0.00090 -0.00035 0.00052
I13 0.00041 -0.00022 -0.00121
I14 0.00122 -0.00059 -0.00080
I15 0.00048 0.00037 -0.00021
I16 -0.00066 -0.00128 0.00040
I17 0.00074 -0.00051 -0.00152
I18 -0.00133 0.00085 0.00238
I19 0.00006 -0.00013 0.00032
I20 0.00032 -0.00039 -0.00076
I21 -0.03936 -0.03929 -0.01678
I22 0.00064 -0.00038 -0.00263
I23 -0.00031 0.00025 0.00134
I24 0.00049 -0.00050 -0.00017
I25 -0.06520 0.02283 -0.03858
I26 -0.00035 -0.00008 -0.00051
Ho1 -0.00849 0.00302 -0.00103
Ho2 -0.00088 0.00161 -0.00087
Ra1 -0.00896 -0.00405 0.00534
Ra2 0.00415 -0.00007 -0.00074
Ra3 -0.00252 -0.00115 0.00131
Ra4 0.00029 0.00152 0.00176

In1 moved by -0.00662 0.01346 -0.00003
In1 0.03328 -0.10816 0.01676
In2 -0.00025 0.00156 0.00287
In3 -0.00121 0.00052 -0.00043
In4 0.00160 0.00129 0.00134
I1 -0.00001 -0.00021 -0.00004
I2 0.00135 -0.00132 0.00143
I3 0.00313 0.00097 0.00035
I4 0.00281 -0.00111 0.00005
I5 0.00123 -0.00018 0.00094
I6 0.01021 0.04316 -0.03622
I7 0.00015 -0.00065 -0.00050
I8 -0.00033 -0.00003 -0.00102
I9 0.00057 -0.00039 -0.00361
I10 0.00084 -0.00016 0.00157
I11 -0.01285 0.01815 0.03103
I12 0.00076 -0.00034 0.00058
I13 0.00078 -0.00042 -0.00130
I14 0.00074 -0.00117 -0.00069
I15 0.00023 0.00008 -0.00077
I16 -0.00088 -0.00160 0.00061
I17 0.00054 -0.00056 -0.00202
I18 -0.00211 -0.00050 0.00224
I19 0.00006 -0.00004 0.00030
I20 0.00031 -0.00108 -0.00059
I21 0.02202 0.02817 0.01103
I22 0.00004 -0.00103 -0.00235
I23 -0.00027 0.00011 0.00129
I24 0.00043 -0.00050 -0.00025
I25 -0.04645 0.01849 -0.02895
I26 -0.00079 -0.00001 -0.00033
Ho1 -0.01118 0.00410 -0.00259
Ho2 -0.00031 0.00230 -0.00065
Ra1 -0.00093 -0.00535 0.00443
Ra2 -0.00098 0.00632 0.00239
Ra3 -0.00291 -0.00211 0.00118
Ra4 0.00040 0.00166 0.00193

In1 moved by 0.00662 -0.01346 0.00003
In1 -0.03497 0.11160 -0.01504
In2 0.00199 -0.00415 0.00006
In3 -0.00210 0.00096 0.00092
In4 0.00153 -0.00170 0.00158
I1 0.00058 -0.00018 -0.00034
I2 0.00072 0.00441 -0.00032
I3 -0.00348 -0.00266 -0.00108
I4 -0.00073 0.00060 -0.00047
I5 -0.00248 0.00166 0.00299
I6 -0.01103 -0.04305 0.03481
I7 0.00046 0.00030 0.00012
I8 -0.00047 -0.00024 -0.00150
I9 0.00037 0.00006 -0.00200
I10 -0.00187 0.00074 0.00137
I11 0.01529 -0.01955 -0.03326
I12 0.00079 -0.00021 0.00032
I13 -0.00174 0.00177 0.00059
I14 0.00041 0.00004 -0.00032
I15 0.00113 0.00098 0.00003
I16 -0.00099 -0.00164 0.00049
I17 0.00085 -0.00108 0.00160
I18 0.00019 0.00098 0.00171
I19 0.00010 0.00012 -0.00012
I20 0.00122 0.00053 -0.00041
I21 -0.02150 -0.02825 -0.01063
I22 0.00066 0.00034 -0.00325
I23 -0.00068 0.00053 0.00164
I24 0.00109 -0.00068 -0.00056
I25 0.04598 -0.01956 0.02880
I26 -0.00090 0.00028 -0.00036
Ho1 0.00777 -0.00509 0.00036
Ho2 -0.00030 0.00120 -0.00153
Ra1 0.00095 0.00549 -0.00357
Ra2 0.00081 -0.00419 -0.00138
Ra3 0.00093 0.00134 -0.00017
Ra4 -0.00054 -0.00173 -0.00104

In1 moved by -0.00517 -0.00336 0.01368
In1 0.03514 0.05204 -0.10264
In2 -0.00311 -0.00135 0.00451
In3 -0.00097 0.00040 0.00189
In4 0.00002 0.00005 -0.00146
I1 0.00152 0.00048 0.00033
I2 0.00176 -0.00004 0.00241
I3 0.00073 -0.00099 0.00067
I4 0.00150 0.00000 0.00244
I5 0.00139 -0.00005 0.00046
I6 -0.01835 -0.06298 0.05303
I7 0.00086 -0.00018 -0.00024
I8 -0.00069 -0.00034 -0.00182
I9 0.00077 0.00009 -0.00449
I10 0.00161 -0.00015 0.00284
I11 -0.01494 0.01976 0.03732
I12 0.00049 -0.00020 -0.00032
I13 0.00112 0.00010 -0.00054
I14 0.00168 -0.00036 -0.00048
I15 0.00033 0.00051 -0.00134
I16 -0.00082 -0.00110 -0.00053
I17 0.00103 -0.00071 -0.00222
I18 0.00021 0.00086 0.00072
I19 0.00025 0.00025 -0.00024
I20 0.00044 -0.00080 -0.00044
I21 -0.00567 -0.00600 -0.00055
I22 0.00027 -0.00059 -0.00103
I23 -0.00026 0.00037 0.00065
I24 0.00096 -0.00061 -0.00090
I25 0.01568 -0.00802 0.01499
I26 -0.00052 0.00006 -0.00026
Ho1 -0.01264 0.00452 -0.00771
Ho2 -0.00105 0.00167 0.00253
Ra1 -0.00755 0.00179 -0.00330
Ra2 0.00085 0.00159 -0.00159
Ra3 -0.00231 -0.00147 0.00353
Ra4 0.00029 0.00137 0.00377

In1 moved by 0.00517 0.00336 -0.01368
In1 -0.03773 -0.04439 0.10218
In2 0.00482 -0.00124 -0.00157
In3 -0.00234 0.00109 -0.00140
In4 0.00313 -0.00045 0.00438
I1 -0.00096 -0.00088 -0.00072
I2 0.00030 0.00316 -0.00133
I3 -0.00108 -0.00069 -0.00141
I4 0.00060 -0.00052 -0.00287
I5 -0.00264 0.00154 0.00347
I6 0.01730 0.06047 -0.05329
I7 -0.00025 -0.00017 -0.00014
I8 -0.00012 0.00007 -0.00070
I9 0.00018 -0.00042 -0.00112
I10 -0.00263 0.00073 0.00010
I11 0.01765 -0.02200 -0.03957
I12 0.00106 -0.00034 0.00123
I13 -0.00208 0.00125 -0.00016
I14 -0.00051 -0.00078 -0.00053
I15 0.00102 0.00054 0.00060
I16 -0.00105 -0.00214 0.00163
I17 0.00035 -0.00093 0.00178
I18 -0.00214 -0.00038 0.00323
I19 -0.00009 -0.00016 0.00043
I20 0.00109 0.00025 -0.00057
I21 0.00528 0.00536 0.00061
I22 0.00043 -0.00010 -0.00457
I23 -0.00069 0.00027 0.00228
I24 0.00056 -0.00057 0.00010
I25 -0.01432 0.00676 -0.01376
I26 -0.00117 0.00022 -0.00042
Ho1 0.00923 -0.00551 0.00553
Ho2 0.00043 0.00183 -0.00471
Ra1 0.00751 -0.00166 0.00415
Ra2 -0.00103 0.00054 0.00257
Ra3 0.00032 0.00069 -0.00253
Ra4 -0.00042 -0.00144 -0.00288

In2 moved by 0.01500 0.00003 0.00002
In1 0.00136 0.00128 -0.00301
In2 -0.09168 -0.01237 -0.02309
In3 -0.00033 0.00071 -0.00081
In4 0.00203 0.00010 0.00236
I1 0.00005 -0.00023 -0.00034
I2 0.00091 0.00076 0.00090
I3 -0.00025 -0.00102 -0.00067
I4 0.00124 -0.00156 -0.00125
I5 -0.00059 0.00055 0.00213
I6 -0.00092 0.00152 0.00034
I7 0.00399 0.00670 -0.00289
I8 -0.00050 -0.00016 -0.00102
I9 0.00542 -0.00464 0.01720
I10 -0.00067 0.00008 0.00151
I11 0.00028 -0.00015 -0.00001
I12 0.00065 -0.00029 0.00070
I13 0.03381 -0.01866 -0.01863
I14 0.05560 0.02135 0.02620
I15 -0.00129 -0.00077 -0.00152
I16 -0.00074 -0.00059 0.00007
I17 -0.00016 -0.00054 0.00013
I18 -0.00157 0.00019 0.00163
I19 -0.00006 0.00005 0.00028
I20 0.00084 0.00009 -0.00048
I21 -0.00120 -0.00063 0.00080
I22 -0.00018 -0.00087 -0.00315
I23 -0.00358 0.00227 0.00195
I24 0.00029 -0.00071 0.00020
I25 0.00061 -0.00040 0.00147
I26 -0.00074 0.00001 -0.00052
Ho1 -0.00107 0.00029 -0.00002
Ho2 0.00317 0.00059 0.00021
Ra1 -0.00804 0.00082 0.00146
Ra2 0.00319 0.00700 -0.00203
Ra3 -0.00122 -0.00132 -0.00011
Ra4 0.00140 0.00053 0.00001

In2 moved by -0.01500 -0.00003 -0.00002
In1 -0.00417 0.00104 0.00353
In2 0.09480 0.01266 0.02935
In3 -0.00299 0.00077 0.00131
In4 0.00109 -0.00051 0.00057
I1 0.00053 -0.00016 -0.00004
I2 0.00117 0.00235 0.00019
I3 -0.00009 -0.00066 -0.00007
I4 0.00088 0.00104 0.00081
I5 -0.00069 0.00095 0.00180
I6 0.00082 -0.00068 -0.00287
I7 -0.00348 -0.00749 0.00265
I8 -0.00030 -0.00011 -0.00150
I9 -0.00478 0.00441 -0.02321
I10 -0.00035 0.00050 0.00142
I11 0.00147 -0.00069 -0.00080
I12 0.00090 -0.00025 0.00020
I13 -0.03352 0.01901 0.01672
I14 -0.05671 -0.02401 -0.02901
I15 0.00264 0.00181 0.00078
I16 -0.00113 -0.00266 0.00103
I17 0.00157 -0.00112 -0.00058
I18 -0.00033 0.00027 0.00233
I19 0.00022 0.00003 -0.00010
I20 0.00070 -0.00064 -0.00053
I21 0.00121 0.00044 -0.00061
I22 0.00088 0.00016 -0.00245
I23 0.00269 -0.00168 0.00095
I24 0.00124 -0.00047 -0.00101
I25 0.00056 -0.00074 -0.00056
I26 -0.00094 0.00026 -0.00017
Ho1 -0.00236 -0.00128 -0.00212
Ho2 -0.00382 0.00300 -0.00240
Ra1 0.00803 -0.00065 -0.00059
Ra2 -0.00340 -0.00486 0.00299
Ra3 -0.00075 0.00057 0.00114
Ra4 -0.00156 -0.00063 0.00090

In2 moved by -0.00662 0.01346 -0.00003
In1 -0.00266 0.00394 0.00233
In2 0.02981 -0.10351 0.03169
In3 -0.00162 0.00266 0.00110
In4 0.00132 0.00020 0.00093
I1 0.00052 -0.00018 -0.00017
I2 0.00090 0.00166 0.00104
I3 -0.00048 -0.00111 -0.00036
I4 0.00001 -0.00024 0.00115
I5 -0.00088 0.00078 0.00193
I6 0.00002 -0.00088 -0.00163
I7 0.00200 0.07052 -0.01896
I8 -0.00040 -0.00028 -0.00142
I9 -0.00574 0.00879 -0.03377
I10 -0.00079 -0.00003 0.00142
I11 0.00128 -0.00084 -0.00059
I12 0.00070 -0.00064 0.00026
I13 -0.03059 0.02310 0.01680
I14 -0.00103 0.00262 0.00022
I15 0.00130 0.00127 -0.00017
I16 -0.00120 -0.00293 0.00107
I17 0.00134 -0.00124 -0.00064
I18 -0.00074 -0.00031 0.00226
I19 0.00009 -0.00091 -0.00036
I20 0.00112 -0.00061 -0.00024
I21 0.00082 -0.00029 -0.00085
I22 0.00023 -0.00063 -0.00280
I23 0.00224 -0.00122 0.00083
I24 0.00068 -0.00082 -0.00068
I25 0.00093 -0.00118 -0.00029
I26 -0.00074 0.00015 -0.00034
Ho1 -0.00162 -0.00026 -0.00258
Ho2 -0.00248 0.00464 -0.00189
Ra1 0.00395 0.00433 0.00335
Ra2 0.00423 -0.00609 -0.00132
Ra3 -0.00117 0.00054 0.00135
Ra4 -0.00131 -0.00106 0.00133

In2 moved by 0.00662 -0.01346 0.00003
In1 -0.00016 -0.00164 -0.00181
In2 -0.03056 0.09779 -0.02653
In3 -0.00168 -0.00117 -0.00061
In4 0.00181 -0.00061 0.00200
I1 0.00006 -0.00021 -0.00021
I2 0.00117 0.00145 0.00005
I3 0.00014 -0.00057 -0.00039
I4 0.00210 -0.00029 -0.00159
I5 -0.00040 0.00071 0.00200
I6 -0.00011 0.00172 -0.00090
I7 -0.00064 -0.06757 0.01736
I8 -0.00040 0.00001 -0.00110
I9 0.00652 -0.00881 0.02814
I10 -0.00023 0.00061 0.00151
I11 0.00047 0.00000 -0.00022
I12 0.00085 0.00010 0.00065
I13 0.03107 -0.02239 -0.01869
I14 0.00262 -0.00357 -0.00099
I15 0.00007 -0.00021 -0.00057
I16 -0.00067 -0.00030 0.00002
I17 0.00007 -0.00041 0.00019
I18 -0.00116 0.00078 0.00169
I19 0.00006 0.00098 0.00055
I20 0.00041 0.00006 -0.00077
I21 -0.00082 0.00011 0.00105
I22 0.00048 -0.00007 -0.00280
I23 -0.00312 0.00184 0.00207
I24 0.00085 -0.00037 -0.00013
I25 0.00025 0.00003 0.00121
I26 -0.00094 0.00013 -0.00035
Ho1 -0.00180 -0.00073 0.00044
Ho2 0.00181 -0.00112 -0.00029
Ra1 -0.00397 -0.00417 -0.00250
Ra2 -0.00444 0.00821 0.00232
Ra3 -0.00082 -0.00130 -0.00032
Ra4 0.00115 0.00097 -0.00044

In2 moved by -0.00517 -0.00336 0.01368
In1 -0.00324 0.00141 0.00418
In2 0.01042 0.04723 -0.13875
In3 -0.00216 0.00085 -0.00267
In4 0.00189 -0.00111 0.00470
I1 0.00012 -0.00020 -0.00091
I2 0.00121 0.00246 -0.00071
I3 -0.00049 -0.00064 -0.00148
I4 0.00115 -0.00003 -0.00097
I5 -0.00026 0.00059 0.00032
I6 0.00110 -0.00065 -0.00282
I7 -0.00388 -0.04248 0.01474
I8 0.00000 -0.00002 -0.00062
I9 0.01802 -0.02347 0.09310
I10 -0.00036 0.00011 0.00072
I11 0.00148 -0.00098 -0.00152
I12 0.00107 -0.00055 0.00114
I13 -0.02715 0.01616 0.01765
I14 0.00499 0.00249 0.00615
I15 0.00226 0.00062 0.00178
I16 -0.00051 -0.00129 0.00121
I17 0.00133 -0.00103 -0.00048
I18 -0.00052 0.00019 0.00384
I19 -0.00019 0.00043 0.00155
I20 0.00046 0.00033 -0.00193
I21 0.00074 -0.00027 -0.00075
I22 0.00036 -0.00011 -0.00413
I23 0.00157 -0.00084 0.00151
I24 0.00123 -0.00080 0.00046
I25 0.00068 -0.00054 -0.00068
I26 -0.00076 0.00020 -0.00097
Ho1 -0.00243 -0.00094 0.00206
Ho2 -0.00415 0.00308 -0.00432
Ra1 0.00349 0.00320 0.00248
Ra2 -0.00610 -0.00303 0.00270
Ra3 -0.00081 0.00009 0.00230
Ra4 -0.00054 -0.00045 0.00113

In2 moved by 0.00517 0.00336 -0.01368
In1 0.00042 0.00090 -0.00366
In2 -0.01163 -0.04932 0.13713
In3 -0.00115 0.00064 0.00315
In4 0.00123 0.00070 -0.00179
I1 0.00046 -0.00019 0.00054
I2 0.00086 0.00065 0.00180
I3 0.00015 -0.00104 0.00073
I4 0.00096 -0.00049 0.00052
I5 -0.00102 0.00090 0.00362
I6 -0.00120 0.00150 0.00030
I7 0.00448 0.04329 -0.01509
I8 -0.00079 -0.00025 -0.00190
I9 -0.01561 0.02205 -0.09397
I10 -0.00067 0.00047 0.00222
I11 0.00027 0.00015 0.00071
I12 0.00048 0.00002 -0.00024
I13 0.02720 -0.01557 -0.01886
I14 -0.00342 -0.00343 -0.00686
I15 -0.00090 0.00043 -0.00253
I16 -0.00136 -0.00193 -0.00011
I17 0.00007 -0.00062 0.00004
I18 -0.00139 0.00028 0.00011
I19 0.00034 -0.00037 -0.00137
I20 0.00108 -0.00088 0.00092
I21 -0.00073 0.00008 0.00094
I22 0.00035 -0.00058 -0.00146
I23 -0.00249 0.00146 0.00142
I24 0.00030 -0.00038 -0.00127
I25 0.00050 -0.00061 0.00159
I26 -0.00092 0.00008 0.00028
Ho1 -0.00099 -0.00005 -0.00421
Ho2 0.00350 0.00044 0.00214
Ra1 -0.00350 -0.00305 -0.00160
Ra2 0.00593 0.00516 -0.00172
Ra3 -0.00118 -0.00085 -0.00128
Ra4 0.00038 0.00038 -0.00024

I1 moved by 0.01500 0.00003 0.00002
In1 -0.00245 0.00031 0.00100
In2 0.00064 -0.00117 0.00121
In3 -0.00201 0.00030 0.00075
In4 0.06417 0.03637 0.02316
I1 -0.08660 -0.03396 -0.02000
I2 0.00108 0.00168 0.00061
I3 0.00052 -0.00207 0.00039
I4 0.00106 -0.00032 -0.00021
I5 -0.00061 0.00044 0.00213
I6 0.00008 0.00053 -0.00139
I7 0.00039 -0.00029 -0.00008
I8 0.00331 0.00037 0.00026
I9 0.00075 0.00006 -0.00285
I10 -0.00021 -0.00052 0.00109
I11 0.00080 0.00014 -0.00066
I12 0.00119 -0.00042 0.00061
I13 -0.00045 0.00067 -0.00031
I14 0.00068 -0.00065 -0.00043
I15 0.00073 0.00070 -0.00024
I16 -0.00105 -0.00154 0.00058
I17 0.00112 0.00087 0.00100
I18 -0.00096 0.00027 0.00200
I19 0.00038 0.00024 -0.00010
I20 0.00222 0.00235 -0.00065
I21 0.00035 0.00019 -0.00068
I22 0.00203 0.00104 -0.00133
I23 -0.00061 0.00035 0.00130
I24 0.00086 -0.00062 -0.00044
I25 0.00074 -0.00053 0.00047
I26 0.00708 0.00051 -0.00252
Ho1 -0.00151 -0.00006 -0.00107
Ho2 -0.00003 0.00169 -0.00183
Ra1 -0.00010 0.00034 0.00040
Ra2 -0.00041 0.00128 0.00072
Ra3 0.00765 -0.00718 -0.00430
Ra4 -0.00081 -0.00138 0.00141

I1 moved by -0.01500 -0.00003 -0.00002
In1 -0.00036 0.00200 -0.00052
In2 0.00112 -0.00144 0.00170
In3 -0.00130 0.00121 -0.00024
In4 -0.05842 -0.03460 -0.01897
I1 0.08428 0.03162 0.01864
I2 0.00099 0.00144 0.00049
I3 -0.00085 0.00037 -0.00113
I4 0.00105 -0.00020 -0.00023
I5 -0.00067 0.00107 0.00181
I6 -0.00018 0.00032 -0.00113
I7 0.00022 -0.00006 -0.00029
I8 -0.00420 -0.00066 -0.00287
I9 0.00019 -0.00039 -0.00276
I10 -0.00081 0.00109 0.00184
I11 0.00095 -0.00097 -0.00015
I12 0.00035 -0.00012 0.00028
I13 -0.00055 0.00071 -0.00037
I14 0.00047 -0.00049 -0.00058
I15 0.00063 0.00035 -0.00051
I16 -0.00081 -0.00169 0.00053
I17 0.00028 -0.00253 -0.00146
I18 -0.00094 0.00021 0.00194
I19 -0.00024 -0.00016 0.00030
I20 -0.00069 -0.00287 -0.00036
I21 -0.00034 -0.00037 0.00087
I22 -0.00131 -0.00171 -0.00423
I23 -0.00034 0.00030 0.00163
I24 0.00066 -0.00056 -0.00037
I25 0.00044 -0.00062 0.00045
I26 -0.00852 -0.00024 0.00176
Ho1 -0.00191 -0.00096 -0.00109
Ho2 -0.00061 0.00181 -0.00033
Ra1 0.00010 -0.00019 0.00048
Ra2 0.00021 0.00084 0.00028
Ra3 -0.00952 0.00617 0.00515
Ra4 0.00067 0.00129 -0.00054

I1 moved by -0.00662 0.01346 -0.00003
In1 -0.00137 0.00130 0.00036
In2 0.00095 -0.00136 0.00156
In3 -0.00181 0.00071 -0.00034
In4 0.00288 0.00457 0.00382
I1 0.00863 -0.02099 -0.00764
I2 0.00106 0.00173 0.00030
I3 -0.00138 0.00108 -0.00193
I4 0.00093 -0.00010 -0.00019
I5 -0.00056 0.00155 0.00151
I6 -0.00007 0.00040 -0.00128
I7 0.00031 -0.00007 -0.00021
I8 -0.00156 -0.00022 -0.00176
I9 0.00038 -0.00020 -0.00272
I10 -0.00172 0.00295 0.00309
I11 0.00099 0.00037 -0.00066
I12 0.00078 -0.00029 0.00048
I13 -0.00046 0.00068 -0.00035
I14 0.00051 -0.00059 -0.00046
I15 0.00077 0.00058 -0.00034
I16 -0.00051 -0.00149 0.00110
I17 0.00153 -0.00013 -0.00014
I18 -0.00092 0.00029 0.00219
I19 -0.00069 -0.00019 0.00041
I20 0.00447 0.00354 -0.00184
I21 0.00001 -0.00016 -0.00023
I22 0.00108 -0.00076 -0.00265
I23 -0.00020 0.00059 0.00175
I24 0.00066 -0.00054 -0.00025
I25 0.00055 -0.00052 0.00048
I26 -0.00377 -0.00129 0.00024
Ho1 -0.00108 -0.00197 -0.00028
Ho2 -0.00079 0.00139 -0.00123
Ra1 0.00017 -0.00030 0.00046
Ra2 0.00005 0.00110 0.00019
Ra3 -0.00868 0.00759 0.00573
Ra4 -0.00110 0.00075 0.00084

I1 moved by 0.00662 -0.01346 0.00003
In1 -0.00144 0.00100 0.00013
In2 0.00080 -0.00125 0.00137
In3 -0.00149 0.00077 0.00083
In4 0.00001 -0.00520 -0.00101
I1 -0.00820 0.02128 0.00771
I2 0.00101 0.00138 0.00079
I3 0.00107 -0.00280 0.00122
I4 0.00118 -0.00043 -0.00024
I5 -0.00073 -0.00004 0.00244
I6 -0.00003 0.00046 -0.00124
I7 0.00030 -0.00027 -0.00017
I8 0.00075 -0.00006 -0.00077
I9 0.00056 -0.00012 -0.00289
I10 0.00069 -0.00232 -0.00011
I11 0.00075 -0.00123 -0.00014
I12 0.00077 -0.00025 0.00043
I13 -0.00054 0.00070 -0.00033
I14 0.00064 -0.00054 -0.00055
I15 0.00059 0.00047 -0.00041
I16 -0.00136 -0.00175 0.00000
I17 -0.00014 -0.00153 -0.00031
I18 -0.00099 0.00018 0.00175
I19 0.00086 0.00028 -0.00023
I20 -0.00292 -0.00407 0.00082
I21 0.00000 -0.00002 0.00041
I22 -0.00040 0.00004 -0.00296
I23 -0.00076 0.00004 0.00118
I24 0.00086 -0.00064 -0.00056
I25 0.00063 -0.00063 0.00044
I26 0.00207 0.00158 -0.00092
Ho1 -0.00232 0.00098 -0.00189
Ho2 0.00018 0.00211 -0.00093
Ra1 -0.00017 0.00045 0.00041
Ra2 -0.00024 0.00103 0.00080
Ra3 0.00708 -0.00883 -0.00510
Ra4 0.00097 -0.00081 0.00003

I1 moved by -0.00517 -0.00336 0.01368
In1 -0.00068 0.00178 0.00056
In2 0.00084 -0.00140 0.00076
In3 -0.00117 0.00116 0.00001
In4 -0.01032 -0.00669 0.00043
I1 0.01955 0.00363 -0.00907
I2 0.00110 0.00147 0.00043
I3 0.00013 -0.00132 -0.00035
I4 0.00097 -0.00022 -0.00018
I5 -0.00063 0.00117 0.00148
I6 -0.00011 0.00042 -0.00134
I7 0.00028 -0.00024 0.00000
I8 -0.00008 -0.00034 -0.00070
I9 0.00044 -0.00001 -0.00247
I10 -0.00102 0.00154 0.00238
I11 0.00078 -0.00105 -0.00036
I12 0.00065 -0.00026 0.00047
I13 -0.00056 0.00076 -0.00018
I14 0.00060 -0.00049 -0.00032
I15 0.00076 0.00051 -0.00022
I16 -0.00059 -0.00131 0.00104
I17 0.00084 -0.00097 -0.00016
I18 -0.00093 0.00027 0.00226
I19 -0.00031 -0.00015 0.00031
I20 -0.00086 -0.00312 -0.00062
I21 -0.00045 -0.00076 0.00275
I22 0.00245 0.00037 -0.00077
I23 -0.00039 0.00043 0.00162
I24 0.00071 -0.00062 -0.00032
I25 0.00056 -0.00052 0.00025
I26 -0.00523 0.00014 -0.00017
Ho1 -0.00117 -0.00037 -0.00055
Ho2 -0.00079 0.00136 -0.00142
Ra1 -0.00015 -0.00011 0.00013
Ra2 0.00014 0.00090 0.00009
Ra3 -0.00587 0.00357 0.00426
Ra4 0.00053 0.00042 -0.00003

I1 moved by 0.00517 0.00336 -0.01368
In1 -0.00213 0.00053 -0.00007
In2 0.00092 -0.00122 0.00216
In3 -0.00213 0.00034 0.00048
In4 0.01313 0.00609 0.00252
I1 -0.01873 -0.00367 0.00855
I2 0.00097 0.00164 0.00067
I3 -0.00047 -0.00036 -0.00040
I4 0.00114 -0.00030 -0.00025
I5 -0.00065 0.00032 0.00247
I6 0.00001 0.00043 -0.00119
I7 0.00033 -0.00010 -0.00038
I8 -0.00073 0.00005 -0.00181
I9 0.00050 -0.00031 -0.00315
I10 0.00000 -0.00095 0.00056
I11 0.00097 0.00020 -0.00045
I12 0.00089 -0.00029 0.00043
I13 -0.00044 0.00062 -0.00051
I14 0.00055 -0.00064 -0.00069
I15 0.00060 0.00054 -0.00052
I16 -0.00127 -0.00193 0.00005
I17 0.00056 -0.00068 -0.00028
I18 -0.00098 0.00020 0.00168
I19 0.00046 0.00023 -0.00012
I20 0.00239 0.00259 -0.00038
I21 0.00044 0.00055 -0.00243
I22 -0.00175 -0.00107 -0.00484
I23 -0.00056 0.00021 0.00132
I24 0.00081 -0.00057 -0.00049
I25 0.00062 -0.00063 0.00066
I26 0.00358 0.00013 -0.00050
Ho1 -0.00224 -0.00063 -0.00162
Ho2 0.00016 0.00213 -0.00074
Ra1 0.00015 0.00026 0.00074
Ra2 -0.00033 0.00122 0.00091
Ra3 0.00394 -0.00447 -0.00328
Ra4 -0.00066 -0.00048 0.00090

I2 moved by 0.01500 0.00003 0.00002
In1 -0.00119 0.00160 0.00124
In2 0.00075 -0.00152 0.00155
In3 -0.00166 0.00054 -0.00012
In4 0.00050 0.00021 0.00122
I1 0.00033 -0.00015 -0.00010
I2 -0.03324 -0.03173 -0.00619
I3 0.00131 0.00163 -0.00068
I4 0.00036 0.00042 0.00068
I5 -0.00099 0.00159 0.00036
I6 0.00000 0.00067 -0.00131
I7 0.00023 -0.00008 -0.00036
I8 -0.00018 0.00001 -0.00111
I9 0.00046 -0.00013 -0.00283
I10 0.00654 0.00444 0.00247
I11 0.00084 -0.00284 -0.00034
I12 0.00081 -0.00026 0.00056
I13 -0.00050 0.00068 -0.00041
I14 0.00058 -0.00047 -0.00042
I15 0.00094 0.00036 0.00042
I16 -0.00087 -0.00153 0.00061
I17 0.00068 -0.00078 0.00001
I18 -0.00086 0.00033 0.00224
I19 0.00007 0.00007 0.00012
I20 0.00088 -0.00041 -0.00060
I21 -0.00016 -0.00043 -0.00008
I22 0.00618 0.00068 -0.00353
I23 -0.00049 0.00033 0.00145
I24 0.00066 -0.00051 -0.00024
I25 0.00028 -0.00014 0.00019
I26 0.00006 0.00083 0.00025
Ho1 0.01331 0.02443 -0.00338
Ho2 -0.00036 0.00149 -0.00155
Ra1 -0.00057 -0.00103 -0.00029
Ra2 0.00641 0.00210 0.01009
Ra3 -0.00091 -0.00078 0.00066
Ra4 -0.00015 0.00037 -0.00055

I2 moved by -0.01500 -0.00003 -0.00002
In1 -0.00163 0.00069 -0.00075
In2 0.00101 -0.00109 0.00137
In3 -0.00165 0.00095 0.00061
In4 0.00263 -0.00062 0.00170
I1 0.00025 -0.00024 -0.00029
I2 0.03542 0.03428 0.00708
I3 -0.00165 -0.00335 -0.00005
I4 0.00174 -0.00097 -0.00113
I5 -0.00030 -0.00009 0.00359
I6 -0.00010 0.00018 -0.00121
I7 0.00038 -0.00027 -0.00001
I8 -0.00062 -0.00029 -0.00141
I9 0.00048 -0.00019 -0.00278
I10 -0.00738 -0.00374 0.00049
I11 0.00092 0.00202 -0.00047
I12 0.00074 -0.00029 0.00035
I13 -0.00049 0.00070 -0.00027
I14 0.00058 -0.00066 -0.00059
I15 0.00042 0.00069 -0.00116
I16 -0.00099 -0.00170 0.00049
I17 0.00072 -0.00086 -0.00045
I18 -0.00106 0.00014 0.00169
I19 0.00009 0.00001 0.00007
I20 0.00066 -0.00014 -0.00041
I21 0.00017 0.00025 0.00028
I22 -0.00571 -0.00143 -0.00202
I23 -0.00046 0.00031 0.00148
I24 0.00086 -0.00067 -0.00057
I25 0.00091 -0.00099 0.00073
I26 -0.00176 -0.00057 -0.00096
Ho1 -0.01679 -0.02486 0.00113
Ho2 -0.00026 0.00201 -0.00061
Ra1 0.00058 0.00117 0.00116
Ra2 -0.00657 0.00001 -0.00885
Ra3 -0.00108 0.00002 0.00035
Ra4 0.00001 -0.00044 0.00144

I2 moved by -0.00662 0.01346 -0.00003
In1 0.00042 -0.00097 -0.00153
In2 0.00022 -0.00147 0.00198
In3 -0.00159 0.00047 0.00024
In4 0.00129 -0.00012 0.00096
I1 0.00038 0.00001 -0.00022
I2 -0.01371 -0.05025 0.00765
I3 0.00124 0.00358 -0.00066
I4 0.00315 0.00266 0.00342
I5 0.00015 0.00150 -0.00059
I6 -0.00018 0.00046 -0.00121
I7 0.00074 -0.00009 -0.00063
I8 -0.00034 0.00003 -0.00131
I9 0.00052 -0.00012 -0.00301
I10 -0.00015 -0.00209 0.00181
I11 -0.00169 0.00537 -0.00080
I12 0.00078 -0.00027 0.00044
I13 -0.00012 0.00101 -0.00058
I14 0.00089 -0.00049 -0.00039
I15 0.00028 0.00062 -0.00128
I16 -0.00098 -0.00157 0.00034
I17 0.00066 -0.00087 -0.00059
I18 -0.00149 -0.00018 0.00176
I19 0.00010 0.00011 0.00005
I20 0.00080 -0.00042 -0.00038
I21 -0.00033 0.00091 0.00039
I22 -0.00059 -0.00086 -0.00208
I23 -0.00059 0.00038 0.00124
I24 0.00074 -0.00061 -0.00039
I25 0.00043 0.00551 0.00080
I26 -0.00070 0.00045 -0.00025
Ho1 0.01271 0.03394 -0.00593
Ho2 -0.00017 0.00202 -0.00049
Ra1 -0.00145 -0.00014 0.00016
Ra2 -0.00081 0.00239 -0.00132
Ra3 -0.00097 -0.00121 0.00143
Ra4 0.00040 0.00027 0.00098

I2 moved by 0.00662 -0.01346 0.00003
In1 -0.00323 0.00328 0.00200
In2 0.00154 -0.00116 0.00094
In3 -0.00171 0.00102 0.00025
In4 0.00183 -0.00030 0.00195
I1 0.00021 -0.00040 -0.00016
I2 0.01497 0.05226 -0.00629
I3 -0.00160 -0.00525 -0.00008
I4 -0.00102 -0.00315 -0.00381
I5 -0.00142 -0.00002 0.00454
I6 0.00008 0.00039 -0.00131
I7 -0.00012 -0.00025 0.00024
I8 -0.00046 -0.00031 -0.00121
I9 0.00042 -0.00020 -0.00261
I10 -0.00092 0.00264 0.00112
I11 0.00340 -0.00606 -0.00005
I12 0.00078 -0.00027 0.00047
I13 -0.00088 0.00036 -0.00010
I14 0.00027 -0.00065 -0.00062
I15 0.00108 0.00043 0.00053
I16 -0.00089 -0.00166 0.00076
I17 0.00073 -0.00077 0.00015
I18 -0.00042 0.00066 0.00218
I19 0.00006 -0.00003 0.00014
I20 0.00073 -0.00013 -0.00062
I21 0.00034 -0.00110 -0.00018
I22 0.00130 0.00016 -0.00352
I23 -0.00037 0.00026 0.00169
I24 0.00078 -0.00057 -0.00042
I25 0.00073 -0.00687 0.00011
I26 -0.00097 -0.00017 -0.00043
Ho1 -0.01524 -0.03377 0.00355
Ho2 -0.00045 0.00149 -0.00167
Ra1 0.00144 0.00030 0.00071
Ra2 0.00061 -0.00027 0.00232
Ra3 -0.00102 0.00044 -0.00042
Ra4 -0.00054 -0.00035 -0.00011

I2 moved by -0.00517 -0.00336 0.01368
In1 -0.00216 0.00227 0.00222
In2 0.00143 -0.00051 0.00032
In3 -0.00172 0.00072 -0.00059
In4 0.00164 -0.00016 0.00225
I1 0.00030 -0.00049 -0.00038
I2 0.01390 0.03298 -0.02111
I3 -0.00192 -0.00450 0.00014
I4 0.00254 0.00246 -0.00091
I5 -0.00244 -0.00373 0.00678
I6 0.00014 0.00030 -0.00164
I7 -0.00027 -0.00050 0.00065
I8 -0.00024 -0.00012 -0.00113
I9 0.00050 -0.00032 -0.00229
I10 -0.00359 -0.00042 -0.00038
I11 0.00265 -0.00295 -0.00128
I12 0.00086 -0.00026 0.00070
I13 -0.00099 0.00018 -0.00007
I14 0.00050 -0.00068 -0.00051
I15 0.00133 0.00034 0.00122
I16 -0.00076 -0.00163 0.00099
I17 0.00083 -0.00079 0.00025
I18 0.00001 0.00091 0.00238
I19 -0.00002 -0.00007 0.00028
I20 0.00078 -0.00022 -0.00054
I21 0.00020 -0.00104 -0.00039
I22 -0.00303 -0.00082 -0.00315
I23 -0.00026 0.00020 0.00201
I24 0.00058 -0.00049 -0.00011
I25 0.00092 -0.00206 -0.00022
I26 -0.00053 0.00024 0.00009
Ho1 -0.01245 -0.02221 0.00636
Ho2 -0.00085 0.00144 -0.00213
Ra1 0.00030 0.00051 0.00164
Ra2 0.00422 0.00067 0.01017
Ra3 -0.00133 0.00071 -0.00053
Ra4 -0.00105 0.00002 -0.00106

I2 moved by 0.00517 0.00336 -0.01368
In1 -0.00065 0.00004 -0.00173
In2 0.00034 -0.00210 0.00260
In3 -0.00159 0.00076 0.00107
In4 0.00149 -0.00025 0.00066
I1 0.00027 0.00010 0.00000
I2 -0.01231 -0.03058 0.02179
I3 0.00157 0.00279 -0.00089
I4 -0.00044 -0.00298 0.00046
I5 0.00123 0.00536 -0.00295
I6 -0.00024 0.00055 -0.00088
I7 0.00087 0.00016 -0.00101
I8 -0.00056 -0.00015 -0.00139
I9 0.00044 -0.00001 -0.00332
I10 0.00254 0.00099 0.00332
I11 -0.00090 0.00210 0.00048
I12 0.00069 -0.00029 0.00020
I13 -0.00002 0.00119 -0.00061
I14 0.00065 -0.00046 -0.00050
I15 0.00003 0.00071 -0.00195
I16 -0.00111 -0.00160 0.00012
I17 0.00056 -0.00085 -0.00068
I18 -0.00191 -0.00043 0.00156
I19 0.00017 0.00015 -0.00010
I20 0.00075 -0.00032 -0.00047
I21 -0.00019 0.00086 0.00058
I22 0.00368 0.00012 -0.00246
I23 -0.00069 0.00044 0.00093
I24 0.00094 -0.00069 -0.00070
I25 0.00026 0.00092 0.00113
I26 -0.00115 0.00004 -0.00077
Ho1 0.00925 0.02185 -0.00835
Ho2 0.00023 0.00205 -0.00004
Ra1 -0.00030 -0.00036 -0.00075
Ra2 -0.00415 0.00145 -0.00879
Ra3 -0.00066 -0.00149 0.00153
Ra4 0.00091 -0.00009 0.00193

I3 moved by 0.01500 0.00003 0.00002
In1 -0.00377 0.00369 0.00095
In2 0.00080 -0.00170 0.00098
In3 -0.00186 0.00071 0.00011
In4 0.00196 -0.00033 0.00218
I1 0.00096 -0.00121 0.00014
I2 0.00251 0.00389 -0.00025
I3 -0.03056 -0.02010 -0.00736
I4 0.00117 0.00182 -0.00353
I5 -0.00074 0.00186 0.00318
I6 0.00047 0.00029 -0.00146
I7 0.00031 -0.00002 -0.00020
I8 -0.00031 -0.00010 -0.00118
I9 0.00051 -0.00015 -0.00261
I10 -0.00124 -0.00283 0.00210
I11 0.00961 0.00192 -0.00058
I12 0.00081 -0.00028 0.00048
I13 -0.00032 0.00110 -0.00017
I14 0.00063 -0.00021 -0.00016
I15 0.00073 0.00058 -0.00024
I16 -0.00067 -0.00178 0.00111
I17 0.00077 -0.00076 0.00004
I18 -0.00107 -0.00012 0.00235
I19 0.00003 0.00013 0.00016
I20 0.00086 0.00005 -0.00043
I21 0.00119 -0.00022 0.00013
I22 0.00029 0.00008 -0.00301
I23 -0.00040 0.00040 0.00168
I24 0.00074 -0.00057 -0.00038
I25 0.00871 -0.00098 0.00241
I26 -0.00054 0.00191 -0.00184
Ho1 0.00583 0.01180 -0.00067
Ho2 -0.00036 0.00156 -0.00178
Ra1 0.00266 -0.00095 0.00365
Ra2 0.00053 0.00066 0.00064
Ra3 0.00022 0.00019 0.00343
Ra4 -0.00040 -0.00034 0.00016

I3 moved by -0.01500 -0.00003 -0.00002
In1 0.00096 -0.00137 -0.00049
In2 0.00096 -0.00092 0.00194
In3 -0.00145 0.00078 0.00037
In4 0.00117 -0.00007 0.00075
I1 -0.00040 0.00084 -0.00053
I2 -0.00044 -0.00075 0.00134
I3 0.03000 0.01876 0.00645
I4 0.00096 -0.00234 0.00309
I5 -0.00051 -0.00035 0.00078
I6 -0.00057 0.00056 -0.00106
I7 0.00030 -0.00032 -0.00018
I8 -0.00049 -0.00018 -0.00134
I9 0.00043 -0.00017 -0.00300
I10 0.00021 0.00339 0.00083
I11 -0.00807 -0.00288 -0.00026
I12 0.00074 -0.00027 0.00042
I13 -0.00068 0.00028 -0.00052
I14 0.00052 -0.00092 -0.00084
I15 0.00063 0.00048 -0.00050
I16 -0.00120 -0.00146 0.00000
I17 0.00063 -0.00088 -0.00048
I18 -0.00084 0.00059 0.00159
I19 0.00013 -0.00005 0.00003
I20 0.00067 -0.00060 -0.00058
I21 -0.00118 0.00007 0.00010
I22 0.00041 -0.00079 -0.00259
I23 -0.00055 0.00024 0.00126
I24 0.00078 -0.00061 -0.00042
I25 -0.00724 -0.00015 -0.00144
I26 -0.00115 -0.00164 0.00114
Ho1 -0.00920 -0.01309 -0.00146
Ho2 -0.00026 0.00194 -0.00039
Ra1 -0.00259 0.00106 -0.00262
Ra2 -0.00072 0.00145 0.00036
Ra3 -0.00219 -0.00095 -0.00247
Ra4 0.00026 0.00027 0.00072

I3 moved by -0.00662 0.01346 -0.00003
In1 -0.00122 0.00143 -0.00020
In2 0.00075 -0.00148 0.00173
In3 -0.00211 0.00074 0.00065
In4 0.00218 -0.00210 0.00054
I1 -0.00113 0.00168 -0.00090
I2 0.00261 0.00602 -0.00050
I3 -0.00382 -0.05008 0.01192
I4 0.00242 0.00035 -0.00302
I5 0.00111 0.00268 0.00542
I6 -0.00018 0.00031 -0.00109
I7 0.00040 -0.00007 -0.00032
I8 -0.00011 -0.00017 -0.00129
I9 0.00048 -0.00016 -0.00289
I10 -0.00271 0.00668 -0.00073
I11 0.00060 -0.00200 -0.00025
I12 0.00081 -0.00028 0.00029
I13 -0.00058 0.00061 -0.00045
I14 0.00069 -0.00061 -0.00066
I15 0.00059 0.00054 -0.00064
I16 -0.00133 -0.00152 -0.00018
I17 0.00052 -0.00092 -0.00044
I18 -0.00101 0.00023 0.00156
I19 0.00044 0.00016 -0.00017
I20 0.00070 0.00001 -0.00056
I21 -0.00060 0.00044 0.00049
I22 0.00010 0.00291 -0.00163
I23 -0.00043 0.00014 0.00134
I24 0.00082 -0.00059 -0.00056
I25 -0.00171 -0.00105 0.00032
I26 0.00044 0.00388 -0.00287
Ho1 0.00570 0.02613 -0.00415
Ho2 -0.00016 0.00205 -0.00036
Ra1 -0.00283 0.00363 -0.00423
Ra2 0.00001 0.00025 0.00180
Ra3 -0.00060 0.00071 0.00150
Ra4 -0.00082 -0.00058 0.00052

I3 moved by 0.00662 -0.01346 0.00003
In1 -0.00158 0.00088 0.00071
In2 0.00100 -0.00113 0.00120
In3 -0.00120 0.00075 -0.00016
In4 0.00094 0.00168 0.00238
I1 0.00167 -0.00202 0.00048
I2 -0.00053 -0.00294 0.00159
I3 0.00408 0.04940 -0.01296
I4 -0.00032 -0.00084 0.00257
I5 -0.00241 -0.00120 -0.00151
I6 0.00008 0.00055 -0.00144
I7 0.00021 -0.00027 -0.00005
I8 -0.00069 -0.00011 -0.00123
I9 0.00046 -0.00016 -0.00272
I10 0.00174 -0.00628 0.00372
I11 0.00118 0.00118 -0.00055
I12 0.00074 -0.00027 0.00061
I13 -0.00042 0.00076 -0.00024
I14 0.00046 -0.00053 -0.00035
I15 0.00077 0.00051 -0.00011
I16 -0.00053 -0.00171 0.00129
I17 0.00087 -0.00072 0.00000
I18 -0.00090 0.00025 0.00237
I19 -0.00028 -0.00008 0.00036
I20 0.00084 -0.00054 -0.00045
I21 0.00058 -0.00062 -0.00029
I22 0.00061 -0.00351 -0.00392
I23 -0.00053 0.00050 0.00160
I24 0.00069 -0.00060 -0.00025
I25 0.00288 -0.00007 0.00059
I26 -0.00209 -0.00355 0.00212
Ho1 -0.00981 -0.02819 0.00213
Ho2 -0.00046 0.00145 -0.00180
Ra1 0.00289 -0.00348 0.00525
Ra2 -0.00020 0.00187 -0.00081
Ra3 -0.00139 -0.00146 -0.00047
Ra4 0.00067 0.00050 0.00036

I3 moved by -0.00517 -0.00336 0.01368
In1 -0.00081 0.00045 0.00105
In2 0.00067 -0.00121 0.00038
In3 -0.00109 0.00110 -0.00094
In4 0.00104 0.00140 0.00304
I1 0.00102 -0.00145 -0.00019
I2 -0.00030 -0.00103 0.00147
I3 0.00834 0.03004 -0.02955
I4 -0.00238 -0.00717 0.00738
I5 0.00095 0.00355 0.00200
I6 0.00039 0.00059 -0.00159
I7 0.00025 -0.00042 0.00007
I8 -0.00042 0.00004 -0.00092
I9 0.00057 -0.00025 -0.00232
I10 0.00087 -0.00198 0.00118
I11 -0.00126 -0.00086 -0.00178
I12 0.00079 -0.00029 0.00077
I13 -0.00036 0.00098 0.00002
I14 0.00061 -0.00034 -0.00021
I15 0.00092 0.00049 0.00020
I16 -0.00014 -0.00196 0.00219
I17 0.00117 -0.00067 0.00018
I18 -0.00087 -0.00009 0.00275
I19 -0.00045 -0.00036 0.00042
I20 0.00097 -0.00067 -0.00071
I21 -0.00075 -0.00013 0.00012
I22 0.00034 -0.00046 -0.00344
I23 -0.00044 0.00052 0.00194
I24 0.00053 -0.00056 0.00013
I25 -0.00107 -0.00019 -0.00059
I26 -0.00233 -0.00507 0.00268
Ho1 -0.00708 -0.01540 0.00502
Ho2 -0.00093 0.00136 -0.00247
Ra1 0.00210 -0.00264 0.00601
Ra2 -0.00070 0.00235 -0.00038
Ra3 0.00013 -0.00013 0.00618
Ra4 -0.00024 0.00044 -0.00007

I3 moved by 0.00517 0.00336 -0.01368
In1 -0.00201 0.00185 -0.00054
In2 0.00108 -0.00140 0.00255
In3 -0.00223 0.00038 0.00143
In4 0.00209 -0.00182 -0.00014
I1 -0.00045 0.00106 -0.00019
I2 0.00239 0.00417 -0.00037
I3 -0.00853 -0.03128 0.02902
I4 0.00438 0.00645 -0.00760
I5 -0.00223 -0.00206 0.00197
I6 -0.00048 0.00027 -0.00094
I7 0.00036 0.00007 -0.00045
I8 -0.00038 -0.00031 -0.00160
I9 0.00037 -0.00008 -0.00330
I10 -0.00190 0.00259 0.00173
I11 0.00304 0.00003 0.00096
I12 0.00077 -0.00026 0.00014
I13 -0.00064 0.00040 -0.00070
I14 0.00055 -0.00080 -0.00081
I15 0.00044 0.00056 -0.00094
I16 -0.00174 -0.00127 -0.00111
I17 0.00022 -0.00098 -0.00061
I18 -0.00104 0.00057 0.00118
I19 0.00062 0.00045 -0.00023
I20 0.00056 0.00013 -0.00029
I21 0.00074 -0.00005 0.00008
I22 0.00037 -0.00025 -0.00215
I23 -0.00051 0.00012 0.00099
I24 0.00099 -0.00062 -0.00095
I25 0.00223 -0.00095 0.00150
I26 0.00069 0.00550 -0.00346
Ho1 0.00355 0.01398 -0.00731
Ho2 0.00031 0.00215 0.00032
Ra1 -0.00191 0.00271 -0.00490
Ra2 0.00050 -0.00021 0.00140
Ra3 -0.00228 -0.00062 -0.00560
Ra4 0.00009 -0.00052 0.00094

I4 moved by 0.01500 0.00003 0.00002
In1 -0.00317 0.00225 0.00036
In2 0.00105 -0.00238 0.00137
In3 -0.00135 0.00061 0.00034
In4 0.00091 0.00020 0.00182
I1 0.00029 -0.00033 -0.00031
I2 0.00035 0.00356 0.00242
I3 -0.00008 0.00073 -0.00366
I4 -0.02958 0.00259 0.01007
I5 -0.00016 0.00075 0.00159
I6 0.00537 -0.00010 -0.00118
I7 0.00056 0.00143 -0.00071
I8 -0.00038 -0.00003 -0.00116
I9 0.00042 0.00002 -0.00300
I10 0.00301 -0.00259 -0.00280
I11 0.00191 -0.00081 0.00206
I12 0.00073 -0.00023 0.00047
I13 -0.00049 0.00106 0.00009
I14 0.00108 0.00056 0.00018
I15 0.00067 0.00055 -0.00030
I16 -0.00096 -0.00159 0.00057
I17 0.00070 -0.00092 0.00022
I18 -0.00068 -0.00018 0.00258
I19 0.00006 0.00005 0.00010
I20 0.00103 -0.00023 -0.00071
I21 0.00073 -0.00130 0.00010
I22 0.00050 -0.00048 -0.00266
I23 -0.00043 0.00029 0.00154
I24 0.00065 -0.00064 0.00336
I25 0.00135 -0.00038 -0.00004
I26 -0.00072 0.00025 -0.00045
Ho1 0.00442 -0.00326 -0.01157
Ho2 -0.00015 0.00174 -0.00199
Ra1 0.01058 0.00265 -0.00104
Ra2 0.00266 -0.00342 0.00132
Ra3 -0.00073 -0.00030 0.00072
Ra4 -0.00012 -0.00013 0.00031

I4 moved by -0.01500 -0.00003 -0.00002
In1 0.00036 0.00005 0.00015
In2 0.00070 -0.00023 0.00155
In3 -0.00196 0.00088 0.00014
In4 0.00221 -0.00060 0.00110
I1 0.00029 -0.00006 -0.00007
I2 0.00174 -0.00043 -0.00131
I3 -0.00029 -0.00242 0.00292
I4 0.03134 -0.00338 -0.01054
I5 -0.00111 0.00075 0.00241
I6 -0.00567 0.00096 -0.00134
I7 0.00005 -0.00180 0.00035
I8 -0.00042 -0.00024 -0.00136
I9 0.00052 -0.00035 -0.00261
I10 -0.00398 0.00312 0.00566
I11 -0.00017 -0.00003 -0.00292
I12 0.00082 -0.00032 0.00044
I13 -0.00051 0.00033 -0.00077
I14 0.00007 -0.00170 -0.00119
I15 0.00069 0.00050 -0.00044
I16 -0.00090 -0.00165 0.00053
I17 0.00070 -0.00072 -0.00066
I18 -0.00122 0.00064 0.00137
I19 0.00010 0.00003 0.00009
I20 0.00050 -0.00032 -0.00030
I21 -0.00074 0.00114 0.00009
I22 0.00021 -0.00022 -0.00293
I23 -0.00052 0.00035 0.00140
I24 0.00085 -0.00054 -0.00416
I25 -0.00016 -0.00076 0.00094
I26 -0.00096 0.00003 -0.00024
Ho1 -0.00798 0.00232 0.00951
Ho2 -0.00047 0.00176 -0.00018
Ra1 -0.00987 -0.00225 0.00186
Ra2 -0.00288 0.00551 -0.00030
Ra3 -0.00127 -0.00046 0.00028
Ra4 -0.00003 0.00006 0.00056

I4 moved by -0.00662 0.01346 -0.00003
In1 -0.00005 0.00009 0.00053
In2 -0.00036 -0.00139 0.00115
In3 -0.00181 0.00062 -0.00006
In4 0.00220 -0.00086 0.00103
I1 0.00023 0.00000 -0.00008
I2 0.00195 0.00388 0.00341
I3 0.00166 -0.00004 -0.00455
I4 0.01722 -0.03208 -0.01506
I5 -0.00084 0.00103 0.00372
I6 -0.00229 0.00057 -0.00139
I7 0.00114 0.00071 -0.00078
I8 -0.00031 -0.00011 -0.00125
I9 0.00064 -0.00018 -0.00258
I10 -0.00487 0.00202 0.00543
I11 0.00019 -0.00061 -0.00236
I12 0.00085 -0.00027 0.00046
I13 0.00025 0.00133 -0.00069
I14 0.00213 0.00043 0.00047
I15 0.00050 0.00051 -0.00088
I16 -0.00097 -0.00166 0.00042
I17 0.00067 -0.00083 -0.00054
I18 -0.00146 0.00004 0.00149
I19 0.00010 0.00006 0.00010
I20 0.00048 -0.00026 -0.00027
I21 -0.00167 0.00307 0.00027
I22 0.00021 -0.00021 -0.00288
I23 -0.00050 0.00030 0.00152
I24 0.00071 -0.00120 -0.00258
I25 0.00022 -0.00049 0.00036
I26 -0.00082 0.00045 -0.00033
Ho1 -0.00642 0.00827 0.01431
Ho2 -0.00045 0.00215 -0.00031
Ra1 -0.00353 0.00077 0.00088
Ra2 -0.00398 0.01423 -0.00042
Ra3 -0.00082 -0.00032 0.00107
Ra4 -0.00018 -0.00006 0.00041

I4 moved by 0.00662 -0.01346 0.00003
In1 -0.00273 0.00222 -0.00001
In2 0.00212 -0.00123 0.00176
In3 -0.00150 0.00087 0.00055
In4 0.00093 0.00045 0.00189
I1 0.00035 -0.00039 -0.00030
I2 0.00011 -0.00079 -0.00235
I3 -0.00200 -0.00168 0.00382
I4 -0.01519 0.03223 0.01469
I5 -0.00043 0.00045 0.00028
I6 0.00214 0.00028 -0.00114
I7 -0.00053 -0.00105 0.00040
I8 -0.00049 -0.00017 -0.00127
I9 0.00030 -0.00015 -0.00303
I10 0.00391 -0.00146 -0.00257
I11 0.00156 -0.00024 0.00153
I12 0.00071 -0.00028 0.00045
I13 -0.00126 0.00004 0.00000
I14 -0.00095 -0.00155 -0.00147
I15 0.00086 0.00054 0.00014
I16 -0.00090 -0.00158 0.00068
I17 0.00072 -0.00081 0.00010
I18 -0.00045 0.00043 0.00246
I19 0.00006 0.00002 0.00009
I20 0.00106 -0.00029 -0.00074
I21 0.00161 -0.00315 -0.00010
I22 0.00049 -0.00049 -0.00272
I23 -0.00046 0.00034 0.00142
I24 0.00080 0.00003 0.00175
I25 0.00095 -0.00065 0.00055
I26 -0.00086 -0.00018 -0.00035
Ho1 0.00292 -0.00913 -0.01662
Ho2 -0.00017 0.00135 -0.00186
Ra1 0.00351 -0.00059 0.00001
Ra2 0.00398 -0.01299 0.00158
Ra3 -0.00117 -0.00044 -0.00007
Ra4 0.00003 -0.00001 0.00046

I4 moved by -0.00517 -0.00336 0.01368
In1 -0.00077 0.00127 0.00293
In2 0.00016 0.00014 0.00071
In3 -0.00009 0.00032 -0.00158
In4 0.00208 -0.00040 0.00119
I1 0.00031 -0.00015 -0.00011
I2 0.00194 0.00415 -0.00038
I3 -0.00364 -0.00601 0.00736
I4 0.02006 -0.00384 -0.07197
I5 -0.00061 0.00075 0.00791
I6 -0.00237 0.00090 -0.00200
I7 -0.00010 -0.00245 0.00085
I8 -0.00039 0.00039 -0.00045
I9 0.00061 -0.00048 -0.00216
I10 -0.00508 0.00313 0.00325
I11 0.00302 -0.00134 0.00075
I12 0.00080 -0.00019 0.00072
I13 -0.00071 0.00005 -0.00047
I14 0.00088 -0.00085 -0.00038
I15 0.00093 0.00036 0.00017
I16 -0.00057 -0.00169 0.00105
I17 0.00100 -0.00108 0.00062
I18 -0.00035 0.00019 0.00216
I19 -0.00037 -0.00021 0.00051
I20 0.00061 -0.00026 -0.00026
I21 0.00007 -0.00099 -0.00048
I22 0.00019 -0.00027 -0.00298
I23 -0.00019 -0.00002 0.00236
I24 0.00350 -0.00117 0.01017
I25 0.00057 -0.00039 -0.00008
I26 -0.00104 -0.00025 0.00001
Ho1 -0.01043 0.00916 0.03840
Ho2 -0.00186 0.00282 -0.00217
Ra1 -0.00577 -0.00152 0.00397
Ra2 -0.00033 -0.00019 0.00263
Ra3 -0.00149 0.00027 -0.00146
Ra4 -0.00053 -0.00018 -0.00077

I4 moved by 0.00517 0.00336 -0.01368
In1 -0.00205 0.00103 -0.00245
In2 0.00159 -0.00273 0.00222
In3 -0.00320 0.00116 0.00207
In4 0.00105 -0.00001 0.00172
I1 0.00027 -0.00024 -0.00027
I2 0.00013 -0.00103 0.00150
I3 0.00340 0.00446 -0.00830
I4 -0.01855 0.00409 0.07388
I5 -0.00066 0.00076 -0.00402
I6 0.00225 -0.00004 -0.00053
I7 0.00069 0.00204 -0.00120
I8 -0.00041 -0.00065 -0.00207
I9 0.00033 0.00015 -0.00345
I10 0.00410 -0.00258 -0.00032
I11 -0.00130 0.00051 -0.00157
I12 0.00075 -0.00035 0.00019
I13 -0.00028 0.00132 -0.00023
I14 0.00025 -0.00031 -0.00064
I15 0.00043 0.00070 -0.00092
I16 -0.00130 -0.00155 0.00005
I17 0.00040 -0.00057 -0.00106
I18 -0.00157 0.00029 0.00177
I19 0.00053 0.00029 -0.00032
I20 0.00092 -0.00029 -0.00075
I21 -0.00005 0.00080 0.00068
I22 0.00051 -0.00043 -0.00261
I23 -0.00076 0.00067 0.00057
I24 -0.00186 -0.00002 -0.01072
I25 0.00060 -0.00076 0.00100
I26 -0.00064 0.00053 -0.00070
Ho1 0.00725 -0.01099 -0.04297
Ho2 0.00123 0.00069 0.00002
Ra1 0.00593 0.00172 -0.00307
Ra2 0.00013 0.00228 -0.00163
Ra3 -0.00049 -0.00105 0.00246
Ra4 0.00040 0.00010 0.00165

I5 moved by 0.01500 0.00003 0.00002
In1 -0.00255 0.00265 0.00238
In2 0.00093 -0.00155 0.00184
In3 -0.00181 -0.00012 0.00060
In4 0.00098 -0.00022 0.00175
I1 0.00032 -0.00009 -0.00014
I2 0.00070 0.00226 -0.00143
I3 -0.00030 0.00107 0.00180
I4 0.00153 -0.00026 -0.00003
I5 -0.01892 0.00247 0.00674
I6 0.00039 0.00050 -0.00183
I7 0.00034 -0.00012 -0.00024
I8 -0.00032 0.00178 -0.00053
I9 0.00099 -0.00039 -0.00419
I10 0.00059 -0.00001 0.00500
I11 0.00442 -0.00390 -0.00554
I12 0.00054 0.00043 0.00069
I13 -0.00029 0.00069 -0.00056
I14 0.00059 -0.00051 -0.00047
I15 0.00070 0.00024 0.00012
I16 -0.00107 -0.00164 0.00038
I17 0.00074 -0.00134 0.00035
I18 -0.00087 0.00013 0.00247
I19 0.00023 0.00070 0.00003
I20 0.00116 -0.00026 -0.00083
I21 0.00003 -0.00060 -0.00032
I22 0.00037 -0.00027 -0.00278
I23 -0.00103 -0.00021 0.00353
I24 0.00092 -0.00059 -0.00041
I25 0.00136 -0.00094 0.00028
I26 -0.00069 0.00034 -0.00060
Ho1 0.00241 -0.00162 -0.01170
Ho2 0.00008 0.00209 -0.00191
Ra1 -0.00066 -0.00030 -0.00010
Ra2 0.00020 0.00141 0.00033
Ra3 0.00025 -0.00348 0.00181
Ra4 0.00778 0.00163 0.00352

I5 moved by -0.01500 -0.00003 -0.00002
In1 -0.00025 -0.00035 -0.00190
In2 0.00083 -0.00107 0.00109
In3 -0.00150 0.00161 -0.00011
In4 0.00215 -0.00018 0.00116
I1 0.00026 -0.00031 -0.00024
I2 0.00139 0.00086 0.00252
I3 -0.00007 -0.00277 -0.00256
I4 0.00058 -0.00028 -0.00046
I5 0.01791 -0.00075 -0.00241
I6 -0.00050 0.00035 -0.00069
I7 0.00027 -0.00022 -0.00014
I8 -0.00046 -0.00203 -0.00198
I9 -0.00004 0.00005 -0.00146
I10 -0.00161 0.00058 -0.00201
I11 -0.00274 0.00313 0.00482
I12 0.00102 -0.00098 0.00021
I13 -0.00070 0.00069 -0.00013
I14 0.00056 -0.00063 -0.00054
I15 0.00066 0.00082 -0.00087
I16 -0.00079 -0.00159 0.00073
I17 0.00065 -0.00029 -0.00079
I18 -0.00104 0.00034 0.00147
I19 -0.00006 -0.00061 0.00015
I20 0.00038 -0.00029 -0.00017
I21 -0.00003 0.00042 0.00052
I22 0.00033 -0.00043 -0.00281
I23 0.00009 0.00084 -0.00056
I24 0.00061 -0.00059 -0.00040
I25 -0.00019 -0.00021 0.00063
I26 -0.00099 -0.00007 -0.00009
Ho1 -0.00569 0.00059 0.00935
Ho2 -0.00070 0.00141 -0.00025
Ra1 0.00066 0.00045 0.00098
Ra2 -0.00039 0.00071 0.00068
Ra3 -0.00221 0.00263 -0.00081
Ra4 -0.00835 -0.00185 -0.00291

I5 moved by -0.00662 0.01346 -0.00003
In1 -0.00064 -0.00031 -0.00157
In2 0.00068 -0.00126 0.00107
In3 -0.00280 0.00059 -0.00091
In4 0.00177 -0.00079 0.00123
I1 0.00000 0.00041 0.00027
I2 0.00194 0.00238 -0.00250
I3 0.00086 0.00074 0.00241
I4 0.00085 0.00002 -0.00028
I5 0.00902 -0.03543 -0.00866
I6 -0.00043 0.00036 -0.00066
I7 0.00034 -0.00017 -0.00022
I8 0.00209 0.00467 0.00180
I9 0.00007 0.00004 -0.00158
I10 -0.00150 -0.00011 -0.00104
I11 -0.00287 0.00261 0.00439
I12 0.00099 -0.00045 0.00052
I13 -0.00061 0.00083 -0.00014
I14 0.00065 -0.00055 -0.00044
I15 0.00063 0.00037 -0.00039
I16 -0.00147 -0.00177 -0.00041
I17 0.00019 -0.00077 -0.00089
I18 -0.00124 0.00019 0.00162
I19 0.00095 0.00072 -0.00012
I20 0.00073 -0.00011 -0.00053
I21 -0.00005 0.00032 0.00042
I22 0.00038 -0.00020 -0.00275
I23 -0.00061 0.00001 -0.00111
I24 0.00029 -0.00027 0.00009
I25 -0.00002 -0.00031 0.00063
I26 -0.00048 0.00079 -0.00002
Ho1 -0.00410 0.00450 0.01323
Ho2 0.00015 0.00210 -0.00013
Ra1 0.00001 0.00067 0.00016
Ra2 0.00022 0.00081 0.00103
Ra3 -0.00268 0.01913 -0.00354
Ra4 -0.00327 0.00022 -0.00094

I5 moved by 0.00662 -0.01346 0.00003
In1 -0.00218 0.00261 0.00207
In2 0.00108 -0.00136 0.00186
In3 -0.00050 0.00089 0.00142
In4 0.00135 0.00038 0.00168
I1 0.00059 -0.00081 -0.00064
I2 0.00012 0.00074 0.00360
I3 -0.00120 -0.00242 -0.00313
I4 0.00127 -0.00055 -0.00021
I5 -0.01031 0.03624 0.01299
I6 0.00033 0.00049 -0.00186
I7 0.00027 -0.00018 -0.00016
I8 -0.00296 -0.00506 -0.00440
I9 0.00088 -0.00036 -0.00407
I10 0.00047 0.00071 0.00398
I11 0.00454 -0.00341 -0.00512
I12 0.00055 -0.00008 0.00038
I13 -0.00038 0.00054 -0.00055
I14 0.00050 -0.00059 -0.00057
I15 0.00073 0.00068 -0.00035
I16 -0.00041 -0.00147 0.00151
I17 0.00120 -0.00087 0.00045
I18 -0.00067 0.00029 0.00232
I19 -0.00081 -0.00065 0.00031
I20 0.00081 -0.00044 -0.00048
I21 0.00006 -0.00051 -0.00023
I22 0.00033 -0.00049 -0.00284
I23 -0.00033 0.00061 0.00407
I24 0.00124 -0.00091 -0.00091
I25 0.00120 -0.00084 0.00029
I26 -0.00120 -0.00051 -0.00066
Ho1 0.00078 -0.00564 -0.01547
Ho2 -0.00077 0.00142 -0.00203
Ra1 -0.00001 -0.00051 0.00072
Ra2 -0.00041 0.00130 -0.00002
Ra3 0.00069 -0.01894 0.00426
Ra4 0.00316 -0.00031 0.00181

I5 moved by -0.00517 -0.00336 0.01368
In1 -0.00046 0.00009 -0.00173
In2 0.00106 -0.00117 -0.00020
In3 -0.00154 0.00146 -0.00101
In4 0.00151 0.00018 0.00317
I1 0.00049 -0.00079 -0.00086
I2 -0.00053 -0.00234 0.00576
I3 0.00071 0.00195 -0.00064
I4 0.00051 0.00124 0.00594
I5 0.00975 -0.00054 -0.07763
I6 -0.00037 0.00037 -0.00080
I7 0.00008 -0.00033 0.00021
I8 0.00018 0.00060 -0.00074
I9 -0.00022 0.00012 -0.00051
I10 0.00242 -0.00034 0.00373
I11 -0.00336 0.00304 0.00357
I12 0.00084 -0.00029 0.00071
I13 -0.00081 0.00079 0.00036
I14 0.00057 -0.00034 -0.00004
I15 0.00106 0.00049 0.00027
I16 -0.00055 -0.00175 0.00136
I17 0.00124 -0.00100 0.00005
I18 -0.00060 -0.00005 0.00345
I19 0.00000 -0.00054 0.00033
I20 0.00094 -0.00026 -0.00092
I21 -0.00006 0.00025 0.00040
I22 0.00030 -0.00035 -0.00339
I23 0.00307 -0.00250 0.01232
I24 0.00060 -0.00077 0.00049
I25 0.00001 -0.00037 0.00075
I26 -0.00096 -0.00020 -0.00102
Ho1 -0.00878 0.00525 0.04780
Ho2 -0.00248 0.00319 -0.00288
Ra1 -0.00056 -0.00041 -0.00073
Ra2 -0.00079 0.00179 -0.00177
Ra3 -0.00067 -0.00545 0.00366
Ra4 -0.00260 -0.00103 0.00058

I5 moved by 0.00517 0.00336 -0.01368
In1 -0.00235 0.00222 0.00222
In2 0.00070 -0.00144 0.00311
In3 -0.00177 0.00001 0.00148
In4 0.00161 -0.00058 -0.00024
I1 0.00008 0.00041 0.00048
I2 0.00255 0.00535 -0.00454
I3 -0.00105 -0.00363 -0.00012
I4 0.00159 -0.00175 -0.00629
I5 -0.01073 0.00125 0.07893
I6 0.00027 0.00049 -0.00172
I7 0.00053 -0.00002 -0.00058
I8 -0.00096 -0.00084 -0.00175
I9 0.00120 -0.00047 -0.00516
I10 -0.00341 0.00092 -0.00077
I11 0.00505 -0.00383 -0.00434
I12 0.00071 -0.00024 0.00020
I13 -0.00019 0.00059 -0.00105
I14 0.00058 -0.00080 -0.00096
I15 0.00031 0.00055 -0.00100
I16 -0.00132 -0.00148 -0.00025
I17 0.00015 -0.00065 -0.00047
I18 -0.00131 0.00053 0.00049
I19 0.00016 0.00064 -0.00015
I20 0.00060 -0.00029 -0.00009
I21 0.00006 -0.00044 -0.00021
I22 0.00040 -0.00035 -0.00221
I23 -0.00414 0.00322 -0.00969
I24 0.00091 -0.00041 -0.00129
I25 0.00117 -0.00077 0.00017
I26 -0.00072 0.00048 0.00033
Ho1 0.00521 -0.00566 -0.04716
Ho2 0.00188 0.00029 0.00070
Ra1 0.00055 0.00056 0.00160
Ra2 0.00059 0.00034 0.00275
Ra3 -0.00134 0.00483 -0.00266
Ra4 0.00247 0.00096 0.00026

I6 moved by 0.01500 0.00003 0.00002
In1 0.00640 0.01695 -0.01253
In2 0.00000 -0.00167 0.00230
In3 -0.00159 0.00085 0.00026
In4 0.00143 -0.00024 0.00156
I1 0.00042 -0.00016 -0.00020
I2 0.00109 0.00143 0.00075
I3 0.00034 -0.00073 0.00032
I4 0.00667 -0.00002 -0.00061
I5 -0.00019 0.00054 0.00174
I6 -0.02952 -0.01216 0.01609
I7 0.00075 -0.00129 0.00064
I8 -0.00038 -0.00014 -0.00124
I9 0.00051 -0.00012 -0.00312
I10 0.00029 0.00055 0.00161
I11 0.00351 -0.00043 -0.00477
I12 0.00083 -0.00031 0.00042
I13 0.00080 -0.00273 -0.00196
I14 0.00075 -0.00099 -0.00098
I15 0.00053 0.00045 -0.00051
I16 -0.00081 -0.00151 0.00056
I17 0.00069 -0.00074 -0.00076
I18 0.00225 0.00365 -0.00016
I19 0.00008 0.00001 0.00009
I20 0.00072 -0.00032 -0.00059
I21 0.00028 0.00327 -0.00043
I22 0.00055 0.00015 -0.00280
I23 -0.00036 0.00023 0.00136
I24 0.00065 -0.00059 -0.00043
I25 0.00126 -0.00280 0.00308
I26 -0.00077 0.00008 -0.00038
Ho1 -0.00348 0.00029 -0.00120
Ho2 -0.00042 0.00188 -0.00100
Ra1 0.00719 -0.00408 0.00141
Ra2 0.00095 0.00109 -0.00015
Ra3 -0.00140 -0.00062 0.00082
Ra4 0.00001 0.00019 0.00082

I6 moved by -0.01500 -0.00003 -0.00002
In1 -0.00947 -0.01462 0.01300
In2 0.00173 -0.00096 0.00062
In3 -0.00171 0.00064 0.00023
In4 0.00169 -0.00017 0.00136
I1 0.00016 -0.00023 -0.00018
I2 0.00098 0.00167 0.00034
I3 -0.00069 -0.00095 -0.00108
I4 -0.00437 -0.00051 0.00016
I5 -0.00109 0.00095 0.00220
I6 0.03016 0.01277 -0.01855
I7 -0.00013 0.00094 -0.00101
I8 -0.00042 -0.00014 -0.00128
I9 0.00043 -0.00020 -0.00249
I10 -0.00132 0.00002 0.00132
I11 -0.00177 -0.00041 0.00392
I12 0.00072 -0.00024 0.00049
I13 -0.00178 0.00412 0.00127
I14 0.00041 -0.00013 -0.00001
I15 0.00084 0.00061 -0.00024
I16 -0.00106 -0.00173 0.00054
I17 0.00071 -0.00091 0.00032
I18 -0.00423 -0.00326 0.00414
I19 0.00008 0.00007 0.00010
I20 0.00081 -0.00023 -0.00042
I21 -0.00026 -0.00342 0.00063
I22 0.00015 -0.00084 -0.00280
I23 -0.00059 0.00041 0.00157
I24 0.00087 -0.00059 -0.00038
I25 -0.00007 0.00165 -0.00216
I26 -0.00091 0.00020 -0.00031
Ho1 0.00009 -0.00128 -0.00094
Ho2 -0.00020 0.00162 -0.00115
Ra1 -0.00784 0.00448 -0.00061
Ra2 -0.00114 0.00104 0.00114
Ra3 -0.00059 -0.00015 0.00019
Ra4 -0.00015 -0.00026 0.00005

I6 moved by -0.00662 0.01346 -0.00003
In1 0.01157 0.04562 -0.03697
In2 0.00226 -0.00195 0.00021
In3 -0.00158 0.00058 0.00063
In4 0.00157 -0.00032 0.00108
I1 0.00033 -0.00020 -0.00015
I2 0.00123 0.00175 0.00045
I3 -0.00052 -0.00107 -0.00061
I4 -0.00185 -0.00046 0.00021
I5 -0.00077 0.00081 0.00203
I6 0.00190 -0.06735 0.04005
I7 -0.00084 0.00340 -0.00207
I8 -0.00049 -0.00016 -0.00140
I9 0.00035 0.00002 -0.00253
I10 -0.00069 0.00028 0.00150
I11 -0.00017 -0.00059 0.00144
I12 0.00066 -0.00018 0.00025
I13 -0.00523 0.00842 0.00426
I14 0.00041 -0.00040 -0.00035
I15 0.00097 0.00077 -0.00048
I16 -0.00087 -0.00134 0.00025
I17 0.00078 -0.00075 -0.00026
I18 0.00157 0.00158 0.00061
I19 0.00009 0.00011 0.00001
I20 0.00077 -0.00019 -0.00048
I21 0.00084 0.00132 -0.00066
I22 0.00100 0.00177 -0.00194
I23 -0.00061 0.00047 0.00146
I24 0.00089 -0.00058 -0.00045
I25 -0.00119 0.00271 -0.00417
I26 -0.00096 0.00022 -0.00036
Ho1 -0.00113 -0.00069 -0.00160
Ho2 -0.00061 0.00141 -0.00021
Ra1 -0.00836 0.00541 -0.00132
Ra2 -0.00053 0.00005 0.00029
Ra3 -0.00069 -0.00032 0.00078
Ra4 -0.00010 -0.00015 0.00052

I6 moved by 0.00662 -0.01346 0.00003
In1 -0.01363 -0.04253 0.03626
In2 -0.00048 -0.00064 0.00272
In3 -0.00172 0.00091 -0.00014
In4 0.00156 -0.00009 0.00184
I1 0.00025 -0.00020 -0.00023
I2 0.00084 0.00136 0.00064
I3 0.00018 -0.00061 -0.00013
I4 0.00399 -0.00006 -0.00065
I5 -0.00052 0.00069 0.00191
I6 -0.00223 0.06711 -0.04146
I7 0.00148 -0.00382 0.00177
I8 -0.00032 -0.00011 -0.00112
I9 0.00058 -0.00035 -0.00307
I10 -0.00033 0.00030 0.00143
I11 0.00189 -0.00023 -0.00221
I12 0.00089 -0.00036 0.00065
I13 0.00411 -0.00682 -0.00481
I14 0.00075 -0.00075 -0.00066
I15 0.00039 0.00028 -0.00026
I16 -0.00099 -0.00189 0.00085
I17 0.00061 -0.00089 -0.00017
I18 -0.00350 -0.00108 0.00333
I19 0.00006 -0.00003 0.00017
I20 0.00076 -0.00036 -0.00053
I21 -0.00081 -0.00149 0.00086
I22 -0.00032 -0.00253 -0.00369
I23 -0.00034 0.00017 0.00148
I24 0.00063 -0.00060 -0.00035
I25 0.00231 -0.00380 0.00499
I26 -0.00072 0.00005 -0.00033
Ho1 -0.00227 -0.00031 -0.00054
Ho2 -0.00001 0.00209 -0.00197
Ra1 0.00794 -0.00516 0.00214
Ra2 0.00033 0.00208 0.00072
Ra3 -0.00129 -0.00045 0.00022
Ra4 -0.00005 0.00008 0.00035

I6 moved by -0.00517 -0.00336 0.01368
In1 -0.02137 -0.05804 0.05150
In2 0.00240 -0.00062 0.00047
In3 -0.00192 0.00090 -0.00048
In4 0.00176 -0.00033 0.00221
I1 0.00011 -0.00029 -0.00033
I2 0.00091 0.00158 0.00009
I3 -0.00050 -0.00074 -0.00100
I4 -0.00064 -0.00041 -0.00087
I5 -0.00133 0.00118 0.00241
I6 0.02823 0.07017 -0.06971
I7 0.00086 -0.00196 0.00106
I8 -0.00026 -0.00008 -0.00103
I9 0.00042 -0.00045 -0.00217
I10 -0.00090 0.00020 0.00114
I11 -0.00463 -0.00070 0.00663
I12 0.00081 -0.00036 0.00070
I13 -0.00169 0.00331 0.00048
I14 0.00027 -0.00064 -0.00045
I15 0.00071 0.00043 0.00009
I16 -0.00096 -0.00186 0.00081
I17 0.00067 -0.00098 0.00090
I18 -0.00595 -0.00384 0.00492
I19 0.00002 -0.00005 0.00023
I20 0.00078 -0.00022 -0.00062
I21 0.00018 -0.00194 0.00054
I22 0.00001 -0.00017 -0.00325
I23 -0.00051 0.00032 0.00173
I24 0.00069 -0.00058 -0.00020
I25 0.00275 -0.00425 0.00335
I26 -0.00076 0.00005 -0.00037
Ho1 0.00059 -0.00172 0.00062
Ho2 -0.00007 0.00165 -0.00275
Ra1 0.00084 -0.00053 0.00272
Ra2 -0.00072 0.00128 0.00178
Ra3 -0.00056 0.00007 -0.00059
Ra4 -0.00021 -0.00037 -0.00057

I6 moved by 0.00517 0.00336 -0.01368
In1 0.01954 0.06378 -0.05323
In2 -0.00064 -0.00197 0.00245
In3 -0.00139 0.00059 0.00096
In4 0.00136 -0.00008 0.00069
I1 0.00048 -0.00010 -0.00004
I2 0.00116 0.00152 0.00100
I3 0.00016 -0.00094 0.00026
I4 0.00277 -0.00011 0.00045
I5 0.00006 0.00031 0.00153
I6 -0.02933 -0.07273 0.06962
I7 -0.00022 0.00156 -0.00142
I8 -0.00054 -0.00019 -0.00149
I9 0.00052 0.00012 -0.00344
I10 -0.00011 0.00038 0.00179
I11 0.00652 -0.00014 -0.00766
I12 0.00074 -0.00019 0.00021
I13 0.00071 -0.00194 -0.00120
I14 0.00088 -0.00050 -0.00056
I15 0.00065 0.00062 -0.00083
I16 -0.00091 -0.00138 0.00030
I17 0.00072 -0.00066 -0.00133
I18 0.00391 0.00421 -0.00093
I19 0.00014 0.00013 -0.00005
I20 0.00075 -0.00032 -0.00038
I21 -0.00016 0.00180 -0.00035
I22 0.00070 -0.00050 -0.00233
I23 -0.00044 0.00032 0.00120
I24 0.00083 -0.00060 -0.00061
I25 -0.00164 0.00318 -0.00250
I26 -0.00092 0.00023 -0.00032
Ho1 -0.00402 0.00074 -0.00281
Ho2 -0.00055 0.00185 0.00058
Ra1 -0.00083 0.00068 -0.00183
Ra2 0.00052 0.00085 -0.00077
Ra3 -0.00143 -0.00084 0.00159
Ra4 0.00007 0.00030 0.00144

I9 moved by 0.01500 0.00003 0.00002
In1 -0.00166 0.00113 0.00046
In2 0.00613 -0.00564 0.02095
In3 -0.00213 0.00068 0.00050
In4 0.00136 -0.00055 0.00139
I1 0.00057 -0.00016 -0.00010
I2 0.00102 0.00160 0.00058
I3 -0.00014 -0.00081 -0.00024
I4 0.00101 -0.00010 -0.00004
I5 -0.00013 0.00056 0.00135
I6 -0.00001 0.00032 -0.00133
I7 -0.00038 0.00004 0.00007
I8 0.00122 0.00104 -0.00220
I9 -0.01757 0.00725 -0.02066
I10 -0.00048 0.00032 0.00150
I11 0.00087 -0.00041 -0.00039
I12 0.00064 -0.00016 0.00045
I13 0.00027 -0.00007 -0.00367
I14 0.00168 0.00018 0.00288
I15 0.00371 0.00249 -0.00132
I16 -0.00097 -0.00350 0.00023
I17 0.00089 -0.00093 -0.00034
I18 -0.00083 0.00037 0.00188
I19 0.00028 0.00051 0.00002
I20 0.00109 -0.00009 0.00024
I21 0.00020 0.00000 0.00008
I22 0.00043 -0.00028 -0.00269
I23 0.00598 -0.00386 0.00203
I24 0.00107 -0.00085 -0.00054
I25 0.00060 -0.00061 0.00036
I26 -0.00094 0.00025 -0.00034
Ho1 -0.00170 -0.00061 -0.00157
Ho2 -0.00135 0.00202 -0.00167
Ra1 0.00081 -0.00018 0.00024
Ra2 -0.00002 0.00056 0.00085
Ra3 -0.00090 -0.00020 0.00063
Ra4 -0.00061 -0.00032 0.00039

I9 moved by -0.01500 -0.00003 -0.00002
In1 -0.00114 0.00117 0.00002
In2 -0.00406 0.00296 -0.01776
In3 -0.00118 0.00080 -0.00002
In4 0.00175 0.00015 0.00152
I1 0.00001 -0.00023 -0.00027
I2 0.00105 0.00151 0.00051
I3 -0.00021 -0.00087 -0.00050
I4 0.00110 -0.00043 -0.00039
I5 -0.00116 0.00094 0.00261
I6 -0.00009 0.00053 -0.00119
I7 0.00099 -0.00039 -0.00043
I8 -0.00205 -0.00135 -0.00029
I9 0.01836 -0.00762 0.01479
I10 -0.00054 0.00026 0.00143
I11 0.00088 -0.00042 -0.00042
I12 0.00091 -0.00039 0.00046
I13 -0.00128 0.00145 0.00299
I14 -0.00054 -0.00133 -0.00391
I15 -0.00226 -0.00138 0.00053
I16 -0.00090 0.00027 0.00087
I17 0.00051 -0.00071 -0.00010
I18 -0.00107 0.00011 0.00205
I19 -0.00012 -0.00044 0.00017
I20 0.00046 -0.00045 -0.00123
I21 -0.00020 -0.00019 0.00012
I22 0.00027 -0.00042 -0.00291
I23 -0.00710 0.00462 0.00087
I24 0.00045 -0.00033 -0.00027
I25 0.00058 -0.00053 0.00056
I26 -0.00074 0.00003 -0.00035
Ho1 -0.00171 -0.00039 -0.00059
Ho2 0.00072 0.00148 -0.00050
Ra1 -0.00082 0.00032 0.00063
Ra2 -0.00016 0.00157 0.00015
Ra3 -0.00109 -0.00056 0.00037
Ra4 0.00045 0.00025 0.00047

I9 moved by -0.00662 0.01346 -0.00003
In1 -0.00135 0.00091 0.00031
In2 -0.00538 0.00725 -0.02956
In3 -0.00197 0.00028 0.00056
In4 0.00144 -0.00085 0.00174
I1 0.00037 -0.00015 0.00001
I2 0.00107 0.00159 0.00040
I3 -0.00018 -0.00085 -0.00051
I4 0.00124 -0.00027 -0.00053
I5 -0.00106 0.00094 0.00249
I6 -0.00004 0.00068 -0.00145
I7 0.00105 0.00207 -0.00355
I8 0.00027 0.00042 -0.00117
I9 0.01510 -0.02349 0.02803
I10 -0.00047 0.00029 0.00138
I11 0.00088 -0.00046 -0.00052
I12 0.00087 -0.00005 0.00031
I13 -0.00175 0.00068 0.00262
I14 0.00104 -0.00105 -0.00098
I15 0.00042 0.00033 -0.00025
I16 -0.00187 0.00443 0.00150
I17 0.00056 -0.00073 -0.00008
I18 -0.00093 0.00027 0.00201
I19 0.00072 0.00323 -0.00010
I20 0.00041 0.00009 -0.00105
I21 -0.00012 -0.00012 0.00013
I22 0.00036 -0.00026 -0.00290
I23 -0.00693 0.00440 0.00091
I24 0.00047 -0.00053 -0.00045
I25 0.00054 -0.00049 0.00046
I26 -0.00082 0.00019 -0.00029
Ho1 -0.00178 -0.00046 -0.00038
Ho2 -0.00048 0.00028 -0.00090
Ra1 -0.00038 -0.00008 0.00035
Ra2 -0.00079 0.00168 0.00073
Ra3 -0.00098 -0.00042 0.00057
Ra4 0.00050 0.00026 0.00013

I9 moved by 0.00662 -0.01346 0.00003
In1 -0.00146 0.00139 0.00017
In2 0.00728 -0.01016 0.03236
In3 -0.00134 0.00122 -0.00006
In4 0.00169 0.00045 0.00116
I1 0.00021 -0.00024 -0.00039
I2 0.00101 0.00152 0.00069
I3 -0.00016 -0.00083 -0.00023
I4 0.00087 -0.00025 0.00010
I5 -0.00022 0.00056 0.00146
I6 -0.00007 0.00018 -0.00107
I7 -0.00043 -0.00237 0.00314
I8 -0.00106 -0.00068 -0.00136
I9 -0.01420 0.02342 -0.03348
I10 -0.00055 0.00029 0.00155
I11 0.00086 -0.00037 -0.00029
I12 0.00068 -0.00050 0.00059
I13 0.00074 0.00070 -0.00328
I14 0.00012 -0.00009 -0.00001
I15 0.00092 0.00071 -0.00049
I16 0.00005 -0.00789 -0.00044
I17 0.00084 -0.00091 -0.00036
I18 -0.00098 0.00021 0.00193
I19 -0.00053 -0.00303 0.00030
I20 0.00113 -0.00064 0.00006
I21 0.00012 -0.00006 0.00006
I22 0.00034 -0.00044 -0.00269
I23 0.00580 -0.00368 0.00199
I24 0.00104 -0.00065 -0.00036
I25 0.00064 -0.00066 0.00046
I26 -0.00086 0.00008 -0.00040
Ho1 -0.00163 -0.00054 -0.00177
Ho2 -0.00013 0.00324 -0.00126
Ra1 0.00037 0.00022 0.00052
Ra2 0.00060 0.00045 0.00027
Ra3 -0.00101 -0.00035 0.00043
Ra4 -0.00065 -0.00033 0.00074

I9 moved by -0.00517 -0.00336 0.01368
In1 -0.00070 0.00070 -0.00145
In2 0.01775 -0.02321 0.09299
In3 -0.00177 0.00087 0.00186
In4 0.00168 0.00047 -0.00008
I1 0.00010 -0.00016 0.00007
I2 0.00101 0.00131 0.00103
I3 -0.00001 -0.00085 0.00016
I4 0.00085 -0.00019 0.00040
I5 -0.00204 0.00146 0.00418
I6 -0.00036 0.00054 -0.00062
I7 0.00029 -0.00232 0.00323
I8 -0.00213 -0.00123 -0.00109
I9 -0.01039 0.02485 -0.10908
I10 -0.00054 0.00038 0.00178
I11 0.00062 -0.00009 0.00015
I12 0.00077 -0.00014 0.00013
I13 -0.00300 0.00173 0.00696
I14 0.00088 -0.00081 0.00102
I15 -0.00164 -0.00060 -0.00044
I16 -0.00134 -0.00184 -0.00006
I17 0.00072 -0.00089 -0.00035
I18 -0.00105 0.00013 0.00143
I19 0.00014 -0.00099 -0.00061
I20 0.00157 -0.00040 0.00160
I21 -0.00020 0.00010 0.00051
I22 0.00041 -0.00047 -0.00213
I23 -0.00055 0.00042 0.00100
I24 0.00094 -0.00060 -0.00081
I25 0.00060 -0.00054 0.00106
I26 -0.00096 0.00014 -0.00003
Ho1 -0.00153 -0.00057 -0.00285
Ho2 0.00052 0.00261 -0.00020
Ra1 -0.00069 -0.00114 -0.00034
Ra2 0.00132 0.00207 0.00002
Ra3 -0.00084 -0.00029 0.00002
Ra4 -0.00042 -0.00049 0.00059

I9 moved by 0.00517 0.00336 -0.01368
In1 -0.00212 0.00161 0.00195
In2 -0.01753 0.02170 -0.09484
In3 -0.00153 0.00063 -0.00135
In4 0.00144 -0.00087 0.00299
I1 0.00048 -0.00023 -0.00044
I2 0.00106 0.00180 0.00007
I3 -0.00033 -0.00083 -0.00090
I4 0.00126 -0.00033 -0.00082
I5 0.00071 0.00007 -0.00017
I6 0.00026 0.00030 -0.00190
I7 0.00031 0.00206 -0.00368
I8 0.00128 0.00092 -0.00143
I9 0.01280 -0.02631 0.10840
I10 -0.00048 0.00019 0.00116
I11 0.00113 -0.00075 -0.00095
I12 0.00078 -0.00040 0.00077
I13 0.00209 -0.00041 -0.00785
I14 0.00025 -0.00032 -0.00205
I15 0.00304 0.00167 -0.00031
I16 -0.00053 -0.00136 0.00116
I17 0.00067 -0.00075 -0.00009
I18 -0.00086 0.00034 0.00252
I19 0.00001 0.00104 0.00081
I20 0.00000 -0.00014 -0.00257
I21 0.00020 -0.00029 -0.00031
I22 0.00030 -0.00023 -0.00347
I23 -0.00037 0.00020 0.00194
I24 0.00058 -0.00058 0.00000
I25 0.00058 -0.00061 -0.00014
I26 -0.00072 0.00013 -0.00066
Ho1 -0.00189 -0.00043 0.00068
Ho2 -0.00115 0.00090 -0.00196
Ra1 0.00069 0.00129 0.00121
Ra2 -0.00152 0.00005 0.00096
Ra3 -0.00115 -0.00047 0.00100
Ra4 0.00029 0.00042 0.00031

I10 moved by 0.01500 0.00003 0.00002
In1 -0.00282 0.00196 0.00223
In2 0.00072 -0.00170 0.00148
In3 -0.00193 0.00075 0.00031
In4 -0.00100 0.00207 0.00270
I1 0.00059 -0.00139 -0.00092
I2 0.00792 0.00536 0.00075
I3 -0.00088 -0.00367 0.00018
I4 0.00453 -0.00341 -0.00466
I5 0.00047 0.00019 0.00545
I6 0.00076 0.00063 -0.00134
I7 0.00043 -0.00002 -0.00033
I8 -0.00021 -0.00019 -0.00126
I9 0.00050 -0.00010 -0.00281
I10 -0.07791 0.02728 -0.00977
I11 0.00621 -0.00361 -0.00009
I12 0.00078 -0.00028 0.00042
I13 -0.00020 0.00108 -0.00032
I14 0.00028 -0.00010 -0.00013
I15 0.00049 0.00048 -0.00052
I16 -0.00084 -0.00155 0.00074
I17 0.00069 -0.00088 0.00028
I18 -0.00118 -0.00011 0.00670
I19 0.00017 0.00005 0.00007
I20 0.00396 -0.00032 -0.00384
I21 0.00002 -0.00041 -0.00017
I22 0.00689 -0.00471 -0.00134
I23 -0.00026 0.00016 0.00188
I24 0.00070 -0.00052 -0.00046
I25 0.00142 -0.00037 0.00007
I26 -0.00028 -0.00037 -0.00072
Ho1 0.04707 -0.01791 0.00692
Ho2 0.00025 0.00166 -0.00237
Ra1 0.00192 -0.00115 0.00006
Ra2 0.00312 0.00061 0.00075
Ra3 -0.00117 0.00059 -0.00007
Ra4 -0.00115 -0.00013 0.00017

I10 moved by -0.01500 -0.00003 -0.00002
In1 0.00000 0.00032 -0.00176
In2 0.00104 -0.00091 0.00145
In3 -0.00137 0.00073 0.00019
In4 0.00412 -0.00245 0.00023
I1 -0.00002 0.00099 0.00054
I2 -0.00600 -0.00233 0.00033
I3 0.00056 0.00197 -0.00091
I4 -0.00246 0.00293 0.00430
I5 -0.00173 0.00131 -0.00152
I6 -0.00085 0.00023 -0.00117
I7 0.00019 -0.00032 -0.00005
I8 -0.00059 -0.00009 -0.00126
I9 0.00044 -0.00022 -0.00280
I10 0.07984 -0.02790 0.01344
I11 -0.00454 0.00280 -0.00071
I12 0.00077 -0.00027 0.00049
I13 -0.00080 0.00029 -0.00037
I14 0.00088 -0.00105 -0.00088
I15 0.00087 0.00057 -0.00023
I16 -0.00103 -0.00168 0.00036
I17 0.00071 -0.00076 -0.00073
I18 -0.00076 0.00058 -0.00280
I19 -0.00001 0.00003 0.00011
I20 -0.00237 -0.00022 0.00274
I21 -0.00001 0.00025 0.00037
I22 -0.00599 0.00386 -0.00420
I23 -0.00069 0.00049 0.00105
I24 0.00082 -0.00067 -0.00036
I25 -0.00024 -0.00077 0.00086
I26 -0.00139 0.00064 0.00002
Ho1 -0.05332 0.01831 -0.00987
Ho2 -0.00088 0.00185 0.00024
Ra1 -0.00190 0.00129 0.00078
Ra2 -0.00341 0.00145 0.00035
Ra3 -0.00082 -0.00136 0.00108
Ra4 0.00100 0.00006 0.00071

I10 moved by -0.00662 0.01346 -0.00003
In1 -0.00135 0.00005 -0.00147
In2 0.00076 -0.00154 0.00111
In3 -0.00145 0.00066 0.00004
In4 0.00423 -0.00237 0.00008
I1 -0.00057 0.00257 0.00161
I2 0.00166 -0.00070 0.00102
I3 -0.00269 0.00558 -0.00269
I4 -0.00308 0.00163 0.00375
I5 -0.00138 0.00045 -0.00042
I6 -0.00017 0.00044 -0.00120
I7 0.00059 -0.00018 -0.00030
I8 -0.00053 -0.00008 -0.00125
I9 0.00049 -0.00018 -0.00270
I10 0.06007 -0.04420 0.00358
I11 -0.00283 0.00220 -0.00059
I12 0.00078 -0.00027 0.00053
I13 0.00001 0.00138 -0.00004
I14 0.00046 -0.00025 -0.00022
I15 0.00073 0.00063 -0.00046
I16 -0.00104 -0.00169 0.00035
I17 0.00068 -0.00078 -0.00055
I18 -0.00110 -0.00045 -0.00170
I19 0.00001 0.00004 0.00013
I20 -0.00089 -0.00039 0.00113
I21 0.00035 0.00137 0.00044
I22 -0.00590 0.00374 -0.00420
I23 -0.00066 0.00047 0.00127
I24 0.00078 -0.00064 -0.00032
I25 0.00040 -0.00063 0.00056
I26 -0.00132 0.00076 0.00006
Ho1 -0.04285 0.01937 -0.00824
Ho2 -0.00072 0.00189 -0.00011
Ra1 -0.00109 0.01065 0.00692
Ra2 -0.00255 0.00169 0.00179
Ra3 -0.00049 -0.00125 0.00162
Ra4 0.00070 0.00000 0.00048

I10 moved by 0.00662 -0.01346 0.00003
In1 -0.00143 0.00225 0.00196
In2 0.00099 -0.00107 0.00182
In3 -0.00186 0.00083 0.00046
In4 -0.00114 0.00197 0.00286
I1 0.00116 -0.00304 -0.00206
I2 0.00046 0.00382 0.00008
I3 0.00228 -0.00711 0.00191
I4 0.00514 -0.00213 -0.00413
I5 0.00012 0.00104 0.00437
I6 0.00006 0.00041 -0.00133
I7 0.00002 -0.00017 -0.00008
I8 -0.00027 -0.00020 -0.00128
I9 0.00045 -0.00015 -0.00292
I10 -0.05931 0.04399 -0.00045
I11 0.00456 -0.00302 -0.00021
I12 0.00077 -0.00027 0.00037
I13 -0.00101 0.00000 -0.00065
I14 0.00070 -0.00089 -0.00079
I15 0.00063 0.00042 -0.00028
I16 -0.00082 -0.00154 0.00074
I17 0.00072 -0.00086 0.00010
I18 -0.00082 0.00095 0.00559
I19 0.00015 0.00005 0.00006
I20 0.00243 -0.00014 -0.00215
I21 -0.00036 -0.00160 -0.00024
I22 0.00683 -0.00456 -0.00134
I23 -0.00030 0.00017 0.00167
I24 0.00074 -0.00054 -0.00049
I25 0.00077 -0.00052 0.00036
I26 -0.00035 -0.00049 -0.00076
Ho1 0.03745 -0.01991 0.00556
Ho2 0.00010 0.00162 -0.00203
Ra1 0.00118 -0.01013 -0.00573
Ra2 0.00234 0.00040 -0.00077
Ra3 -0.00150 0.00050 -0.00061
Ra4 -0.00085 -0.00008 0.00040

I10 moved by -0.00517 -0.00336 0.01368
In1 -0.00082 0.00114 0.00115
In2 0.00102 -0.00109 0.00081
In3 -0.00141 0.00071 -0.00053
In4 0.00262 -0.00092 0.00136
I1 0.00002 0.00109 0.00081
I2 -0.00136 0.00117 -0.00099
I3 0.00136 -0.00313 -0.00057
I4 -0.00342 0.00290 0.00171
I5 0.00222 0.00011 0.00419
I6 -0.00025 0.00043 -0.00150
I7 -0.00008 -0.00020 0.00005
I8 -0.00045 -0.00002 -0.00105
I9 0.00049 -0.00025 -0.00253
I10 0.00978 -0.00438 -0.02310
I11 0.00063 -0.00042 -0.00024
I12 0.00081 -0.00020 0.00070
I13 -0.00057 0.00055 -0.00006
I14 0.00048 -0.00053 -0.00041
I15 0.00087 0.00037 0.00026
I16 -0.00075 -0.00151 0.00099
I17 0.00066 -0.00090 0.00057
I18 0.00158 -0.00034 0.01214
I19 -0.00007 -0.00003 0.00023
I20 -0.00273 -0.00031 0.00318
I21 -0.00022 -0.00075 -0.00005
I22 -0.00050 0.00022 -0.00343
I23 -0.00035 0.00003 0.00212
I24 0.00048 -0.00051 -0.00011
I25 0.00051 -0.00051 0.00018
I26 -0.00119 0.00033 -0.00008
Ho1 -0.00705 -0.00006 0.00183
Ho2 -0.00005 0.00166 -0.00296
Ra1 -0.00038 0.00395 0.00461
Ra2 -0.00081 0.00170 0.00140
Ra3 -0.00103 -0.00017 -0.00032
Ra4 -0.00001 -0.00014 -0.00035

I10 moved by 0.00517 0.00336 -0.01368
In1 -0.00199 0.00117 -0.00064
In2 0.00073 -0.00151 0.00212
In3 -0.00189 0.00078 0.00102
In4 0.00050 0.00051 0.00157
I1 0.00056 -0.00151 -0.00121
I2 0.00345 0.00195 0.00207
I3 -0.00170 0.00142 -0.00014
I4 0.00545 -0.00336 -0.00212
I5 -0.00355 0.00140 -0.00028
I6 0.00015 0.00042 -0.00103
I7 0.00068 -0.00015 -0.00042
I8 -0.00035 -0.00026 -0.00148
I9 0.00045 -0.00007 -0.00308
I10 -0.01111 0.00515 0.02572
I11 0.00117 -0.00044 -0.00056
I12 0.00075 -0.00034 0.00020
I13 -0.00044 0.00082 -0.00063
I14 0.00067 -0.00061 -0.00061
I15 0.00049 0.00069 -0.00100
I16 -0.00112 -0.00172 0.00011
I17 0.00074 -0.00074 -0.00101
I18 -0.00339 0.00080 -0.00794
I19 0.00023 0.00011 -0.00004
I20 0.00439 -0.00023 -0.00433
I21 0.00022 0.00055 0.00024
I22 0.00120 -0.00092 -0.00216
I23 -0.00061 0.00061 0.00082
I24 0.00104 -0.00067 -0.00069
I25 0.00067 -0.00063 0.00073
I26 -0.00049 -0.00006 -0.00061
Ho1 0.00390 -0.00105 -0.00400
Ho2 -0.00056 0.00184 0.00080
Ra1 0.00041 -0.00375 -0.00373
Ra2 0.00047 0.00032 -0.00020
Ra3 -0.00096 -0.00060 0.00132
Ra4 -0.00013 0.00008 0.00122

I11 moved by 0.01500 0.00003 0.00002
In1 0.00826 -0.00949 -0.01623
In2 0.00028 -0.00115 0.00193
In3 -0.00143 0.00063 0.00040
In4 0.00140 -0.00018 0.00190
I1 0.00021 -0.00010 -0.00030
I2 0.00099 -0.00129 0.00177
I3 0.00877 0.00323 0.00161
I4 0.00209 -0.00051 0.00250
I5 0.00299 -0.00164 -0.00190
I6 0.00260 0.00056 -0.00631
I7 0.00039 -0.00021 -0.00018
I8 -0.00045 -0.00011 -0.00131
I9 0.00047 -0.00015 -0.00308
I10 0.00490 -0.00118 0.00284
I11 -0.06697 0.02996 0.00660
I12 0.00072 -0.00028 0.00033
I13 -0.00018 0.00047 -0.00062
I14 0.00075 -0.00060 -0.00049
I15 0.00066 0.00055 -0.00052
I16 -0.00094 -0.00150 0.00031
I17 0.00018 -0.00109 0.00183
I18 -0.00045 0.00041 0.00197
I19 0.00009 0.00007 0.00005
I20 0.00346 0.00158 0.00127
I21 0.00037 -0.00079 -0.00070
I22 0.00053 -0.00067 -0.00256
I23 -0.00053 0.00040 0.00122
I24 0.00080 -0.00063 -0.00036
I25 0.00888 -0.00515 -0.00191
I26 -0.00086 0.00017 -0.00038
Ho1 0.02609 -0.01371 0.00826
Ho2 -0.00037 0.00171 -0.00065
Ra1 -0.00266 -0.00087 -0.00002
Ra2 -0.00041 0.00226 -0.00030
Ra3 -0.00098 -0.00115 0.00158
Ra4 0.00039 0.00045 0.00144

I11 moved by -0.01500 -0.00003 -0.00002
In1 -0.01114 0.01220 0.01730
In2 0.00147 -0.00147 0.00099
In3 -0.00188 0.00086 0.00009
In4 0.00173 -0.00024 0.00103
I1 0.00036 -0.00030 -0.00008
I2 0.00107 0.00439 -0.00067
I3 -0.00889 -0.00482 -0.00231
I4 0.00001 -0.00001 -0.00290
I5 -0.00416 0.00307 0.00575
I6 -0.00269 0.00027 0.00383
I7 0.00022 -0.00014 -0.00020
I8 -0.00035 -0.00017 -0.00121
I9 0.00047 -0.00017 -0.00253
I10 -0.00584 0.00175 0.00010
I11 0.06695 -0.03022 -0.00856
I12 0.00083 -0.00027 0.00058
I13 -0.00081 0.00090 -0.00006
I14 0.00040 -0.00054 -0.00052
I15 0.00070 0.00051 -0.00022
I16 -0.00093 -0.00174 0.00079
I17 0.00123 -0.00056 -0.00222
I18 -0.00145 0.00007 0.00197
I19 0.00007 0.00001 0.00014
I20 -0.00198 -0.00218 -0.00234
I21 -0.00035 0.00059 0.00087
I22 0.00017 -0.00003 -0.00304
I23 -0.00043 0.00024 0.00171
I24 0.00072 -0.00055 -0.00045
I25 -0.00788 0.00411 0.00286
I26 -0.00082 0.00011 -0.00031
Ho1 -0.02789 0.01174 -0.00985
Ho2 -0.00024 0.00179 -0.00152
Ra1 0.00265 0.00103 0.00087
Ra2 0.00021 -0.00013 0.00129
Ra3 -0.00099 0.00039 -0.00059
Ra4 -0.00051 -0.00053 -0.00057

I11 moved by -0.00662 0.01346 -0.00003
In1 -0.01645 0.01997 0.02834
In2 0.00138 -0.00168 0.00071
In3 -0.00198 0.00089 -0.00002
In4 0.00148 -0.00078 0.00121
I1 0.00083 0.00082 -0.00032
I2 -0.00110 0.00738 -0.00214
I3 -0.00194 -0.00315 -0.00100
I4 0.00023 -0.00050 -0.00254
I5 -0.00531 0.00322 0.00616
I6 -0.00121 0.00017 0.00063
I7 0.00021 -0.00011 -0.00016
I8 -0.00027 -0.00019 -0.00117
I9 0.00047 -0.00021 -0.00237
I10 -0.00574 0.00212 0.00008
I11 0.05718 -0.04576 -0.02453
I12 0.00087 -0.00027 0.00060
I13 -0.00087 0.00100 0.00006
I14 0.00045 -0.00044 -0.00043
I15 0.00075 0.00054 -0.00012
I16 -0.00096 -0.00174 0.00080
I17 0.00066 -0.00097 -0.00308
I18 -0.00143 0.00018 0.00220
I19 0.00010 0.00002 0.00011
I20 0.00149 -0.00018 -0.00033
I21 -0.00086 0.00434 0.00432
I22 0.00007 -0.00015 -0.00308
I23 -0.00046 0.00026 0.00180
I24 0.00072 -0.00057 -0.00035
I25 -0.00764 0.00328 0.00320
I26 -0.00084 0.00007 -0.00039
Ho1 -0.02130 0.00974 -0.00694
Ho2 -0.00020 0.00172 -0.00207
Ra1 0.00207 0.00138 0.00019
Ra2 0.00105 -0.00064 0.00149
Ra3 -0.00066 0.00105 -0.00007
Ra4 -0.00075 -0.00084 -0.00081

I11 moved by 0.00662 -0.01346 0.00003
In1 0.01295 -0.01710 -0.02638
In2 0.00037 -0.00093 0.00221
In3 -0.00133 0.00061 0.00051
In4 0.00164 0.00037 0.00171
I1 -0.00023 -0.00118 -0.00007
I2 0.00324 -0.00442 0.00329
I3 0.00154 0.00146 0.00024
I4 0.00186 -0.00001 0.00211
I5 0.00417 -0.00178 -0.00231
I6 0.00113 0.00068 -0.00318
I7 0.00040 -0.00024 -0.00022
I8 -0.00053 -0.00008 -0.00135
I9 0.00046 -0.00011 -0.00324
I10 0.00476 -0.00157 0.00286
I11 -0.05618 0.04484 0.02183
I12 0.00068 -0.00028 0.00031
I13 -0.00013 0.00037 -0.00074
I14 0.00071 -0.00070 -0.00058
I15 0.00062 0.00052 -0.00062
I16 -0.00091 -0.00150 0.00030
I17 0.00075 -0.00070 0.00269
I18 -0.00048 0.00030 0.00175
I19 0.00006 0.00006 0.00007
I20 0.00006 -0.00035 -0.00067
I21 0.00088 -0.00447 -0.00407
I22 0.00064 -0.00055 -0.00252
I23 -0.00049 0.00039 0.00113
I24 0.00080 -0.00062 -0.00046
I25 0.00863 -0.00436 -0.00225
I26 -0.00084 0.00020 -0.00030
Ho1 0.01918 -0.01115 0.00518
Ho2 -0.00040 0.00177 -0.00011
Ra1 -0.00207 -0.00122 0.00067
Ra2 -0.00124 0.00276 -0.00052
Ra3 -0.00130 -0.00181 0.00106
Ra4 0.00062 0.00077 0.00170

I11 moved by -0.00517 -0.00336 0.01368
In1 -0.02150 0.02567 0.03885
In2 0.00139 -0.00129 0.00046
In3 -0.00181 0.00093 -0.00033
In4 0.00190 -0.00057 0.00239
I1 -0.00004 -0.00086 -0.00025
I2 0.00165 0.00104 -0.00029
I3 -0.00391 -0.00203 -0.00250
I4 0.00308 -0.00095 0.00096
I5 -0.00575 0.00366 0.00541
I6 -0.00499 0.00031 0.00630
I7 0.00014 -0.00021 -0.00010
I8 -0.00037 -0.00008 -0.00108
I9 0.00048 -0.00027 -0.00226
I10 -0.00139 0.00045 0.00144
I11 0.02483 -0.02388 -0.06398
I12 0.00086 -0.00026 0.00069
I13 -0.00085 0.00088 0.00005
I14 0.00045 -0.00050 -0.00039
I15 0.00081 0.00056 0.00015
I16 -0.00094 -0.00181 0.00097
I17 0.00286 -0.00345 0.01102
I18 -0.00152 -0.00004 0.00292
I19 -0.00005 -0.00002 0.00020
I20 0.00136 0.00011 -0.00070
I21 -0.00090 0.00228 0.00196
I22 0.00038 -0.00009 -0.00331
I23 -0.00053 0.00031 0.00178
I24 0.00070 -0.00065 0.00010
I25 -0.00185 0.00118 0.00070
I26 -0.00089 0.00019 -0.00041
Ho1 0.00453 -0.00278 0.00361
Ho2 0.00015 0.00169 -0.00307
Ra1 0.00160 -0.00019 0.00106
Ra2 0.00034 0.00066 0.00048
Ra3 0.00019 0.00077 -0.00144
Ra4 -0.00040 -0.00079 -0.00134

I11 moved by 0.00517 0.00336 -0.01368
In1 0.01775 -0.02190 -0.03695
In2 0.00037 -0.00132 0.00247
In3 -0.00149 0.00055 0.00082
In4 0.00122 0.00015 0.00052
I1 0.00062 0.00048 -0.00013
I2 0.00041 0.00209 0.00136
I3 0.00354 0.00033 0.00178
I4 -0.00093 0.00042 -0.00135
I5 0.00461 -0.00225 -0.00152
I6 0.00476 0.00050 -0.00861
I7 0.00046 -0.00014 -0.00028
I8 -0.00044 -0.00019 -0.00144
I9 0.00046 -0.00006 -0.00335
I10 0.00032 0.00015 0.00148
I11 -0.02189 0.02140 0.06201
I12 0.00069 -0.00028 0.00022
I13 -0.00015 0.00050 -0.00074
I14 0.00070 -0.00064 -0.00062
I15 0.00055 0.00049 -0.00089
I16 -0.00093 -0.00142 0.00013
I17 -0.00158 0.00191 -0.01180
I18 -0.00039 0.00051 0.00102
I19 0.00021 0.00010 -0.00001
I20 0.00019 -0.00065 -0.00028
I21 0.00091 -0.00243 -0.00175
I22 0.00032 -0.00060 -0.00228
I23 -0.00042 0.00033 0.00115
I24 0.00082 -0.00053 -0.00091
I25 0.00301 -0.00231 0.00021
I26 -0.00079 0.00009 -0.00027
Ho1 -0.00806 0.00189 -0.00590
Ho2 -0.00078 0.00182 0.00093
Ra1 -0.00159 0.00034 -0.00017
Ra2 -0.00053 0.00146 0.00054
Ra3 -0.00218 -0.00155 0.00244
Ra4 0.00027 0.00074 0.00223

I12 moved by 0.01500 0.00003 0.00002
In1 -0.00153 0.00107 -0.00013
In2 0.00076 -0.00145 0.00170
In3 0.03633 -0.03589 0.02948
In4 0.00087 -0.00039 0.00159
I1 0.00071 0.00002 -0.00011
I2 0.00107 0.00157 0.00066
I3 -0.00014 -0.00078 -0.00033
I4 0.00101 -0.00021 -0.00020
I5 -0.00088 0.00087 0.00199
I6 0.00001 0.00033 -0.00123
I7 0.00037 -0.00017 -0.00026
I8 0.00333 -0.00086 0.00365
I9 0.00033 -0.00013 -0.00286
I10 -0.00051 0.00030 0.00150
I11 0.00081 -0.00034 -0.00031
I12 -0.05635 0.03922 -0.03543
I13 -0.00022 0.00063 -0.00022
I14 0.00089 -0.00043 -0.00072
I15 0.00127 -0.00350 0.00024
I16 0.00459 0.00167 0.00039
I17 0.00093 -0.00089 -0.00038
I18 -0.00045 -0.00026 0.00168
I19 0.00016 0.00080 0.00001
I20 0.00080 -0.00027 -0.00054
I21 0.00014 -0.00002 0.00025
I22 0.00045 -0.00035 -0.00284
I23 -0.00044 0.00012 0.00146
I24 0.00785 -0.00594 -0.00132
I25 0.00066 -0.00061 0.00054
I26 -0.00050 0.00016 -0.00142
Ho1 -0.00170 -0.00060 -0.00134
Ho2 -0.00137 0.00317 -0.00186
Ra1 -0.00017 -0.00006 0.00056
Ra2 -0.00012 0.00151 0.00025
Ra3 -0.00124 -0.00093 0.00102
Ra4 0.00230 0.00263 0.00456

I12 moved by -0.01500 -0.00003 -0.00002
In1 -0.00128 0.00122 0.00062
In2 0.00101 -0.00116 0.00122
In3 -0.03882 0.03584 -0.02786
In4 0.00225 -0.00002 0.00133
I1 -0.00013 -0.00040 -0.00027
I2 0.00100 0.00154 0.00044
I3 -0.00021 -0.00090 -0.00041
I4 0.00110 -0.00032 -0.00024
I5 -0.00040 0.00062 0.00196
I6 -0.00011 0.00052 -0.00130
I7 0.00023 -0.00018 -0.00011
I8 -0.00406 0.00059 -0.00606
I9 0.00060 -0.00020 -0.00275
I10 -0.00051 0.00028 0.00143
I11 0.00093 -0.00049 -0.00049
I12 0.05712 -0.03807 0.03520
I13 -0.00081 0.00076 -0.00047
I14 0.00027 -0.00070 -0.00030
I15 0.00011 0.00460 -0.00098
I16 -0.00664 -0.00502 0.00073
I17 0.00047 -0.00076 -0.00004
I18 -0.00146 0.00074 0.00225
I19 0.00001 -0.00070 0.00016
I20 0.00074 -0.00028 -0.00047
I21 -0.00014 -0.00016 -0.00005
I22 0.00025 -0.00035 -0.00276
I23 -0.00050 0.00051 0.00148
I24 -0.00620 0.00465 0.00047
I25 0.00052 -0.00054 0.00038
I26 -0.00117 0.00012 0.00072
Ho1 -0.00171 -0.00040 -0.00082
Ho2 0.00074 0.00034 -0.00031
Ra1 0.00017 0.00021 0.00031
Ra2 -0.00008 0.00062 0.00076
Ra3 -0.00076 0.00017 -0.00002
Ra4 -0.00250 -0.00271 -0.00371

I12 moved by -0.00662 0.01346 -0.00003
In1 -0.00128 0.00116 0.00050
In2 0.00092 -0.00162 0.00098
In3 -0.04668 0.04834 -0.03451
In4 0.00190 0.00000 0.00126
I1 -0.00003 -0.00038 -0.00028
I2 0.00103 0.00155 0.00052
I3 -0.00019 -0.00088 -0.00041
I4 0.00112 -0.00026 -0.00012
I5 0.00010 0.00082 0.00221
I6 -0.00010 0.00054 -0.00136
I7 0.00026 -0.00003 -0.00022
I8 -0.00213 -0.00025 -0.00350
I9 0.00063 0.00010 -0.00255
I10 -0.00052 0.00028 0.00152
I11 0.00089 -0.00045 -0.00043
I12 0.05931 -0.06596 0.03671
I13 -0.00100 0.00101 -0.00050
I14 0.00060 -0.00058 -0.00038
I15 -0.00167 0.00840 -0.00193
I16 -0.00105 -0.00202 0.00039
I17 0.00033 -0.00016 -0.00048
I18 -0.00156 0.00080 0.00238
I19 -0.00083 0.00292 -0.00278
I20 0.00034 -0.00022 -0.00019
I21 -0.00009 -0.00010 0.00006
I22 0.00030 -0.00036 -0.00281
I23 -0.00067 0.00115 0.00119
I24 -0.00727 0.00468 0.00027
I25 0.00051 -0.00053 0.00039
I26 -0.00105 -0.00029 0.00007
Ho1 -0.00173 -0.00053 -0.00123
Ho2 0.00144 -0.00080 0.00026
Ra1 0.00026 0.00042 0.00022
Ra2 -0.00016 0.00049 0.00051
Ra3 -0.00183 -0.00005 0.00055
Ra4 -0.00009 0.00280 0.00373

I12 moved by 0.00662 -0.01346 0.00003
In1 -0.00153 0.00115 -0.00001
In2 0.00084 -0.00099 0.00195
In3 0.04590 -0.04910 0.03724
In4 0.00122 -0.00039 0.00166
I1 0.00061 -0.00002 -0.00010
I2 0.00104 0.00155 0.00057
I3 -0.00015 -0.00081 -0.00033
I4 0.00099 -0.00026 -0.00031
I5 -0.00138 0.00068 0.00174
I6 0.00001 0.00031 -0.00117
I7 0.00035 -0.00032 -0.00016
I8 0.00135 -0.00001 0.00100
I9 0.00031 -0.00042 -0.00306
I10 -0.00051 0.00030 0.00142
I11 0.00085 -0.00039 -0.00037
I12 -0.06051 0.06747 -0.03816
I13 -0.00003 0.00038 -0.00020
I14 0.00055 -0.00055 -0.00063
I15 0.00295 -0.00709 0.00116
I16 -0.00078 -0.00118 0.00071
I17 0.00106 -0.00149 0.00004
I18 -0.00034 -0.00033 0.00155
I19 0.00099 -0.00296 0.00305
I20 0.00119 -0.00033 -0.00082
I21 0.00009 -0.00008 0.00014
I22 0.00040 -0.00034 -0.00279
I23 -0.00029 -0.00051 0.00174
I24 0.00901 -0.00596 -0.00114
I25 0.00067 -0.00062 0.00052
I26 -0.00062 0.00056 -0.00077
Ho1 -0.00168 -0.00047 -0.00094
Ho2 -0.00208 0.00432 -0.00244
Ra1 -0.00027 -0.00027 0.00065
Ra2 -0.00004 0.00164 0.00048
Ra3 -0.00015 -0.00073 0.00046
Ra4 -0.00001 -0.00274 -0.00268

I12 moved by -0.00517 -0.00336 0.01368
In1 -0.00145 0.00128 -0.00042
In2 0.00115 -0.00125 0.00221
In3 0.01937 -0.02070 0.02050
In4 0.00249 -0.00087 0.00060
I1 0.00033 -0.00015 -0.00011
I2 0.00112 0.00158 0.00080
I3 -0.00016 -0.00101 -0.00009
I4 0.00107 -0.00028 0.00002
I5 -0.00050 0.00085 0.00228
I6 -0.00010 0.00022 -0.00108
I7 0.00027 -0.00023 -0.00034
I8 0.00254 -0.00038 0.00007
I9 0.00049 -0.00039 -0.00319
I10 -0.00054 0.00035 0.00169
I11 0.00078 -0.00035 -0.00022
I12 -0.02078 0.02087 -0.03266
I13 -0.00050 0.00063 -0.00015
I14 0.00010 -0.00067 -0.00049
I15 0.00112 -0.00144 -0.00046
I16 -0.00379 -0.00292 -0.00006
I17 0.00077 -0.00042 -0.00087
I18 -0.00119 0.00043 0.00225
I19 0.00096 -0.00250 0.00113
I20 0.00057 -0.00025 -0.00045
I21 0.00002 0.00001 0.00005
I22 0.00031 -0.00025 -0.00222
I23 -0.00054 0.00056 0.00112
I24 -0.00291 0.00170 -0.00032
I25 0.00064 -0.00062 0.00065
I26 -0.00183 0.00034 0.00250
Ho1 -0.00161 -0.00055 -0.00192
Ho2 0.00058 0.00110 0.00012
Ra1 0.00003 0.00001 -0.00023
Ra2 -0.00012 0.00096 -0.00013
Ra3 -0.00019 -0.00005 0.00096
Ra4 0.00149 0.00436 0.00847

I12 moved by 0.00517 0.00336 -0.01368
In1 -0.00136 0.00102 0.00092
In2 0.00061 -0.00137 0.00069
In3 -0.02222 0.02199 -0.02016
In4 0.00065 0.00045 0.00233
I1 0.00025 -0.00025 -0.00028
I2 0.00096 0.00153 0.00029
I3 -0.00019 -0.00068 -0.00065
I4 0.00104 -0.00025 -0.00045
I5 -0.00078 0.00064 0.00166
I6 -0.00001 0.00063 -0.00145
I7 0.00034 -0.00011 -0.00004
I8 -0.00332 0.00012 -0.00259
I9 0.00045 0.00006 -0.00241
I10 -0.00048 0.00023 0.00124
I11 0.00096 -0.00048 -0.00059
I12 0.02186 -0.02136 0.03353
I13 -0.00051 0.00076 -0.00054
I14 0.00107 -0.00046 -0.00052
I15 0.00024 0.00252 -0.00027
I16 0.00189 -0.00033 0.00114
I17 0.00063 -0.00122 0.00043
I18 -0.00072 0.00005 0.00169
I19 -0.00080 0.00255 -0.00095
I20 0.00096 -0.00030 -0.00056
I21 -0.00001 -0.00019 0.00015
I22 0.00039 -0.00045 -0.00337
I23 -0.00041 0.00009 0.00182
I24 0.00440 -0.00287 -0.00047
I25 0.00054 -0.00053 0.00026
I26 0.00013 -0.00006 -0.00310
Ho1 -0.00181 -0.00045 -0.00023
Ho2 -0.00121 0.00238 -0.00229
Ra1 -0.00003 0.00015 0.00110
Ra2 -0.00008 0.00116 0.00113
Ra3 -0.00180 -0.00072 0.00005
Ra4 -0.00158 -0.00426 -0.00751

I13 moved by 0.01500 0.00003 0.00002
In1 -0.00231 0.00212 0.00191
In2 0.03390 -0.01853 -0.01928
In3 -0.00181 0.00113 0.00031
In4 0.00153 -0.00040 0.00153
I1 0.00035 -0.00013 -0.00022
I2 0.00103 0.00198 0.00011
I3 0.00001 -0.00085 -0.00015
I4 0.00107 0.00059 -0.00024
I5 -0.00043 0.00072 0.00171
I6 0.00123 -0.00414 -0.00321
I7 0.00032 -0.00363 -0.00077
I8 -0.00027 -0.00017 -0.00112
I9 0.00125 -0.00116 -0.00554
I10 -0.00021 0.00101 0.00168
I11 0.00119 -0.00068 -0.00074
I12 0.00108 -0.00067 0.00048
I13 -0.06164 0.01541 0.02146
I14 0.01108 -0.00069 -0.00097
I15 0.00346 0.00355 0.00265
I16 -0.00071 -0.00126 0.00043
I17 0.00097 -0.00063 -0.00002
I18 -0.00053 0.00058 0.00207
I19 0.00009 0.00005 0.00016
I20 0.00066 -0.00028 -0.00060
I21 0.00337 0.00002 -0.00217
I22 0.00039 -0.00017 -0.00294
I23 0.00030 -0.00008 0.00124
I24 0.00070 -0.00058 -0.00048
I25 0.00030 -0.00085 -0.00006
I26 -0.00087 0.00013 -0.00036
Ho1 -0.00232 -0.00082 -0.00095
Ho2 -0.00153 0.00096 -0.00123
Ra1 0.00852 0.00553 0.00450
Ra2 0.00144 0.00198 -0.00020
Ra3 -0.00116 -0.00026 0.00069
Ra4 -0.00041 0.00019 0.00032

I13 moved by -0.01500 -0.00003 -0.00002
In1 -0.00049 0.00020 -0.00138
In2 -0.03343 0.01699 0.02350
In3 -0.00150 0.00037 0.00017
In4 0.00159 -0.00001 0.00139
I1 0.00024 -0.00026 -0.00016
I2 0.00104 0.00113 0.00098
I3 -0.00035 -0.00084 -0.00059
I4 0.00105 -0.00111 -0.00019
I5 -0.00084 0.00078 0.00224
I6 -0.00135 0.00494 0.00067
I7 0.00030 0.00328 0.00040
I8 -0.00053 -0.00011 -0.00139
I9 -0.00030 0.00085 -0.00008
I10 -0.00081 -0.00043 0.00125
I11 0.00056 -0.00016 -0.00008
I12 0.00049 0.00012 0.00044
I13 0.06224 -0.01492 -0.02323
I14 -0.01022 -0.00045 -0.00005
I15 -0.00207 -0.00244 -0.00334
I16 -0.00115 -0.00197 0.00067
I17 0.00043 -0.00101 -0.00041
I18 -0.00138 -0.00010 0.00186
I19 0.00007 0.00002 0.00003
I20 0.00087 -0.00027 -0.00041
I21 -0.00326 -0.00020 0.00229
I22 0.00031 -0.00053 -0.00265
I23 -0.00125 0.00072 0.00169
I24 0.00082 -0.00060 -0.00033
I25 0.00087 -0.00029 0.00099
I26 -0.00081 0.00014 -0.00033
Ho1 -0.00109 -0.00018 -0.00121
Ho2 0.00090 0.00253 -0.00093
Ra1 -0.00871 -0.00565 -0.00384
Ra2 -0.00160 0.00019 0.00117
Ra3 -0.00083 -0.00051 0.00032
Ra4 0.00027 -0.00026 0.00056

I13 moved by -0.00662 0.01346 -0.00003
In1 -0.00020 0.00003 -0.00090
In2 -0.03167 0.02129 0.02429
In3 -0.00160 0.00023 0.00011
In4 0.00166 -0.00005 0.00129
I1 0.00025 -0.00025 -0.00012
I2 0.00103 0.00168 0.00031
I3 0.00011 -0.00073 -0.00002
I4 0.00138 0.00017 -0.00051
I5 -0.00073 0.00090 0.00222
I6 -0.00365 0.00840 0.00244
I7 -0.00268 0.00719 0.00157
I8 -0.00052 -0.00011 -0.00135
I9 -0.00055 -0.00007 -0.00090
I10 -0.00029 0.00084 0.00158
I11 0.00054 -0.00008 -0.00009
I12 0.00059 0.00018 0.00043
I13 0.04120 -0.04929 -0.03132
I14 -0.00395 -0.00185 -0.00026
I15 0.00195 0.00149 0.00079
I16 -0.00080 -0.00055 -0.00027
I17 0.00071 -0.00068 -0.00007
I18 -0.00059 0.00058 0.00193
I19 0.00006 0.00009 0.00010
I20 0.00080 -0.00030 -0.00041
I21 -0.00201 -0.00043 0.00133
I22 0.00037 -0.00045 -0.00262
I23 -0.00096 0.00070 0.00171
I24 0.00076 -0.00061 -0.00035
I25 0.00037 -0.00030 0.00143
I26 -0.00089 0.00009 -0.00029
Ho1 -0.00175 -0.00102 -0.00101
Ho2 -0.00047 0.00092 -0.00110
Ra1 -0.00027 0.00054 0.00118
Ra2 0.00267 0.01189 -0.00151
Ra3 -0.00086 -0.00058 0.00023
Ra4 0.00003 0.00011 0.00015

I13 moved by 0.00662 -0.01346 0.00003
In1 -0.00262 0.00227 0.00141
In2 0.03195 -0.02326 -0.02011
In3 -0.00171 0.00126 0.00037
In4 0.00147 -0.00036 0.00163
I1 0.00033 -0.00014 -0.00026
I2 0.00105 0.00142 0.00078
I3 -0.00046 -0.00095 -0.00072
I4 0.00073 -0.00069 0.00008
I5 -0.00055 0.00059 0.00173
I6 0.00367 -0.00783 -0.00511
I7 0.00321 -0.00731 -0.00191
I8 -0.00028 -0.00016 -0.00117
I9 0.00149 -0.00027 -0.00472
I10 -0.00073 -0.00025 0.00136
I11 0.00121 -0.00076 -0.00072
I12 0.00097 -0.00074 0.00049
I13 -0.04093 0.04983 0.02952
I14 0.00507 0.00068 -0.00075
I15 -0.00059 -0.00045 -0.00153
I16 -0.00107 -0.00271 0.00140
I17 0.00068 -0.00096 -0.00037
I18 -0.00131 -0.00011 0.00201
I19 0.00010 -0.00001 0.00009
I20 0.00073 -0.00025 -0.00060
I21 0.00202 0.00026 -0.00114
I22 0.00033 -0.00025 -0.00297
I23 0.00001 -0.00006 0.00123
I24 0.00076 -0.00057 -0.00046
I25 0.00080 -0.00084 -0.00050
I26 -0.00079 0.00019 -0.00040
Ho1 -0.00166 0.00003 -0.00115
Ho2 -0.00014 0.00259 -0.00107
Ra1 0.00026 -0.00040 -0.00032
Ra2 -0.00268 -0.00946 0.00241
Ra3 -0.00113 -0.00019 0.00077
Ra4 -0.00017 -0.00018 0.00072

I13 moved by -0.00517 -0.00336 0.01368
In1 -0.00051 0.00042 -0.00025
In2 -0.02322 0.01176 0.02056
In3 -0.00161 0.00052 0.00041
In4 0.00155 0.00002 0.00076
I1 0.00030 -0.00021 -0.00002
I2 0.00098 0.00106 0.00098
I3 -0.00017 -0.00089 -0.00014
I4 0.00136 -0.00091 -0.00014
I5 -0.00091 0.00083 0.00269
I6 -0.00122 0.00433 -0.00008
I7 0.00051 0.00148 -0.00103
I8 -0.00042 -0.00009 -0.00135
I9 -0.00271 0.00179 0.00467
I10 -0.00068 0.00015 0.00171
I11 0.00056 -0.00011 0.00003
I12 0.00080 -0.00030 0.00066
I13 0.03834 -0.01530 -0.03599
I14 -0.00434 -0.00024 -0.00170
I15 0.00137 0.00155 -0.00026
I16 -0.00115 -0.00272 0.00156
I17 0.00056 -0.00084 -0.00004
I18 -0.00152 0.00012 0.00122
I19 0.00008 -0.00009 -0.00005
I20 0.00089 -0.00038 -0.00020
I21 -0.00299 -0.00022 0.00194
I22 0.00028 -0.00043 -0.00245
I23 -0.00109 0.00060 0.00171
I24 0.00082 -0.00054 -0.00049
I25 0.00038 0.00038 0.00283
I26 -0.00086 0.00014 -0.00019
Ho1 -0.00127 -0.00004 -0.00194
Ho2 0.00042 0.00191 -0.00023
Ra1 -0.00090 0.00064 0.00187
Ra2 -0.00268 -0.00396 0.00317
Ra3 -0.00101 -0.00048 -0.00026
Ra4 0.00008 0.00003 0.00004

I13 moved by 0.00517 0.00336 -0.01368
In1 -0.00230 0.00189 0.00074
In2 0.02386 -0.01353 -0.01712
In3 -0.00169 0.00096 0.00009
In4 0.00157 -0.00042 0.00216
I1 0.00028 -0.00018 -0.00037
I2 0.00110 0.00206 0.00011
I3 -0.00017 -0.00079 -0.00060
I4 0.00075 0.00039 -0.00029
I5 -0.00037 0.00066 0.00125
I6 0.00111 -0.00353 -0.00243
I7 0.00012 -0.00188 0.00064
I8 -0.00039 -0.00018 -0.00118
I9 0.00359 -0.00208 -0.01011
I10 -0.00034 0.00043 0.00123
I11 0.00119 -0.00073 -0.00084
I12 0.00075 -0.00024 0.00024
I13 -0.03843 0.01567 0.03474
I14 0.00548 -0.00088 0.00066
I15 -0.00001 -0.00050 -0.00049
I16 -0.00072 -0.00055 -0.00042
I17 0.00084 -0.00080 -0.00040
I18 -0.00038 0.00036 0.00272
I19 0.00008 0.00017 0.00024
I20 0.00065 -0.00016 -0.00081
I21 0.00310 0.00005 -0.00180
I22 0.00042 -0.00027 -0.00315
I23 0.00013 0.00005 0.00122
I24 0.00069 -0.00064 -0.00032
I25 0.00079 -0.00155 -0.00199
I26 -0.00082 0.00013 -0.00049
Ho1 -0.00216 -0.00096 -0.00022
Ho2 -0.00103 0.00160 -0.00193
Ra1 0.00094 -0.00046 -0.00098
Ra2 0.00259 0.00630 -0.00221
Ra3 -0.00098 -0.00029 0.00127
Ra4 -0.00022 -0.00010 0.00084

I14 moved by 0.01500 0.00003 0.00002
In1 -0.00204 0.00103 0.00118
In2 0.05815 0.02515 0.03454
In3 -0.00218 0.00040 0.00079
In4 0.00111 -0.00010 0.00069
I1 0.00040 -0.00021 -0.00012
I2 0.00103 0.00190 0.00055
I3 -0.00011 -0.00068 -0.00027
I4 0.00156 0.00170 0.00080
I5 -0.00063 0.00084 0.00200
I6 0.00012 0.00032 -0.00156
I7 0.00208 0.00261 0.00051
I8 -0.00033 -0.00012 -0.00131
I9 0.00159 0.00090 -0.00178
I10 -0.00080 0.00001 0.00119
I11 0.00105 -0.00048 -0.00049
I12 0.00108 -0.00010 0.00009
I13 0.01030 0.00088 -0.00168
I14 -0.07953 -0.02531 -0.03050
I15 0.00096 0.00094 -0.00008
I16 -0.00108 -0.00188 0.00063
I17 0.00083 -0.00084 -0.00031
I18 -0.00079 0.00015 0.00207
I19 0.00017 0.00006 -0.00001
I20 0.00097 -0.00054 -0.00002
I21 0.00139 0.00026 0.00029
I22 0.00083 -0.00009 -0.00242
I23 0.00015 -0.00098 0.00034
I24 0.00052 -0.00017 -0.00067
I25 0.00082 -0.00047 0.00028
I26 -0.00088 0.00016 -0.00019
Ho1 -0.00161 -0.00094 -0.00180
Ho2 -0.00063 0.00193 -0.00112
Ra1 0.00813 -0.00555 -0.00397
Ra2 -0.00116 -0.00062 0.00121
Ra3 -0.00097 -0.00014 0.00056
Ra4 -0.00049 -0.00003 0.00063

I14 moved by -0.01500 -0.00003 -0.00002
In1 -0.00076 0.00130 -0.00068
In2 -0.05414 -0.02621 -0.02974
In3 -0.00114 0.00110 -0.00030
In4 0.00202 -0.00031 0.00223
I1 0.00018 -0.00018 -0.00026
I2 0.00104 0.00121 0.00055
I3 -0.00023 -0.00100 -0.00046
I4 0.00055 -0.00225 -0.00124
I5 -0.00065 0.00066 0.00195
I6 -0.00023 0.00053 -0.00097
I7 -0.00147 -0.00292 -0.00087
I8 -0.00047 -0.00015 -0.00121
I9 -0.00064 -0.00121 -0.00382
I10 -0.00022 0.00057 0.00175
I11 0.00070 -0.00036 -0.00032
I12 0.00046 -0.00045 0.00084
I13 -0.01099 0.00047 0.00095
I14 0.07807 0.02282 0.02784
I15 0.00040 0.00011 -0.00066
I16 -0.00079 -0.00135 0.00047
I17 0.00056 -0.00081 -0.00013
I18 -0.00112 0.00034 0.00187
I19 -0.00001 0.00002 0.00020
I20 0.00056 -0.00001 -0.00099
I21 -0.00143 -0.00046 -0.00013
I22 -0.00013 -0.00061 -0.00316
I23 -0.00109 0.00162 0.00260
I24 0.00100 -0.00099 -0.00015
I25 0.00034 -0.00068 0.00063
I26 -0.00080 0.00011 -0.00050
Ho1 -0.00181 -0.00006 -0.00035
Ho2 0.00001 0.00156 -0.00104
Ra1 -0.00804 0.00551 0.00468
Ra2 0.00098 0.00274 -0.00021
Ra3 -0.00102 -0.00063 0.00044
Ra4 0.00035 -0.00004 0.00024

I14 moved by -0.00662 0.01346 -0.00003
In1 -0.00110 0.00061 -0.00010
In2 -0.00378 0.00041 0.00097
In3 -0.00211 0.00101 0.00051
In4 0.00192 0.00004 0.00168
I1 0.00017 -0.00025 -0.00019
I2 0.00112 0.00153 0.00050
I3 0.00012 -0.00079 -0.00004
I4 0.00184 0.00036 -0.00018
I5 -0.00059 0.00076 0.00222
I6 -0.00051 0.00046 -0.00135
I7 0.00401 0.00328 -0.00015
I8 -0.00039 -0.00018 -0.00126
I9 0.00064 -0.00078 -0.00329
I10 0.00004 0.00094 0.00192
I11 0.00077 -0.00028 -0.00027
I12 0.00076 -0.00030 0.00057
I13 -0.00530 -0.00071 0.00019
I14 0.01391 -0.01830 -0.00569
I15 0.00061 0.00059 -0.00062
I16 -0.00090 -0.00148 0.00047
I17 0.00041 -0.00067 -0.00010
I18 -0.00100 0.00066 0.00160
I19 0.00023 0.00015 -0.00002
I20 0.00071 -0.00007 -0.00070
I21 -0.00025 0.00005 0.00008
I22 -0.00001 -0.00017 -0.00373
I23 -0.00215 0.00305 0.00427
I24 0.00146 0.00275 -0.00257
I25 0.00016 -0.00075 0.00077
I26 -0.00080 0.00004 -0.00043
Ho1 -0.00210 -0.00059 -0.00108
Ho2 0.00109 0.00069 -0.00033
Ra1 -0.00714 0.00633 0.00532
Ra2 -0.00088 0.00206 0.00094
Ra3 -0.00110 -0.00063 -0.00003
Ra4 0.00019 0.00016 0.00013

I14 moved by 0.00662 -0.01346 0.00003
In1 -0.00171 0.00169 0.00058
In2 0.00523 -0.00314 0.00176
In3 -0.00120 0.00047 -0.00002
In4 0.00121 -0.00045 0.00125
I1 0.00041 -0.00014 -0.00020
I2 0.00095 0.00158 0.00060
I3 -0.00046 -0.00089 -0.00071
I4 0.00027 -0.00089 -0.00025
I5 -0.00069 0.00074 0.00172
I6 0.00041 0.00040 -0.00117
I7 -0.00338 -0.00362 -0.00023
I8 -0.00041 -0.00009 -0.00126
I9 0.00028 0.00044 -0.00234
I10 -0.00107 -0.00037 0.00101
I11 0.00098 -0.00056 -0.00053
I12 0.00079 -0.00024 0.00033
I13 0.00431 0.00211 -0.00088
I14 -0.01271 0.01765 0.00516
I15 0.00075 0.00046 -0.00013
I16 -0.00097 -0.00175 0.00063
I17 0.00099 -0.00097 -0.00034
I18 -0.00092 -0.00017 0.00234
I19 -0.00008 -0.00007 0.00021
I20 0.00082 -0.00047 -0.00031
I21 0.00025 -0.00024 0.00011
I22 0.00071 -0.00052 -0.00188
I23 0.00118 -0.00236 -0.00127
I24 0.00003 -0.00402 0.00183
I25 0.00102 -0.00040 0.00014
I26 -0.00088 0.00024 -0.00026
Ho1 -0.00130 -0.00041 -0.00108
Ho2 -0.00170 0.00281 -0.00183
Ra1 0.00744 -0.00652 -0.00480
Ra2 0.00070 0.00007 0.00005
Ra3 -0.00089 -0.00014 0.00104
Ra4 -0.00033 -0.00023 0.00074

I14 moved by -0.00517 -0.00336 0.01368
In1 -0.00092 0.00129 0.00002
In2 0.00148 -0.00046 0.00604
In3 -0.00122 0.00061 0.00009
In4 0.00144 -0.00046 0.00041
I1 0.00034 -0.00010 0.00001
I2 0.00109 0.00155 0.00062
I3 0.00004 -0.00093 -0.00008
I4 0.00125 -0.00003 -0.00001
I5 -0.00063 0.00079 0.00239
I6 -0.00046 0.00041 -0.00123
I7 -0.00022 -0.00156 -0.00103
I8 -0.00046 -0.00006 -0.00139
I9 0.00301 0.00054 -0.00019
I10 -0.00017 0.00071 0.00182
I11 0.00083 -0.00035 -0.00026
I12 0.00044 -0.00032 0.00055
I13 -0.00456 0.00098 -0.00119
I14 0.00666 -0.00365 -0.01573
I15 0.00062 0.00026 -0.00063
I16 -0.00098 -0.00149 0.00049
I17 0.00049 -0.00075 0.00000
I18 -0.00100 0.00052 0.00144
I19 0.00002 -0.00003 0.00003
I20 0.00087 -0.00060 0.00021
I21 0.00013 -0.00025 0.00046
I22 0.00072 -0.00099 -0.00049
I23 -0.00186 0.00287 0.00398
I24 0.00054 -0.00357 0.00092
I25 0.00030 -0.00069 0.00058
I26 -0.00092 0.00020 -0.00011
Ho1 -0.00197 -0.00056 -0.00178
Ho2 0.00016 0.00148 -0.00040
Ra1 -0.00432 0.00364 0.00389
Ra2 0.00022 0.00141 0.00082
Ra3 -0.00115 -0.00066 -0.00024
Ra4 0.00019 0.00019 0.00000

I14 moved by 0.00517 0.00336 -0.01368
In1 -0.00188 0.00102 0.00047
In2 -0.00001 -0.00229 -0.00335
In3 -0.00208 0.00088 0.00040
In4 0.00168 0.00006 0.00251
I1 0.00024 -0.00029 -0.00039
I2 0.00098 0.00155 0.00047
I3 -0.00038 -0.00075 -0.00066
I4 0.00086 -0.00051 -0.00043
I5 -0.00065 0.00071 0.00155
I6 0.00036 0.00045 -0.00129
I7 0.00081 0.00120 0.00066
I8 -0.00034 -0.00021 -0.00114
I9 -0.00206 -0.00087 -0.00540
I10 -0.00085 -0.00013 0.00111
I11 0.00091 -0.00049 -0.00055
I12 0.00109 -0.00023 0.00036
I13 0.00355 0.00039 0.00053
I14 -0.00525 0.00281 0.01498
I15 0.00074 0.00078 -0.00011
I16 -0.00088 -0.00174 0.00061
I17 0.00090 -0.00089 -0.00044
I18 -0.00091 -0.00005 0.00250
I19 0.00014 0.00011 0.00015
I20 0.00067 0.00006 -0.00123
I21 -0.00014 0.00006 -0.00026
I22 -0.00003 0.00033 -0.00518
I23 0.00089 -0.00218 -0.00100
I24 0.00098 0.00232 -0.00172
I25 0.00088 -0.00046 0.00033
I26 -0.00076 0.00007 -0.00058
Ho1 -0.00145 -0.00044 -0.00037
Ho2 -0.00078 0.00202 -0.00176
Ra1 0.00440 -0.00364 -0.00308
Ra2 -0.00040 0.00072 0.00017
Ra3 -0.00084 -0.00011 0.00125
Ra4 -0.00033 -0.00026 0.00088

I19 moved by 0.01500 0.00003 0.00002
In1 -0.00138 0.00114 0.00044
In2 0.00074 -0.00136 0.00112
In3 0.01394 0.02916 -0.01038
In4 0.00101 -0.00041 0.00211
I1 0.00061 -0.00090 -0.00067
I2 0.00103 0.00157 0.00044
I3 -0.00022 -0.00047 -0.00088
I4 0.00103 -0.00025 -0.00071
I5 -0.00050 0.00180 0.00220
I6 -0.00005 0.00044 -0.00132
I7 0.00024 -0.00009 0.00022
I8 0.00050 0.00353 -0.00102
I9 0.00067 0.00064 -0.00247
I10 -0.00042 0.00025 0.00133
I11 0.00088 -0.00039 -0.00053
I12 0.00086 -0.00126 0.00122
I13 -0.00049 0.00067 -0.00034
I14 0.00067 -0.00035 -0.00048
I15 0.00143 0.00015 -0.00057
I16 0.00011 -0.00136 0.00140
I17 0.00425 -0.00068 0.00044
I18 -0.00056 -0.00009 0.00173
I19 -0.03477 -0.02958 0.01671
I20 0.00101 -0.00049 -0.00020
I21 -0.00001 -0.00013 0.00006
I22 0.00037 -0.00034 -0.00309
I23 0.00068 0.00055 0.00183
I24 0.00511 0.00067 -0.00398
I25 0.00062 -0.00056 0.00036
I26 -0.00025 -0.00109 -0.00116
Ho1 -0.00195 -0.00083 -0.00080
Ho2 -0.00293 0.00261 -0.00186
Ra1 -0.00021 -0.00015 0.00118
Ra2 0.00005 0.00139 0.00095
Ra3 0.00719 -0.00342 -0.00330
Ra4 0.00080 -0.00038 0.00006

I19 moved by -0.01500 -0.00003 -0.00002
In1 -0.00143 0.00116 0.00005
In2 0.00101 -0.00126 0.00182
In3 -0.01732 -0.02703 0.01061
In4 0.00209 -0.00001 0.00081
I1 -0.00003 0.00053 0.00029
I2 0.00105 0.00153 0.00065
I3 -0.00012 -0.00121 0.00015
I4 0.00108 -0.00027 0.00029
I5 -0.00079 -0.00031 0.00175
I6 -0.00005 0.00041 -0.00120
I7 0.00037 -0.00024 -0.00059
I8 -0.00129 -0.00378 -0.00149
I9 0.00027 -0.00097 -0.00315
I10 -0.00060 0.00033 0.00161
I11 0.00086 -0.00045 -0.00027
I12 0.00070 0.00067 -0.00030
I13 -0.00051 0.00071 -0.00035
I14 0.00049 -0.00079 -0.00053
I15 -0.00005 0.00088 -0.00019
I16 -0.00199 -0.00188 -0.00031
I17 -0.00277 -0.00097 -0.00088
I18 -0.00135 0.00057 0.00221
I19 0.03543 0.02892 -0.01652
I20 0.00053 -0.00006 -0.00081
I21 0.00001 -0.00006 0.00014
I22 0.00033 -0.00035 -0.00251
I23 -0.00167 0.00007 0.00110
I24 -0.00355 -0.00184 0.00312
I25 0.00056 -0.00059 0.00056
I26 -0.00141 0.00137 0.00047
Ho1 -0.00146 -0.00016 -0.00137
Ho2 0.00234 0.00090 -0.00029
Ra1 0.00021 0.00030 -0.00031
Ra2 -0.00024 0.00074 0.00004
Ra3 -0.00974 0.00279 0.00457
Ra4 -0.00093 0.00033 0.00083

I19 moved by -0.00662 0.01346 -0.00003
In1 -0.00126 0.00115 0.00042
In2 0.00095 -0.00222 0.00178
In3 0.02069 0.05642 -0.01992
In4 0.00239 -0.00113 0.00103
I1 0.00033 -0.00004 -0.00014
I2 0.00107 0.00163 0.00051
I3 -0.00007 -0.00085 -0.00048
I4 0.00107 -0.00024 -0.00023
I5 -0.00012 0.00126 0.00176
I6 -0.00007 0.00047 -0.00132
I7 0.00031 0.00022 0.00013
I8 0.00044 0.00058 -0.00180
I9 0.00080 0.00277 -0.00298
I10 -0.00054 0.00031 0.00147
I11 0.00090 -0.00044 -0.00040
I12 0.00140 0.00348 -0.00135
I13 -0.00049 0.00076 -0.00045
I14 0.00055 -0.00055 -0.00055
I15 0.00011 0.00155 0.00000
I16 -0.00126 -0.00196 0.00051
I17 -0.00092 -0.00080 -0.00020
I18 -0.00101 0.00024 0.00203
I19 -0.01105 -0.07061 0.01670
I20 0.00052 0.00115 -0.00127
I21 -0.00005 -0.00013 0.00004
I22 0.00023 -0.00018 -0.00264
I23 -0.00011 0.00052 0.00160
I24 -0.00011 -0.00061 0.00064
I25 0.00050 -0.00046 0.00040
I26 -0.00288 0.00287 0.00192
Ho1 -0.00175 -0.00054 -0.00081
Ho2 0.00001 0.00210 -0.00155
Ra1 0.00006 0.00015 0.00050
Ra2 0.00003 0.00092 0.00043
Ra3 -0.01040 0.00356 0.00429
Ra4 -0.00023 -0.00138 -0.00006

I19 moved by 0.00662 -0.01346 0.00003
In1 -0.00154 0.00115 0.00007
In2 0.00080 -0.00039 0.00113
In3 -0.02278 -0.05361 0.01969
In4 0.00075 0.00075 0.00189
I1 0.00025 -0.00037 -0.00025
I2 0.00101 0.00148 0.00058
I3 -0.00028 -0.00083 -0.00027
I4 0.00104 -0.00028 -0.00020
I5 -0.00117 0.00024 0.00220
I6 -0.00003 0.00038 -0.00120
I7 0.00030 -0.00056 -0.00049
I8 -0.00121 -0.00084 -0.00071
I9 0.00013 -0.00320 -0.00264
I10 -0.00048 0.00027 0.00147
I11 0.00085 -0.00040 -0.00041
I12 0.00013 -0.00392 0.00219
I13 -0.00051 0.00062 -0.00024
I14 0.00060 -0.00059 -0.00046
I15 0.00128 -0.00051 -0.00077
I16 -0.00060 -0.00127 0.00059
I17 0.00234 -0.00083 -0.00024
I18 -0.00090 0.00023 0.00191
I19 0.01023 0.06934 -0.01595
I20 0.00103 -0.00174 0.00030
I21 0.00005 -0.00006 0.00016
I22 0.00047 -0.00052 -0.00294
I23 -0.00083 0.00013 0.00133
I24 0.00161 -0.00057 -0.00144
I25 0.00068 -0.00068 0.00052
I26 0.00116 -0.00253 -0.00255
Ho1 -0.00167 -0.00046 -0.00136
Ho2 -0.00063 0.00138 -0.00061
Ra1 -0.00006 0.00000 0.00037
Ra2 -0.00022 0.00120 0.00056
Ra3 0.00816 -0.00433 -0.00316
Ra4 0.00009 0.00131 0.00093

I19 moved by -0.00517 -0.00336 0.01368
In1 -0.00165 0.00127 -0.00027
In2 0.00109 -0.00144 0.00297
In3 -0.02362 -0.04709 0.01980
In4 0.00247 -0.00017 0.00051
I1 -0.00005 0.00033 0.00022
I2 0.00106 0.00149 0.00079
I3 -0.00011 -0.00125 0.00018
I4 0.00107 -0.00026 0.00044
I5 -0.00090 -0.00011 0.00209
I6 -0.00005 0.00033 -0.00110
I7 0.00061 0.00062 0.00168
I8 -0.00033 -0.00111 -0.00122
I9 0.00023 -0.00150 -0.00372
I10 -0.00056 0.00033 0.00166
I11 0.00083 -0.00043 -0.00025
I12 0.00051 -0.00372 0.00083
I13 -0.00045 0.00071 -0.00043
I14 0.00045 -0.00083 -0.00064
I15 0.00014 0.00024 -0.00026
I16 -0.00159 -0.00160 -0.00032
I17 -0.00067 -0.00098 -0.00106
I18 -0.00142 0.00067 0.00226
I19 0.03345 0.05365 -0.03033
I20 0.00074 -0.00075 0.00001
I21 0.00007 0.00000 0.00022
I22 0.00034 -0.00039 -0.00229
I23 -0.00141 0.00028 0.00109
I24 -0.00477 -0.00222 0.00344
I25 0.00063 -0.00074 0.00053
I26 -0.00173 0.00174 0.00064
Ho1 -0.00141 -0.00011 -0.00186
Ho2 0.00241 0.00019 0.00058
Ra1 0.00024 0.00037 -0.00068
Ra2 -0.00016 0.00073 -0.00027
Ra3 -0.00507 0.00096 0.00300
Ra4 -0.00036 0.00077 0.00178

I19 moved by 0.00517 0.00336 -0.01368
In1 -0.00115 0.00103 0.00076
In2 0.00066 -0.00119 -0.00005
In3 0.02111 0.05059 -0.01953
In4 0.00065 -0.00023 0.00240
I1 0.00063 -0.00071 -0.00060
I2 0.00102 0.00161 0.00030
I3 -0.00023 -0.00044 -0.00092
I4 0.00104 -0.00026 -0.00087
I5 -0.00039 0.00159 0.00186
I6 -0.00005 0.00053 -0.00142
I7 -0.00002 -0.00098 -0.00212
I8 -0.00049 0.00082 -0.00130
I9 0.00071 0.00119 -0.00191
I10 -0.00046 0.00025 0.00127
I11 0.00092 -0.00041 -0.00055
I12 0.00102 0.00323 0.00007
I13 -0.00055 0.00067 -0.00025
I14 0.00071 -0.00030 -0.00037
I15 0.00123 0.00080 -0.00049
I16 -0.00028 -0.00164 0.00142
I17 0.00205 -0.00067 0.00061
I18 -0.00049 -0.00020 0.00168
I19 -0.03394 -0.05566 0.03086
I20 0.00080 0.00018 -0.00101
I21 -0.00007 -0.00019 -0.00002
I22 0.00036 -0.00031 -0.00330
I23 0.00046 0.00036 0.00185
I24 0.00640 0.00108 -0.00436
I25 0.00054 -0.00041 0.00039
I26 0.00005 -0.00146 -0.00132
Ho1 -0.00200 -0.00088 -0.00031
Ho2 -0.00303 0.00333 -0.00275
Ra1 -0.00025 -0.00022 0.00155
Ra2 -0.00003 0.00139 0.00126
Ra3 0.00288 -0.00168 -0.00194
Ra4 0.00022 -0.00083 -0.00090

Ho1 moved by 0.01500 0.00003 0.00002
In1 0.00534 -0.00604 -0.01092
In2 0.00152 -0.00089 0.00102
In3 -0.00116 0.00085 -0.00010
In4 0.00511 -0.00140 -0.00134
I1 0.00048 0.00060 0.00067
I2 0.01612 0.02441 -0.00002
I3 0.00733 0.01163 -0.00035
I4 0.00733 -0.00244 -0.00816
I5 0.00336 0.00006 -0.00410
I6 -0.00183 0.00018 0.00053
I7 0.00020 -0.00043 0.00008
I8 -0.00058 -0.00004 -0.00108
I9 0.00048 -0.00024 -0.00263
I10 0.05113 -0.02040 0.00989
I11 0.02701 -0.00920 0.01411
I12 0.00078 -0.00030 0.00055
I13 -0.00111 0.00034 -0.00017
I14 0.00068 -0.00096 -0.00085
I15 0.00089 0.00046 -0.00027
I16 -0.00076 -0.00177 0.00064
I17 0.00112 -0.00071 -0.00208
I18 -0.00085 0.00043 -0.00063
I19 -0.00016 -0.00012 0.00029
I20 -0.00080 -0.00069 0.00027
I21 0.00019 0.00215 0.00194
I22 -0.00089 -0.00019 -0.00325
I23 -0.00018 0.00010 0.00176
I24 0.00070 -0.00063 -0.00010
I25 -0.00250 -0.00016 0.00150
I26 -0.00152 -0.00038 0.00013
Ho1 -0.11051 -0.00206 -0.00805
Ho2 -0.00181 0.00219 0.00142
Ra1 0.00444 0.00662 0.00795
Ra2 -0.00569 -0.00107 0.00058
Ra3 -0.00331 -0.00057 -0.00099
Ra4 -0.00050 0.00065 0.00175

Ho1 moved by -0.01500 -0.00003 -0.00002
In1 -0.00823 0.00841 0.01148
In2 0.00023 -0.00172 0.00190
In3 -0.00214 0.00064 0.00059
In4 -0.00197 0.00098 0.00427
I1 0.00009 -0.00098 -0.00104
I2 -0.01398 -0.02172 0.00118
I3 -0.00770 -0.01317 -0.00039
I4 -0.00506 0.00182 0.00744
I5 -0.00472 0.00148 0.00840
I6 0.00173 0.00066 -0.00307
I7 0.00042 0.00008 -0.00046
I8 -0.00023 -0.00024 -0.00144
I9 0.00046 -0.00008 -0.00299
I10 -0.04927 0.01960 -0.00621
I11 -0.02695 0.00927 -0.01555
I12 0.00077 -0.00024 0.00035
I13 0.00011 0.00104 -0.00052
I14 0.00048 -0.00018 -0.00016
I15 0.00048 0.00059 -0.00048
I16 -0.00111 -0.00147 0.00046
I17 0.00028 -0.00093 0.00166
I18 -0.00105 0.00005 0.00454
I19 0.00032 0.00021 -0.00010
I20 0.00233 0.00016 -0.00127
I21 -0.00017 -0.00234 -0.00176
I22 0.00161 -0.00052 -0.00235
I23 -0.00078 0.00054 0.00117
I24 0.00082 -0.00055 -0.00071
I25 0.00366 -0.00100 -0.00058
I26 -0.00016 0.00066 -0.00081
Ho1 0.10583 0.00177 0.00552
Ho2 0.00119 0.00131 -0.00358
Ra1 -0.00443 -0.00639 -0.00701
Ra2 0.00544 0.00322 0.00041
Ra3 0.00134 -0.00023 0.00200
Ra4 0.00038 -0.00073 -0.00089

Ho1 moved by -0.00662 0.01346 -0.00003
In1 -0.00761 0.00741 0.00971
In2 0.00129 -0.00090 0.00162
In3 -0.00165 0.00138 0.00077
In4 -0.00058 0.00264 0.00450
I1 0.00061 -0.00183 -0.00060
I2 0.01605 0.03552 -0.00149
I3 0.00791 0.02684 -0.00271
I4 -0.00415 0.00807 0.01394
I5 -0.00345 0.00569 0.01091
I6 0.00144 0.00069 -0.00297
I7 -0.00018 -0.00009 0.00032
I8 -0.00070 -0.00041 -0.00139
I9 0.00037 -0.00014 -0.00299
I10 -0.03802 0.02048 -0.00466
I11 -0.02311 0.00869 -0.01262
I12 0.00069 -0.00033 0.00031
I13 -0.00052 0.00018 -0.00023
I14 0.00014 -0.00068 -0.00063
I15 0.00083 0.00054 0.00030
I16 -0.00079 -0.00160 0.00113
I17 0.00056 -0.00071 0.00144
I18 -0.00049 0.00090 0.00403
I19 -0.00012 -0.00008 0.00023
I20 0.00216 0.00006 -0.00124
I21 0.00033 -0.00287 -0.00166
I22 0.00018 -0.00160 -0.00315
I23 -0.00089 0.00075 0.00102
I24 0.00086 -0.00062 -0.00090
I25 0.00234 -0.00088 -0.00048
I26 -0.00101 -0.00130 -0.00049
Ho1 0.04435 -0.10325 0.00479
Ho2 0.00086 0.00066 -0.00332
Ra1 0.00315 -0.00590 0.00110
Ra2 -0.00087 0.00321 -0.00953
Ra3 -0.00096 0.00000 -0.00548
Ra4 0.00101 -0.00055 0.00045

Ho1 moved by 0.00662 -0.01346 0.00003
In1 0.00473 -0.00507 -0.00917
In2 0.00046 -0.00171 0.00131
In3 -0.00165 0.00011 -0.00028
In4 0.00372 -0.00304 -0.00157
I1 -0.00004 0.00143 0.00022
I2 -0.01475 -0.03360 0.00280
I3 -0.00767 -0.02753 0.00185
I4 0.00637 -0.00875 -0.01443
I5 0.00211 -0.00409 -0.00671
I6 -0.00154 0.00016 0.00044
I7 0.00079 -0.00026 -0.00070
I8 -0.00011 0.00013 -0.00113
I9 0.00057 -0.00019 -0.00262
I10 0.03890 -0.02047 0.00807
I11 0.02360 -0.00911 0.01138
I12 0.00086 -0.00021 0.00060
I13 -0.00048 0.00120 -0.00046
I14 0.00101 -0.00046 -0.00039
I15 0.00053 0.00051 -0.00104
I16 -0.00108 -0.00163 -0.00003
I17 0.00084 -0.00093 -0.00186
I18 -0.00141 -0.00043 -0.00011
I19 0.00027 0.00016 -0.00004
I20 -0.00062 -0.00060 0.00024
I21 -0.00032 0.00269 0.00185
I22 0.00053 0.00088 -0.00244
I23 -0.00007 -0.00010 0.00191
I24 0.00066 -0.00056 0.00010
I25 -0.00117 -0.00026 0.00140
I26 -0.00067 0.00158 -0.00020
Ho1 -0.04819 0.10265 -0.00734
Ho2 -0.00148 0.00284 0.00116
Ra1 -0.00318 0.00604 -0.00022
Ra2 0.00065 -0.00109 0.01057
Ra3 -0.00102 -0.00078 0.00643
Ra4 -0.00112 0.00048 0.00043

Ho1 moved by -0.00517 -0.00336 0.01368
In1 -0.00301 0.00134 -0.00406
In2 0.00144 -0.00266 0.00485
In3 -0.00228 0.00056 0.00390
In4 0.00122 -0.00134 -0.00084
I1 0.00013 0.00067 0.00026
I2 -0.01176 -0.02358 0.00644
I3 -0.00513 -0.01611 0.00579
I4 -0.01029 0.01004 0.04076
I5 -0.01133 0.00948 0.04747
I6 0.00027 -0.00013 -0.00013
I7 0.00061 0.00076 -0.00116
I8 -0.00104 -0.00057 -0.00272
I9 0.00004 0.00035 -0.00466
I10 -0.00630 0.00112 0.00439
I11 0.00283 -0.00060 0.00326
I12 0.00056 -0.00051 -0.00055
I13 -0.00010 0.00111 -0.00123
I14 -0.00003 -0.00069 -0.00136
I15 -0.00010 0.00093 -0.00212
I16 -0.00159 -0.00134 -0.00075
I17 -0.00016 -0.00034 -0.00109
I18 -0.00198 0.00040 0.00071
I19 0.00049 0.00054 -0.00061
I20 0.00045 -0.00046 0.00018
I21 0.00026 0.00059 0.00089
I22 0.00080 0.00040 -0.00185
I23 -0.00139 0.00121 -0.00079
I24 0.00166 -0.00057 -0.00247
I25 0.00031 -0.00051 0.00141
I26 -0.00048 0.00089 0.00025
Ho1 0.02997 0.02898 -0.11016
Ho2 0.00212 0.00030 0.00198
Ra1 0.00416 0.00306 -0.00275
Ra2 0.00445 -0.00723 0.00853
Ra3 0.00025 -0.00760 0.00520
Ra4 0.00496 0.00149 0.00305

Ho1 moved by 0.00517 0.00336 -0.01368
In1 0.00021 0.00097 0.00451
In2 0.00032 0.00004 -0.00194
In3 -0.00103 0.00093 -0.00342
In4 0.00190 0.00094 0.00378
I1 0.00046 -0.00106 -0.00065
I2 0.01365 0.02616 -0.00548
I3 0.00483 0.01465 -0.00646
I4 0.01209 -0.00981 -0.03876
I5 0.01031 -0.00858 -0.04636
I6 -0.00037 0.00098 -0.00238
I7 0.00000 -0.00109 0.00078
I8 0.00025 0.00032 0.00021
I9 0.00090 -0.00068 -0.00094
I10 0.00487 -0.00039 -0.00149
I11 -0.00077 -0.00039 -0.00395
I12 0.00099 -0.00003 0.00146
I13 -0.00090 0.00028 0.00055
I14 0.00117 -0.00045 0.00035
I15 0.00146 0.00012 0.00138
I16 -0.00028 -0.00189 0.00185
I17 0.00156 -0.00131 0.00066
I18 0.00007 0.00008 0.00325
I19 -0.00034 -0.00047 0.00080
I20 0.00109 -0.00009 -0.00119
I21 -0.00026 -0.00077 -0.00069
I22 -0.00009 -0.00110 -0.00375
I23 0.00043 -0.00056 0.00373
I24 -0.00014 -0.00062 0.00166
I25 0.00086 -0.00064 -0.00049
I26 -0.00120 -0.00062 -0.00094
Ho1 -0.03314 -0.02978 0.10845
Ho2 -0.00274 0.00321 -0.00415
Ra1 -0.00415 -0.00293 0.00357
Ra2 -0.00460 0.00925 -0.00747
Ra3 -0.00225 0.00692 -0.00424
Ra4 -0.00513 -0.00157 -0.00218

Ra1 moved by 0.01500 0.00003 0.00002
In1 0.00755 0.00450 -0.00387
In2 -0.00717 -0.00084 0.00239
In3 -0.00034 0.00001 -0.00070
In4 0.00119 -0.00053 0.00181
I1 0.00019 -0.00006 -0.00036
I2 0.00046 -0.00034 0.00020
I3 0.00241 -0.00271 0.00227
I4 0.01093 0.00073 -0.00248
I5 -0.00130 0.00044 0.00104
I6 0.00779 -0.00507 0.00121
I7 0.00146 -0.00058 -0.00023
I8 -0.00049 0.00000 -0.00106
I9 0.00129 -0.00018 -0.00326
I10 0.00138 0.00001 0.00170
I11 -0.00179 0.00059 0.00060
I12 0.00060 -0.00006 0.00047
I13 0.00822 0.00476 0.00296
I14 0.00861 -0.00461 -0.00316
I15 0.00052 0.00030 -0.00082
I16 -0.00086 -0.00113 -0.00020
I17 0.00072 -0.00088 -0.00028
I18 0.00070 -0.00117 0.00227
I19 -0.00013 0.00000 0.00027
I20 0.00083 -0.00003 -0.00071
I21 -0.00113 -0.00144 -0.00017
I22 0.00036 -0.00037 -0.00251
I23 -0.00078 0.00061 0.00150
I24 0.00034 -0.00052 0.00017
I25 0.00314 0.00218 -0.00446
I26 -0.00075 0.00057 -0.00053
Ho1 0.00274 0.00518 0.00651
Ho2 -0.00123 0.00219 -0.00031
Ra1 -0.04551 -0.00637 -0.00235
Ra2 -0.00008 0.00586 -0.00068
Ra3 -0.00013 -0.00081 0.00220
Ra4 0.00032 -0.00025 0.00058

Ra1 moved by -0.01500 -0.00003 -0.00002
In1 -0.01030 -0.00215 0.00428
In2 0.00890 -0.00179 0.00053
In3 -0.00296 0.00147 0.00119
In4 0.00193 0.00013 0.00111
I1 0.00039 -0.00033 -0.00002
I2 0.00161 0.00345 0.00090
I3 -0.00284 0.00107 -0.00319
I4 -0.00953 -0.00148 0.00209
I5 0.00002 0.00106 0.00292
I6 -0.00725 0.00567 -0.00365
I7 -0.00085 0.00023 -0.00015
I8 -0.00031 -0.00028 -0.00146
I9 -0.00035 -0.00014 -0.00235
I10 -0.00244 0.00059 0.00124
I11 0.00353 -0.00142 -0.00138
I12 0.00095 -0.00048 0.00043
I13 -0.00903 -0.00316 -0.00348
I14 -0.00756 0.00365 0.00230
I15 0.00084 0.00075 0.00008
I16 -0.00100 -0.00210 0.00131
I17 0.00067 -0.00076 -0.00015
I18 -0.00262 0.00165 0.00169
I19 0.00029 0.00008 -0.00009
I20 0.00071 -0.00051 -0.00030
I21 0.00114 0.00124 0.00037
I22 0.00034 -0.00033 -0.00308
I23 -0.00017 0.00004 0.00145
I24 0.00118 -0.00065 -0.00098
I25 -0.00185 -0.00322 0.00520
I26 -0.00092 -0.00029 -0.00016
Ho1 -0.00614 -0.00624 -0.00877
Ho2 0.00063 0.00130 -0.00189
Ra1 0.04544 0.00646 0.00327
Ra2 -0.00010 -0.00376 0.00168
Ra3 -0.00186 0.00005 -0.00120
Ra4 -0.00046 0.00018 0.00029

Ra1 moved by -0.00662 0.01346 -0.00003
In1 -0.00166 -0.00390 0.00425
In2 0.00510 0.00307 0.00550
In3 -0.00117 0.00057 -0.00010
In4 0.00033 0.00084 0.00155
I1 0.00058 -0.00051 -0.00027
I2 0.00030 0.00168 0.00058
I3 -0.00229 0.00311 -0.00388
I4 -0.00125 0.00100 0.00045
I5 -0.00068 0.00131 0.00189
I6 -0.00704 0.00614 -0.00353
I7 -0.00073 -0.00151 -0.00019
I8 -0.00043 -0.00006 -0.00114
I9 -0.00012 -0.00042 -0.00395
I10 -0.00251 0.01010 0.00702
I11 0.00120 0.00002 -0.00121
I12 0.00073 -0.00009 0.00040
I13 0.00071 0.00190 0.00140
I14 -0.00814 0.00542 0.00356
I15 -0.00006 -0.00020 0.00018
I16 -0.00047 -0.00148 0.00154
I17 0.00059 -0.00092 0.00034
I18 -0.00415 0.00742 0.00171
I19 -0.00004 0.00004 0.00022
I20 0.00103 -0.00061 -0.00065
I21 -0.00016 0.00079 0.00003
I22 0.00093 -0.00066 -0.00229
I23 0.00030 -0.00049 0.00173
I24 0.00007 -0.00042 -0.00007
I25 0.00057 0.00207 -0.00243
I26 -0.00074 -0.00019 -0.00036
Ho1 0.00217 -0.00610 -0.00004
Ho2 0.00076 0.00178 -0.00667
Ra1 0.01440 -0.03346 -0.00504
Ra2 0.00385 0.00351 -0.00030
Ra3 -0.00176 -0.00010 -0.00077
Ra4 -0.00020 0.00034 0.00059

Ra1 moved by 0.00662 -0.01346 0.00003
In1 -0.00119 0.00624 -0.00379
In2 -0.00329 -0.00567 -0.00257
In3 -0.00213 0.00091 0.00059
In4 0.00279 -0.00126 0.00134
I1 0.00001 0.00013 -0.00010
I2 0.00177 0.00142 0.00051
I3 0.00186 -0.00478 0.00298
I4 0.00338 -0.00154 -0.00089
I5 -0.00059 0.00019 0.00206
I6 0.00731 -0.00539 0.00106
I7 0.00133 0.00116 -0.00019
I8 -0.00038 -0.00022 -0.00139
I9 0.00105 0.00009 -0.00166
I10 0.00142 -0.00986 -0.00435
I11 0.00055 -0.00086 0.00041
I12 0.00082 -0.00046 0.00051
I13 -0.00169 -0.00049 -0.00206
I14 0.00895 -0.00620 -0.00422
I15 0.00143 0.00126 -0.00092
I16 -0.00140 -0.00176 -0.00044
I17 0.00080 -0.00072 -0.00079
I18 0.00232 -0.00739 0.00245
I19 0.00019 0.00005 -0.00003
I20 0.00050 0.00006 -0.00035
I21 0.00017 -0.00097 0.00017
I22 -0.00022 -0.00004 -0.00328
I23 -0.00126 0.00114 0.00121
I24 0.00145 -0.00075 -0.00074
I25 0.00064 -0.00325 0.00336
I26 -0.00094 0.00047 -0.00032
Ho1 -0.00558 0.00514 -0.00209
Ho2 -0.00138 0.00172 0.00455
Ra1 -0.01443 0.03410 0.00564
Ra2 -0.00407 -0.00140 0.00130
Ra3 -0.00023 -0.00067 0.00179
Ra4 0.00006 -0.00041 0.00029

Ra1 moved by -0.00517 -0.00336 0.01368
In1 -0.00983 0.00274 -0.00382
In2 0.00442 0.00083 0.00325
In3 -0.00374 0.00181 0.00387
In4 0.00122 -0.00026 0.00199
I1 0.00023 -0.00017 -0.00042
I2 0.00082 0.00178 0.00149
I3 0.00193 -0.00432 0.00483
I4 -0.00441 -0.00130 0.00360
I5 -0.00082 0.00022 0.00094
I6 -0.00076 0.00014 0.00049
I7 -0.00033 -0.00082 -0.00009
I8 -0.00043 -0.00066 -0.00219
I9 0.00006 -0.00027 -0.00319
I10 -0.00125 0.00419 0.00553
I11 0.00159 -0.00142 -0.00030
I12 0.00098 -0.00058 -0.00020
I13 -0.00094 0.00123 0.00125
I14 -0.00498 0.00315 0.00258
I15 0.00087 0.00106 -0.00091
I16 -0.00158 -0.00110 -0.00117
I17 0.00074 -0.00063 -0.00160
I18 0.00037 -0.00371 0.00325
I19 0.00089 0.00046 -0.00078
I20 0.00096 -0.00036 -0.00081
I21 0.00100 0.00091 0.00127
I22 0.00048 -0.00009 -0.00300
I23 -0.00057 0.00065 0.00050
I24 0.00228 -0.00113 -0.00240
I25 -0.00324 -0.00788 0.01371
I26 -0.00064 0.00027 -0.00078
Ho1 0.00214 0.00232 -0.00438
Ho2 -0.00015 0.00018 0.00317
Ra1 0.01451 0.00447 -0.02962
Ra2 -0.00096 -0.00097 -0.00254
Ra3 -0.00046 -0.00053 0.00414
Ra4 -0.00035 -0.00023 0.00236

Ra1 moved by 0.00517 0.00336 -0.01368
In1 0.00709 -0.00048 0.00438
In2 -0.00264 -0.00344 -0.00036
In3 0.00041 -0.00030 -0.00335
In4 0.00189 -0.00015 0.00094
I1 0.00035 -0.00022 0.00003
I2 0.00125 0.00132 -0.00040
I3 -0.00244 0.00272 -0.00580
I4 0.00637 0.00075 -0.00407
I5 -0.00046 0.00128 0.00301
I6 0.00065 0.00073 -0.00304
I7 0.00094 0.00049 -0.00028
I8 -0.00037 0.00038 -0.00033
I9 0.00087 -0.00006 -0.00241
I10 0.00021 -0.00364 -0.00259
I11 0.00014 0.00059 -0.00051
I12 0.00057 0.00003 0.00111
I13 -0.00010 0.00014 -0.00197
I14 0.00603 -0.00412 -0.00351
I15 0.00050 0.00000 0.00017
I16 -0.00029 -0.00212 0.00226
I17 0.00065 -0.00101 0.00116
I18 -0.00224 0.00399 0.00078
I19 -0.00072 -0.00038 0.00096
I20 0.00058 -0.00018 -0.00020
I21 -0.00101 -0.00110 -0.00108
I22 0.00022 -0.00061 -0.00259
I23 -0.00039 0.00000 0.00244
I24 -0.00074 -0.00006 0.00156
I25 0.00487 0.00716 -0.01347
I26 -0.00103 0.00000 0.00009
Ho1 -0.00553 -0.00333 0.00226
Ho2 -0.00045 0.00328 -0.00534
Ra1 -0.01460 -0.00468 0.03127
Ra2 0.00076 0.00309 0.00353
Ra3 -0.00153 -0.00024 -0.00313
Ra4 0.00021 0.00017 -0.00149

Ra2 moved by 0.01500 0.00003 0.00002
In1 -0.00563 -0.00191 -0.00108
In2 0.00417 0.00508 -0.00231
In3 -0.00235 0.00042 0.00086
In4 0.00246 -0.00059 0.00121
I1 -0.00002 -0.00018 -0.00004
I2 0.00750 0.00399 0.00807
I3 0.00045 -0.00042 -0.00069
I4 0.00383 -0.00329 -0.00018
I5 -0.00034 0.00124 0.00145
I6 0.00099 0.00046 -0.00153
I7 0.01085 -0.00565 -0.00442
I8 -0.00047 -0.00021 -0.00146
I9 0.00054 -0.00090 -0.00140
I10 0.00279 -0.00081 0.00170
I11 0.00056 0.00071 0.00023
I12 0.00076 -0.00035 0.00041
I13 0.00099 0.00438 -0.00173
I14 -0.00049 -0.00197 -0.00091
I15 0.00149 0.00090 -0.00024
I16 -0.00168 -0.00243 -0.00029
I17 0.00067 -0.00089 -0.00109
I18 0.01729 0.00555 0.00410
I19 0.00022 0.00025 0.00013
I20 0.00059 -0.00013 -0.00036
I21 0.00771 -0.00370 -0.00201
I22 0.00031 -0.00024 -0.00285
I23 -0.00149 0.00089 0.00104
I24 0.00191 -0.00080 -0.00094
I25 0.00126 -0.00068 0.00053
I26 -0.00107 0.00023 -0.00029
Ho1 -0.00728 -0.00410 0.00091
Ho2 0.00001 0.00291 0.00617
Ra1 0.00000 0.00451 0.00057
Ra2 -0.04655 -0.00109 -0.00515
Ra3 -0.00049 -0.00058 0.00058
Ra4 0.00053 -0.00060 0.00106

Ra2 moved by -0.01500 -0.00003 -0.00002
In1 0.00283 0.00422 0.00157
In2 -0.00242 -0.00777 0.00525
In3 -0.00095 0.00107 -0.00037
In4 0.00066 0.00019 0.00169
I1 0.00060 -0.00020 -0.00033
I2 -0.00548 -0.00085 -0.00722
I3 -0.00079 -0.00126 -0.00005
I4 -0.00171 0.00279 -0.00027
I5 -0.00093 0.00026 0.00249
I6 -0.00110 0.00040 -0.00098
I7 -0.01085 0.00547 0.00440
I8 -0.00033 -0.00006 -0.00106
I9 0.00040 0.00058 -0.00421
I10 -0.00374 0.00142 0.00118
I11 0.00118 -0.00154 -0.00104
I12 0.00080 -0.00020 0.00050
I13 -0.00203 -0.00311 0.00109
I14 0.00165 0.00084 -0.00010
I15 -0.00011 0.00017 -0.00052
I16 -0.00019 -0.00080 0.00139
I17 0.00073 -0.00075 0.00064
I18 -0.01834 -0.00467 0.00011
I19 -0.00007 -0.00017 0.00006
I20 0.00094 -0.00042 -0.00065
I21 -0.00758 0.00330 0.00210
I22 0.00039 -0.00046 -0.00273
I23 0.00054 -0.00024 0.00189
I24 -0.00038 -0.00038 0.00013
I25 -0.00009 -0.00047 0.00039
I26 -0.00061 0.00005 -0.00040
Ho1 0.00385 0.00308 -0.00303
Ho2 -0.00065 0.00059 -0.00828
Ra1 -0.00001 -0.00434 0.00029
Ra2 0.04599 0.00290 0.00584
Ra3 -0.00150 -0.00019 0.00043
Ra4 -0.00067 0.00053 -0.00019

Ra2 moved by -0.00662 0.01346 -0.00003
In1 0.00145 0.00823 0.00312
In2 0.00477 -0.00866 0.00000
In3 -0.00358 0.00149 0.00146
In4 0.00139 -0.00055 0.00142
I1 0.00062 -0.00007 -0.00030
I2 -0.00089 0.00228 -0.00242
I3 -0.00080 -0.00202 0.00066
I4 -0.00432 0.01316 -0.00020
I5 -0.00045 0.00044 0.00303
I6 -0.00048 -0.00059 -0.00117
I7 -0.00769 0.00551 0.00312
I8 -0.00010 -0.00045 -0.00162
I9 -0.00002 0.00055 -0.00251
I10 -0.00234 0.00125 0.00200
I11 0.00209 -0.00208 -0.00096
I12 0.00118 -0.00061 0.00044
I13 -0.00047 0.00996 -0.00172
I14 -0.00046 0.00030 -0.00050
I15 0.00108 0.00208 -0.00239
I16 -0.00091 -0.00151 0.00087
I17 0.00087 -0.00043 0.00015
I18 -0.00263 0.00079 0.00146
I19 0.00031 -0.00005 -0.00014
I20 0.00066 -0.00030 -0.00032
I21 -0.00907 0.00453 0.00264
I22 0.00036 -0.00024 -0.00302
I23 0.00003 0.00037 0.00146
I24 0.00108 -0.00042 -0.00180
I25 -0.00024 -0.00125 -0.00007
I26 -0.00071 0.00002 -0.00028
Ho1 -0.00116 0.00228 -0.01056
Ho2 -0.00028 -0.00084 -0.00131
Ra1 0.00432 0.00271 0.00113
Ra2 0.01875 -0.03642 0.00849
Ra3 -0.00148 -0.00006 0.00026
Ra4 -0.00084 0.00056 -0.00038

Ra2 moved by 0.00662 -0.01346 0.00003
In1 -0.00427 -0.00598 -0.00266
In2 -0.00301 0.00607 0.00293
In3 0.00027 -0.00001 -0.00096
In4 0.00173 0.00015 0.00150
I1 -0.00004 -0.00033 -0.00008
I2 0.00299 0.00084 0.00354
I3 0.00046 0.00033 -0.00139
I4 0.00620 -0.01281 -0.00039
I5 -0.00083 0.00106 0.00093
I6 0.00039 0.00145 -0.00136
I7 0.00805 -0.00585 -0.00336
I8 -0.00070 0.00017 -0.00090
I9 0.00096 -0.00088 -0.00311
I10 0.00130 -0.00065 0.00093
I11 -0.00034 0.00125 0.00016
I12 0.00036 0.00007 0.00047
I13 -0.00070 -0.00888 0.00113
I14 0.00162 -0.00144 -0.00052
I15 0.00028 -0.00101 0.00168
I16 -0.00096 -0.00172 0.00024
I17 0.00052 -0.00121 -0.00058
I18 0.00066 -0.00032 0.00249
I19 -0.00015 0.00013 0.00032
I20 0.00088 -0.00025 -0.00069
I21 0.00949 -0.00519 -0.00270
I22 0.00034 -0.00046 -0.00257
I23 -0.00098 0.00027 0.00148
I24 0.00043 -0.00075 0.00099
I25 0.00143 0.00011 0.00100
I26 -0.00097 0.00026 -0.00041
Ho1 -0.00223 -0.00331 0.00830
Ho2 -0.00034 0.00432 -0.00089
Ra1 -0.00430 -0.00256 -0.00026
Ra2 -0.01871 0.03844 -0.00723
Ra3 -0.00051 -0.00071 0.00074
Ra4 0.00069 -0.00062 0.00125

Ra2 moved by -0.00517 -0.00336 0.01368
In1 0.00095 0.00326 -0.00092
In2 -0.00389 -0.00538 0.00416
In3 -0.00147 0.00123 0.00250
In4 0.00044 0.00032 0.00329
I1 0.00055 -0.00044 -0.00062
I2 0.00705 0.00271 0.01093
I3 -0.00017 0.00064 -0.00099
I4 0.00184 -0.00274 0.00198
I5 -0.00098 0.00105 -0.00026
I6 -0.00101 0.00016 -0.00023
I7 -0.00780 0.00336 0.00405
I8 -0.00070 -0.00047 -0.00195
I9 0.00088 0.00039 -0.00377
I10 -0.00129 0.00200 0.00233
I11 -0.00001 0.00015 -0.00070
I12 0.00045 -0.00025 -0.00026
I13 -0.00188 -0.00576 0.00256
I14 0.00197 0.00063 0.00044
I15 -0.00062 -0.00353 0.00783
I16 -0.00144 -0.00185 0.00013
I17 0.00014 -0.00137 -0.00163
I18 -0.00511 -0.00180 0.00399
I19 0.00037 0.00010 -0.00044
I20 0.00136 -0.00015 -0.00147
I21 -0.00455 0.00256 0.00198
I22 0.00030 -0.00059 -0.00313
I23 -0.00116 0.00013 0.00087
I24 0.00067 -0.00139 -0.00140
I25 0.00045 -0.00090 0.00125
I26 -0.00052 0.00006 -0.00113
Ho1 0.00074 -0.00966 0.00588
Ho2 0.00497 0.00608 -0.00178
Ra1 -0.00215 -0.00393 -0.00356
Ra2 0.01153 0.01679 -0.03736
Ra3 -0.00089 -0.00034 0.00298
Ra4 0.00101 -0.00107 0.00445

Ra2 moved by 0.00517 0.00336 -0.01368
In1 -0.00372 -0.00093 0.00142
In2 0.00560 0.00273 -0.00124
In3 -0.00183 0.00026 -0.00201
In4 0.00270 -0.00073 -0.00038
I1 0.00003 0.00005 0.00024
I2 -0.00526 0.00043 -0.01026
I3 -0.00017 -0.00233 0.00024
I4 0.00027 0.00225 -0.00242
I5 -0.00030 0.00044 0.00421
I6 0.00090 0.00069 -0.00229
I7 0.00804 -0.00361 -0.00429
I8 -0.00011 0.00020 -0.00057
I9 0.00006 -0.00071 -0.00184
I10 0.00042 -0.00132 0.00041
I11 0.00177 -0.00099 -0.00011
I12 0.00110 -0.00029 0.00116
I13 0.00079 0.00690 -0.00322
I14 -0.00081 -0.00176 -0.00145
I15 0.00210 0.00443 -0.00802
I16 -0.00043 -0.00139 0.00098
I17 0.00124 -0.00027 0.00119
I18 0.00317 0.00228 -0.00001
I19 -0.00021 -0.00002 0.00062
I20 0.00017 -0.00039 0.00046
I21 0.00459 -0.00285 -0.00179
I22 0.00040 -0.00010 -0.00247
I23 0.00020 0.00051 0.00207
I24 0.00084 0.00020 0.00060
I25 0.00073 -0.00024 -0.00034
I26 -0.00116 0.00022 0.00044
Ho1 -0.00424 0.00877 -0.00811
Ho2 -0.00555 -0.00254 -0.00042
Ra1 0.00214 0.00409 0.00445
Ra2 -0.01121 -0.01454 0.03827
Ra3 -0.00110 -0.00043 -0.00198
Ra4 -0.00115 0.00100 -0.00356
```

### The stretched cell

Its vectors, as rows in Å, are:

```
11.3492   0.0023  -0.0152
-5.0330  10.1722   0.0084
-5.5861  -3.5703  14.6973
```

It returned this stress in GPa, positive in tension:

```
 0.1071   0.0003   0.0001
 0.0003   0.1075  -0.0001
 0.0001  -0.0001   0.1074
```

So its pressure is -0.1057 GPa from the relaxed cell's -0.0016, at a volume +1.20% from it. The largest force left on an atom is 2.6 meV/Å. Its displaced cells returned these forces in eV/Å, with the shifts in Å:

```
at rest
In1 -0.00143 0.00114 0.00032
In2 0.00072 -0.00126 0.00143
In3 -0.00166 0.00077 0.00032
In4 0.00145 -0.00008 0.00143
I1 0.00021 -0.00020 -0.00019
I2 0.00101 0.00152 0.00051
I3 -0.00017 -0.00078 -0.00030
I4 0.00090 -0.00017 -0.00015
I5 -0.00049 0.00062 0.00177
I6 0.00005 0.00041 -0.00129
I7 0.00028 -0.00010 -0.00019
I8 -0.00035 -0.00022 -0.00129
I9 0.00048 -0.00022 -0.00255
I10 -0.00040 0.00024 0.00133
I11 0.00083 -0.00043 -0.00043
I12 0.00079 -0.00026 0.00039
I13 -0.00047 0.00066 -0.00033
I14 0.00051 -0.00050 -0.00046
I15 0.00062 0.00050 -0.00030
I16 -0.00091 -0.00158 0.00052
I17 0.00055 -0.00073 -0.00016
I18 -0.00077 0.00016 0.00177
I19 0.00011 -0.00001 0.00007
I20 0.00068 -0.00025 -0.00046
I21 0.00007 -0.00010 0.00007
I22 0.00041 -0.00034 -0.00255
I23 -0.00038 0.00025 0.00133
I24 0.00075 -0.00055 -0.00043
I25 0.00059 -0.00059 0.00039
I26 -0.00081 0.00013 -0.00033
Ho1 -0.00170 -0.00053 -0.00101
Ho2 -0.00028 0.00176 -0.00102
Ra1 0.00004 0.00010 0.00043
Ra2 -0.00016 0.00100 0.00048
Ra3 -0.00097 -0.00030 0.00048
Ra4 -0.00008 -0.00009 0.00043

In1 moved by 0.01500 0.00000 -0.00002
In1 -0.12846 -0.02447 -0.01140
In2 0.00340 -0.00130 0.00049
In3 -0.00204 0.00076 0.00102
In4 0.00312 0.00000 0.00095
I1 -0.00081 -0.00065 0.00007
I2 0.00124 0.00367 0.00027
I3 -0.00256 -0.00177 -0.00077
I4 -0.00094 0.00047 -0.00005
I5 -0.00164 0.00092 0.00248
I6 0.00866 0.01865 -0.01667
I7 0.00034 -0.00029 -0.00027
I8 -0.00052 -0.00023 -0.00154
I9 0.00022 -0.00028 -0.00191
I10 -0.00182 -0.00041 0.00128
I11 0.01150 -0.01274 -0.02233
I12 0.00067 -0.00018 0.00031
I13 -0.00134 0.00155 0.00051
I14 -0.00014 -0.00047 -0.00017
I15 0.00080 0.00065 -0.00046
I16 -0.00118 -0.00191 0.00068
I17 0.00048 -0.00100 0.00114
I18 -0.00046 -0.00047 0.00144
I19 0.00013 0.00015 -0.00015
I20 0.00108 -0.00009 -0.00022
I21 0.03891 0.03964 0.01728
I22 0.00013 -0.00030 -0.00270
I23 -0.00053 0.00031 0.00146
I24 0.00104 -0.00066 -0.00064
I25 0.06189 -0.02303 0.03628
I26 -0.00131 0.00035 -0.00016
Ho1 0.00514 -0.00410 -0.00104
Ho2 0.00029 0.00193 -0.00133
Ra1 0.00896 0.00423 -0.00443
Ra2 -0.00438 0.00214 0.00170
Ra3 0.00053 0.00045 -0.00032
Ra4 -0.00041 -0.00155 -0.00075

In1 moved by -0.01500 0.00000 0.00002
In1 0.12780 0.02425 0.01413
In2 -0.00198 -0.00120 0.00239
In3 -0.00128 0.00079 -0.00038
In4 -0.00022 -0.00017 0.00192
I1 0.00123 0.00024 -0.00045
I2 0.00078 -0.00064 0.00077
I3 0.00220 0.00021 0.00018
I4 0.00272 -0.00077 -0.00024
I5 0.00068 0.00030 0.00105
I6 -0.00827 -0.01777 0.01403
I7 0.00021 0.00010 -0.00011
I8 -0.00017 -0.00020 -0.00103
I9 0.00075 -0.00017 -0.00319
I10 0.00102 0.00089 0.00139
I11 -0.00978 0.01149 0.02092
I12 0.00091 -0.00034 0.00047
I13 0.00041 -0.00024 -0.00120
I14 0.00116 -0.00053 -0.00074
I15 0.00044 0.00035 -0.00014
I16 -0.00065 -0.00125 0.00036
I17 0.00061 -0.00046 -0.00145
I18 -0.00109 0.00080 0.00209
I19 0.00010 -0.00018 0.00029
I20 0.00027 -0.00040 -0.00069
I21 -0.03818 -0.03831 -0.01645
I22 0.00069 -0.00037 -0.00241
I23 -0.00023 0.00019 0.00121
I24 0.00047 -0.00044 -0.00022
I25 -0.06379 0.02319 -0.03762
I26 -0.00031 -0.00010 -0.00051
Ho1 -0.00857 0.00305 -0.00106
Ho2 -0.00084 0.00159 -0.00070
Ra1 -0.00894 -0.00404 0.00531
Ra2 0.00408 -0.00016 -0.00074
Ra3 -0.00247 -0.00107 0.00128
Ra4 0.00026 0.00138 0.00161

In1 moved by -0.00665 0.01344 0.00001
In1 0.03414 -0.10855 0.01540
In2 -0.00037 0.00155 0.00278
In3 -0.00123 0.00056 -0.00035
In4 0.00141 0.00135 0.00127
I1 -0.00004 -0.00019 -0.00003
I2 0.00133 -0.00132 0.00139
I3 0.00311 0.00100 0.00041
I4 0.00271 -0.00099 0.00019
I5 0.00129 -0.00032 0.00071
I6 0.01015 0.04229 -0.03553
I7 0.00014 -0.00060 -0.00046
I8 -0.00027 -0.00012 -0.00105
I9 0.00058 -0.00045 -0.00332
I10 0.00096 -0.00022 0.00145
I11 -0.01360 0.01835 0.03142
I12 0.00078 -0.00032 0.00053
I13 0.00075 -0.00042 -0.00128
I14 0.00069 -0.00107 -0.00065
I15 0.00018 0.00003 -0.00071
I16 -0.00085 -0.00154 0.00057
I17 0.00043 -0.00053 -0.00189
I18 -0.00191 -0.00055 0.00203
I19 0.00010 -0.00009 0.00027
I20 0.00027 -0.00105 -0.00052
I21 0.02182 0.02853 0.01113
I22 0.00014 -0.00098 -0.00209
I23 -0.00021 0.00004 0.00116
I24 0.00042 -0.00045 -0.00029
I25 -0.04624 0.01928 -0.02883
I26 -0.00072 -0.00003 -0.00032
Ho1 -0.01113 0.00414 -0.00254
Ho2 -0.00027 0.00227 -0.00058
Ra1 -0.00099 -0.00537 0.00449
Ra2 -0.00106 0.00623 0.00235
Ra3 -0.00284 -0.00195 0.00118
Ra4 0.00037 0.00147 0.00177

In1 moved by 0.00665 -0.01344 -0.00001
In1 -0.03589 0.11184 -0.01347
In2 0.00179 -0.00404 0.00009
In3 -0.00208 0.00099 0.00099
In4 0.00149 -0.00152 0.00160
I1 0.00046 -0.00022 -0.00035
I2 0.00069 0.00434 -0.00035
I3 -0.00346 -0.00257 -0.00101
I4 -0.00093 0.00067 -0.00049
I5 -0.00225 0.00154 0.00282
I6 -0.01075 -0.04215 0.03402
I7 0.00041 0.00040 0.00008
I8 -0.00043 -0.00031 -0.00153
I9 0.00038 0.00000 -0.00179
I10 -0.00177 0.00069 0.00122
I11 0.01597 -0.01976 -0.03371
I12 0.00080 -0.00020 0.00026
I13 -0.00167 0.00173 0.00059
I14 0.00034 0.00007 -0.00027
I15 0.00107 0.00096 0.00011
I16 -0.00098 -0.00163 0.00047
I17 0.00066 -0.00093 0.00160
I18 0.00036 0.00088 0.00152
I19 0.00013 0.00006 -0.00014
I20 0.00108 0.00056 -0.00039
I21 -0.02115 -0.02860 -0.01078
I22 0.00068 0.00032 -0.00301
I23 -0.00056 0.00045 0.00150
I24 0.00109 -0.00064 -0.00057
I25 0.04572 -0.02033 0.02854
I26 -0.00089 0.00028 -0.00034
Ho1 0.00773 -0.00519 0.00044
Ho2 -0.00029 0.00124 -0.00146
Ra1 0.00109 0.00557 -0.00364
Ra2 0.00078 -0.00422 -0.00138
Ra3 0.00091 0.00134 -0.00022
Ra4 -0.00052 -0.00164 -0.00090

In1 moved by -0.00520 -0.00332 0.01367
In1 0.03669 0.05110 -0.10327
In2 -0.00313 -0.00129 0.00437
In3 -0.00097 0.00042 0.00194
In4 -0.00005 0.00018 -0.00143
I1 0.00141 0.00046 0.00030
I2 0.00172 -0.00011 0.00235
I3 0.00085 -0.00090 0.00073
I4 0.00139 0.00005 0.00248
I5 0.00148 -0.00021 0.00018
I6 -0.01858 -0.06228 0.05283
I7 0.00078 -0.00012 -0.00023
I8 -0.00065 -0.00043 -0.00185
I9 0.00079 0.00000 -0.00418
I10 0.00179 -0.00024 0.00270
I11 -0.01571 0.01992 0.03853
I12 0.00049 -0.00019 -0.00035
I13 0.00107 0.00007 -0.00052
I14 0.00158 -0.00028 -0.00042
I15 0.00028 0.00049 -0.00124
I16 -0.00082 -0.00107 -0.00053
I17 0.00087 -0.00063 -0.00213
I18 0.00039 0.00076 0.00051
I19 0.00029 0.00020 -0.00027
I20 0.00039 -0.00078 -0.00038
I21 -0.00540 -0.00584 -0.00037
I22 0.00031 -0.00059 -0.00077
I23 -0.00022 0.00032 0.00053
I24 0.00092 -0.00057 -0.00093
I25 0.01493 -0.00811 0.01465
I26 -0.00049 0.00006 -0.00026
Ho1 -0.01277 0.00466 -0.00751
Ho2 -0.00096 0.00164 0.00259
Ra1 -0.00746 0.00191 -0.00337
Ra2 0.00073 0.00154 -0.00161
Ra3 -0.00222 -0.00137 0.00344
Ra4 0.00028 0.00121 0.00354

In1 moved by 0.00520 0.00332 -0.01367
In1 -0.03937 -0.04347 0.10301
In2 0.00452 -0.00119 -0.00148
In3 -0.00233 0.00112 -0.00131
In4 0.00297 -0.00034 0.00430
I1 -0.00100 -0.00087 -0.00069
I2 0.00030 0.00316 -0.00133
I3 -0.00120 -0.00066 -0.00133
I4 0.00041 -0.00039 -0.00279
I5 -0.00244 0.00143 0.00335
I6 0.01769 0.05976 -0.05314
I7 -0.00023 -0.00009 -0.00016
I8 -0.00005 0.00000 -0.00072
I9 0.00018 -0.00044 -0.00093
I10 -0.00260 0.00072 -0.00003
I11 0.01840 -0.02220 -0.04088
I12 0.00109 -0.00033 0.00114
I13 -0.00199 0.00122 -0.00015
I14 -0.00055 -0.00071 -0.00049
I15 0.00096 0.00050 0.00064
I16 -0.00101 -0.00209 0.00157
I17 0.00022 -0.00082 0.00182
I18 -0.00195 -0.00044 0.00304
I19 -0.00006 -0.00023 0.00041
I20 0.00097 0.00028 -0.00053
I21 0.00514 0.00518 0.00037
I22 0.00050 -0.00008 -0.00433
I23 -0.00055 0.00018 0.00213
I24 0.00058 -0.00053 0.00007
I25 -0.01357 0.00681 -0.01355
I26 -0.00113 0.00019 -0.00040
Ho1 0.00936 -0.00571 0.00547
Ho2 0.00040 0.00188 -0.00463
Ra1 0.00751 -0.00172 0.00421
Ra2 -0.00102 0.00047 0.00254
Ra3 0.00029 0.00074 -0.00249
Ra4 -0.00042 -0.00138 -0.00267

In2 moved by 0.01500 0.00000 -0.00002
In1 0.00126 0.00127 -0.00281
In2 -0.09228 -0.01259 -0.01982
In3 -0.00036 0.00067 -0.00069
In4 0.00185 0.00023 0.00234
I1 -0.00002 -0.00026 -0.00033
I2 0.00088 0.00070 0.00085
I3 -0.00026 -0.00097 -0.00063
I4 0.00106 -0.00150 -0.00124
I5 -0.00050 0.00045 0.00190
I6 -0.00080 0.00147 0.00028
I7 0.00433 0.00679 -0.00301
I8 -0.00044 -0.00022 -0.00106
I9 0.00501 -0.00396 0.01513
I10 -0.00054 0.00001 0.00138
I11 0.00022 -0.00017 -0.00005
I12 0.00063 -0.00024 0.00062
I13 0.03468 -0.01916 -0.01890
I14 0.05539 0.02143 0.02547
I15 -0.00130 -0.00082 -0.00145
I16 -0.00077 -0.00067 0.00008
I17 -0.00021 -0.00050 0.00012
I18 -0.00132 0.00006 0.00150
I19 -0.00002 -0.00002 0.00022
I20 0.00077 0.00008 -0.00045
I21 -0.00111 -0.00059 0.00076
I22 -0.00005 -0.00083 -0.00292
I23 -0.00323 0.00202 0.00190
I24 0.00037 -0.00067 0.00017
I25 0.00061 -0.00040 0.00139
I26 -0.00070 0.00002 -0.00051
Ho1 -0.00106 0.00028 0.00013
Ho2 0.00282 0.00102 0.00008
Ra1 -0.00802 0.00091 0.00150
Ra2 0.00301 0.00695 -0.00205
Ra3 -0.00113 -0.00111 0.00000
Ra4 0.00124 0.00034 0.00016

In2 moved by -0.01500 0.00000 0.00002
In1 -0.00412 0.00103 0.00348
In2 0.09499 0.01301 0.02607
In3 -0.00296 0.00087 0.00133
In4 0.00104 -0.00040 0.00053
I1 0.00044 -0.00014 -0.00006
I2 0.00115 0.00234 0.00017
I3 -0.00009 -0.00059 0.00002
I4 0.00076 0.00117 0.00093
I5 -0.00049 0.00079 0.00163
I6 0.00089 -0.00066 -0.00286
I7 -0.00388 -0.00743 0.00277
I8 -0.00024 -0.00021 -0.00152
I9 -0.00432 0.00362 -0.02071
I10 -0.00027 0.00046 0.00128
I11 0.00144 -0.00069 -0.00081
I12 0.00095 -0.00028 0.00016
I13 -0.03431 0.01944 0.01700
I14 -0.05660 -0.02396 -0.02815
I15 0.00254 0.00180 0.00084
I16 -0.00107 -0.00251 0.00096
I17 0.00131 -0.00097 -0.00044
I18 -0.00022 0.00026 0.00206
I19 0.00025 -0.00001 -0.00009
I20 0.00058 -0.00057 -0.00046
I21 0.00125 0.00040 -0.00063
I22 0.00087 0.00016 -0.00217
I23 0.00253 -0.00157 0.00073
I24 0.00114 -0.00043 -0.00103
I25 0.00055 -0.00078 -0.00060
I26 -0.00091 0.00024 -0.00016
Ho1 -0.00235 -0.00133 -0.00214
Ho2 -0.00341 0.00257 -0.00214
Ra1 0.00810 -0.00069 -0.00064
Ra2 -0.00333 -0.00493 0.00296
Ra3 -0.00079 0.00052 0.00099
Ra4 -0.00141 -0.00054 0.00073

In2 moved by -0.00665 0.01344 0.00001
In1 -0.00267 0.00386 0.00233
In2 0.02953 -0.10297 0.02832
In3 -0.00170 0.00262 0.00114
In4 0.00123 0.00027 0.00091
I1 0.00043 -0.00017 -0.00016
I2 0.00085 0.00159 0.00105
I3 -0.00049 -0.00105 -0.00028
I4 -0.00012 -0.00016 0.00123
I5 -0.00067 0.00061 0.00176
I6 0.00015 -0.00088 -0.00163
I7 0.00162 0.07001 -0.01867
I8 -0.00034 -0.00036 -0.00144
I9 -0.00491 0.00785 -0.03097
I10 -0.00071 -0.00008 0.00129
I11 0.00126 -0.00086 -0.00061
I12 0.00075 -0.00064 0.00022
I13 -0.03137 0.02372 0.01712
I14 -0.00078 0.00319 0.00069
I15 0.00116 0.00125 -0.00012
I16 -0.00118 -0.00285 0.00102
I17 0.00109 -0.00110 -0.00051
I18 -0.00062 -0.00037 0.00201
I19 0.00014 -0.00089 -0.00038
I20 0.00097 -0.00056 -0.00025
I21 0.00090 -0.00028 -0.00087
I22 0.00027 -0.00058 -0.00252
I23 0.00209 -0.00113 0.00065
I24 0.00064 -0.00074 -0.00076
I25 0.00092 -0.00120 -0.00037
I26 -0.00072 0.00013 -0.00032
Ho1 -0.00159 -0.00022 -0.00255
Ho2 -0.00206 0.00431 -0.00163
Ra1 0.00403 0.00427 0.00332
Ra2 0.00427 -0.00615 -0.00133
Ra3 -0.00117 0.00052 0.00118
Ra4 -0.00116 -0.00097 0.00118

In2 moved by 0.00665 -0.01344 -0.00001
In1 -0.00020 -0.00158 -0.00167
In2 -0.03063 0.09741 -0.02308
In3 -0.00161 -0.00107 -0.00051
In4 0.00166 -0.00043 0.00196
I1 -0.00001 -0.00024 -0.00023
I2 0.00118 0.00145 -0.00002
I3 0.00015 -0.00051 -0.00033
I4 0.00193 -0.00018 -0.00154
I5 -0.00031 0.00062 0.00178
I6 -0.00005 0.00169 -0.00096
I7 -0.00033 -0.06695 0.01708
I8 -0.00036 -0.00007 -0.00114
I9 0.00571 -0.00799 0.02572
I10 -0.00009 0.00055 0.00138
I11 0.00041 0.00000 -0.00025
I12 0.00083 0.00011 0.00057
I13 0.03195 -0.02308 -0.01901
I14 0.00224 -0.00399 -0.00136
I15 0.00010 -0.00025 -0.00048
I16 -0.00065 -0.00030 0.00001
I17 0.00001 -0.00036 0.00019
I18 -0.00091 0.00069 0.00154
I19 0.00009 0.00085 0.00051
I20 0.00039 0.00007 -0.00066
I21 -0.00077 0.00009 0.00101
I22 0.00055 -0.00009 -0.00258
I23 -0.00278 0.00161 0.00199
I24 0.00088 -0.00036 -0.00011
I25 0.00025 0.00002 0.00116
I26 -0.00089 0.00012 -0.00035
Ho1 -0.00181 -0.00082 0.00054
Ho2 0.00144 -0.00077 -0.00042
Ra1 -0.00396 -0.00406 -0.00248
Ra2 -0.00460 0.00815 0.00229
Ra3 -0.00076 -0.00112 -0.00020
Ra4 0.00099 0.00078 -0.00030

In2 moved by -0.00520 -0.00332 0.01367
In1 -0.00322 0.00136 0.00409
In2 0.01343 0.04537 -0.14060
In3 -0.00209 0.00092 -0.00255
In4 0.00180 -0.00099 0.00460
I1 0.00002 -0.00020 -0.00089
I2 0.00120 0.00245 -0.00072
I3 -0.00048 -0.00055 -0.00139
I4 0.00100 0.00011 -0.00086
I5 -0.00014 0.00046 0.00013
I6 0.00114 -0.00057 -0.00283
I7 -0.00405 -0.04212 0.01485
I8 0.00005 -0.00009 -0.00065
I9 0.01601 -0.02208 0.09505
I10 -0.00026 0.00009 0.00061
I11 0.00144 -0.00095 -0.00148
I12 0.00111 -0.00055 0.00104
I13 -0.02764 0.01641 0.01799
I14 0.00434 0.00247 0.00617
I15 0.00213 0.00060 0.00183
I16 -0.00044 -0.00116 0.00109
I17 0.00111 -0.00089 -0.00038
I18 -0.00036 0.00012 0.00361
I19 -0.00017 0.00028 0.00146
I20 0.00036 0.00037 -0.00181
I21 0.00076 -0.00028 -0.00075
I22 0.00043 -0.00010 -0.00391
I23 0.00159 -0.00085 0.00130
I24 0.00118 -0.00071 0.00040
I25 0.00067 -0.00056 -0.00070
I26 -0.00074 0.00019 -0.00093
Ho1 -0.00241 -0.00103 0.00200
Ho2 -0.00391 0.00276 -0.00406
Ra1 0.00354 0.00310 0.00243
Ra2 -0.00608 -0.00304 0.00266
Ra3 -0.00083 0.00009 0.00223
Ra4 -0.00045 -0.00042 0.00100

In2 moved by 0.00520 0.00332 -0.01367
In1 0.00035 0.00093 -0.00343
In2 -0.01487 -0.04740 0.13875
In3 -0.00122 0.00062 0.00318
In4 0.00109 0.00083 -0.00174
I1 0.00041 -0.00021 0.00051
I2 0.00083 0.00059 0.00175
I3 0.00014 -0.00100 0.00078
I4 0.00081 -0.00044 0.00055
I5 -0.00084 0.00077 0.00341
I6 -0.00104 0.00139 0.00025
I7 0.00459 0.04306 -0.01520
I8 -0.00073 -0.00034 -0.00193
I9 -0.01367 0.02061 -0.09525
I10 -0.00054 0.00038 0.00205
I11 0.00023 0.00008 0.00063
I12 0.00047 0.00003 -0.00026
I13 0.02775 -0.01588 -0.01918
I14 -0.00289 -0.00326 -0.00678
I15 -0.00088 0.00040 -0.00244
I16 -0.00139 -0.00200 -0.00005
I17 -0.00002 -0.00057 0.00006
I18 -0.00118 0.00020 -0.00006
I19 0.00040 -0.00032 -0.00133
I20 0.00100 -0.00087 0.00090
I21 -0.00062 0.00009 0.00088
I22 0.00040 -0.00057 -0.00118
I23 -0.00232 0.00132 0.00136
I24 0.00033 -0.00038 -0.00126
I25 0.00049 -0.00062 0.00148
I26 -0.00087 0.00006 0.00026
Ho1 -0.00100 -0.00002 -0.00401
Ho2 0.00332 0.00078 0.00201
Ra1 -0.00346 -0.00289 -0.00157
Ra2 0.00580 0.00506 -0.00172
Ra3 -0.00111 -0.00069 -0.00125
Ra4 0.00028 0.00024 -0.00013

I1 moved by 0.01500 0.00000 -0.00002
In1 -0.00245 0.00036 0.00106
In2 0.00048 -0.00113 0.00116
In3 -0.00205 0.00036 0.00080
In4 0.06370 0.03622 0.02299
I1 -0.08556 -0.03394 -0.01973
I2 0.00105 0.00167 0.00059
I3 0.00044 -0.00194 0.00042
I4 0.00091 -0.00023 -0.00014
I5 -0.00051 0.00039 0.00193
I6 0.00018 0.00052 -0.00142
I7 0.00036 -0.00022 -0.00008
I8 0.00292 0.00024 -0.00011
I9 0.00074 -0.00001 -0.00257
I10 -0.00008 -0.00051 0.00100
I11 0.00076 0.00012 -0.00071
I12 0.00118 -0.00040 0.00051
I13 -0.00042 0.00064 -0.00030
I14 0.00062 -0.00057 -0.00037
I15 0.00067 0.00067 -0.00018
I16 -0.00102 -0.00149 0.00056
I17 0.00094 0.00086 0.00098
I18 -0.00077 0.00019 0.00181
I19 0.00041 0.00017 -0.00013
I20 0.00207 0.00229 -0.00057
I21 0.00043 0.00015 -0.00063
I22 0.00208 0.00108 -0.00099
I23 -0.00052 0.00028 0.00117
I24 0.00087 -0.00058 -0.00047
I25 0.00074 -0.00055 0.00041
I26 0.00719 0.00054 -0.00247
Ho1 -0.00151 -0.00013 -0.00101
Ho2 -0.00004 0.00167 -0.00176
Ra1 -0.00006 0.00036 0.00039
Ra2 -0.00046 0.00121 0.00068
Ra3 0.00754 -0.00692 -0.00416
Ra4 -0.00081 -0.00142 0.00141

I1 moved by -0.01500 0.00000 0.00002
In1 -0.00041 0.00193 -0.00043
In2 0.00095 -0.00138 0.00170
In3 -0.00127 0.00121 -0.00015
In4 -0.05821 -0.03424 -0.01886
I1 0.08310 0.03161 0.01836
I2 0.00098 0.00138 0.00044
I3 -0.00078 0.00037 -0.00102
I4 0.00089 -0.00011 -0.00016
I5 -0.00048 0.00086 0.00161
I6 -0.00009 0.00030 -0.00116
I7 0.00019 0.00002 -0.00030
I8 -0.00370 -0.00069 -0.00254
I9 0.00023 -0.00044 -0.00253
I10 -0.00072 0.00098 0.00167
I11 0.00091 -0.00098 -0.00015
I12 0.00039 -0.00012 0.00026
I13 -0.00053 0.00068 -0.00036
I14 0.00040 -0.00043 -0.00054
I15 0.00058 0.00033 -0.00043
I16 -0.00080 -0.00167 0.00049
I17 0.00015 -0.00233 -0.00131
I18 -0.00077 0.00014 0.00173
I19 -0.00020 -0.00021 0.00027
I20 -0.00072 -0.00276 -0.00034
I21 -0.00029 -0.00035 0.00076
I22 -0.00124 -0.00173 -0.00408
I23 -0.00024 0.00022 0.00150
I24 0.00064 -0.00052 -0.00039
I25 0.00044 -0.00063 0.00038
I26 -0.00857 -0.00029 0.00174
Ho1 -0.00190 -0.00095 -0.00102
Ho2 -0.00054 0.00184 -0.00026
Ra1 0.00014 -0.00016 0.00047
Ra2 0.00014 0.00079 0.00026
Ra3 -0.00936 0.00607 0.00496
Ra4 0.00066 0.00123 -0.00055

I1 moved by -0.00665 0.01344 0.00001
In1 -0.00138 0.00131 0.00044
In2 0.00077 -0.00130 0.00154
In3 -0.00179 0.00078 -0.00023
In4 0.00233 0.00489 0.00382
I1 0.00815 -0.02002 -0.00742
I2 0.00106 0.00169 0.00028
I3 -0.00130 0.00105 -0.00182
I4 0.00079 -0.00001 -0.00014
I5 -0.00031 0.00130 0.00133
I6 0.00002 0.00038 -0.00132
I7 0.00029 0.00000 -0.00022
I8 -0.00134 -0.00027 -0.00165
I9 0.00041 -0.00028 -0.00246
I10 -0.00145 0.00238 0.00256
I11 0.00097 0.00030 -0.00069
I12 0.00079 -0.00029 0.00042
I13 -0.00044 0.00065 -0.00034
I14 0.00046 -0.00054 -0.00043
I15 0.00073 0.00056 -0.00027
I16 -0.00047 -0.00144 0.00109
I17 0.00136 -0.00007 -0.00012
I18 -0.00074 0.00022 0.00199
I19 -0.00065 -0.00027 0.00038
I20 0.00442 0.00349 -0.00181
I21 0.00005 -0.00017 -0.00015
I22 0.00126 -0.00079 -0.00229
I23 -0.00008 0.00052 0.00162
I24 0.00066 -0.00050 -0.00028
I25 0.00053 -0.00054 0.00041
I26 -0.00378 -0.00134 0.00023
Ho1 -0.00118 -0.00198 -0.00025
Ho2 -0.00078 0.00139 -0.00115
Ra1 0.00022 -0.00023 0.00048
Ra2 -0.00002 0.00102 0.00018
Ra3 -0.00841 0.00740 0.00546
Ra4 -0.00112 0.00067 0.00084

I1 moved by 0.00665 -0.01344 -0.00001
In1 -0.00149 0.00097 0.00019
In2 0.00067 -0.00121 0.00133
In3 -0.00152 0.00076 0.00087
In4 0.00032 -0.00527 -0.00106
I1 -0.00787 0.02029 0.00749
I2 0.00097 0.00134 0.00075
I3 0.00099 -0.00264 0.00125
I4 0.00101 -0.00033 -0.00016
I5 -0.00068 -0.00007 0.00223
I6 0.00007 0.00044 -0.00126
I7 0.00026 -0.00020 -0.00017
I8 0.00064 -0.00016 -0.00093
I9 0.00055 -0.00016 -0.00264
I10 0.00064 -0.00187 0.00014
I11 0.00068 -0.00119 -0.00016
I12 0.00079 -0.00023 0.00037
I13 -0.00051 0.00068 -0.00032
I14 0.00057 -0.00046 -0.00049
I15 0.00052 0.00044 -0.00034
I16 -0.00136 -0.00172 -0.00005
I17 -0.00027 -0.00140 -0.00020
I18 -0.00080 0.00010 0.00154
I19 0.00089 0.00024 -0.00025
I20 -0.00304 -0.00397 0.00089
I21 0.00008 -0.00003 0.00028
I22 -0.00046 0.00010 -0.00283
I23 -0.00069 -0.00003 0.00105
I24 0.00084 -0.00059 -0.00058
I25 0.00064 -0.00064 0.00038
I26 0.00215 0.00161 -0.00089
Ho1 -0.00221 0.00094 -0.00179
Ho2 0.00022 0.00213 -0.00087
Ra1 -0.00014 0.00044 0.00038
Ra2 -0.00029 0.00099 0.00077
Ra3 0.00686 -0.00847 -0.00487
Ra4 0.00097 -0.00084 0.00001

I1 moved by -0.00520 -0.00332 0.01367
In1 -0.00074 0.00174 0.00060
In2 0.00069 -0.00133 0.00077
In3 -0.00120 0.00117 0.00010
In4 -0.01051 -0.00654 0.00056
I1 0.01943 0.00373 -0.00820
I2 0.00108 0.00144 0.00039
I3 0.00011 -0.00124 -0.00029
I4 0.00083 -0.00013 -0.00011
I5 -0.00048 0.00102 0.00128
I6 -0.00001 0.00041 -0.00136
I7 0.00026 -0.00017 -0.00001
I8 -0.00019 -0.00040 -0.00083
I9 0.00044 -0.00006 -0.00227
I10 -0.00084 0.00119 0.00206
I11 0.00073 -0.00105 -0.00036
I12 0.00067 -0.00024 0.00041
I13 -0.00053 0.00072 -0.00018
I14 0.00055 -0.00043 -0.00028
I15 0.00071 0.00049 -0.00015
I16 -0.00056 -0.00123 0.00107
I17 0.00067 -0.00090 -0.00012
I18 -0.00075 0.00020 0.00207
I19 -0.00027 -0.00021 0.00028
I20 -0.00087 -0.00298 -0.00064
I21 -0.00035 -0.00062 0.00211
I22 0.00259 0.00045 -0.00041
I23 -0.00029 0.00036 0.00148
I24 0.00070 -0.00057 -0.00035
I25 0.00056 -0.00053 0.00020
I26 -0.00518 0.00010 -0.00024
Ho1 -0.00121 -0.00040 -0.00052
Ho2 -0.00077 0.00136 -0.00135
Ra1 -0.00010 -0.00006 0.00013
Ra2 0.00006 0.00085 0.00006
Ra3 -0.00569 0.00347 0.00415
Ra4 0.00049 0.00036 -0.00003

I1 moved by 0.00520 0.00332 -0.01367
In1 -0.00211 0.00054 0.00004
In2 0.00075 -0.00118 0.00209
In3 -0.00211 0.00038 0.00054
In4 0.01309 0.00618 0.00233
I1 -0.01877 -0.00379 0.00770
I2 0.00094 0.00160 0.00064
I3 -0.00045 -0.00032 -0.00032
I4 0.00098 -0.00021 -0.00020
I5 -0.00051 0.00021 0.00227
I6 0.00011 0.00041 -0.00122
I7 0.00029 -0.00003 -0.00037
I8 -0.00051 -0.00004 -0.00174
I9 0.00053 -0.00038 -0.00284
I10 0.00004 -0.00071 0.00061
I11 0.00093 0.00017 -0.00049
I12 0.00091 -0.00028 0.00038
I13 -0.00042 0.00060 -0.00049
I14 0.00048 -0.00057 -0.00064
I15 0.00054 0.00051 -0.00046
I16 -0.00126 -0.00193 -0.00004
I17 0.00043 -0.00055 -0.00020
I18 -0.00080 0.00013 0.00146
I19 0.00049 0.00018 -0.00014
I20 0.00221 0.00249 -0.00025
I21 0.00047 0.00041 -0.00188
I22 -0.00177 -0.00113 -0.00470
I23 -0.00047 0.00014 0.00118
I24 0.00080 -0.00052 -0.00051
I25 0.00061 -0.00065 0.00059
I26 0.00359 0.00014 -0.00041
Ho1 -0.00220 -0.00065 -0.00151
Ho2 0.00021 0.00216 -0.00068
Ra1 0.00018 0.00027 0.00073
Ra2 -0.00037 0.00115 0.00089
Ra3 0.00382 -0.00421 -0.00321
Ra4 -0.00063 -0.00053 0.00088

I2 moved by 0.01500 0.00000 -0.00002
In1 -0.00120 0.00161 0.00129
In2 0.00058 -0.00151 0.00152
In3 -0.00165 0.00058 -0.00004
In4 0.00043 0.00025 0.00115
I1 0.00024 -0.00014 -0.00009
I2 -0.03319 -0.03124 -0.00616
I3 0.00133 0.00168 -0.00065
I4 0.00024 0.00062 0.00082
I5 -0.00088 0.00138 0.00020
I6 0.00011 0.00064 -0.00135
I7 0.00021 0.00001 -0.00041
I8 -0.00015 -0.00007 -0.00113
I9 0.00047 -0.00019 -0.00258
I10 0.00651 0.00432 0.00227
I11 0.00077 -0.00272 -0.00036
I12 0.00082 -0.00025 0.00050
I13 -0.00049 0.00065 -0.00040
I14 0.00052 -0.00040 -0.00036
I15 0.00088 0.00034 0.00049
I16 -0.00085 -0.00149 0.00058
I17 0.00052 -0.00069 0.00007
I18 -0.00067 0.00027 0.00205
I19 0.00010 0.00001 0.00009
I20 0.00078 -0.00038 -0.00053
I21 -0.00011 -0.00043 -0.00014
I22 0.00567 0.00061 -0.00313
I23 -0.00039 0.00025 0.00132
I24 0.00065 -0.00047 -0.00027
I25 0.00031 -0.00030 0.00011
I26 -0.00001 0.00075 0.00017
Ho1 0.01370 0.02430 -0.00348
Ho2 -0.00034 0.00151 -0.00150
Ra1 -0.00057 -0.00103 -0.00030
Ra2 0.00668 0.00192 0.01016
Ra3 -0.00090 -0.00070 0.00064
Ra4 -0.00013 0.00031 -0.00052

I2 moved by -0.01500 0.00000 0.00002
In1 -0.00167 0.00067 -0.00066
In2 0.00086 -0.00100 0.00134
In3 -0.00167 0.00097 0.00068
In4 0.00248 -0.00042 0.00172
I1 0.00018 -0.00027 -0.00030
I2 0.03528 0.03370 0.00699
I3 -0.00166 -0.00327 0.00006
I4 0.00154 -0.00099 -0.00115
I5 -0.00010 -0.00015 0.00336
I6 -0.00002 0.00018 -0.00123
I7 0.00034 -0.00021 0.00003
I8 -0.00054 -0.00036 -0.00145
I9 0.00049 -0.00025 -0.00252
I10 -0.00714 -0.00373 0.00042
I11 0.00090 0.00187 -0.00050
I12 0.00076 -0.00028 0.00029
I13 -0.00046 0.00067 -0.00026
I14 0.00050 -0.00060 -0.00055
I15 0.00037 0.00066 -0.00109
I16 -0.00098 -0.00167 0.00046
I17 0.00057 -0.00076 -0.00038
I18 -0.00088 0.00006 0.00148
I19 0.00013 -0.00004 0.00004
I20 0.00057 -0.00011 -0.00038
I21 0.00025 0.00024 0.00028
I22 -0.00506 -0.00133 -0.00194
I23 -0.00037 0.00024 0.00135
I24 0.00085 -0.00062 -0.00059
I25 0.00087 -0.00087 0.00068
I26 -0.00162 -0.00051 -0.00085
Ho1 -0.01716 -0.02476 0.00135
Ho2 -0.00023 0.00201 -0.00053
Ra1 0.00066 0.00123 0.00115
Ra2 -0.00695 0.00007 -0.00895
Ra3 -0.00104 0.00011 0.00031
Ra4 -0.00003 -0.00049 0.00138

I2 moved by -0.00665 0.01344 0.00001
In1 0.00040 -0.00093 -0.00145
In2 0.00005 -0.00144 0.00196
In3 -0.00159 0.00051 0.00033
In4 0.00118 -0.00005 0.00091
I1 0.00033 0.00001 -0.00021
I2 -0.01329 -0.04807 0.00800
I3 0.00130 0.00357 -0.00063
I4 0.00310 0.00274 0.00349
I5 0.00024 0.00133 -0.00077
I6 -0.00010 0.00044 -0.00123
I7 0.00072 0.00000 -0.00064
I8 -0.00029 -0.00008 -0.00137
I9 0.00053 -0.00018 -0.00275
I10 -0.00012 -0.00222 0.00170
I11 -0.00172 0.00519 -0.00079
I12 0.00079 -0.00026 0.00038
I13 -0.00009 0.00099 -0.00057
I14 0.00083 -0.00040 -0.00034
I15 0.00022 0.00059 -0.00123
I16 -0.00097 -0.00154 0.00031
I17 0.00051 -0.00078 -0.00052
I18 -0.00131 -0.00029 0.00156
I19 0.00014 0.00005 0.00002
I20 0.00072 -0.00038 -0.00033
I21 -0.00023 0.00090 0.00040
I22 -0.00040 -0.00078 -0.00189
I23 -0.00050 0.00030 0.00110
I24 0.00073 -0.00056 -0.00042
I25 0.00030 0.00477 0.00069
I26 -0.00067 0.00045 -0.00025
Ho1 0.01235 0.03267 -0.00593
Ho2 -0.00013 0.00203 -0.00041
Ra1 -0.00142 -0.00011 0.00014
Ra2 -0.00103 0.00241 -0.00158
Ra3 -0.00094 -0.00109 0.00141
Ra4 0.00039 0.00020 0.00098

I2 moved by 0.00665 -0.01344 -0.00001
In1 -0.00326 0.00323 0.00207
In2 0.00139 -0.00108 0.00091
In3 -0.00172 0.00103 0.00031
In4 0.00171 -0.00013 0.00195
I1 0.00010 -0.00041 -0.00017
I2 0.01453 0.05006 -0.00672
I3 -0.00165 -0.00512 0.00003
I4 -0.00127 -0.00304 -0.00376
I5 -0.00122 -0.00011 0.00432
I6 0.00019 0.00037 -0.00134
I7 -0.00016 -0.00019 0.00025
I8 -0.00040 -0.00036 -0.00121
I9 0.00043 -0.00026 -0.00236
I10 -0.00073 0.00266 0.00097
I11 0.00335 -0.00592 -0.00011
I12 0.00080 -0.00027 0.00041
I13 -0.00086 0.00034 -0.00009
I14 0.00020 -0.00060 -0.00057
I15 0.00103 0.00041 0.00062
I16 -0.00086 -0.00162 0.00073
I17 0.00059 -0.00068 0.00021
I18 -0.00023 0.00062 0.00198
I19 0.00009 -0.00008 0.00011
I20 0.00064 -0.00011 -0.00058
I21 0.00037 -0.00110 -0.00025
I22 0.00123 0.00011 -0.00321
I23 -0.00026 0.00019 0.00157
I24 0.00078 -0.00053 -0.00044
I25 0.00086 -0.00614 0.00009
I26 -0.00094 -0.00019 -0.00041
Ho1 -0.01490 -0.03262 0.00367
Ho2 -0.00044 0.00149 -0.00162
Ra1 0.00150 0.00033 0.00071
Ra2 0.00071 -0.00040 0.00254
Ra3 -0.00100 0.00049 -0.00045
Ra4 -0.00055 -0.00037 -0.00012

I2 moved by -0.00520 -0.00332 0.01367
In1 -0.00221 0.00222 0.00226
In2 0.00126 -0.00039 0.00031
In3 -0.00172 0.00074 -0.00049
In4 0.00152 -0.00003 0.00218
I1 0.00024 -0.00049 -0.00038
I2 0.01379 0.03260 -0.02097
I3 -0.00198 -0.00442 0.00025
I4 0.00242 0.00255 -0.00092
I5 -0.00218 -0.00374 0.00659
I6 0.00024 0.00030 -0.00167
I7 -0.00032 -0.00047 0.00075
I8 -0.00018 -0.00020 -0.00121
I9 0.00050 -0.00038 -0.00203
I10 -0.00355 -0.00048 -0.00054
I11 0.00261 -0.00288 -0.00127
I12 0.00087 -0.00025 0.00064
I13 -0.00095 0.00015 -0.00007
I14 0.00043 -0.00063 -0.00048
I15 0.00126 0.00034 0.00125
I16 -0.00073 -0.00160 0.00095
I17 0.00069 -0.00070 0.00031
I18 0.00017 0.00087 0.00218
I19 0.00001 -0.00012 0.00025
I20 0.00068 -0.00020 -0.00049
I21 0.00025 -0.00106 -0.00042
I22 -0.00256 -0.00076 -0.00292
I23 -0.00015 0.00012 0.00188
I24 0.00059 -0.00045 -0.00015
I25 0.00093 -0.00189 -0.00020
I26 -0.00056 0.00018 0.00005
Ho1 -0.01264 -0.02210 0.00658
Ho2 -0.00082 0.00145 -0.00207
Ra1 0.00037 0.00058 0.00168
Ra2 0.00408 0.00037 0.00981
Ra3 -0.00128 0.00080 -0.00057
Ra4 -0.00104 -0.00006 -0.00104

I2 moved by 0.00520 0.00332 -0.01367
In1 -0.00065 0.00007 -0.00161
In2 0.00018 -0.00211 0.00255
In3 -0.00159 0.00080 0.00112
In4 0.00138 -0.00014 0.00068
I1 0.00018 0.00008 0.00000
I2 -0.01226 -0.03028 0.02160
I3 0.00163 0.00283 -0.00087
I4 -0.00062 -0.00290 0.00060
I5 0.00126 0.00510 -0.00315
I6 -0.00015 0.00053 -0.00091
I7 0.00087 0.00026 -0.00111
I8 -0.00051 -0.00023 -0.00137
I9 0.00046 -0.00006 -0.00307
I10 0.00272 0.00094 0.00321
I11 -0.00094 0.00200 0.00043
I12 0.00071 -0.00028 0.00015
I13 -0.00001 0.00117 -0.00059
I14 0.00060 -0.00037 -0.00044
I15 -0.00001 0.00066 -0.00185
I16 -0.00109 -0.00156 0.00009
I17 0.00040 -0.00075 -0.00062
I18 -0.00170 -0.00053 0.00136
I19 0.00022 0.00009 -0.00012
I20 0.00067 -0.00030 -0.00042
I21 -0.00012 0.00086 0.00056
I22 0.00333 0.00008 -0.00219
I23 -0.00062 0.00038 0.00079
I24 0.00092 -0.00064 -0.00071
I25 0.00025 0.00071 0.00098
I26 -0.00105 0.00008 -0.00072
Ho1 0.00947 0.02171 -0.00845
Ho2 0.00026 0.00206 0.00003
Ra1 -0.00028 -0.00036 -0.00081
Ra2 -0.00413 0.00162 -0.00850
Ra3 -0.00065 -0.00141 0.00152
Ra4 0.00089 -0.00011 0.00189

I3 moved by 0.01500 0.00000 -0.00002
In1 -0.00382 0.00363 0.00113
In2 0.00063 -0.00165 0.00096
In3 -0.00188 0.00072 0.00019
In4 0.00189 -0.00022 0.00211
I1 0.00081 -0.00116 0.00011
I2 0.00251 0.00393 -0.00032
I3 -0.02944 -0.01975 -0.00689
I4 0.00091 0.00174 -0.00330
I5 -0.00050 0.00183 0.00309
I6 0.00059 0.00028 -0.00150
I7 0.00029 0.00006 -0.00021
I8 -0.00024 -0.00017 -0.00120
I9 0.00052 -0.00021 -0.00236
I10 -0.00124 -0.00291 0.00201
I11 0.00948 0.00172 -0.00074
I12 0.00083 -0.00026 0.00042
I13 -0.00029 0.00108 -0.00015
I14 0.00056 -0.00014 -0.00011
I15 0.00068 0.00055 -0.00017
I16 -0.00065 -0.00174 0.00105
I17 0.00061 -0.00067 0.00010
I18 -0.00089 -0.00023 0.00217
I19 0.00007 0.00008 0.00012
I20 0.00075 0.00005 -0.00040
I21 0.00101 -0.00017 0.00019
I22 0.00035 0.00003 -0.00278
I23 -0.00030 0.00032 0.00155
I24 0.00075 -0.00053 -0.00041
I25 0.00783 -0.00103 0.00217
I26 -0.00052 0.00182 -0.00174
Ho1 0.00610 0.01172 -0.00077
Ho2 -0.00033 0.00159 -0.00172
Ra1 0.00268 -0.00081 0.00352
Ra2 0.00047 0.00060 0.00063
Ra3 0.00025 0.00029 0.00316
Ra4 -0.00044 -0.00040 0.00015

I3 moved by -0.01500 0.00000 0.00002
In1 0.00095 -0.00133 -0.00052
In2 0.00080 -0.00086 0.00190
In3 -0.00144 0.00082 0.00044
In4 0.00101 0.00006 0.00076
I1 -0.00041 0.00078 -0.00050
I2 -0.00048 -0.00085 0.00134
I3 0.02892 0.01856 0.00612
I4 0.00091 -0.00207 0.00300
I5 -0.00046 -0.00058 0.00047
I6 -0.00050 0.00054 -0.00107
I7 0.00027 -0.00025 -0.00017
I8 -0.00045 -0.00026 -0.00137
I9 0.00045 -0.00024 -0.00274
I10 0.00042 0.00337 0.00066
I11 -0.00803 -0.00271 -0.00015
I12 0.00075 -0.00026 0.00037
I13 -0.00066 0.00025 -0.00051
I14 0.00047 -0.00085 -0.00080
I15 0.00057 0.00045 -0.00043
I16 -0.00118 -0.00143 0.00000
I17 0.00048 -0.00078 -0.00041
I18 -0.00065 0.00055 0.00137
I19 0.00016 -0.00011 0.00001
I20 0.00060 -0.00055 -0.00051
I21 -0.00087 -0.00001 -0.00002
I22 0.00046 -0.00071 -0.00233
I23 -0.00046 0.00018 0.00112
I24 0.00076 -0.00057 -0.00044
I25 -0.00640 -0.00014 -0.00132
I26 -0.00110 -0.00156 0.00106
Ho1 -0.00947 -0.01309 -0.00123
Ho2 -0.00023 0.00193 -0.00032
Ra1 -0.00252 0.00098 -0.00250
Ra2 -0.00078 0.00139 0.00033
Ra3 -0.00217 -0.00089 -0.00225
Ra4 0.00028 0.00023 0.00070

I3 moved by -0.00665 0.01344 0.00001
In1 -0.00126 0.00138 -0.00016
In2 0.00059 -0.00143 0.00171
In3 -0.00210 0.00076 0.00072
In4 0.00197 -0.00197 0.00060
I1 -0.00112 0.00158 -0.00087
I2 0.00258 0.00589 -0.00052
I3 -0.00409 -0.04807 0.01203
I4 0.00216 0.00031 -0.00279
I5 0.00132 0.00247 0.00516
I6 -0.00009 0.00029 -0.00111
I7 0.00038 0.00000 -0.00033
I8 -0.00008 -0.00024 -0.00133
I9 0.00050 -0.00022 -0.00265
I10 -0.00252 0.00672 -0.00099
I11 0.00041 -0.00200 -0.00026
I12 0.00083 -0.00026 0.00024
I13 -0.00055 0.00059 -0.00045
I14 0.00063 -0.00054 -0.00061
I15 0.00054 0.00051 -0.00057
I16 -0.00132 -0.00149 -0.00019
I17 0.00038 -0.00083 -0.00038
I18 -0.00082 0.00017 0.00134
I19 0.00047 0.00010 -0.00019
I20 0.00061 0.00004 -0.00051
I21 -0.00031 0.00035 0.00034
I22 0.00015 0.00250 -0.00152
I23 -0.00035 0.00007 0.00120
I24 0.00082 -0.00055 -0.00058
I25 -0.00138 -0.00104 0.00029
I26 0.00041 0.00370 -0.00270
Ho1 0.00557 0.02515 -0.00431
Ho2 -0.00013 0.00206 -0.00028
Ra1 -0.00275 0.00361 -0.00418
Ra2 -0.00007 0.00020 0.00179
Ra3 -0.00054 0.00080 0.00159
Ra4 -0.00082 -0.00064 0.00051

I3 moved by 0.00665 -0.01344 -0.00001
In1 -0.00159 0.00090 0.00082
In2 0.00085 -0.00108 0.00116
In3 -0.00121 0.00079 -0.00008
In4 0.00092 0.00179 0.00226
I1 0.00150 -0.00194 0.00045
I2 -0.00054 -0.00288 0.00155
I3 0.00433 0.04747 -0.01293
I4 -0.00035 -0.00062 0.00247
I5 -0.00232 -0.00126 -0.00165
I6 0.00018 0.00053 -0.00147
I7 0.00017 -0.00020 -0.00005
I8 -0.00061 -0.00019 -0.00125
I9 0.00047 -0.00023 -0.00245
I10 0.00176 -0.00643 0.00372
I11 0.00128 0.00115 -0.00059
I12 0.00075 -0.00026 0.00055
I13 -0.00040 0.00074 -0.00022
I14 0.00040 -0.00046 -0.00030
I15 0.00071 0.00048 -0.00003
I16 -0.00051 -0.00167 0.00124
I17 0.00072 -0.00062 0.00007
I18 -0.00072 0.00016 0.00219
I19 -0.00024 -0.00014 0.00033
I20 0.00074 -0.00053 -0.00040
I21 0.00042 -0.00054 -0.00019
I22 0.00068 -0.00308 -0.00355
I23 -0.00042 0.00043 0.00146
I24 0.00069 -0.00055 -0.00028
I25 0.00254 -0.00012 0.00049
I26 -0.00199 -0.00340 0.00198
Ho1 -0.00966 -0.02720 0.00243
Ho2 -0.00043 0.00145 -0.00175
Ra1 0.00289 -0.00341 0.00518
Ra2 -0.00023 0.00180 -0.00085
Ra3 -0.00140 -0.00139 -0.00061
Ra4 0.00066 0.00046 0.00035

I3 moved by -0.00520 -0.00332 0.01367
In1 -0.00082 0.00045 0.00106
In2 0.00049 -0.00115 0.00036
In3 -0.00107 0.00114 -0.00084
In4 0.00096 0.00152 0.00297
I1 0.00091 -0.00143 -0.00020
I2 -0.00037 -0.00113 0.00147
I3 0.00828 0.02974 -0.02840
I4 -0.00229 -0.00672 0.00709
I5 0.00112 0.00336 0.00172
I6 0.00048 0.00056 -0.00160
I7 0.00021 -0.00034 0.00007
I8 -0.00037 -0.00004 -0.00095
I9 0.00058 -0.00031 -0.00204
I10 0.00097 -0.00206 0.00107
I11 -0.00145 -0.00088 -0.00175
I12 0.00080 -0.00028 0.00070
I13 -0.00033 0.00094 0.00002
I14 0.00055 -0.00026 -0.00015
I15 0.00087 0.00046 0.00028
I16 -0.00009 -0.00192 0.00213
I17 0.00101 -0.00058 0.00024
I18 -0.00069 -0.00019 0.00260
I19 -0.00044 -0.00044 0.00040
I20 0.00086 -0.00065 -0.00065
I21 -0.00048 -0.00022 -0.00001
I22 0.00039 -0.00048 -0.00320
I23 -0.00031 0.00044 0.00180
I24 0.00052 -0.00051 0.00010
I25 -0.00085 -0.00020 -0.00055
I26 -0.00220 -0.00484 0.00248
Ho1 -0.00729 -0.01548 0.00539
Ho2 -0.00090 0.00136 -0.00243
Ra1 0.00208 -0.00256 0.00598
Ra2 -0.00075 0.00229 -0.00043
Ra3 -0.00012 -0.00003 0.00544
Ra4 -0.00024 0.00040 -0.00011

I3 moved by 0.00520 0.00332 -0.01367
In1 -0.00205 0.00182 -0.00040
In2 0.00094 -0.00135 0.00252
In3 -0.00224 0.00039 0.00148
In4 0.00194 -0.00170 -0.00013
I1 -0.00049 0.00103 -0.00018
I2 0.00241 0.00420 -0.00043
I3 -0.00847 -0.03083 0.02799
I4 0.00400 0.00620 -0.00720
I5 -0.00210 -0.00213 0.00185
I6 -0.00039 0.00026 -0.00098
I7 0.00034 0.00014 -0.00045
I8 -0.00032 -0.00039 -0.00162
I9 0.00039 -0.00014 -0.00306
I10 -0.00178 0.00256 0.00157
I11 0.00314 0.00003 0.00088
I12 0.00078 -0.00024 0.00009
I13 -0.00062 0.00038 -0.00069
I14 0.00047 -0.00074 -0.00076
I15 0.00038 0.00054 -0.00088
I16 -0.00174 -0.00124 -0.00111
I17 0.00007 -0.00088 -0.00055
I18 -0.00085 0.00051 0.00094
I19 0.00068 0.00042 -0.00027
I20 0.00049 0.00016 -0.00026
I21 0.00061 0.00003 0.00015
I22 0.00043 -0.00020 -0.00189
I23 -0.00046 0.00006 0.00086
I24 0.00099 -0.00059 -0.00096
I25 0.00201 -0.00098 0.00134
I26 0.00064 0.00524 -0.00323
Ho1 0.00375 0.01398 -0.00755
Ho2 0.00035 0.00217 0.00041
Ra1 -0.00181 0.00269 -0.00488
Ra2 0.00043 -0.00027 0.00139
Ra3 -0.00196 -0.00056 -0.00488
Ra4 0.00008 -0.00058 0.00096

I4 moved by 0.01500 0.00000 -0.00002
In1 -0.00327 0.00226 0.00043
In2 0.00087 -0.00233 0.00134
In3 -0.00143 0.00065 0.00042
In4 0.00087 0.00024 0.00175
I1 0.00022 -0.00032 -0.00030
I2 0.00037 0.00364 0.00245
I3 -0.00018 0.00062 -0.00342
I4 -0.02793 0.00234 0.01011
I5 -0.00004 0.00060 0.00147
I6 0.00442 -0.00007 -0.00122
I7 0.00051 0.00141 -0.00065
I8 -0.00032 -0.00013 -0.00121
I9 0.00044 -0.00004 -0.00274
I10 0.00301 -0.00267 -0.00305
I11 0.00190 -0.00087 0.00196
I12 0.00075 -0.00022 0.00042
I13 -0.00046 0.00104 0.00009
I14 0.00102 0.00064 0.00024
I15 0.00060 0.00051 -0.00023
I16 -0.00094 -0.00155 0.00055
I17 0.00053 -0.00081 0.00027
I18 -0.00036 -0.00036 0.00250
I19 0.00010 0.00000 0.00007
I20 0.00091 -0.00021 -0.00062
I21 0.00072 -0.00113 0.00004
I22 0.00054 -0.00045 -0.00243
I23 -0.00035 0.00021 0.00143
I24 0.00057 -0.00057 0.00262
I25 0.00137 -0.00038 -0.00013
I26 -0.00069 0.00023 -0.00042
Ho1 0.00443 -0.00307 -0.01084
Ho2 -0.00006 0.00173 -0.00200
Ra1 0.01016 0.00250 -0.00104
Ra2 0.00257 -0.00309 0.00122
Ra3 -0.00071 -0.00023 0.00069
Ra4 -0.00012 -0.00016 0.00031

I4 moved by -0.01500 0.00000 0.00002
In1 0.00040 0.00002 0.00022
In2 0.00057 -0.00018 0.00153
In3 -0.00189 0.00090 0.00021
In4 0.00202 -0.00041 0.00112
I1 0.00020 -0.00009 -0.00009
I2 0.00168 -0.00057 -0.00141
I3 -0.00018 -0.00219 0.00282
I4 0.02934 -0.00293 -0.01046
I5 -0.00093 0.00064 0.00214
I6 -0.00448 0.00090 -0.00136
I7 0.00004 -0.00163 0.00028
I8 -0.00037 -0.00030 -0.00136
I9 0.00053 -0.00041 -0.00236
I10 -0.00377 0.00309 0.00564
I11 -0.00024 0.00000 -0.00286
I12 0.00084 -0.00030 0.00037
I13 -0.00048 0.00030 -0.00075
I14 0.00000 -0.00164 -0.00115
I15 0.00064 0.00049 -0.00038
I16 -0.00089 -0.00162 0.00049
I17 0.00056 -0.00064 -0.00058
I18 -0.00117 0.00067 0.00105
I19 0.00013 -0.00003 0.00007
I20 0.00045 -0.00028 -0.00029
I21 -0.00060 0.00096 0.00010
I22 0.00028 -0.00022 -0.00267
I23 -0.00041 0.00028 0.00125
I24 0.00092 -0.00053 -0.00348
I25 -0.00020 -0.00080 0.00091
I26 -0.00092 0.00002 -0.00024
Ho1 -0.00798 0.00207 0.00892
Ho2 -0.00050 0.00179 -0.00004
Ra1 -0.00939 -0.00204 0.00185
Ra2 -0.00291 0.00506 -0.00025
Ra3 -0.00122 -0.00037 0.00026
Ra4 -0.00004 -0.00002 0.00055

I4 moved by -0.00665 0.01344 0.00001
In1 -0.00005 0.00009 0.00058
In2 -0.00055 -0.00137 0.00115
In3 -0.00177 0.00064 0.00002
In4 0.00199 -0.00066 0.00104
I1 0.00015 -0.00002 -0.00010
I2 0.00202 0.00383 0.00339
I3 0.00153 -0.00011 -0.00430
I4 0.01592 -0.03047 -0.01562
I5 -0.00065 0.00089 0.00345
I6 -0.00173 0.00057 -0.00139
I7 0.00109 0.00075 -0.00074
I8 -0.00027 -0.00017 -0.00126
I9 0.00066 -0.00023 -0.00232
I10 -0.00473 0.00194 0.00543
I11 0.00012 -0.00058 -0.00233
I12 0.00086 -0.00025 0.00039
I13 0.00026 0.00127 -0.00067
I14 0.00205 0.00051 0.00050
I15 0.00046 0.00049 -0.00080
I16 -0.00095 -0.00162 0.00039
I17 0.00053 -0.00075 -0.00046
I18 -0.00138 0.00003 0.00121
I19 0.00013 0.00000 0.00008
I20 0.00043 -0.00023 -0.00026
I21 -0.00140 0.00264 0.00031
I22 0.00029 -0.00021 -0.00262
I23 -0.00039 0.00022 0.00137
I24 0.00076 -0.00107 -0.00223
I25 0.00025 -0.00052 0.00032
I26 -0.00079 0.00042 -0.00032
Ho1 -0.00623 0.00825 0.01390
Ho2 -0.00045 0.00216 -0.00019
Ra1 -0.00346 0.00086 0.00088
Ra2 -0.00370 0.01305 -0.00017
Ra3 -0.00078 -0.00024 0.00104
Ra4 -0.00019 -0.00013 0.00039

I4 moved by 0.00665 -0.01344 -0.00001
In1 -0.00279 0.00220 0.00009
In2 0.00198 -0.00114 0.00171
In3 -0.00155 0.00090 0.00061
In4 0.00090 0.00050 0.00183
I1 0.00027 -0.00039 -0.00029
I2 -0.00001 -0.00080 -0.00239
I3 -0.00187 -0.00148 0.00370
I4 -0.01419 0.03078 0.01537
I5 -0.00032 0.00033 0.00014
I6 0.00178 0.00025 -0.00119
I7 -0.00054 -0.00094 0.00036
I8 -0.00042 -0.00026 -0.00131
I9 0.00031 -0.00021 -0.00278
I10 0.00399 -0.00149 -0.00284
I11 0.00154 -0.00030 0.00145
I12 0.00073 -0.00027 0.00040
I13 -0.00122 0.00004 0.00001
I14 -0.00100 -0.00149 -0.00140
I15 0.00080 0.00051 0.00020
I16 -0.00087 -0.00154 0.00065
I17 0.00056 -0.00070 0.00015
I18 -0.00015 0.00029 0.00233
I19 0.00010 -0.00003 0.00006
I20 0.00093 -0.00027 -0.00065
I21 0.00148 -0.00275 -0.00020
I22 0.00053 -0.00047 -0.00248
I23 -0.00037 0.00027 0.00130
I24 0.00074 -0.00002 0.00134
I25 0.00092 -0.00066 0.00047
I26 -0.00083 -0.00017 -0.00035
Ho1 0.00273 -0.00917 -0.01607
Ho2 -0.00011 0.00136 -0.00184
Ra1 0.00353 -0.00062 0.00000
Ra2 0.00357 -0.01188 0.00127
Ra3 -0.00115 -0.00036 -0.00009
Ra4 0.00002 -0.00004 0.00046

I4 moved by -0.00520 -0.00332 0.01367
In1 -0.00084 0.00128 0.00297
In2 -0.00003 0.00019 0.00069
In3 -0.00013 0.00033 -0.00147
In4 0.00189 -0.00022 0.00120
I1 0.00023 -0.00018 -0.00012
I2 0.00196 0.00413 -0.00048
I3 -0.00341 -0.00562 0.00707
I4 0.01925 -0.00455 -0.07015
I5 -0.00031 0.00066 0.00766
I6 -0.00185 0.00087 -0.00198
I7 -0.00008 -0.00221 0.00074
I8 -0.00033 0.00032 -0.00049
I9 0.00063 -0.00054 -0.00191
I10 -0.00500 0.00316 0.00321
I11 0.00298 -0.00137 0.00061
I12 0.00081 -0.00017 0.00065
I13 -0.00065 0.00003 -0.00048
I14 0.00084 -0.00077 -0.00034
I15 0.00088 0.00033 0.00024
I16 -0.00056 -0.00165 0.00102
I17 0.00084 -0.00097 0.00066
I18 -0.00009 0.00009 0.00202
I19 -0.00036 -0.00027 0.00049
I20 0.00053 -0.00023 -0.00023
I21 0.00010 -0.00093 -0.00051
I22 0.00026 -0.00026 -0.00272
I23 -0.00007 -0.00010 0.00220
I24 0.00296 -0.00105 0.00924
I25 0.00053 -0.00043 -0.00013
I26 -0.00099 -0.00025 0.00000
Ho1 -0.00995 0.00877 0.03805
Ho2 -0.00178 0.00276 -0.00215
Ra1 -0.00570 -0.00150 0.00411
Ra2 -0.00053 0.00021 0.00261
Ra3 -0.00144 0.00037 -0.00147
Ra4 -0.00057 -0.00024 -0.00079

I4 moved by 0.00520 0.00332 -0.01367
In1 -0.00203 0.00100 -0.00234
In2 0.00147 -0.00268 0.00219
In3 -0.00316 0.00121 0.00211
In4 0.00100 0.00005 0.00165
I1 0.00019 -0.00023 -0.00027
I2 0.00007 -0.00108 0.00154
I3 0.00316 0.00419 -0.00787
I4 -0.01799 0.00496 0.07217
I5 -0.00067 0.00058 -0.00416
I6 0.00192 -0.00004 -0.00060
I7 0.00061 0.00195 -0.00110
I8 -0.00036 -0.00075 -0.00208
I9 0.00034 0.00009 -0.00319
I10 0.00424 -0.00272 -0.00055
I11 -0.00133 0.00051 -0.00147
I12 0.00077 -0.00035 0.00014
I13 -0.00029 0.00129 -0.00020
I14 0.00017 -0.00025 -0.00059
I15 0.00037 0.00066 -0.00085
I16 -0.00127 -0.00151 0.00002
I17 0.00025 -0.00048 -0.00097
I18 -0.00146 0.00024 0.00150
I19 0.00058 0.00024 -0.00036
I20 0.00082 -0.00026 -0.00068
I21 0.00004 0.00073 0.00065
I22 0.00056 -0.00041 -0.00238
I23 -0.00069 0.00060 0.00046
I24 -0.00135 -0.00006 -0.00985
I25 0.00064 -0.00076 0.00092
I26 -0.00062 0.00051 -0.00067
Ho1 0.00674 -0.01064 -0.04246
Ho2 0.00120 0.00077 0.00014
Ra1 0.00595 0.00176 -0.00323
Ra2 0.00021 0.00176 -0.00166
Ra3 -0.00049 -0.00098 0.00243
Ra4 0.00042 0.00007 0.00165

I5 moved by 0.01500 0.00000 -0.00002
In1 -0.00259 0.00254 0.00237
In2 0.00072 -0.00146 0.00178
In3 -0.00179 -0.00008 0.00069
In4 0.00091 -0.00018 0.00174
I1 0.00020 -0.00001 -0.00013
I2 0.00063 0.00215 -0.00138
I3 -0.00020 0.00123 0.00195
I4 0.00135 -0.00014 0.00019
I5 -0.01819 0.00145 0.00480
I6 0.00049 0.00050 -0.00184
I7 0.00032 -0.00005 -0.00024
I8 -0.00035 0.00138 -0.00070
I9 0.00077 -0.00031 -0.00348
I10 0.00068 -0.00005 0.00470
I11 0.00420 -0.00374 -0.00536
I12 0.00054 0.00048 0.00064
I13 -0.00028 0.00067 -0.00052
I14 0.00053 -0.00044 -0.00042
I15 0.00065 0.00018 0.00022
I16 -0.00108 -0.00161 0.00031
I17 0.00070 -0.00136 0.00053
I18 -0.00070 0.00005 0.00226
I19 0.00023 0.00054 0.00002
I20 0.00095 -0.00020 -0.00079
I21 0.00009 -0.00063 -0.00036
I22 0.00043 -0.00026 -0.00255
I23 -0.00096 -0.00020 0.00294
I24 0.00090 -0.00056 -0.00043
I25 0.00136 -0.00094 0.00024
I26 -0.00064 0.00035 -0.00058
Ho1 0.00220 -0.00144 -0.01038
Ho2 0.00017 0.00211 -0.00190
Ra1 -0.00065 -0.00026 -0.00014
Ra2 0.00013 0.00138 0.00026
Ra3 0.00023 -0.00288 0.00175
Ra4 0.00810 0.00177 0.00388

I5 moved by -0.01500 0.00000 0.00002
In1 -0.00027 -0.00026 -0.00174
In2 0.00072 -0.00105 0.00110
In3 -0.00153 0.00163 -0.00005
In4 0.00199 0.00002 0.00112
I1 0.00023 -0.00040 -0.00025
I2 0.00141 0.00090 0.00241
I3 -0.00017 -0.00280 -0.00256
I4 0.00046 -0.00021 -0.00055
I5 0.01752 0.00000 -0.00086
I6 -0.00040 0.00032 -0.00074
I7 0.00023 -0.00015 -0.00014
I8 -0.00033 -0.00179 -0.00187
I9 0.00020 -0.00014 -0.00165
I10 -0.00148 0.00051 -0.00198
I11 -0.00261 0.00294 0.00460
I12 0.00104 -0.00101 0.00014
I13 -0.00066 0.00066 -0.00015
I14 0.00049 -0.00056 -0.00049
I15 0.00060 0.00082 -0.00083
I16 -0.00074 -0.00155 0.00073
I17 0.00039 -0.00008 -0.00084
I18 -0.00084 0.00027 0.00128
I19 0.00000 -0.00056 0.00011
I20 0.00041 -0.00030 -0.00011
I21 0.00004 0.00044 0.00050
I22 0.00039 -0.00042 -0.00254
I23 0.00021 0.00069 -0.00024
I24 0.00061 -0.00054 -0.00044
I25 -0.00020 -0.00024 0.00055
I26 -0.00097 -0.00010 -0.00009
Ho1 -0.00549 0.00035 0.00816
Ho2 -0.00074 0.00141 -0.00013
Ra1 0.00074 0.00047 0.00100
Ra2 -0.00043 0.00061 0.00070
Ra3 -0.00214 0.00219 -0.00079
Ra4 -0.00867 -0.00209 -0.00330

I5 moved by -0.00665 0.01344 0.00001
In1 -0.00064 -0.00027 -0.00148
In2 0.00057 -0.00124 0.00106
In3 -0.00279 0.00056 -0.00081
In4 0.00159 -0.00063 0.00121
I1 0.00001 0.00029 0.00025
I2 0.00186 0.00231 -0.00247
I3 0.00093 0.00073 0.00241
I4 0.00069 0.00009 -0.00024
I5 0.00806 -0.03391 -0.00785
I6 -0.00034 0.00033 -0.00069
I7 0.00031 -0.00009 -0.00023
I8 0.00190 0.00427 0.00159
I9 0.00030 -0.00011 -0.00171
I10 -0.00136 -0.00018 -0.00105
I11 -0.00278 0.00257 0.00429
I12 0.00100 -0.00043 0.00046
I13 -0.00058 0.00080 -0.00016
I14 0.00058 -0.00047 -0.00038
I15 0.00058 0.00034 -0.00032
I16 -0.00146 -0.00173 -0.00042
I17 -0.00007 -0.00058 -0.00094
I18 -0.00104 0.00010 0.00144
I19 0.00095 0.00060 -0.00013
I20 0.00072 -0.00010 -0.00049
I21 0.00002 0.00035 0.00040
I22 0.00043 -0.00020 -0.00250
I23 -0.00044 -0.00009 -0.00080
I24 0.00030 -0.00022 0.00004
I25 -0.00003 -0.00033 0.00056
I26 -0.00045 0.00076 -0.00003
Ho1 -0.00374 0.00448 0.01244
Ho2 0.00012 0.00214 -0.00002
Ra1 0.00008 0.00069 0.00016
Ra2 0.00017 0.00074 0.00101
Ra3 -0.00214 0.01831 -0.00351
Ra4 -0.00326 0.00010 -0.00105

I5 moved by 0.00665 -0.01344 -0.00001
In1 -0.00223 0.00255 0.00212
In2 0.00087 -0.00127 0.00182
In3 -0.00051 0.00098 0.00147
In4 0.00130 0.00046 0.00164
I1 0.00042 -0.00070 -0.00063
I2 0.00016 0.00075 0.00351
I3 -0.00126 -0.00228 -0.00299
I4 0.00112 -0.00043 -0.00012
I5 -0.00907 0.03448 0.01176
I6 0.00043 0.00049 -0.00189
I7 0.00025 -0.00011 -0.00016
I8 -0.00265 -0.00482 -0.00424
I9 0.00067 -0.00033 -0.00342
I10 0.00055 0.00066 0.00372
I11 0.00437 -0.00340 -0.00507
I12 0.00057 -0.00008 0.00032
I13 -0.00037 0.00052 -0.00051
I14 0.00045 -0.00053 -0.00053
I15 0.00067 0.00066 -0.00029
I16 -0.00038 -0.00144 0.00145
I17 0.00115 -0.00087 0.00063
I18 -0.00050 0.00022 0.00209
I19 -0.00073 -0.00065 0.00026
I20 0.00064 -0.00039 -0.00042
I21 0.00011 -0.00055 -0.00027
I22 0.00039 -0.00047 -0.00259
I23 -0.00031 0.00057 0.00349
I24 0.00122 -0.00088 -0.00092
I25 0.00120 -0.00085 0.00023
I26 -0.00116 -0.00050 -0.00063
Ho1 0.00043 -0.00567 -0.01455
Ho2 -0.00069 0.00140 -0.00200
Ra1 0.00001 -0.00048 0.00071
Ra2 -0.00048 0.00126 -0.00005
Ra3 0.00024 -0.01802 0.00419
Ra4 0.00314 -0.00030 0.00190

I5 moved by -0.00520 -0.00332 0.01367
In1 -0.00045 0.00010 -0.00169
In2 0.00088 -0.00112 -0.00021
In3 -0.00155 0.00142 -0.00093
In4 0.00144 0.00027 0.00312
I1 0.00041 -0.00080 -0.00086
I2 -0.00048 -0.00230 0.00570
I3 0.00076 0.00198 -0.00063
I4 0.00045 0.00129 0.00590
I5 0.00813 -0.00035 -0.07346
I6 -0.00028 0.00033 -0.00082
I7 0.00004 -0.00026 0.00022
I8 0.00021 0.00058 -0.00072
I9 0.00014 -0.00014 -0.00078
I10 0.00245 -0.00036 0.00344
I11 -0.00334 0.00301 0.00360
I12 0.00086 -0.00026 0.00066
I13 -0.00075 0.00075 0.00033
I14 0.00052 -0.00027 0.00001
I15 0.00102 0.00047 0.00038
I16 -0.00051 -0.00173 0.00134
I17 0.00114 -0.00096 0.00019
I18 -0.00043 -0.00012 0.00327
I19 0.00005 -0.00048 0.00027
I20 0.00091 -0.00024 -0.00088
I21 0.00001 0.00028 0.00040
I22 0.00036 -0.00035 -0.00317
I23 0.00285 -0.00245 0.01127
I24 0.00061 -0.00071 0.00042
I25 -0.00001 -0.00038 0.00068
I26 -0.00092 -0.00021 -0.00102
Ho1 -0.00754 0.00490 0.04515
Ho2 -0.00242 0.00316 -0.00286
Ra1 -0.00051 -0.00038 -0.00071
Ra2 -0.00086 0.00173 -0.00180
Ra3 -0.00076 -0.00533 0.00370
Ra4 -0.00240 -0.00107 0.00056

I5 moved by 0.00520 0.00332 -0.01367
In1 -0.00241 0.00219 0.00233
In2 0.00056 -0.00139 0.00307
In3 -0.00177 0.00011 0.00155
In4 0.00145 -0.00044 -0.00024
I1 0.00001 0.00040 0.00048
I2 0.00246 0.00525 -0.00455
I3 -0.00110 -0.00354 0.00001
I4 0.00134 -0.00161 -0.00612
I5 -0.00888 0.00080 0.07445
I6 0.00037 0.00049 -0.00176
I7 0.00051 0.00006 -0.00060
I8 -0.00088 -0.00098 -0.00183
I9 0.00085 -0.00031 -0.00436
I10 -0.00322 0.00083 -0.00076
I11 0.00495 -0.00383 -0.00441
I12 0.00073 -0.00025 0.00014
I13 -0.00019 0.00057 -0.00100
I14 0.00051 -0.00073 -0.00092
I15 0.00024 0.00052 -0.00097
I16 -0.00132 -0.00144 -0.00029
I17 -0.00004 -0.00051 -0.00048
I18 -0.00111 0.00045 0.00027
I19 0.00019 0.00046 -0.00014
I20 0.00045 -0.00025 -0.00003
I21 0.00012 -0.00047 -0.00027
I22 0.00046 -0.00032 -0.00193
I23 -0.00372 0.00302 -0.00889
I24 0.00089 -0.00039 -0.00127
I25 0.00118 -0.00080 0.00011
I26 -0.00069 0.00047 0.00035
Ho1 0.00404 -0.00539 -0.04451
Ho2 0.00188 0.00035 0.00081
Ra1 0.00059 0.00059 0.00157
Ra2 0.00054 0.00029 0.00274
Ra3 -0.00119 0.00489 -0.00275
Ra4 0.00226 0.00091 0.00027

I6 moved by 0.01500 0.00000 -0.00002
In1 0.00691 0.01708 -0.01259
In2 -0.00013 -0.00157 0.00224
In3 -0.00161 0.00087 0.00033
In4 0.00131 -0.00011 0.00152
I1 0.00034 -0.00016 -0.00020
I2 0.00107 0.00139 0.00072
I3 0.00037 -0.00066 0.00041
I4 0.00543 0.00007 -0.00048
I5 -0.00004 0.00040 0.00153
I6 -0.02749 -0.01269 0.01626
I7 0.00067 -0.00108 0.00049
I8 -0.00033 -0.00022 -0.00128
I9 0.00053 -0.00019 -0.00287
I10 0.00037 0.00050 0.00148
I11 0.00349 -0.00039 -0.00481
I12 0.00085 -0.00030 0.00036
I13 0.00078 -0.00260 -0.00189
I14 0.00069 -0.00091 -0.00092
I15 0.00048 0.00043 -0.00045
I16 -0.00081 -0.00148 0.00054
I17 0.00055 -0.00066 -0.00071
I18 0.00226 0.00323 -0.00026
I19 0.00011 -0.00004 0.00006
I20 0.00063 -0.00029 -0.00053
I21 0.00032 0.00333 -0.00045
I22 0.00061 0.00010 -0.00256
I23 -0.00029 0.00017 0.00123
I24 0.00065 -0.00054 -0.00046
I25 0.00115 -0.00282 0.00296
I26 -0.00073 0.00007 -0.00037
Ho1 -0.00356 0.00027 -0.00120
Ho2 -0.00040 0.00189 -0.00083
Ra1 0.00634 -0.00369 0.00136
Ra2 0.00084 0.00099 -0.00018
Ra3 -0.00137 -0.00053 0.00080
Ra4 0.00000 0.00012 0.00080

I6 moved by -0.01500 0.00000 0.00002
In1 -0.01002 -0.01475 0.01319
In2 0.00155 -0.00096 0.00063
In3 -0.00170 0.00068 0.00030
In4 0.00158 -0.00006 0.00135
I1 0.00008 -0.00024 -0.00019
I2 0.00095 0.00165 0.00031
I3 -0.00072 -0.00089 -0.00102
I4 -0.00348 -0.00042 0.00016
I5 -0.00094 0.00083 0.00201
I6 0.02831 0.01326 -0.01876
I7 -0.00011 0.00088 -0.00087
I8 -0.00036 -0.00021 -0.00130
I9 0.00044 -0.00025 -0.00224
I10 -0.00118 -0.00003 0.00118
I11 -0.00184 -0.00048 0.00392
I12 0.00074 -0.00023 0.00043
I13 -0.00171 0.00395 0.00122
I14 0.00034 -0.00008 0.00002
I15 0.00077 0.00057 -0.00016
I16 -0.00102 -0.00168 0.00050
I17 0.00054 -0.00080 0.00040
I18 -0.00387 -0.00298 0.00384
I19 0.00012 0.00001 0.00007
I20 0.00072 -0.00021 -0.00038
I21 -0.00018 -0.00349 0.00059
I22 0.00021 -0.00076 -0.00254
I23 -0.00048 0.00032 0.00144
I24 0.00085 -0.00055 -0.00040
I25 0.00004 0.00163 -0.00217
I26 -0.00088 0.00018 -0.00030
Ho1 0.00018 -0.00132 -0.00081
Ho2 -0.00016 0.00164 -0.00118
Ra1 -0.00686 0.00413 -0.00056
Ra2 -0.00116 0.00102 0.00113
Ra3 -0.00056 -0.00008 0.00016
Ra4 -0.00016 -0.00029 0.00006

I6 moved by -0.00665 0.01344 0.00001
In1 0.01145 0.04475 -0.03612
In2 0.00206 -0.00192 0.00028
In3 -0.00157 0.00061 0.00071
In4 0.00146 -0.00019 0.00106
I1 0.00025 -0.00020 -0.00015
I2 0.00119 0.00171 0.00042
I3 -0.00053 -0.00101 -0.00056
I4 -0.00150 -0.00033 0.00025
I5 -0.00061 0.00067 0.00182
I6 0.00074 -0.06486 0.03906
I7 -0.00070 0.00307 -0.00173
I8 -0.00044 -0.00024 -0.00143
I9 0.00037 -0.00005 -0.00227
I10 -0.00056 0.00021 0.00137
I11 -0.00021 -0.00063 0.00142
I12 0.00068 -0.00018 0.00020
I13 -0.00492 0.00789 0.00399
I14 0.00035 -0.00033 -0.00030
I15 0.00089 0.00074 -0.00040
I16 -0.00086 -0.00134 0.00023
I17 0.00063 -0.00066 -0.00021
I18 0.00149 0.00129 0.00056
I19 0.00013 0.00005 -0.00002
I20 0.00068 -0.00016 -0.00044
I21 0.00097 0.00134 -0.00066
I22 0.00097 0.00144 -0.00181
I23 -0.00050 0.00039 0.00132
I24 0.00088 -0.00054 -0.00049
I25 -0.00121 0.00272 -0.00424
I26 -0.00092 0.00021 -0.00034
Ho1 -0.00111 -0.00069 -0.00150
Ho2 -0.00055 0.00142 -0.00016
Ra1 -0.00762 0.00526 -0.00135
Ra2 -0.00055 -0.00001 0.00024
Ra3 -0.00068 -0.00025 0.00076
Ra4 -0.00010 -0.00019 0.00052

I6 moved by 0.00665 -0.01344 -0.00001
In1 -0.01357 -0.04173 0.03560
In2 -0.00060 -0.00057 0.00259
In3 -0.00173 0.00093 -0.00008
In4 0.00144 0.00002 0.00181
I1 0.00017 -0.00020 -0.00023
I2 0.00084 0.00133 0.00061
I3 0.00019 -0.00055 -0.00004
I4 0.00332 0.00000 -0.00056
I5 -0.00037 0.00056 0.00173
I6 -0.00089 0.06464 -0.04056
I7 0.00128 -0.00334 0.00141
I8 -0.00026 -0.00019 -0.00114
I9 0.00060 -0.00040 -0.00282
I10 -0.00024 0.00026 0.00130
I11 0.00184 -0.00022 -0.00224
I12 0.00090 -0.00034 0.00059
I13 0.00386 -0.00635 -0.00453
I14 0.00068 -0.00067 -0.00061
I15 0.00036 0.00025 -0.00021
I16 -0.00097 -0.00182 0.00081
I17 0.00047 -0.00079 -0.00010
I18 -0.00304 -0.00094 0.00298
I19 0.00010 -0.00008 0.00015
I20 0.00067 -0.00033 -0.00047
I21 -0.00081 -0.00152 0.00080
I22 -0.00017 -0.00216 -0.00332
I23 -0.00026 0.00011 0.00135
I24 0.00062 -0.00056 -0.00037
I25 0.00233 -0.00385 0.00493
I26 -0.00069 0.00004 -0.00033
Ho1 -0.00228 -0.00037 -0.00051
Ho2 -0.00001 0.00210 -0.00189
Ra1 0.00731 -0.00496 0.00216
Ra2 0.00023 0.00202 0.00071
Ra3 -0.00125 -0.00036 0.00020
Ra4 -0.00006 0.00001 0.00033

I6 moved by -0.00520 -0.00332 0.01367
In1 -0.02181 -0.05738 0.05134
In2 0.00220 -0.00057 0.00045
In3 -0.00192 0.00092 -0.00041
In4 0.00164 -0.00021 0.00218
I1 0.00002 -0.00030 -0.00033
I2 0.00089 0.00156 0.00005
I3 -0.00053 -0.00069 -0.00092
I4 -0.00047 -0.00031 -0.00079
I5 -0.00116 0.00106 0.00224
I6 0.02794 0.06901 -0.06895
I7 0.00068 -0.00154 0.00081
I8 -0.00020 -0.00015 -0.00105
I9 0.00042 -0.00047 -0.00194
I10 -0.00084 0.00015 0.00099
I11 -0.00464 -0.00078 0.00642
I12 0.00083 -0.00035 0.00063
I13 -0.00164 0.00318 0.00049
I14 0.00020 -0.00058 -0.00041
I15 0.00066 0.00040 0.00016
I16 -0.00090 -0.00181 0.00072
I17 0.00050 -0.00086 0.00094
I18 -0.00546 -0.00349 0.00458
I19 0.00005 -0.00011 0.00021
I20 0.00069 -0.00020 -0.00056
I21 0.00021 -0.00199 0.00047
I22 0.00010 -0.00017 -0.00298
I23 -0.00040 0.00024 0.00160
I24 0.00069 -0.00054 -0.00021
I25 0.00281 -0.00429 0.00326
I26 -0.00073 0.00004 -0.00036
Ho1 0.00067 -0.00181 0.00067
Ho2 -0.00006 0.00169 -0.00272
Ra1 0.00108 -0.00066 0.00283
Ra2 -0.00076 0.00124 0.00178
Ra3 -0.00055 0.00013 -0.00061
Ra4 -0.00022 -0.00039 -0.00054

I6 moved by 0.00520 0.00332 -0.01367
In1 0.01995 0.06308 -0.05292
In2 -0.00077 -0.00192 0.00243
In3 -0.00140 0.00063 0.00104
In4 0.00125 0.00004 0.00066
I1 0.00040 -0.00010 -0.00005
I2 0.00114 0.00148 0.00098
I3 0.00019 -0.00087 0.00033
I4 0.00228 -0.00003 0.00049
I5 0.00019 0.00017 0.00130
I6 -0.02886 -0.07159 0.06880
I7 -0.00011 0.00130 -0.00118
I8 -0.00049 -0.00028 -0.00153
I9 0.00055 0.00002 -0.00317
I10 0.00004 0.00032 0.00168
I11 0.00645 -0.00008 -0.00750
I12 0.00075 -0.00018 0.00016
I13 0.00071 -0.00186 -0.00118
I14 0.00082 -0.00042 -0.00051
I15 0.00059 0.00059 -0.00076
I16 -0.00093 -0.00136 0.00033
I17 0.00059 -0.00059 -0.00126
I18 0.00378 0.00372 -0.00099
I19 0.00018 0.00008 -0.00008
I20 0.00066 -0.00030 -0.00034
I21 -0.00006 0.00183 -0.00034
I22 0.00072 -0.00049 -0.00210
I23 -0.00037 0.00026 0.00107
I24 0.00082 -0.00056 -0.00064
I25 -0.00170 0.00317 -0.00253
I26 -0.00088 0.00021 -0.00031
Ho1 -0.00409 0.00077 -0.00273
Ho2 -0.00051 0.00183 0.00068
Ra1 -0.00099 0.00087 -0.00194
Ra2 0.00045 0.00076 -0.00082
Ra3 -0.00139 -0.00074 0.00156
Ra4 0.00007 0.00022 0.00140

I9 moved by 0.01500 0.00000 -0.00002
In1 -0.00169 0.00112 0.00055
In2 0.00552 -0.00489 0.01862
In3 -0.00212 0.00072 0.00056
In4 0.00128 -0.00043 0.00137
I1 0.00047 -0.00015 -0.00013
I2 0.00100 0.00157 0.00055
I3 -0.00014 -0.00075 -0.00018
I4 0.00086 0.00001 0.00003
I5 -0.00021 0.00055 0.00148
I6 0.00009 0.00030 -0.00137
I7 -0.00050 0.00010 0.00005
I8 0.00100 0.00077 -0.00210
I9 -0.01540 0.00616 -0.01868
I10 -0.00038 0.00027 0.00137
I11 0.00084 -0.00043 -0.00042
I12 0.00066 -0.00016 0.00040
I13 0.00031 -0.00011 -0.00368
I14 0.00162 0.00039 0.00306
I15 0.00328 0.00221 -0.00108
I16 -0.00095 -0.00329 0.00027
I17 0.00072 -0.00082 -0.00026
I18 -0.00066 0.00029 0.00169
I19 0.00030 0.00044 0.00002
I20 0.00089 -0.00009 0.00010
I21 0.00026 -0.00001 0.00004
I22 0.00048 -0.00026 -0.00245
I23 0.00545 -0.00353 0.00185
I24 0.00103 -0.00079 -0.00056
I25 0.00060 -0.00063 0.00029
I26 -0.00090 0.00023 -0.00032
Ho1 -0.00171 -0.00064 -0.00149
Ho2 -0.00127 0.00196 -0.00155
Ra1 0.00088 -0.00014 0.00023
Ra2 -0.00010 0.00047 0.00082
Ra3 -0.00088 -0.00014 0.00059
Ra4 -0.00061 -0.00034 0.00036

I9 moved by -0.01500 0.00000 0.00002
In1 -0.00117 0.00116 0.00008
In2 -0.00380 0.00230 -0.01541
In3 -0.00120 0.00082 0.00006
In4 0.00160 0.00026 0.00148
I1 -0.00004 -0.00025 -0.00025
I2 0.00102 0.00147 0.00048
I3 -0.00021 -0.00081 -0.00042
I4 0.00094 -0.00034 -0.00034
I5 -0.00078 0.00068 0.00207
I6 0.00000 0.00052 -0.00121
I7 0.00105 -0.00031 -0.00041
I8 -0.00172 -0.00123 -0.00044
I9 0.01623 -0.00663 0.01325
I10 -0.00043 0.00020 0.00130
I11 0.00082 -0.00043 -0.00043
I12 0.00092 -0.00036 0.00039
I13 -0.00127 0.00144 0.00301
I14 -0.00061 -0.00140 -0.00400
I15 -0.00196 -0.00117 0.00044
I16 -0.00088 0.00013 0.00077
I17 0.00037 -0.00063 -0.00005
I18 -0.00088 0.00004 0.00184
I19 -0.00007 -0.00048 0.00011
I20 0.00047 -0.00040 -0.00100
I21 -0.00013 -0.00018 0.00010
I22 0.00034 -0.00041 -0.00265
I23 -0.00636 0.00413 0.00079
I24 0.00047 -0.00030 -0.00030
I25 0.00058 -0.00055 0.00050
I26 -0.00071 0.00003 -0.00035
Ho1 -0.00169 -0.00042 -0.00054
Ho2 0.00070 0.00155 -0.00048
Ra1 -0.00081 0.00034 0.00062
Ra2 -0.00020 0.00153 0.00013
Ra3 -0.00106 -0.00046 0.00036
Ra4 0.00045 0.00017 0.00049

I9 moved by -0.00665 0.01344 0.00001
In1 -0.00136 0.00090 0.00035
In2 -0.00469 0.00643 -0.02686
In3 -0.00193 0.00033 0.00065
In4 0.00131 -0.00066 0.00167
I1 0.00029 -0.00019 0.00003
I2 0.00105 0.00156 0.00037
I3 -0.00017 -0.00078 -0.00043
I4 0.00108 -0.00017 -0.00046
I5 -0.00069 0.00072 0.00198
I6 0.00005 0.00065 -0.00144
I7 0.00114 0.00220 -0.00366
I8 0.00022 0.00029 -0.00120
I9 0.01323 -0.02137 0.02596
I10 -0.00037 0.00024 0.00126
I11 0.00084 -0.00046 -0.00052
I12 0.00087 -0.00006 0.00025
I13 -0.00176 0.00068 0.00269
I14 0.00098 -0.00108 -0.00095
I15 0.00035 0.00030 -0.00019
I16 -0.00171 0.00390 0.00127
I17 0.00042 -0.00064 -0.00003
I18 -0.00075 0.00019 0.00181
I19 0.00070 0.00288 -0.00008
I20 0.00038 0.00010 -0.00092
I21 -0.00005 -0.00013 0.00011
I22 0.00043 -0.00025 -0.00264
I23 -0.00618 0.00396 0.00083
I24 0.00049 -0.00050 -0.00046
I25 0.00054 -0.00051 0.00042
I26 -0.00079 0.00018 -0.00029
Ho1 -0.00176 -0.00050 -0.00035
Ho2 -0.00044 0.00039 -0.00087
Ra1 -0.00036 -0.00007 0.00032
Ra2 -0.00085 0.00165 0.00070
Ra3 -0.00093 -0.00035 0.00058
Ra4 0.00044 0.00017 0.00017

I9 moved by 0.00665 -0.01344 -0.00001
In1 -0.00150 0.00138 0.00028
In2 0.00629 -0.00924 0.02973
In3 -0.00138 0.00122 0.00000
In4 0.00158 0.00050 0.00118
I1 0.00013 -0.00022 -0.00041
I2 0.00098 0.00149 0.00066
I3 -0.00017 -0.00078 -0.00017
I4 0.00072 -0.00016 0.00016
I5 -0.00029 0.00051 0.00157
I6 0.00004 0.00018 -0.00114
I7 -0.00057 -0.00236 0.00325
I8 -0.00091 -0.00072 -0.00138
I9 -0.01232 0.02119 -0.03104
I10 -0.00044 0.00023 0.00141
I11 0.00082 -0.00040 -0.00033
I12 0.00071 -0.00047 0.00053
I13 0.00079 0.00066 -0.00333
I14 0.00005 0.00008 0.00006
I15 0.00088 0.00069 -0.00042
I16 -0.00007 -0.00727 -0.00027
I17 0.00067 -0.00081 -0.00028
I18 -0.00079 0.00013 0.00173
I19 -0.00044 -0.00282 0.00022
I20 0.00098 -0.00060 0.00002
I21 0.00018 -0.00007 0.00003
I22 0.00039 -0.00042 -0.00245
I23 0.00525 -0.00339 0.00181
I24 0.00101 -0.00059 -0.00040
I25 0.00063 -0.00067 0.00037
I26 -0.00082 0.00008 -0.00038
Ho1 -0.00164 -0.00055 -0.00168
Ho2 -0.00011 0.00315 -0.00115
Ra1 0.00044 0.00027 0.00053
Ra2 0.00055 0.00036 0.00025
Ra3 -0.00100 -0.00025 0.00038
Ra4 -0.00061 -0.00034 0.00069

I9 moved by -0.00520 -0.00332 0.01367
In1 -0.00075 0.00072 -0.00132
In2 0.01571 -0.02179 0.09452
In3 -0.00179 0.00085 0.00196
In4 0.00152 0.00059 -0.00014
I1 0.00006 -0.00015 0.00003
I2 0.00098 0.00128 0.00100
I3 -0.00001 -0.00081 0.00025
I4 0.00070 -0.00010 0.00046
I5 -0.00142 0.00108 0.00346
I6 -0.00026 0.00054 -0.00068
I7 0.00017 -0.00240 0.00344
I8 -0.00182 -0.00115 -0.00119
I9 -0.00950 0.02338 -0.10945
I10 -0.00043 0.00033 0.00163
I11 0.00058 -0.00014 0.00009
I12 0.00075 -0.00011 0.00006
I13 -0.00287 0.00170 0.00663
I14 0.00092 -0.00063 0.00127
I15 -0.00141 -0.00044 -0.00050
I16 -0.00130 -0.00186 -0.00003
I17 0.00056 -0.00079 -0.00028
I18 -0.00087 0.00008 0.00119
I19 0.00021 -0.00090 -0.00066
I20 0.00135 -0.00046 0.00139
I21 -0.00014 0.00010 0.00047
I22 0.00046 -0.00045 -0.00185
I23 -0.00064 0.00043 0.00089
I24 0.00092 -0.00056 -0.00084
I25 0.00060 -0.00056 0.00098
I26 -0.00091 0.00012 -0.00003
Ho1 -0.00151 -0.00058 -0.00277
Ho2 0.00061 0.00256 -0.00009
Ra1 -0.00060 -0.00113 -0.00038
Ra2 0.00132 0.00198 0.00001
Ra3 -0.00080 -0.00023 -0.00006
Ra4 -0.00037 -0.00050 0.00057

I9 moved by 0.00520 0.00332 -0.01367
In1 -0.00212 0.00157 0.00196
In2 -0.01571 0.02032 -0.09659
In3 -0.00152 0.00070 -0.00131
In4 0.00137 -0.00075 0.00299
I1 0.00036 -0.00026 -0.00041
I2 0.00105 0.00176 0.00003
I3 -0.00033 -0.00075 -0.00085
I4 0.00110 -0.00024 -0.00075
I5 0.00040 0.00017 0.00012
I6 0.00035 0.00028 -0.00190
I7 0.00037 0.00230 -0.00390
I8 0.00108 0.00068 -0.00139
I9 0.01182 -0.02489 0.10947
I10 -0.00037 0.00014 0.00103
I11 0.00108 -0.00072 -0.00094
I12 0.00082 -0.00041 0.00072
I13 0.00202 -0.00043 -0.00748
I14 0.00008 -0.00037 -0.00221
I15 0.00270 0.00146 -0.00011
I16 -0.00053 -0.00127 0.00107
I17 0.00053 -0.00066 -0.00004
I18 -0.00067 0.00024 0.00236
I19 0.00001 0.00084 0.00080
I20 0.00004 -0.00003 -0.00227
I21 0.00028 -0.00029 -0.00033
I22 0.00036 -0.00022 -0.00325
I23 -0.00009 0.00005 0.00177
I24 0.00058 -0.00053 -0.00002
I25 0.00057 -0.00062 -0.00019
I26 -0.00070 0.00014 -0.00064
Ho1 -0.00190 -0.00048 0.00073
Ho2 -0.00117 0.00097 -0.00194
Ra1 0.00068 0.00134 0.00123
Ra2 -0.00164 0.00002 0.00093
Ra3 -0.00113 -0.00038 0.00103
Ra4 0.00022 0.00033 0.00031

I10 moved by 0.01500 0.00000 -0.00002
In1 -0.00285 0.00194 0.00237
In2 0.00058 -0.00167 0.00144
In3 -0.00192 0.00078 0.00035
In4 -0.00086 0.00201 0.00264
I1 0.00052 -0.00121 -0.00080
I2 0.00776 0.00520 0.00057
I3 -0.00099 -0.00358 0.00022
I4 0.00427 -0.00334 -0.00467
I5 0.00059 0.00009 0.00515
I6 0.00083 0.00062 -0.00142
I7 0.00039 0.00006 -0.00033
I8 -0.00017 -0.00025 -0.00128
I9 0.00051 -0.00017 -0.00256
I10 -0.07558 0.02688 -0.00905
I11 0.00609 -0.00363 -0.00025
I12 0.00079 -0.00026 0.00037
I13 -0.00018 0.00108 -0.00029
I14 0.00022 -0.00002 -0.00007
I15 0.00044 0.00044 -0.00042
I16 -0.00081 -0.00152 0.00073
I17 0.00053 -0.00079 0.00036
I18 -0.00105 -0.00012 0.00617
I19 0.00019 0.00000 0.00005
I20 0.00325 -0.00040 -0.00296
I21 0.00008 -0.00043 -0.00021
I22 0.00633 -0.00427 -0.00140
I23 -0.00017 0.00008 0.00174
I24 0.00069 -0.00047 -0.00046
I25 0.00141 -0.00040 0.00000
I26 -0.00032 -0.00032 -0.00064
Ho1 0.04629 -0.01771 0.00641
Ho2 0.00027 0.00171 -0.00237
Ra1 0.00197 -0.00136 -0.00011
Ra2 0.00313 0.00059 0.00070
Ra3 -0.00112 0.00063 -0.00008
Ra4 -0.00109 -0.00019 0.00016

I10 moved by -0.01500 0.00000 0.00002
In1 -0.00001 0.00032 -0.00176
In2 0.00085 -0.00084 0.00143
In3 -0.00140 0.00077 0.00030
In4 0.00375 -0.00215 0.00024
I1 -0.00011 0.00081 0.00041
I2 -0.00589 -0.00224 0.00045
I3 0.00067 0.00200 -0.00082
I4 -0.00251 0.00304 0.00444
I5 -0.00156 0.00114 -0.00162
I6 -0.00073 0.00021 -0.00115
I7 0.00016 -0.00026 -0.00005
I8 -0.00052 -0.00018 -0.00130
I9 0.00046 -0.00028 -0.00254
I10 0.07770 -0.02761 0.01239
I11 -0.00449 0.00280 -0.00060
I12 0.00079 -0.00026 0.00042
I13 -0.00078 0.00025 -0.00038
I14 0.00081 -0.00098 -0.00084
I15 0.00080 0.00056 -0.00019
I16 -0.00102 -0.00164 0.00031
I17 0.00056 -0.00067 -0.00068
I18 -0.00052 0.00045 -0.00267
I19 0.00004 -0.00003 0.00008
I20 -0.00184 -0.00009 0.00198
I21 0.00006 0.00026 0.00035
I22 -0.00533 0.00346 -0.00366
I23 -0.00059 0.00042 0.00093
I24 0.00082 -0.00062 -0.00040
I25 -0.00024 -0.00077 0.00079
I26 -0.00128 0.00057 -0.00003
Ho1 -0.05249 0.01805 -0.00919
Ho2 -0.00083 0.00181 0.00036
Ra1 -0.00187 0.00156 0.00095
Ra2 -0.00353 0.00135 0.00035
Ra3 -0.00081 -0.00124 0.00103
Ra4 0.00093 0.00002 0.00071

I10 moved by -0.00665 0.01344 0.00001
In1 -0.00137 0.00004 -0.00147
In2 0.00057 -0.00149 0.00111
In3 -0.00148 0.00069 0.00017
In4 0.00386 -0.00209 0.00007
I1 -0.00059 0.00201 0.00117
I2 0.00162 -0.00078 0.00100
I3 -0.00265 0.00571 -0.00264
I4 -0.00321 0.00170 0.00391
I5 -0.00121 0.00030 -0.00054
I6 -0.00007 0.00041 -0.00120
I7 0.00058 -0.00010 -0.00031
I8 -0.00046 -0.00017 -0.00129
I9 0.00050 -0.00023 -0.00244
I10 0.05890 -0.04319 0.00338
I11 -0.00281 0.00219 -0.00050
I12 0.00080 -0.00026 0.00046
I13 0.00002 0.00132 -0.00005
I14 0.00042 -0.00020 -0.00018
I15 0.00066 0.00061 -0.00043
I16 -0.00103 -0.00165 0.00030
I17 0.00053 -0.00070 -0.00050
I18 -0.00085 -0.00051 -0.00153
I19 0.00006 -0.00001 0.00009
I20 -0.00070 -0.00024 0.00083
I21 0.00041 0.00131 0.00045
I22 -0.00521 0.00336 -0.00363
I23 -0.00055 0.00040 0.00113
I24 0.00079 -0.00059 -0.00038
I25 0.00042 -0.00066 0.00051
I26 -0.00120 0.00069 0.00000
Ho1 -0.04243 0.01966 -0.00782
Ho2 -0.00067 0.00187 0.00002
Ra1 -0.00103 0.01022 0.00634
Ra2 -0.00274 0.00153 0.00194
Ra3 -0.00049 -0.00112 0.00161
Ra4 0.00064 -0.00005 0.00049

I10 moved by 0.00665 -0.01344 -0.00001
In1 -0.00146 0.00225 0.00211
In2 0.00086 -0.00103 0.00176
In3 -0.00183 0.00085 0.00048
In4 -0.00101 0.00193 0.00281
I1 0.00102 -0.00248 -0.00161
I2 0.00046 0.00384 0.00004
I3 0.00224 -0.00712 0.00200
I4 0.00496 -0.00202 -0.00416
I5 0.00025 0.00092 0.00409
I6 0.00015 0.00041 -0.00138
I7 -0.00003 -0.00010 -0.00008
I8 -0.00023 -0.00027 -0.00129
I9 0.00047 -0.00021 -0.00266
I10 -0.05790 0.04284 -0.00051
I11 0.00446 -0.00303 -0.00034
I12 0.00078 -0.00026 0.00033
I13 -0.00097 0.00001 -0.00062
I14 0.00061 -0.00080 -0.00074
I15 0.00059 0.00039 -0.00017
I16 -0.00080 -0.00151 0.00074
I17 0.00056 -0.00075 0.00019
I18 -0.00071 0.00086 0.00502
I19 0.00017 -0.00002 0.00004
I20 0.00206 -0.00024 -0.00175
I21 -0.00029 -0.00154 -0.00031
I22 0.00623 -0.00415 -0.00142
I23 -0.00021 0.00010 0.00154
I24 0.00072 -0.00050 -0.00048
I25 0.00075 -0.00053 0.00028
I26 -0.00040 -0.00044 -0.00067
Ho1 0.03703 -0.02024 0.00528
Ho2 0.00011 0.00166 -0.00203
Ra1 0.00120 -0.00966 -0.00518
Ra2 0.00242 0.00044 -0.00098
Ra3 -0.00145 0.00052 -0.00064
Ra4 -0.00081 -0.00012 0.00037

I10 moved by -0.00520 -0.00332 0.01367
In1 -0.00084 0.00114 0.00120
In2 0.00086 -0.00103 0.00081
In3 -0.00143 0.00074 -0.00044
In4 0.00250 -0.00083 0.00130
I1 -0.00004 0.00077 0.00060
I2 -0.00139 0.00119 -0.00100
I3 0.00143 -0.00320 -0.00048
I4 -0.00363 0.00310 0.00186
I5 0.00222 0.00002 0.00382
I6 -0.00015 0.00042 -0.00152
I7 -0.00012 -0.00013 0.00005
I8 -0.00038 -0.00010 -0.00108
I9 0.00050 -0.00030 -0.00228
I10 0.01019 -0.00433 -0.02091
I11 0.00060 -0.00043 -0.00026
I12 0.00082 -0.00020 0.00064
I13 -0.00056 0.00049 -0.00007
I14 0.00043 -0.00049 -0.00037
I15 0.00082 0.00034 0.00032
I16 -0.00072 -0.00147 0.00096
I17 0.00053 -0.00081 0.00062
I18 0.00138 -0.00019 0.01096
I19 -0.00004 -0.00009 0.00020
I20 -0.00200 -0.00018 0.00225
I21 -0.00014 -0.00071 -0.00010
I22 -0.00039 0.00018 -0.00311
I23 -0.00025 -0.00003 0.00193
I24 0.00049 -0.00047 -0.00016
I25 0.00050 -0.00052 0.00012
I26 -0.00111 0.00028 -0.00011
Ho1 -0.00776 0.00004 0.00210
Ho2 -0.00006 0.00169 -0.00284
Ra1 -0.00034 0.00363 0.00449
Ra2 -0.00081 0.00169 0.00132
Ra3 -0.00103 -0.00006 -0.00038
Ra4 -0.00007 -0.00019 -0.00037

I10 moved by 0.00520 0.00332 -0.01367
In1 -0.00202 0.00115 -0.00054
In2 0.00058 -0.00147 0.00206
In3 -0.00189 0.00081 0.00108
In4 0.00038 0.00066 0.00157
I1 0.00047 -0.00120 -0.00100
I2 0.00344 0.00187 0.00201
I3 -0.00177 0.00161 -0.00010
I4 0.00536 -0.00338 -0.00213
I5 -0.00325 0.00122 -0.00030
I6 0.00024 0.00040 -0.00106
I7 0.00066 -0.00007 -0.00043
I8 -0.00031 -0.00033 -0.00150
I9 0.00047 -0.00014 -0.00283
I10 -0.01125 0.00497 0.02325
I11 0.00110 -0.00046 -0.00059
I12 0.00076 -0.00033 0.00015
I13 -0.00039 0.00083 -0.00060
I14 0.00059 -0.00052 -0.00054
I15 0.00043 0.00066 -0.00092
I16 -0.00111 -0.00169 0.00008
I17 0.00056 -0.00064 -0.00092
I18 -0.00284 0.00051 -0.00718
I19 0.00027 0.00006 -0.00007
I20 0.00346 -0.00031 -0.00326
I21 0.00027 0.00050 0.00023
I22 0.00121 -0.00085 -0.00199
I23 -0.00052 0.00053 0.00074
I24 0.00101 -0.00062 -0.00070
I25 0.00068 -0.00066 0.00067
I26 -0.00050 -0.00003 -0.00056
Ho1 0.00461 -0.00120 -0.00415
Ho2 -0.00050 0.00182 0.00081
Ra1 0.00045 -0.00338 -0.00363
Ra2 0.00035 0.00021 -0.00017
Ra3 -0.00091 -0.00054 0.00133
Ra4 -0.00008 0.00002 0.00123

I11 moved by 0.01500 0.00000 -0.00002
In1 0.00916 -0.00989 -0.01681
In2 0.00011 -0.00108 0.00191
In3 -0.00142 0.00064 0.00047
In4 0.00133 -0.00008 0.00181
I1 0.00014 -0.00008 -0.00030
I2 0.00094 -0.00135 0.00175
I3 0.00870 0.00312 0.00147
I4 0.00197 -0.00043 0.00257
I5 0.00297 -0.00173 -0.00209
I6 0.00271 0.00058 -0.00631
I7 0.00036 -0.00015 -0.00017
I8 -0.00040 -0.00019 -0.00134
I9 0.00049 -0.00021 -0.00282
I10 0.00493 -0.00121 0.00272
I11 -0.06459 0.02968 0.00913
I12 0.00073 -0.00026 0.00028
I13 -0.00016 0.00044 -0.00061
I14 0.00070 -0.00053 -0.00044
I15 0.00060 0.00051 -0.00046
I16 -0.00092 -0.00146 0.00029
I17 0.00008 -0.00090 0.00150
I18 -0.00027 0.00033 0.00176
I19 0.00013 0.00002 0.00003
I20 0.00287 0.00135 0.00109
I21 0.00040 -0.00087 -0.00079
I22 0.00056 -0.00064 -0.00232
I23 -0.00044 0.00033 0.00110
I24 0.00078 -0.00058 -0.00040
I25 0.00878 -0.00502 -0.00197
I26 -0.00083 0.00018 -0.00037
Ho1 0.02380 -0.01295 0.00733
Ho2 -0.00035 0.00173 -0.00056
Ra1 -0.00271 -0.00088 -0.00003
Ra2 -0.00049 0.00226 -0.00034
Ra3 -0.00099 -0.00108 0.00160
Ra4 0.00038 0.00037 0.00139

I11 moved by -0.01500 0.00000 0.00002
In1 -0.01213 0.01261 0.01808
In2 0.00132 -0.00143 0.00096
In3 -0.00189 0.00090 0.00017
In4 0.00157 -0.00010 0.00106
I1 0.00028 -0.00033 -0.00008
I2 0.00107 0.00438 -0.00071
I3 -0.00882 -0.00458 -0.00203
I4 -0.00017 0.00009 -0.00284
I5 -0.00384 0.00289 0.00555
I6 -0.00261 0.00022 0.00377
I7 0.00019 -0.00005 -0.00021
I8 -0.00030 -0.00024 -0.00124
I9 0.00048 -0.00023 -0.00228
I10 -0.00566 0.00167 -0.00005
I11 0.06460 -0.03003 -0.01114
I12 0.00085 -0.00026 0.00051
I13 -0.00079 0.00088 -0.00005
I14 0.00033 -0.00047 -0.00047
I15 0.00065 0.00049 -0.00015
I16 -0.00091 -0.00170 0.00075
I17 0.00103 -0.00057 -0.00176
I18 -0.00127 -0.00001 0.00178
I19 0.00010 -0.00005 0.00011
I20 -0.00157 -0.00189 -0.00205
I21 -0.00025 0.00064 0.00091
I22 0.00025 -0.00003 -0.00278
I23 -0.00033 0.00017 0.00157
I24 0.00073 -0.00052 -0.00046
I25 -0.00776 0.00394 0.00279
I26 -0.00078 0.00008 -0.00030
Ho1 -0.02568 0.01096 -0.00884
Ho2 -0.00020 0.00178 -0.00148
Ra1 0.00279 0.00110 0.00086
Ra2 0.00017 -0.00025 0.00128
Ra3 -0.00093 0.00047 -0.00065
Ra4 -0.00052 -0.00055 -0.00053

I11 moved by -0.00665 0.01344 0.00001
In1 -0.01735 0.02009 0.02871
In2 0.00122 -0.00165 0.00073
In3 -0.00199 0.00092 0.00008
In4 0.00132 -0.00058 0.00119
I1 0.00074 0.00075 -0.00032
I2 -0.00099 0.00726 -0.00208
I3 -0.00210 -0.00308 -0.00092
I4 0.00003 -0.00037 -0.00250
I5 -0.00492 0.00312 0.00601
I6 -0.00108 0.00014 0.00056
I7 0.00018 -0.00002 -0.00017
I8 -0.00022 -0.00026 -0.00120
I9 0.00048 -0.00026 -0.00215
I10 -0.00561 0.00204 -0.00007
I11 0.05589 -0.04532 -0.02622
I12 0.00088 -0.00027 0.00052
I13 -0.00083 0.00097 0.00004
I14 0.00038 -0.00038 -0.00039
I15 0.00069 0.00053 -0.00006
I16 -0.00094 -0.00170 0.00076
I17 0.00056 -0.00093 -0.00240
I18 -0.00123 0.00010 0.00198
I19 0.00013 -0.00004 0.00009
I20 0.00138 -0.00010 -0.00027
I21 -0.00077 0.00444 0.00439
I22 0.00015 -0.00015 -0.00281
I23 -0.00035 0.00019 0.00164
I24 0.00074 -0.00053 -0.00037
I25 -0.00752 0.00311 0.00310
I26 -0.00080 0.00005 -0.00037
Ho1 -0.01973 0.00925 -0.00631
Ho2 -0.00018 0.00172 -0.00196
Ra1 0.00218 0.00144 0.00022
Ra2 0.00101 -0.00076 0.00147
Ra3 -0.00062 0.00107 -0.00017
Ra4 -0.00073 -0.00079 -0.00070

I11 moved by 0.00665 -0.01344 -0.00001
In1 0.01377 -0.01725 -0.02660
In2 0.00021 -0.00087 0.00214
In3 -0.00132 0.00062 0.00056
In4 0.00157 0.00041 0.00167
I1 -0.00031 -0.00112 -0.00007
I2 0.00308 -0.00436 0.00317
I3 0.00170 0.00152 0.00031
I4 0.00176 0.00005 0.00221
I5 0.00408 -0.00194 -0.00256
I6 0.00120 0.00067 -0.00316
I7 0.00037 -0.00018 -0.00021
I8 -0.00047 -0.00017 -0.00138
I9 0.00048 -0.00019 -0.00296
I10 0.00485 -0.00161 0.00275
I11 -0.05489 0.04440 0.02348
I12 0.00070 -0.00025 0.00026
I13 -0.00012 0.00035 -0.00071
I14 0.00065 -0.00062 -0.00052
I15 0.00056 0.00047 -0.00054
I16 -0.00089 -0.00146 0.00028
I17 0.00054 -0.00054 0.00213
I18 -0.00031 0.00023 0.00156
I19 0.00010 0.00001 0.00005
I20 -0.00001 -0.00038 -0.00063
I21 0.00092 -0.00459 -0.00419
I22 0.00067 -0.00052 -0.00229
I23 -0.00042 0.00031 0.00102
I24 0.00077 -0.00057 -0.00049
I25 0.00851 -0.00422 -0.00227
I26 -0.00082 0.00021 -0.00030
Ho1 0.01759 -0.01072 0.00465
Ho2 -0.00037 0.00179 -0.00009
Ra1 -0.00211 -0.00123 0.00063
Ra2 -0.00132 0.00276 -0.00054
Ra3 -0.00129 -0.00168 0.00111
Ra4 0.00058 0.00062 0.00157

I11 moved by -0.00520 -0.00332 0.01367
In1 -0.02261 0.02576 0.04006
In2 0.00122 -0.00125 0.00047
In3 -0.00180 0.00094 -0.00025
In4 0.00182 -0.00043 0.00234
I1 -0.00014 -0.00088 -0.00024
I2 0.00160 0.00109 -0.00032
I3 -0.00398 -0.00194 -0.00234
I4 0.00284 -0.00084 0.00089
I5 -0.00540 0.00352 0.00531
I6 -0.00492 0.00027 0.00607
I7 0.00012 -0.00013 -0.00010
I8 -0.00030 -0.00016 -0.00110
I9 0.00049 -0.00031 -0.00203
I10 -0.00139 0.00045 0.00127
I11 0.02639 -0.02447 -0.06412
I12 0.00088 -0.00026 0.00062
I13 -0.00081 0.00085 0.00003
I14 0.00039 -0.00043 -0.00035
I15 0.00076 0.00054 0.00021
I16 -0.00091 -0.00177 0.00092
I17 0.00236 -0.00286 0.01000
I18 -0.00133 -0.00012 0.00269
I19 -0.00001 -0.00008 0.00018
I20 0.00123 0.00013 -0.00060
I21 -0.00084 0.00235 0.00194
I22 0.00043 -0.00009 -0.00307
I23 -0.00041 0.00023 0.00163
I24 0.00069 -0.00060 0.00001
I25 -0.00176 0.00108 0.00064
I26 -0.00086 0.00017 -0.00039
Ho1 0.00438 -0.00293 0.00367
Ho2 0.00012 0.00173 -0.00290
Ra1 0.00167 -0.00016 0.00113
Ra2 0.00030 0.00057 0.00050
Ra3 0.00019 0.00078 -0.00148
Ra4 -0.00039 -0.00077 -0.00122

I11 moved by 0.00520 0.00332 -0.01367
In1 0.01875 -0.02198 -0.03796
In2 0.00022 -0.00126 0.00241
In3 -0.00150 0.00060 0.00089
In4 0.00106 0.00026 0.00051
I1 0.00057 0.00049 -0.00014
I2 0.00041 0.00198 0.00132
I3 0.00362 0.00036 0.00177
I4 -0.00100 0.00049 -0.00115
I5 0.00456 -0.00237 -0.00183
I6 0.00488 0.00051 -0.00845
I7 0.00043 -0.00007 -0.00028
I8 -0.00039 -0.00028 -0.00148
I9 0.00048 -0.00013 -0.00307
I10 0.00053 0.00004 0.00139
I11 -0.02349 0.02196 0.06202
I12 0.00070 -0.00026 0.00017
I13 -0.00014 0.00048 -0.00070
I14 0.00064 -0.00057 -0.00056
I15 0.00049 0.00046 -0.00082
I16 -0.00092 -0.00139 0.00012
I17 -0.00136 0.00149 -0.01063
I18 -0.00022 0.00045 0.00084
I19 0.00024 0.00005 -0.00005
I20 0.00013 -0.00062 -0.00030
I21 0.00097 -0.00252 -0.00178
I22 0.00039 -0.00058 -0.00203
I23 -0.00035 0.00027 0.00103
I24 0.00081 -0.00050 -0.00087
I25 0.00291 -0.00225 0.00014
I26 -0.00075 0.00009 -0.00027
Ho1 -0.00789 0.00198 -0.00582
Ho2 -0.00068 0.00179 0.00089
Ra1 -0.00158 0.00037 -0.00025
Ra2 -0.00060 0.00143 0.00048
Ra3 -0.00213 -0.00140 0.00244
Ra4 0.00024 0.00062 0.00209

I12 moved by 0.01500 0.00000 -0.00002
In1 -0.00155 0.00107 -0.00006
In2 0.00057 -0.00138 0.00169
In3 0.03695 -0.03530 0.02913
In4 0.00075 -0.00025 0.00156
I1 0.00060 0.00000 -0.00013
I2 0.00105 0.00153 0.00062
I3 -0.00013 -0.00072 -0.00026
I4 0.00086 -0.00012 -0.00013
I5 -0.00074 0.00073 0.00178
I6 0.00010 0.00031 -0.00125
I7 0.00034 -0.00010 -0.00026
I8 0.00342 -0.00087 0.00364
I9 0.00035 -0.00019 -0.00263
I10 -0.00040 0.00024 0.00137
I11 0.00077 -0.00036 -0.00034
I12 -0.05576 0.03874 -0.03527
I13 -0.00024 0.00062 -0.00028
I14 0.00073 -0.00040 -0.00059
I15 0.00109 -0.00322 0.00028
I16 0.00402 0.00127 0.00042
I17 0.00076 -0.00081 -0.00032
I18 -0.00027 -0.00032 0.00147
I19 0.00011 0.00061 0.00006
I20 0.00071 -0.00025 -0.00049
I21 0.00020 -0.00003 0.00022
I22 0.00051 -0.00033 -0.00258
I23 -0.00036 0.00003 0.00132
I24 0.00766 -0.00578 -0.00123
I25 0.00066 -0.00063 0.00048
I26 -0.00047 0.00015 -0.00141
Ho1 -0.00170 -0.00062 -0.00126
Ho2 -0.00141 0.00319 -0.00178
Ra1 -0.00013 -0.00003 0.00054
Ra2 -0.00018 0.00145 0.00023
Ra3 -0.00121 -0.00090 0.00100
Ra4 0.00236 0.00264 0.00455

I12 moved by -0.01500 0.00000 0.00002
In1 -0.00131 0.00121 0.00071
In2 0.00088 -0.00113 0.00117
In3 -0.03938 0.03529 -0.02735
In4 0.00214 0.00008 0.00131
I1 -0.00018 -0.00040 -0.00026
I2 0.00098 0.00151 0.00041
I3 -0.00021 -0.00084 -0.00034
I4 0.00095 -0.00022 -0.00017
I5 -0.00024 0.00050 0.00176
I6 -0.00001 0.00051 -0.00133
I7 0.00020 -0.00010 -0.00012
I8 -0.00404 0.00044 -0.00611
I9 0.00061 -0.00025 -0.00247
I10 -0.00040 0.00023 0.00130
I11 0.00089 -0.00051 -0.00052
I12 0.05648 -0.03757 0.03490
I13 -0.00073 0.00071 -0.00039
I14 0.00030 -0.00059 -0.00033
I15 0.00018 0.00426 -0.00089
I16 -0.00601 -0.00454 0.00064
I17 0.00033 -0.00066 0.00002
I18 -0.00127 0.00065 0.00207
I19 0.00012 -0.00061 0.00006
I20 0.00064 -0.00024 -0.00042
I21 -0.00007 -0.00017 -0.00008
I22 0.00032 -0.00034 -0.00252
I23 -0.00040 0.00046 0.00135
I24 -0.00603 0.00459 0.00033
I25 0.00051 -0.00055 0.00031
I26 -0.00114 0.00011 0.00074
Ho1 -0.00170 -0.00044 -0.00076
Ho2 0.00083 0.00034 -0.00026
Ra1 0.00021 0.00024 0.00033
Ra2 -0.00013 0.00055 0.00073
Ra3 -0.00074 0.00030 -0.00005
Ra4 -0.00257 -0.00282 -0.00372

I12 moved by -0.00665 0.01344 0.00001
In1 -0.00131 0.00115 0.00058
In2 0.00081 -0.00157 0.00095
In3 -0.04639 0.04700 -0.03322
In4 0.00178 0.00012 0.00123
I1 -0.00009 -0.00038 -0.00027
I2 0.00101 0.00153 0.00049
I3 -0.00019 -0.00081 -0.00034
I4 0.00096 -0.00016 -0.00005
I5 0.00029 0.00072 0.00206
I6 -0.00001 0.00052 -0.00139
I7 0.00022 0.00004 -0.00022
I8 -0.00210 -0.00046 -0.00355
I9 0.00063 0.00002 -0.00228
I10 -0.00041 0.00023 0.00138
I11 0.00086 -0.00047 -0.00047
I12 0.05855 -0.06394 0.03534
I13 -0.00091 0.00095 -0.00043
I14 0.00052 -0.00051 -0.00035
I15 -0.00137 0.00758 -0.00179
I16 -0.00118 -0.00202 0.00037
I17 0.00021 -0.00002 -0.00040
I18 -0.00138 0.00073 0.00219
I19 -0.00072 0.00319 -0.00298
I20 0.00023 -0.00021 -0.00012
I21 -0.00002 -0.00012 0.00002
I22 0.00037 -0.00035 -0.00256
I23 -0.00055 0.00109 0.00106
I24 -0.00716 0.00467 0.00014
I25 0.00050 -0.00055 0.00032
I26 -0.00102 -0.00031 0.00012
Ho1 -0.00172 -0.00057 -0.00119
Ho2 0.00152 -0.00086 0.00032
Ra1 0.00030 0.00042 0.00024
Ra2 -0.00019 0.00042 0.00052
Ra3 -0.00187 0.00005 0.00055
Ra4 -0.00016 0.00288 0.00375

I12 moved by 0.00665 -0.01344 -0.00001
In1 -0.00155 0.00114 0.00005
In2 0.00064 -0.00094 0.00192
In3 0.04562 -0.04764 0.03603
In4 0.00111 -0.00028 0.00164
I1 0.00051 -0.00002 -0.00011
I2 0.00102 0.00152 0.00054
I3 -0.00015 -0.00075 -0.00026
I4 0.00084 -0.00017 -0.00025
I5 -0.00126 0.00051 0.00149
I6 0.00010 0.00030 -0.00119
I7 0.00033 -0.00024 -0.00016
I8 0.00143 0.00005 0.00099
I9 0.00034 -0.00046 -0.00283
I10 -0.00040 0.00024 0.00128
I11 0.00080 -0.00039 -0.00038
I12 -0.05971 0.06542 -0.03686
I13 -0.00006 0.00038 -0.00025
I14 0.00050 -0.00049 -0.00057
I15 0.00255 -0.00636 0.00115
I16 -0.00062 -0.00112 0.00067
I17 0.00088 -0.00144 0.00008
I18 -0.00015 -0.00041 0.00134
I19 0.00095 -0.00334 0.00320
I20 0.00112 -0.00029 -0.00079
I21 0.00016 -0.00008 0.00011
I22 0.00046 -0.00032 -0.00254
I23 -0.00022 -0.00059 0.00161
I24 0.00887 -0.00586 -0.00105
I25 0.00067 -0.00063 0.00046
I26 -0.00058 0.00056 -0.00080
Ho1 -0.00168 -0.00049 -0.00084
Ho2 -0.00210 0.00439 -0.00237
Ra1 -0.00022 -0.00021 0.00062
Ra2 -0.00012 0.00158 0.00043
Ra3 -0.00006 -0.00067 0.00041
Ra4 0.00005 -0.00291 -0.00272

I12 moved by -0.00520 -0.00332 0.01367
In1 -0.00148 0.00127 -0.00032
In2 0.00098 -0.00120 0.00213
In3 0.01868 -0.01953 0.01977
In4 0.00238 -0.00073 0.00061
I1 0.00022 -0.00017 -0.00013
I2 0.00109 0.00154 0.00075
I3 -0.00016 -0.00094 -0.00003
I4 0.00093 -0.00019 0.00008
I5 -0.00034 0.00072 0.00209
I6 0.00000 0.00021 -0.00112
I7 0.00024 -0.00015 -0.00033
I8 0.00257 -0.00039 -0.00002
I9 0.00051 -0.00043 -0.00294
I10 -0.00042 0.00029 0.00155
I11 0.00074 -0.00038 -0.00026
I12 -0.02045 0.01919 -0.03156
I13 -0.00051 0.00062 -0.00017
I14 0.00017 -0.00055 -0.00050
I15 0.00100 -0.00124 -0.00037
I16 -0.00343 -0.00265 -0.00004
I17 0.00060 -0.00030 -0.00080
I18 -0.00100 0.00033 0.00205
I19 0.00099 -0.00269 0.00113
I20 0.00049 -0.00021 -0.00041
I21 0.00009 0.00001 0.00002
I22 0.00036 -0.00024 -0.00199
I23 -0.00045 0.00049 0.00098
I24 -0.00284 0.00173 -0.00039
I25 0.00064 -0.00064 0.00058
I26 -0.00179 0.00034 0.00245
Ho1 -0.00161 -0.00057 -0.00183
Ho2 0.00062 0.00111 0.00017
Ra1 0.00006 0.00006 -0.00020
Ra2 -0.00019 0.00091 -0.00013
Ra3 -0.00014 0.00004 0.00091
Ra4 0.00146 0.00434 0.00829

I12 moved by 0.00520 0.00332 -0.01367
In1 -0.00138 0.00101 0.00096
In2 0.00046 -0.00131 0.00072
In3 -0.02158 0.02090 -0.01931
In4 0.00052 0.00056 0.00226
I1 0.00020 -0.00024 -0.00026
I2 0.00094 0.00150 0.00027
I3 -0.00019 -0.00062 -0.00058
I4 0.00087 -0.00015 -0.00039
I5 -0.00064 0.00051 0.00145
I6 0.00009 0.00061 -0.00146
I7 0.00031 -0.00004 -0.00005
I8 -0.00325 -0.00003 -0.00256
I9 0.00046 -0.00001 -0.00216
I10 -0.00038 0.00018 0.00111
I11 0.00092 -0.00049 -0.00060
I12 0.02160 -0.01970 0.03234
I13 -0.00045 0.00071 -0.00050
I14 0.00087 -0.00044 -0.00042
I15 0.00026 0.00226 -0.00022
I16 0.00157 -0.00052 0.00107
I17 0.00049 -0.00115 0.00049
I18 -0.00055 0.00000 0.00149
I19 -0.00076 0.00263 -0.00100
I20 0.00086 -0.00028 -0.00051
I21 0.00005 -0.00020 0.00012
I22 0.00046 -0.00043 -0.00311
I23 -0.00031 0.00001 0.00169
I24 0.00433 -0.00282 -0.00046
I25 0.00054 -0.00054 0.00021
I26 0.00016 -0.00008 -0.00303
Ho1 -0.00180 -0.00048 -0.00019
Ho2 -0.00120 0.00239 -0.00220
Ra1 0.00002 0.00016 0.00106
Ra2 -0.00013 0.00109 0.00108
Ra3 -0.00179 -0.00065 0.00005
Ra4 -0.00156 -0.00435 -0.00736

I13 moved by 0.01500 0.00000 -0.00002
In1 -0.00230 0.00207 0.00191
In2 0.03454 -0.01896 -0.01965
In3 -0.00183 0.00116 0.00037
In4 0.00141 -0.00026 0.00148
I1 0.00027 -0.00014 -0.00022
I2 0.00100 0.00194 0.00010
I3 0.00001 -0.00077 -0.00007
I4 0.00091 0.00067 -0.00014
I5 -0.00030 0.00059 0.00153
I6 0.00128 -0.00390 -0.00315
I7 0.00027 -0.00360 -0.00073
I8 -0.00021 -0.00024 -0.00116
I9 0.00128 -0.00125 -0.00520
I10 -0.00010 0.00093 0.00152
I11 0.00115 -0.00068 -0.00074
I12 0.00104 -0.00062 0.00038
I13 -0.06131 0.01701 0.02201
I14 0.01110 -0.00058 -0.00086
I15 0.00329 0.00338 0.00257
I16 -0.00069 -0.00124 0.00042
I17 0.00081 -0.00055 0.00004
I18 -0.00036 0.00051 0.00187
I19 0.00012 -0.00002 0.00013
I20 0.00058 -0.00025 -0.00053
I21 0.00327 -0.00004 -0.00212
I22 0.00045 -0.00017 -0.00267
I23 0.00031 -0.00009 0.00116
I24 0.00068 -0.00053 -0.00050
I25 0.00029 -0.00088 -0.00014
I26 -0.00083 0.00012 -0.00034
Ho1 -0.00230 -0.00085 -0.00092
Ho2 -0.00145 0.00093 -0.00117
Ra1 0.00795 0.00485 0.00404
Ra2 0.00127 0.00145 -0.00009
Ra3 -0.00114 -0.00018 0.00065
Ra4 -0.00042 0.00014 0.00028

I13 moved by -0.01500 0.00000 0.00002
In1 -0.00055 0.00023 -0.00123
In2 -0.03443 0.01756 0.02383
In3 -0.00148 0.00039 0.00026
In4 0.00148 0.00009 0.00139
I1 0.00016 -0.00026 -0.00017
I2 0.00103 0.00109 0.00093
I3 -0.00035 -0.00079 -0.00053
I4 0.00089 -0.00099 -0.00016
I5 -0.00068 0.00064 0.00201
I6 -0.00121 0.00467 0.00056
I7 0.00029 0.00339 0.00036
I8 -0.00047 -0.00019 -0.00141
I9 -0.00031 0.00081 0.00009
I10 -0.00070 -0.00047 0.00114
I11 0.00052 -0.00019 -0.00012
I12 0.00055 0.00008 0.00042
I13 0.06199 -0.01662 -0.02380
I14 -0.01037 -0.00042 -0.00005
I15 -0.00202 -0.00233 -0.00312
I16 -0.00114 -0.00192 0.00062
I17 0.00029 -0.00090 -0.00034
I18 -0.00118 -0.00018 0.00166
I19 0.00011 -0.00002 0.00000
I20 0.00077 -0.00024 -0.00038
I21 -0.00305 -0.00015 0.00218
I22 0.00037 -0.00051 -0.00243
I23 -0.00107 0.00059 0.00151
I24 0.00083 -0.00057 -0.00036
I25 0.00087 -0.00030 0.00094
I26 -0.00078 0.00014 -0.00032
Ho1 -0.00110 -0.00020 -0.00110
Ho2 0.00087 0.00257 -0.00086
Ra1 -0.00804 -0.00489 -0.00337
Ra2 -0.00154 0.00060 0.00102
Ra3 -0.00080 -0.00042 0.00031
Ra4 0.00026 -0.00031 0.00057

I13 moved by -0.00665 0.01344 0.00001
In1 -0.00024 0.00006 -0.00079
In2 -0.03263 0.02202 0.02463
In3 -0.00158 0.00026 0.00020
In4 0.00153 0.00007 0.00129
I1 0.00017 -0.00026 -0.00013
I2 0.00101 0.00165 0.00028
I3 0.00012 -0.00068 0.00004
I4 0.00123 0.00024 -0.00046
I5 -0.00057 0.00077 0.00200
I6 -0.00339 0.00785 0.00220
I7 -0.00273 0.00734 0.00149
I8 -0.00046 -0.00019 -0.00137
I9 -0.00056 -0.00010 -0.00068
I10 -0.00016 0.00077 0.00143
I11 0.00049 -0.00011 -0.00013
I12 0.00065 0.00016 0.00041
I13 0.04259 -0.04831 -0.03132
I14 -0.00405 -0.00184 -0.00026
I15 0.00183 0.00141 0.00079
I16 -0.00078 -0.00062 -0.00018
I17 0.00057 -0.00059 -0.00002
I18 -0.00042 0.00052 0.00171
I19 0.00009 0.00005 0.00007
I20 0.00071 -0.00028 -0.00037
I21 -0.00188 -0.00041 0.00128
I22 0.00043 -0.00044 -0.00239
I23 -0.00079 0.00058 0.00153
I24 0.00076 -0.00057 -0.00036
I25 0.00036 -0.00032 0.00136
I26 -0.00085 0.00008 -0.00028
Ho1 -0.00175 -0.00105 -0.00091
Ho2 -0.00046 0.00096 -0.00103
Ra1 -0.00060 0.00035 0.00093
Ra2 0.00218 0.01107 -0.00131
Ra3 -0.00083 -0.00050 0.00022
Ra4 0.00002 0.00005 0.00016

I13 moved by 0.00665 -0.01344 -0.00001
In1 -0.00262 0.00223 0.00145
In2 0.03254 -0.02386 -0.02048
In3 -0.00174 0.00129 0.00044
In4 0.00136 -0.00024 0.00158
I1 0.00025 -0.00015 -0.00025
I2 0.00102 0.00139 0.00076
I3 -0.00046 -0.00088 -0.00064
I4 0.00057 -0.00058 0.00016
I5 -0.00041 0.00046 0.00154
I6 0.00359 -0.00729 -0.00492
I7 0.00320 -0.00731 -0.00184
I8 -0.00023 -0.00024 -0.00120
I9 0.00153 -0.00035 -0.00443
I10 -0.00064 -0.00029 0.00124
I11 0.00117 -0.00075 -0.00072
I12 0.00094 -0.00069 0.00038
I13 -0.04220 0.04876 0.02950
I14 0.00504 0.00081 -0.00065
I15 -0.00058 -0.00042 -0.00139
I16 -0.00105 -0.00256 0.00124
I17 0.00053 -0.00087 -0.00030
I18 -0.00112 -0.00019 0.00182
I19 0.00014 -0.00008 0.00007
I20 0.00064 -0.00022 -0.00054
I21 0.00202 0.00023 -0.00115
I22 0.00039 -0.00023 -0.00271
I23 0.00002 -0.00009 0.00113
I24 0.00074 -0.00053 -0.00050
I25 0.00080 -0.00085 -0.00057
I26 -0.00076 0.00018 -0.00038
Ho1 -0.00165 0.00000 -0.00112
Ho2 -0.00009 0.00257 -0.00100
Ra1 0.00068 -0.00015 -0.00008
Ra2 -0.00231 -0.00878 0.00217
Ra3 -0.00111 -0.00011 0.00074
Ra4 -0.00017 -0.00022 0.00070

I13 moved by -0.00520 -0.00332 0.01367
In1 -0.00054 0.00043 -0.00014
In2 -0.02385 0.01210 0.02090
In3 -0.00160 0.00054 0.00048
In4 0.00143 0.00013 0.00078
I1 0.00023 -0.00021 -0.00003
I2 0.00096 0.00102 0.00093
I3 -0.00016 -0.00084 -0.00008
I4 0.00120 -0.00080 -0.00011
I5 -0.00072 0.00069 0.00245
I6 -0.00108 0.00410 -0.00013
I7 0.00051 0.00154 -0.00110
I8 -0.00037 -0.00017 -0.00137
I9 -0.00269 0.00179 0.00454
I10 -0.00055 0.00010 0.00158
I11 0.00052 -0.00015 -0.00004
I12 0.00077 -0.00027 0.00057
I13 0.03846 -0.01609 -0.03534
I14 -0.00446 -0.00020 -0.00172
I15 0.00125 0.00144 -0.00024
I16 -0.00112 -0.00255 0.00139
I17 0.00041 -0.00076 0.00002
I18 -0.00131 0.00003 0.00101
I19 0.00012 -0.00012 -0.00008
I20 0.00078 -0.00036 -0.00018
I21 -0.00278 -0.00018 0.00184
I22 0.00035 -0.00042 -0.00222
I23 -0.00090 0.00048 0.00153
I24 0.00082 -0.00050 -0.00049
I25 0.00036 0.00035 0.00273
I26 -0.00083 0.00013 -0.00019
Ho1 -0.00128 -0.00007 -0.00181
Ho2 0.00042 0.00194 -0.00020
Ra1 -0.00091 0.00059 0.00195
Ra2 -0.00247 -0.00331 0.00304
Ra3 -0.00098 -0.00039 -0.00027
Ra4 0.00007 -0.00003 0.00005

I13 moved by 0.00520 0.00332 -0.01367
In1 -0.00232 0.00186 0.00078
In2 0.02417 -0.01376 -0.01752
In3 -0.00170 0.00100 0.00016
In4 0.00146 -0.00030 0.00209
I1 0.00020 -0.00019 -0.00036
I2 0.00107 0.00202 0.00009
I3 -0.00018 -0.00072 -0.00052
I4 0.00061 0.00047 -0.00019
I5 -0.00026 0.00054 0.00109
I6 0.00117 -0.00332 -0.00243
I7 0.00005 -0.00179 0.00071
I8 -0.00032 -0.00026 -0.00121
I9 0.00360 -0.00219 -0.00949
I10 -0.00025 0.00038 0.00109
I11 0.00115 -0.00072 -0.00082
I12 0.00082 -0.00025 0.00022
I13 -0.03848 0.01642 0.03414
I14 0.00547 -0.00078 0.00079
I15 0.00000 -0.00045 -0.00037
I16 -0.00070 -0.00065 -0.00032
I17 0.00068 -0.00070 -0.00034
I18 -0.00022 0.00030 0.00253
I19 0.00011 0.00009 0.00021
I20 0.00057 -0.00014 -0.00073
I21 0.00301 -0.00001 -0.00176
I22 0.00047 -0.00025 -0.00288
I23 0.00014 0.00002 0.00113
I24 0.00069 -0.00059 -0.00037
I25 0.00081 -0.00155 -0.00201
I26 -0.00078 0.00012 -0.00048
Ho1 -0.00213 -0.00099 -0.00022
Ho2 -0.00097 0.00158 -0.00183
Ra1 0.00103 -0.00036 -0.00107
Ra2 0.00225 0.00552 -0.00213
Ra3 -0.00096 -0.00022 0.00124
Ra4 -0.00022 -0.00014 0.00082

I14 moved by 0.01500 0.00000 -0.00002
In1 -0.00207 0.00103 0.00121
In2 0.05784 0.02553 0.03392
In3 -0.00220 0.00046 0.00087
In4 0.00104 -0.00001 0.00065
I1 0.00032 -0.00021 -0.00012
I2 0.00102 0.00188 0.00051
I3 -0.00012 -0.00063 -0.00020
I4 0.00141 0.00177 0.00087
I5 -0.00047 0.00070 0.00180
I6 0.00021 0.00031 -0.00159
I7 0.00197 0.00259 0.00047
I8 -0.00027 -0.00020 -0.00134
I9 0.00160 0.00086 -0.00141
I10 -0.00070 -0.00002 0.00107
I11 0.00101 -0.00049 -0.00051
I12 0.00100 -0.00015 0.00013
I13 0.01041 0.00089 -0.00166
I14 -0.07886 -0.02613 -0.03017
I15 0.00091 0.00090 -0.00001
I16 -0.00105 -0.00184 0.00060
I17 0.00067 -0.00074 -0.00024
I18 -0.00066 0.00014 0.00188
I19 0.00022 0.00001 -0.00004
I20 0.00085 -0.00051 0.00000
I21 0.00125 0.00023 0.00009
I22 0.00086 -0.00007 -0.00216
I23 0.00024 -0.00086 0.00041
I24 0.00057 -0.00010 -0.00072
I25 0.00081 -0.00050 0.00022
I26 -0.00085 0.00015 -0.00018
Ho1 -0.00162 -0.00096 -0.00176
Ho2 -0.00056 0.00192 -0.00107
Ra1 0.00789 -0.00513 -0.00379
Ra2 -0.00121 -0.00068 0.00119
Ra3 -0.00094 -0.00008 0.00052
Ra4 -0.00048 -0.00008 0.00061

I14 moved by -0.01500 0.00000 0.00002
In1 -0.00078 0.00128 -0.00057
In2 -0.05417 -0.02647 -0.02922
In3 -0.00112 0.00109 -0.00023
In4 0.00186 -0.00016 0.00221
I1 0.00010 -0.00019 -0.00027
I2 0.00100 0.00116 0.00051
I3 -0.00022 -0.00093 -0.00039
I4 0.00040 -0.00213 -0.00119
I5 -0.00051 0.00053 0.00174
I6 -0.00013 0.00051 -0.00099
I7 -0.00142 -0.00276 -0.00084
I8 -0.00042 -0.00023 -0.00123
I9 -0.00062 -0.00129 -0.00368
I10 -0.00010 0.00049 0.00159
I11 0.00065 -0.00037 -0.00034
I12 0.00057 -0.00038 0.00067
I13 -0.01105 0.00041 0.00095
I14 0.07729 0.02375 0.02763
I15 0.00034 0.00010 -0.00059
I16 -0.00077 -0.00132 0.00044
I17 0.00042 -0.00071 -0.00007
I18 -0.00089 0.00019 0.00166
I19 0.00001 -0.00005 0.00018
I20 0.00050 0.00002 -0.00091
I21 -0.00115 -0.00044 0.00001
I22 -0.00004 -0.00061 -0.00293
I23 -0.00100 0.00136 0.00226
I24 0.00094 -0.00098 -0.00015
I25 0.00035 -0.00069 0.00057
I26 -0.00077 0.00011 -0.00048
Ho1 -0.00179 -0.00009 -0.00026
Ho2 0.00001 0.00159 -0.00096
Ra1 -0.00772 0.00515 0.00450
Ra2 0.00090 0.00268 -0.00024
Ra3 -0.00099 -0.00053 0.00044
Ra4 0.00033 -0.00010 0.00024

I14 moved by -0.00665 0.01344 0.00001
In1 -0.00111 0.00064 0.00001
In2 -0.00391 0.00080 0.00121
In3 -0.00206 0.00102 0.00054
In4 0.00174 0.00016 0.00166
I1 0.00010 -0.00027 -0.00020
I2 0.00110 0.00151 0.00046
I3 0.00013 -0.00073 0.00004
I4 0.00170 0.00047 -0.00011
I5 -0.00045 0.00064 0.00202
I6 -0.00040 0.00044 -0.00138
I7 0.00401 0.00331 -0.00022
I8 -0.00034 -0.00026 -0.00129
I9 0.00078 -0.00088 -0.00293
I10 0.00016 0.00086 0.00175
I11 0.00073 -0.00030 -0.00031
I12 0.00078 -0.00029 0.00050
I13 -0.00530 -0.00080 0.00018
I14 0.01280 -0.01655 -0.00536
I15 0.00056 0.00055 -0.00053
I16 -0.00087 -0.00144 0.00045
I17 0.00030 -0.00059 -0.00005
I18 -0.00073 0.00048 0.00138
I19 0.00026 0.00008 -0.00004
I20 0.00064 -0.00006 -0.00063
I21 -0.00013 0.00003 0.00011
I22 0.00011 -0.00025 -0.00330
I23 -0.00177 0.00242 0.00346
I24 0.00143 0.00223 -0.00231
I25 0.00015 -0.00077 0.00070
I26 -0.00077 0.00004 -0.00041
Ho1 -0.00210 -0.00063 -0.00101
Ho2 0.00094 0.00078 -0.00033
Ra1 -0.00655 0.00579 0.00492
Ra2 -0.00096 0.00198 0.00094
Ra3 -0.00106 -0.00052 -0.00003
Ra4 0.00015 0.00008 0.00014

I14 moved by 0.00665 -0.01344 -0.00001
In1 -0.00175 0.00164 0.00062
In2 0.00504 -0.00344 0.00146
In3 -0.00125 0.00052 0.00009
In4 0.00116 -0.00033 0.00121
I1 0.00032 -0.00014 -0.00019
I2 0.00092 0.00153 0.00057
I3 -0.00047 -0.00083 -0.00065
I4 0.00010 -0.00082 -0.00020
I5 -0.00054 0.00059 0.00153
I6 0.00050 0.00038 -0.00120
I7 -0.00345 -0.00349 -0.00017
I8 -0.00035 -0.00017 -0.00129
I9 0.00016 0.00043 -0.00219
I10 -0.00097 -0.00039 0.00091
I11 0.00093 -0.00056 -0.00055
I12 0.00080 -0.00024 0.00029
I13 0.00436 0.00214 -0.00084
I14 -0.01172 0.01602 0.00492
I15 0.00069 0.00045 -0.00008
I16 -0.00095 -0.00172 0.00059
I17 0.00079 -0.00086 -0.00026
I18 -0.00082 -0.00015 0.00217
I19 -0.00003 -0.00012 0.00017
I20 0.00071 -0.00043 -0.00029
I21 0.00026 -0.00023 0.00003
I22 0.00071 -0.00042 -0.00182
I23 0.00099 -0.00189 -0.00074
I24 0.00005 -0.00340 0.00150
I25 0.00103 -0.00041 0.00009
I26 -0.00084 0.00022 -0.00026
Ho1 -0.00130 -0.00042 -0.00102
Ho2 -0.00149 0.00274 -0.00170
Ra1 0.00692 -0.00590 -0.00439
Ra2 0.00066 0.00003 0.00000
Ra3 -0.00087 -0.00009 0.00099
Ra4 -0.00031 -0.00025 0.00072

I14 moved by -0.00520 -0.00332 0.01367
In1 -0.00095 0.00126 0.00010
In2 0.00059 -0.00058 0.00592
In3 -0.00125 0.00065 0.00018
In4 0.00137 -0.00027 0.00043
I1 0.00027 -0.00011 0.00000
I2 0.00107 0.00152 0.00058
I3 0.00005 -0.00086 -0.00001
I4 0.00110 0.00005 0.00004
I5 -0.00048 0.00066 0.00219
I6 -0.00035 0.00039 -0.00126
I7 -0.00021 -0.00145 -0.00107
I8 -0.00040 -0.00015 -0.00140
I9 0.00313 0.00053 0.00026
I10 -0.00006 0.00065 0.00168
I11 0.00079 -0.00037 -0.00029
I12 0.00057 -0.00026 0.00042
I13 -0.00455 0.00093 -0.00124
I14 0.00686 -0.00319 -0.01433
I15 0.00056 0.00027 -0.00056
I16 -0.00097 -0.00148 0.00047
I17 0.00037 -0.00067 0.00005
I18 -0.00080 0.00046 0.00123
I19 0.00006 -0.00008 0.00001
I20 0.00076 -0.00055 0.00019
I21 0.00011 -0.00025 0.00037
I22 0.00070 -0.00081 -0.00061
I23 -0.00150 0.00217 0.00320
I24 0.00050 -0.00315 0.00079
I25 0.00028 -0.00070 0.00052
I26 -0.00087 0.00017 -0.00012
Ho1 -0.00197 -0.00059 -0.00168
Ho2 0.00014 0.00154 -0.00038
Ra1 -0.00410 0.00334 0.00382
Ra2 0.00014 0.00135 0.00080
Ra3 -0.00109 -0.00054 -0.00024
Ra4 0.00015 0.00010 0.00000

I14 moved by 0.00520 0.00332 -0.01367
In1 -0.00190 0.00103 0.00053
In2 0.00056 -0.00207 -0.00327
In3 -0.00206 0.00090 0.00046
In4 0.00152 0.00011 0.00244
I1 0.00016 -0.00029 -0.00039
I2 0.00095 0.00152 0.00045
I3 -0.00039 -0.00070 -0.00060
I4 0.00070 -0.00040 -0.00035
I5 -0.00050 0.00057 0.00135
I6 0.00045 0.00043 -0.00131
I7 0.00073 0.00123 0.00069
I8 -0.00030 -0.00028 -0.00118
I9 -0.00215 -0.00097 -0.00535
I10 -0.00075 -0.00018 0.00099
I11 0.00087 -0.00050 -0.00056
I12 0.00100 -0.00027 0.00037
I13 0.00359 0.00039 0.00060
I14 -0.00558 0.00251 0.01367
I15 0.00068 0.00072 -0.00004
I16 -0.00085 -0.00168 0.00057
I17 0.00072 -0.00078 -0.00036
I18 -0.00074 -0.00013 0.00232
I19 0.00017 0.00005 0.00012
I20 0.00059 0.00006 -0.00111
I21 0.00001 0.00005 -0.00023
I22 0.00011 0.00017 -0.00455
I23 0.00072 -0.00163 -0.00050
I24 0.00100 0.00199 -0.00164
I25 0.00089 -0.00048 0.00028
I26 -0.00074 0.00008 -0.00055
Ho1 -0.00143 -0.00047 -0.00033
Ho2 -0.00069 0.00197 -0.00164
Ra1 0.00426 -0.00329 -0.00302
Ra2 -0.00044 0.00066 0.00014
Ra3 -0.00084 -0.00007 0.00120
Ra4 -0.00031 -0.00027 0.00086

I19 moved by 0.01500 0.00000 -0.00002
In1 -0.00141 0.00113 0.00051
In2 0.00059 -0.00130 0.00107
In3 0.01438 0.02897 -0.01028
In4 0.00090 -0.00027 0.00206
I1 0.00051 -0.00090 -0.00066
I2 0.00100 0.00155 0.00040
I3 -0.00021 -0.00041 -0.00084
I4 0.00089 -0.00016 -0.00067
I5 -0.00038 0.00161 0.00198
I6 0.00004 0.00043 -0.00135
I7 0.00022 -0.00005 0.00010
I8 0.00054 0.00352 -0.00106
I9 0.00067 0.00050 -0.00220
I10 -0.00032 0.00021 0.00119
I11 0.00084 -0.00041 -0.00055
I12 0.00079 -0.00121 0.00113
I13 -0.00047 0.00065 -0.00033
I14 0.00061 -0.00029 -0.00043
I15 0.00119 0.00022 -0.00036
I16 0.00011 -0.00133 0.00138
I17 0.00364 -0.00059 0.00046
I18 -0.00035 -0.00018 0.00150
I19 -0.03361 -0.02982 0.01670
I20 0.00088 -0.00040 -0.00022
I21 0.00006 -0.00014 0.00003
I22 0.00044 -0.00033 -0.00285
I23 0.00073 0.00044 0.00167
I24 0.00519 0.00073 -0.00409
I25 0.00061 -0.00058 0.00030
I26 -0.00022 -0.00110 -0.00114
Ho1 -0.00196 -0.00086 -0.00068
Ho2 -0.00299 0.00270 -0.00185
Ra1 -0.00014 -0.00011 0.00115
Ra2 -0.00002 0.00133 0.00094
Ra3 0.00651 -0.00312 -0.00300
Ra4 0.00076 -0.00046 0.00004

I19 moved by -0.01500 0.00000 0.00002
In1 -0.00145 0.00115 0.00012
In2 0.00085 -0.00122 0.00182
In3 -0.01775 -0.02675 0.01065
In4 0.00197 0.00009 0.00081
I1 -0.00009 0.00052 0.00029
I2 0.00103 0.00149 0.00063
I3 -0.00013 -0.00116 0.00025
I4 0.00091 -0.00018 0.00037
I5 -0.00061 -0.00039 0.00157
I6 0.00005 0.00039 -0.00122
I7 0.00033 -0.00014 -0.00048
I8 -0.00123 -0.00392 -0.00150
I9 0.00030 -0.00095 -0.00291
I10 -0.00048 0.00026 0.00148
I11 0.00082 -0.00045 -0.00030
I12 0.00080 0.00064 -0.00033
I13 -0.00048 0.00068 -0.00034
I14 0.00041 -0.00071 -0.00048
I15 0.00007 0.00076 -0.00026
I16 -0.00195 -0.00184 -0.00035
I17 -0.00247 -0.00087 -0.00078
I18 -0.00119 0.00050 0.00203
I19 0.03432 0.02902 -0.01653
I20 0.00048 -0.00009 -0.00069
I21 0.00008 -0.00006 0.00011
I22 0.00039 -0.00034 -0.00225
I23 -0.00152 0.00004 0.00098
I24 -0.00365 -0.00181 0.00317
I25 0.00056 -0.00060 0.00050
I26 -0.00138 0.00135 0.00047
Ho1 -0.00144 -0.00019 -0.00136
Ho2 0.00245 0.00083 -0.00017
Ra1 0.00022 0.00032 -0.00029
Ra2 -0.00029 0.00068 0.00001
Ra3 -0.00899 0.00264 0.00422
Ra4 -0.00090 0.00030 0.00083

I19 moved by -0.00665 0.01344 0.00001
In1 -0.00129 0.00114 0.00050
In2 0.00077 -0.00211 0.00167
In3 0.02039 0.05502 -0.01942
In4 0.00229 -0.00098 0.00104
I1 0.00025 -0.00006 -0.00015
I2 0.00104 0.00159 0.00049
I3 -0.00006 -0.00078 -0.00041
I4 0.00092 -0.00015 -0.00016
I5 -0.00005 0.00104 0.00162
I6 0.00002 0.00046 -0.00135
I7 0.00026 0.00030 0.00009
I8 0.00056 0.00051 -0.00180
I9 0.00081 0.00247 -0.00267
I10 -0.00043 0.00025 0.00133
I11 0.00085 -0.00045 -0.00042
I12 0.00132 0.00373 -0.00151
I13 -0.00048 0.00073 -0.00042
I14 0.00050 -0.00048 -0.00049
I15 0.00027 0.00136 -0.00008
I16 -0.00121 -0.00192 0.00048
I17 -0.00088 -0.00070 -0.00013
I18 -0.00082 0.00017 0.00183
I19 -0.01162 -0.06848 0.01658
I20 0.00048 0.00098 -0.00105
I21 0.00002 -0.00013 0.00001
I22 0.00029 -0.00018 -0.00238
I23 -0.00003 0.00044 0.00146
I24 -0.00011 -0.00061 0.00064
I25 0.00050 -0.00048 0.00033
I26 -0.00277 0.00272 0.00182
Ho1 -0.00174 -0.00059 -0.00078
Ho2 0.00003 0.00209 -0.00146
Ra1 0.00010 0.00017 0.00050
Ra2 -0.00003 0.00086 0.00041
Ra3 -0.00990 0.00354 0.00403
Ra4 -0.00021 -0.00146 -0.00009

I19 moved by 0.00665 -0.01344 -0.00001
In1 -0.00157 0.00114 0.00014
In2 0.00067 -0.00040 0.00118
In3 -0.02251 -0.05222 0.01936
In4 0.00062 0.00083 0.00183
I1 0.00018 -0.00035 -0.00024
I2 0.00099 0.00145 0.00054
I3 -0.00028 -0.00077 -0.00020
I4 0.00089 -0.00019 -0.00014
I5 -0.00094 0.00019 0.00194
I6 0.00007 0.00036 -0.00123
I7 0.00029 -0.00049 -0.00046
I8 -0.00122 -0.00092 -0.00077
I9 0.00015 -0.00300 -0.00244
I10 -0.00038 0.00022 0.00134
I11 0.00081 -0.00041 -0.00043
I12 0.00024 -0.00415 0.00224
I13 -0.00047 0.00060 -0.00024
I14 0.00053 -0.00052 -0.00042
I15 0.00100 -0.00037 -0.00053
I16 -0.00062 -0.00123 0.00056
I17 0.00200 -0.00074 -0.00019
I18 -0.00072 0.00016 0.00171
I19 0.01090 0.06717 -0.01589
I20 0.00087 -0.00151 0.00016
I21 0.00012 -0.00006 0.00013
I22 0.00053 -0.00050 -0.00271
I23 -0.00073 0.00007 0.00121
I24 0.00160 -0.00049 -0.00149
I25 0.00068 -0.00070 0.00046
I26 0.00113 -0.00241 -0.00243
Ho1 -0.00166 -0.00047 -0.00126
Ho2 -0.00060 0.00142 -0.00056
Ra1 -0.00001 0.00003 0.00036
Ra2 -0.00028 0.00114 0.00054
Ra3 0.00772 -0.00416 -0.00296
Ra4 0.00006 0.00129 0.00095

I19 moved by -0.00520 -0.00332 0.01367
In1 -0.00167 0.00126 -0.00021
In2 0.00091 -0.00142 0.00290
In3 -0.02387 -0.04634 0.01985
In4 0.00234 -0.00005 0.00051
I1 -0.00012 0.00032 0.00021
I2 0.00104 0.00146 0.00076
I3 -0.00013 -0.00119 0.00028
I4 0.00090 -0.00017 0.00052
I5 -0.00070 -0.00017 0.00186
I6 0.00005 0.00030 -0.00112
I7 0.00049 0.00058 0.00121
I8 -0.00031 -0.00125 -0.00128
I9 0.00028 -0.00139 -0.00348
I10 -0.00045 0.00026 0.00153
I11 0.00078 -0.00044 -0.00027
I12 0.00065 -0.00393 0.00082
I13 -0.00042 0.00069 -0.00043
I14 0.00037 -0.00076 -0.00059
I15 0.00022 0.00018 -0.00030
I16 -0.00160 -0.00155 -0.00037
I17 -0.00073 -0.00088 -0.00098
I18 -0.00126 0.00060 0.00210
I19 0.03315 0.05310 -0.02956
I20 0.00060 -0.00055 -0.00008
I21 0.00014 0.00000 0.00020
I22 0.00039 -0.00036 -0.00206
I23 -0.00133 0.00022 0.00095
I24 -0.00490 -0.00217 0.00345
I25 0.00064 -0.00076 0.00047
I26 -0.00169 0.00169 0.00063
Ho1 -0.00140 -0.00013 -0.00182
Ho2 0.00253 0.00013 0.00066
Ra1 0.00025 0.00039 -0.00065
Ra2 -0.00024 0.00067 -0.00030
Ra3 -0.00453 0.00088 0.00284
Ra4 -0.00036 0.00076 0.00181

I19 moved by 0.00520 0.00332 -0.01367
In1 -0.00119 0.00103 0.00084
In2 0.00052 -0.00111 -0.00003
In3 0.02137 0.04989 -0.01943
In4 0.00055 -0.00010 0.00235
I1 0.00054 -0.00072 -0.00059
I2 0.00099 0.00158 0.00027
I3 -0.00022 -0.00037 -0.00087
I4 0.00090 -0.00017 -0.00082
I5 -0.00029 0.00139 0.00169
I6 0.00004 0.00052 -0.00146
I7 0.00005 -0.00079 -0.00164
I8 -0.00039 0.00080 -0.00130
I9 0.00069 0.00096 -0.00164
I10 -0.00036 0.00021 0.00113
I11 0.00088 -0.00043 -0.00058
I12 0.00091 0.00346 -0.00004
I13 -0.00053 0.00064 -0.00024
I14 0.00066 -0.00024 -0.00032
I15 0.00103 0.00081 -0.00031
I16 -0.00022 -0.00161 0.00141
I17 0.00181 -0.00057 0.00066
I18 -0.00028 -0.00028 0.00144
I19 -0.03360 -0.05522 0.03004
I20 0.00076 0.00004 -0.00082
I21 -0.00001 -0.00020 -0.00006
I22 0.00043 -0.00031 -0.00304
I23 0.00056 0.00027 0.00172
I24 0.00653 0.00111 -0.00441
I25 0.00054 -0.00043 0.00032
I26 0.00008 -0.00143 -0.00129
Ho1 -0.00200 -0.00092 -0.00021
Ho2 -0.00310 0.00341 -0.00270
Ra1 -0.00017 -0.00018 0.00151
Ra2 -0.00007 0.00133 0.00124
Ra3 0.00240 -0.00144 -0.00183
Ra4 0.00020 -0.00093 -0.00095

Ho1 moved by 0.01500 0.00000 -0.00002
In1 0.00537 -0.00595 -0.01091
In2 0.00136 -0.00081 0.00101
In3 -0.00119 0.00089 0.00003
In4 0.00450 -0.00090 -0.00108
I1 0.00040 0.00047 0.00059
I2 0.01647 0.02414 -0.00018
I3 0.00760 0.01166 -0.00042
I4 0.00719 -0.00216 -0.00762
I5 0.00333 0.00020 -0.00311
I6 -0.00182 0.00013 0.00054
I7 0.00017 -0.00036 0.00009
I8 -0.00054 -0.00012 -0.00115
I9 0.00047 -0.00030 -0.00236
I10 0.05041 -0.02034 0.00884
I11 0.02478 -0.00858 0.01333
I12 0.00079 -0.00028 0.00049
I13 -0.00107 0.00031 -0.00018
I14 0.00060 -0.00091 -0.00082
I15 0.00083 0.00045 -0.00020
I16 -0.00074 -0.00172 0.00061
I17 0.00098 -0.00066 -0.00190
I18 -0.00062 0.00036 -0.00077
I19 -0.00014 -0.00019 0.00026
I20 -0.00074 -0.00064 0.00021
I21 0.00023 0.00226 0.00197
I22 -0.00074 -0.00022 -0.00289
I23 -0.00012 0.00006 0.00158
I24 0.00068 -0.00057 -0.00019
I25 -0.00257 -0.00018 0.00144
I26 -0.00145 -0.00043 0.00012
Ho1 -0.10790 -0.00313 -0.00768
Ho2 -0.00168 0.00207 0.00142
Ra1 0.00468 0.00667 0.00795
Ra2 -0.00582 -0.00128 0.00063
Ra3 -0.00321 -0.00049 -0.00115
Ra4 -0.00047 0.00052 0.00155

Ho1 moved by -0.01500 0.00000 0.00002
In1 -0.00832 0.00830 0.01160
In2 0.00007 -0.00170 0.00186
In3 -0.00211 0.00065 0.00061
In4 -0.00159 0.00071 0.00396
I1 0.00001 -0.00087 -0.00097
I2 -0.01439 -0.02155 0.00128
I3 -0.00796 -0.01305 -0.00019
I4 -0.00523 0.00172 0.00702
I5 -0.00437 0.00108 0.00701
I6 0.00191 0.00068 -0.00313
I7 0.00039 0.00016 -0.00047
I8 -0.00016 -0.00031 -0.00143
I9 0.00049 -0.00015 -0.00275
I10 -0.04837 0.01944 -0.00546
I11 -0.02471 0.00859 -0.01476
I12 0.00079 -0.00024 0.00029
I13 0.00013 0.00101 -0.00049
I14 0.00043 -0.00009 -0.00010
I15 0.00042 0.00055 -0.00041
I16 -0.00109 -0.00144 0.00043
I17 0.00011 -0.00080 0.00160
I18 -0.00092 -0.00004 0.00428
I19 0.00037 0.00016 -0.00012
I20 0.00209 0.00016 -0.00111
I21 -0.00009 -0.00246 -0.00185
I22 0.00158 -0.00046 -0.00220
I23 -0.00065 0.00044 0.00109
I24 0.00083 -0.00052 -0.00067
I25 0.00373 -0.00101 -0.00064
I26 -0.00017 0.00070 -0.00078
Ho1 0.10318 0.00280 0.00527
Ho2 0.00112 0.00145 -0.00344
Ra1 -0.00459 -0.00639 -0.00701
Ra2 0.00545 0.00331 0.00031
Ra3 0.00130 -0.00015 0.00211
Ra4 0.00034 -0.00070 -0.00069

Ho1 moved by -0.00665 0.01344 0.00001
In1 -0.00770 0.00740 0.00996
In2 0.00115 -0.00079 0.00156
In3 -0.00164 0.00141 0.00078
In4 -0.00030 0.00252 0.00432
I1 0.00049 -0.00178 -0.00058
I2 0.01578 0.03435 -0.00166
I3 0.00777 0.02588 -0.00288
I4 -0.00409 0.00819 0.01357
I5 -0.00302 0.00553 0.01003
I6 0.00159 0.00072 -0.00306
I7 -0.00022 -0.00007 0.00036
I8 -0.00062 -0.00048 -0.00140
I9 0.00039 -0.00021 -0.00273
I10 -0.03737 0.02079 -0.00416
I11 -0.02148 0.00827 -0.01221
I12 0.00071 -0.00034 0.00026
I13 -0.00050 0.00015 -0.00022
I14 0.00009 -0.00062 -0.00058
I15 0.00077 0.00051 0.00037
I16 -0.00076 -0.00157 0.00110
I17 0.00038 -0.00056 0.00142
I18 -0.00037 0.00087 0.00379
I19 -0.00008 -0.00015 0.00021
I20 0.00189 0.00004 -0.00109
I21 0.00038 -0.00297 -0.00175
I22 0.00025 -0.00153 -0.00298
I23 -0.00078 0.00067 0.00092
I24 0.00085 -0.00059 -0.00086
I25 0.00239 -0.00094 -0.00053
I26 -0.00099 -0.00126 -0.00046
Ho1 0.04221 -0.10102 0.00495
Ho2 0.00083 0.00074 -0.00320
Ra1 0.00305 -0.00595 0.00105
Ra2 -0.00099 0.00325 -0.00948
Ra3 -0.00101 -0.00006 -0.00527
Ra4 0.00097 -0.00045 0.00054

Ho1 moved by 0.00665 -0.01344 -0.00001
In1 0.00477 -0.00508 -0.00928
In2 0.00028 -0.00171 0.00132
In3 -0.00166 0.00014 -0.00014
In4 0.00320 -0.00269 -0.00144
I1 -0.00007 0.00137 0.00020
I2 -0.01450 -0.03243 0.00292
I3 -0.00755 -0.02652 0.00215
I4 0.00599 -0.00867 -0.01395
I5 0.00199 -0.00421 -0.00624
I6 -0.00149 0.00009 0.00046
I7 0.00078 -0.00013 -0.00074
I8 -0.00008 0.00005 -0.00117
I9 0.00058 -0.00023 -0.00238
I10 0.03848 -0.02090 0.00729
I11 0.02191 -0.00871 0.01094
I12 0.00087 -0.00019 0.00053
I13 -0.00045 0.00117 -0.00045
I14 0.00094 -0.00038 -0.00034
I15 0.00047 0.00048 -0.00097
I16 -0.00107 -0.00160 -0.00006
I17 0.00072 -0.00089 -0.00171
I18 -0.00117 -0.00054 -0.00026
I19 0.00030 0.00012 -0.00007
I20 -0.00054 -0.00053 0.00019
I21 -0.00024 0.00278 0.00187
I22 0.00059 0.00084 -0.00211
I23 0.00001 -0.00017 0.00175
I24 0.00066 -0.00051 0.00000
I25 -0.00122 -0.00024 0.00132
I26 -0.00062 0.00152 -0.00020
Ho1 -0.04609 0.10037 -0.00736
Ho2 -0.00139 0.00277 0.00117
Ra1 -0.00300 0.00614 -0.00018
Ra2 0.00065 -0.00125 0.01048
Ra3 -0.00091 -0.00056 0.00619
Ra4 -0.00110 0.00027 0.00032

Ho1 moved by -0.00520 -0.00332 0.01367
In1 -0.00301 0.00134 -0.00380
In2 0.00136 -0.00263 0.00474
In3 -0.00226 0.00068 0.00391
In4 0.00103 -0.00121 -0.00079
I1 0.00006 0.00066 0.00023
I2 -0.01205 -0.02338 0.00659
I3 -0.00536 -0.01608 0.00615
I4 -0.00977 0.00978 0.04044
I5 -0.00993 0.00886 0.04465
I6 0.00034 -0.00014 -0.00020
I7 0.00058 0.00084 -0.00117
I8 -0.00098 -0.00075 -0.00273
I9 0.00007 0.00027 -0.00439
I10 -0.00664 0.00109 0.00454
I11 0.00243 -0.00062 0.00317
I12 0.00058 -0.00053 -0.00059
I13 -0.00012 0.00110 -0.00116
I14 -0.00011 -0.00062 -0.00128
I15 -0.00018 0.00090 -0.00208
I16 -0.00158 -0.00130 -0.00078
I17 -0.00036 -0.00018 -0.00113
I18 -0.00185 0.00035 0.00044
I19 0.00059 0.00049 -0.00064
I20 0.00040 -0.00039 0.00017
I21 0.00033 0.00060 0.00083
I22 0.00086 0.00038 -0.00157
I23 -0.00134 0.00116 -0.00087
I24 0.00161 -0.00058 -0.00235
I25 0.00035 -0.00053 0.00133
I26 -0.00046 0.00089 0.00023
Ho1 0.02962 0.02913 -0.10757
Ho2 0.00208 0.00039 0.00212
Ra1 0.00413 0.00304 -0.00307
Ra2 0.00448 -0.00716 0.00826
Ra3 0.00017 -0.00737 0.00517
Ra4 0.00494 0.00151 0.00326

Ho1 moved by 0.00520 0.00332 -0.01367
In1 0.00016 0.00095 0.00439
In2 0.00008 0.00012 -0.00188
In3 -0.00105 0.00087 -0.00328
In4 0.00185 0.00105 0.00368
I1 0.00037 -0.00107 -0.00062
I2 0.01388 0.02587 -0.00568
I3 0.00508 0.01477 -0.00669
I4 0.01131 -0.00938 -0.03834
I5 0.00913 -0.00821 -0.04382
I6 -0.00024 0.00095 -0.00237
I7 -0.00002 -0.00103 0.00078
I8 0.00029 0.00034 0.00016
I9 0.00089 -0.00071 -0.00071
I10 0.00544 -0.00047 -0.00190
I11 -0.00047 -0.00040 -0.00391
I12 0.00100 0.00000 0.00138
I13 -0.00083 0.00023 0.00050
I14 0.00113 -0.00039 0.00037
I15 0.00143 0.00010 0.00147
I16 -0.00024 -0.00186 0.00183
I17 0.00146 -0.00128 0.00082
I18 0.00030 -0.00002 0.00312
I19 -0.00036 -0.00053 0.00078
I20 0.00096 -0.00010 -0.00109
I21 -0.00019 -0.00079 -0.00068
I22 -0.00004 -0.00105 -0.00353
I23 0.00058 -0.00066 0.00354
I24 -0.00011 -0.00052 0.00149
I25 0.00082 -0.00065 -0.00053
I26 -0.00115 -0.00064 -0.00091
Ho1 -0.03274 -0.03000 0.10587
Ho2 -0.00264 0.00313 -0.00416
Ra1 -0.00403 -0.00285 0.00388
Ra2 -0.00474 0.00906 -0.00726
Ra3 -0.00211 0.00685 -0.00425
Ra4 -0.00512 -0.00169 -0.00241

Ra1 moved by 0.01500 0.00000 -0.00002
In1 0.00755 0.00443 -0.00373
In2 -0.00736 -0.00080 0.00232
In3 -0.00046 0.00007 -0.00053
In4 0.00113 -0.00045 0.00176
I1 0.00011 -0.00005 -0.00035
I2 0.00040 -0.00041 0.00017
I3 0.00238 -0.00261 0.00228
I4 0.01033 0.00066 -0.00258
I5 -0.00119 0.00031 0.00084
I6 0.00695 -0.00477 0.00116
I7 0.00142 -0.00049 -0.00024
I8 -0.00043 -0.00009 -0.00111
I9 0.00133 -0.00025 -0.00294
I10 0.00150 -0.00006 0.00156
I11 -0.00192 0.00060 0.00057
I12 0.00062 -0.00006 0.00040
I13 0.00760 0.00401 0.00250
I14 0.00827 -0.00407 -0.00290
I15 0.00046 0.00029 -0.00075
I16 -0.00087 -0.00113 -0.00018
I17 0.00055 -0.00077 -0.00022
I18 0.00082 -0.00126 0.00217
I19 -0.00006 -0.00004 0.00022
I20 0.00072 -0.00001 -0.00063
I21 -0.00111 -0.00148 -0.00023
I22 0.00041 -0.00033 -0.00229
I23 -0.00067 0.00050 0.00134
I24 0.00041 -0.00048 0.00009
I25 0.00329 0.00229 -0.00464
I26 -0.00073 0.00056 -0.00052
Ho1 0.00294 0.00510 0.00656
Ho2 -0.00105 0.00218 -0.00031
Ra1 -0.04337 -0.00610 -0.00183
Ra2 -0.00018 0.00573 -0.00070
Ra3 -0.00010 -0.00074 0.00218
Ra4 0.00033 -0.00028 0.00060

Ra1 moved by -0.01500 0.00000 0.00002
In1 -0.01035 -0.00209 0.00429
In2 0.00877 -0.00172 0.00055
In3 -0.00286 0.00148 0.00117
In4 0.00175 0.00029 0.00111
I1 0.00031 -0.00036 -0.00004
I2 0.00163 0.00345 0.00087
I3 -0.00282 0.00109 -0.00306
I4 -0.00922 -0.00122 0.00233
I5 0.00021 0.00093 0.00272
I6 -0.00625 0.00536 -0.00365
I7 -0.00087 0.00030 -0.00015
I8 -0.00026 -0.00035 -0.00147
I9 -0.00036 -0.00019 -0.00217
I10 -0.00235 0.00055 0.00112
I11 0.00358 -0.00146 -0.00140
I12 0.00096 -0.00046 0.00038
I13 -0.00838 -0.00248 -0.00301
I14 -0.00734 0.00324 0.00213
I15 0.00079 0.00071 0.00015
I16 -0.00096 -0.00202 0.00122
I17 0.00054 -0.00068 -0.00009
I18 -0.00238 0.00159 0.00137
I19 0.00029 0.00001 -0.00009
I20 0.00063 -0.00048 -0.00028
I21 0.00124 0.00127 0.00037
I22 0.00041 -0.00035 -0.00281
I23 -0.00009 0.00000 0.00133
I24 0.00110 -0.00062 -0.00095
I25 -0.00199 -0.00336 0.00525
I26 -0.00088 -0.00031 -0.00015
Ho1 -0.00633 -0.00622 -0.00868
Ho2 0.00051 0.00133 -0.00175
Ra1 0.04342 0.00626 0.00276
Ra2 -0.00012 -0.00375 0.00166
Ra3 -0.00184 0.00014 -0.00122
Ra4 -0.00048 0.00011 0.00025

Ra1 moved by -0.00665 0.01344 0.00001
In1 -0.00171 -0.00393 0.00439
In2 0.00504 0.00307 0.00536
In3 -0.00121 0.00062 -0.00002
In4 0.00037 0.00086 0.00145
I1 0.00049 -0.00049 -0.00025
I2 0.00028 0.00165 0.00057
I3 -0.00217 0.00316 -0.00370
I4 -0.00139 0.00115 0.00052
I5 -0.00051 0.00117 0.00169
I6 -0.00621 0.00598 -0.00359
I7 -0.00078 -0.00144 -0.00016
I8 -0.00037 -0.00014 -0.00117
I9 -0.00011 -0.00049 -0.00374
I10 -0.00259 0.00950 0.00632
I11 0.00116 0.00000 -0.00124
I12 0.00075 -0.00010 0.00036
I13 0.00036 0.00165 0.00117
I14 -0.00772 0.00485 0.00320
I15 -0.00011 -0.00027 0.00025
I16 -0.00045 -0.00141 0.00148
I17 0.00044 -0.00083 0.00044
I18 -0.00394 0.00771 0.00111
I19 0.00000 -0.00003 0.00020
I20 0.00090 -0.00059 -0.00056
I21 -0.00007 0.00077 0.00001
I22 0.00094 -0.00067 -0.00209
I23 0.00034 -0.00052 0.00164
I24 0.00010 -0.00037 -0.00013
I25 0.00049 0.00208 -0.00245
I26 -0.00071 -0.00020 -0.00035
Ho1 0.00210 -0.00617 -0.00002
Ho2 0.00074 0.00182 -0.00660
Ra1 0.01374 -0.03209 -0.00348
Ra2 0.00376 0.00339 -0.00031
Ra3 -0.00174 -0.00002 -0.00080
Ra4 -0.00020 0.00030 0.00055

Ra1 moved by 0.00665 -0.01344 -0.00001
In1 -0.00119 0.00624 -0.00378
In2 -0.00355 -0.00557 -0.00248
In3 -0.00210 0.00092 0.00065
In4 0.00251 -0.00103 0.00138
I1 -0.00006 0.00009 -0.00013
I2 0.00175 0.00138 0.00046
I3 0.00175 -0.00471 0.00294
I4 0.00321 -0.00151 -0.00084
I5 -0.00047 0.00006 0.00185
I6 0.00665 -0.00527 0.00107
I7 0.00132 0.00124 -0.00023
I8 -0.00033 -0.00029 -0.00141
I9 0.00107 0.00005 -0.00136
I10 0.00172 -0.00935 -0.00391
I11 0.00050 -0.00087 0.00039
I12 0.00083 -0.00043 0.00043
I13 -0.00129 -0.00030 -0.00182
I14 0.00843 -0.00552 -0.00378
I15 0.00137 0.00128 -0.00086
I16 -0.00138 -0.00176 -0.00044
I17 0.00065 -0.00063 -0.00076
I18 0.00247 -0.00783 0.00266
I19 0.00023 0.00000 -0.00006
I20 0.00045 0.00009 -0.00034
I21 0.00020 -0.00096 0.00014
I22 -0.00011 0.00000 -0.00299
I23 -0.00111 0.00102 0.00103
I24 0.00141 -0.00072 -0.00073
I25 0.00072 -0.00329 0.00325
I26 -0.00090 0.00046 -0.00032
Ho1 -0.00551 0.00515 -0.00197
Ho2 -0.00131 0.00170 0.00460
Ra1 -0.01367 0.03279 0.00404
Ra2 -0.00410 -0.00140 0.00126
Ra3 -0.00019 -0.00058 0.00177
Ra4 0.00005 -0.00047 0.00030

Ra1 moved by -0.00520 -0.00332 0.01367
In1 -0.00985 0.00283 -0.00384
In2 0.00432 0.00089 0.00325
In3 -0.00354 0.00174 0.00370
In4 0.00118 -0.00020 0.00190
I1 0.00015 -0.00017 -0.00042
I2 0.00082 0.00175 0.00150
I3 0.00179 -0.00427 0.00483
I4 -0.00437 -0.00115 0.00390
I5 -0.00069 0.00008 0.00076
I6 -0.00050 -0.00001 0.00057
I7 -0.00037 -0.00077 -0.00008
I8 -0.00039 -0.00071 -0.00218
I9 0.00007 -0.00034 -0.00300
I10 -0.00124 0.00365 0.00522
I11 0.00159 -0.00142 -0.00024
I12 0.00098 -0.00054 -0.00023
I13 -0.00096 0.00112 0.00135
I14 -0.00488 0.00283 0.00255
I15 0.00081 0.00104 -0.00087
I16 -0.00156 -0.00110 -0.00117
I17 0.00060 -0.00054 -0.00155
I18 0.00066 -0.00420 0.00325
I19 0.00089 0.00040 -0.00077
I20 0.00087 -0.00032 -0.00076
I21 0.00111 0.00095 0.00129
I22 0.00052 -0.00008 -0.00274
I23 -0.00049 0.00058 0.00035
I24 0.00211 -0.00109 -0.00225
I25 -0.00329 -0.00800 0.01356
I26 -0.00062 0.00028 -0.00076
Ho1 0.00207 0.00228 -0.00462
Ho2 -0.00026 0.00034 0.00341
Ra1 0.01426 0.00591 -0.02966
Ra2 -0.00101 -0.00100 -0.00259
Ra3 -0.00039 -0.00045 0.00410
Ra4 -0.00034 -0.00033 0.00233

Ra1 moved by 0.00520 0.00332 -0.01367
In1 0.00706 -0.00058 0.00454
In2 -0.00287 -0.00341 -0.00041
In3 0.00020 -0.00017 -0.00304
In4 0.00171 0.00003 0.00097
I1 0.00027 -0.00024 0.00003
I2 0.00121 0.00128 -0.00047
I3 -0.00230 0.00279 -0.00566
I4 0.00603 0.00077 -0.00424
I5 -0.00029 0.00115 0.00279
I6 0.00059 0.00085 -0.00316
I7 0.00092 0.00058 -0.00030
I8 -0.00030 0.00028 -0.00040
I9 0.00090 -0.00011 -0.00210
I10 0.00041 -0.00320 -0.00255
I11 0.00006 0.00056 -0.00062
I12 0.00061 0.00001 0.00102
I13 -0.00002 0.00020 -0.00205
I14 0.00580 -0.00366 -0.00338
I15 0.00044 -0.00003 0.00028
I16 -0.00028 -0.00205 0.00220
I17 0.00049 -0.00091 0.00124
I18 -0.00216 0.00431 0.00039
I19 -0.00065 -0.00043 0.00090
I20 0.00049 -0.00017 -0.00015
I21 -0.00098 -0.00115 -0.00116
I22 0.00030 -0.00060 -0.00236
I23 -0.00028 -0.00008 0.00233
I24 -0.00059 -0.00001 0.00136
I25 0.00493 0.00725 -0.01343
I26 -0.00099 -0.00002 0.00009
Ho1 -0.00545 -0.00335 0.00264
Ho2 -0.00028 0.00314 -0.00545
Ra1 -0.01428 -0.00605 0.03126
Ra2 0.00069 0.00298 0.00354
Ra3 -0.00155 -0.00015 -0.00314
Ra4 0.00019 0.00016 -0.00148

Ra2 moved by 0.01500 0.00000 -0.00002
In1 -0.00566 -0.00198 -0.00109
In2 0.00389 0.00523 -0.00229
In3 -0.00229 0.00047 0.00091
In4 0.00227 -0.00041 0.00121
I1 -0.00009 -0.00020 -0.00007
I2 0.00780 0.00394 0.00805
I3 0.00046 -0.00038 -0.00061
I4 0.00365 -0.00286 -0.00018
I5 -0.00021 0.00112 0.00124
I6 0.00104 0.00047 -0.00156
I7 0.01047 -0.00550 -0.00417
I8 -0.00042 -0.00028 -0.00148
I9 0.00053 -0.00097 -0.00109
I10 0.00297 -0.00097 0.00164
I11 0.00050 0.00071 0.00022
I12 0.00077 -0.00031 0.00034
I13 0.00091 0.00382 -0.00160
I14 -0.00054 -0.00192 -0.00088
I15 0.00143 0.00090 -0.00034
I16 -0.00164 -0.00238 -0.00032
I17 0.00052 -0.00079 -0.00102
I18 0.01644 0.00556 0.00386
I19 0.00025 0.00019 0.00008
I20 0.00053 -0.00011 -0.00034
I21 0.00748 -0.00328 -0.00179
I22 0.00035 -0.00025 -0.00257
I23 -0.00133 0.00080 0.00087
I24 0.00183 -0.00077 -0.00089
I25 0.00131 -0.00072 0.00048
I26 -0.00104 0.00022 -0.00028
Ho1 -0.00734 -0.00423 0.00101
Ho2 -0.00004 0.00282 0.00607
Ra1 0.00001 0.00448 0.00055
Ra2 -0.04483 -0.00126 -0.00554
Ra3 -0.00045 -0.00050 0.00057
Ra4 0.00052 -0.00066 0.00108

Ra2 moved by -0.01500 0.00000 0.00002
In1 0.00280 0.00426 0.00172
In2 -0.00245 -0.00781 0.00518
In3 -0.00101 0.00108 -0.00027
In4 0.00062 0.00024 0.00163
I1 0.00051 -0.00020 -0.00031
I2 -0.00583 -0.00086 -0.00727
I3 -0.00079 -0.00118 0.00001
I4 -0.00183 0.00254 -0.00014
I5 -0.00077 0.00011 0.00230
I6 -0.00096 0.00035 -0.00101
I7 -0.01052 0.00547 0.00414
I8 -0.00027 -0.00015 -0.00110
I9 0.00043 0.00054 -0.00401
I10 -0.00370 0.00148 0.00097
I11 0.00116 -0.00157 -0.00107
I12 0.00082 -0.00021 0.00045
I13 -0.00190 -0.00258 0.00097
I14 0.00157 0.00093 -0.00003
I15 -0.00016 0.00012 -0.00028
I16 -0.00019 -0.00078 0.00136
I17 0.00058 -0.00066 0.00070
I18 -0.01718 -0.00483 -0.00007
I19 -0.00002 -0.00023 0.00005
I20 0.00083 -0.00039 -0.00057
I21 -0.00723 0.00287 0.00183
I22 0.00047 -0.00043 -0.00251
I23 0.00056 -0.00030 0.00180
I24 -0.00033 -0.00033 0.00003
I25 -0.00014 -0.00047 0.00031
I26 -0.00057 0.00004 -0.00038
Ho1 0.00392 0.00315 -0.00300
Ho2 -0.00054 0.00070 -0.00804
Ra1 0.00007 -0.00426 0.00030
Ra2 0.04422 0.00294 0.00619
Ra3 -0.00148 -0.00011 0.00039
Ra4 -0.00067 0.00049 -0.00023

Ra2 moved by -0.00665 0.01344 0.00001
In1 0.00147 0.00823 0.00324
In2 0.00464 -0.00865 0.00003
In3 -0.00353 0.00152 0.00146
In4 0.00124 -0.00038 0.00142
I1 0.00053 -0.00009 -0.00029
I2 -0.00116 0.00228 -0.00273
I3 -0.00080 -0.00192 0.00073
I4 -0.00407 0.01210 0.00023
I5 -0.00027 0.00030 0.00283
I6 -0.00041 -0.00063 -0.00118
I7 -0.00748 0.00556 0.00294
I8 -0.00006 -0.00052 -0.00163
I9 -0.00001 0.00052 -0.00232
I10 -0.00223 0.00117 0.00187
I11 0.00210 -0.00214 -0.00099
I12 0.00121 -0.00062 0.00039
I13 -0.00080 0.00921 -0.00147
I14 -0.00052 0.00036 -0.00045
I15 0.00105 0.00207 -0.00201
I16 -0.00088 -0.00149 0.00082
I17 0.00073 -0.00035 0.00019
I18 -0.00198 0.00089 0.00127
I19 0.00035 -0.00010 -0.00015
I20 0.00058 -0.00027 -0.00030
I21 -0.00855 0.00396 0.00227
I22 0.00044 -0.00022 -0.00278
I23 0.00009 0.00031 0.00135
I24 0.00108 -0.00041 -0.00178
I25 -0.00032 -0.00130 -0.00014
I26 -0.00067 0.00000 -0.00028
Ho1 -0.00126 0.00232 -0.01042
Ho2 -0.00032 -0.00079 -0.00114
Ra1 0.00431 0.00266 0.00113
Ra2 0.01783 -0.03414 0.00817
Ra3 -0.00146 0.00003 0.00021
Ra4 -0.00085 0.00050 -0.00043

Ra2 moved by 0.00665 -0.01344 -0.00001
In1 -0.00435 -0.00601 -0.00263
In2 -0.00319 0.00616 0.00284
In3 0.00022 0.00002 -0.00082
In4 0.00166 0.00021 0.00144
I1 -0.00011 -0.00031 -0.00009
I2 0.00322 0.00077 0.00377
I3 0.00046 0.00037 -0.00132
I4 0.00566 -0.01161 -0.00067
I5 -0.00071 0.00093 0.00072
I6 0.00051 0.00146 -0.00140
I7 0.00779 -0.00575 -0.00318
I8 -0.00063 0.00009 -0.00095
I9 0.00098 -0.00096 -0.00279
I10 0.00141 -0.00067 0.00079
I11 -0.00044 0.00128 0.00015
I12 0.00037 0.00009 0.00040
I13 -0.00030 -0.00817 0.00089
I14 0.00155 -0.00136 -0.00047
I15 0.00020 -0.00106 0.00144
I16 -0.00094 -0.00167 0.00023
I17 0.00036 -0.00110 -0.00049
I18 0.00038 -0.00058 0.00227
I19 -0.00011 0.00007 0.00028
I20 0.00077 -0.00023 -0.00061
I21 0.00908 -0.00461 -0.00237
I22 0.00037 -0.00045 -0.00231
I23 -0.00086 0.00019 0.00132
I24 0.00042 -0.00068 0.00092
I25 0.00150 0.00012 0.00094
I26 -0.00095 0.00025 -0.00039
Ho1 -0.00212 -0.00341 0.00829
Ho2 -0.00024 0.00428 -0.00093
Ra1 -0.00421 -0.00246 -0.00026
Ra2 -0.01793 0.03606 -0.00695
Ra3 -0.00048 -0.00063 0.00074
Ra4 0.00070 -0.00067 0.00128

Ra2 moved by -0.00520 -0.00332 0.01367
In1 0.00090 0.00326 -0.00082
In2 -0.00400 -0.00538 0.00409
In3 -0.00153 0.00123 0.00254
In4 0.00050 0.00033 0.00322
I1 0.00046 -0.00044 -0.00061
I2 0.00704 0.00247 0.01063
I3 -0.00017 0.00073 -0.00093
I4 0.00153 -0.00225 0.00203
I5 -0.00087 0.00090 -0.00048
I6 -0.00090 0.00011 -0.00025
I7 -0.00751 0.00336 0.00389
I8 -0.00064 -0.00056 -0.00199
I9 0.00090 0.00032 -0.00352
I10 -0.00124 0.00218 0.00214
I11 -0.00006 0.00013 -0.00069
I12 0.00047 -0.00022 -0.00029
I13 -0.00160 -0.00507 0.00246
I14 0.00191 0.00074 0.00050
I15 -0.00078 -0.00339 0.00707
I16 -0.00144 -0.00183 0.00010
I17 0.00000 -0.00126 -0.00155
I18 -0.00466 -0.00195 0.00386
I19 0.00042 0.00006 -0.00046
I20 0.00123 -0.00012 -0.00137
I21 -0.00428 0.00229 0.00187
I22 0.00034 -0.00056 -0.00295
I23 -0.00109 0.00004 0.00071
I24 0.00075 -0.00134 -0.00149
I25 0.00042 -0.00092 0.00117
I26 -0.00050 0.00006 -0.00111
Ho1 0.00087 -0.00958 0.00572
Ho2 0.00486 0.00616 -0.00169
Ra1 -0.00208 -0.00384 -0.00358
Ra2 0.01059 0.01573 -0.03556
Ra3 -0.00084 -0.00027 0.00296
Ra4 0.00102 -0.00112 0.00443

Ra2 moved by 0.00520 0.00332 -0.01367
In1 -0.00374 -0.00096 0.00147
In2 0.00539 0.00284 -0.00121
In3 -0.00177 0.00032 -0.00190
In4 0.00241 -0.00050 -0.00035
I1 -0.00004 0.00003 0.00023
I2 -0.00528 0.00061 -0.00999
I3 -0.00017 -0.00230 0.00032
I4 0.00027 0.00194 -0.00234
I5 -0.00010 0.00033 0.00403
I6 0.00098 0.00071 -0.00233
I7 0.00770 -0.00347 -0.00413
I8 -0.00006 0.00012 -0.00059
I9 0.00007 -0.00076 -0.00158
I10 0.00058 -0.00161 0.00034
I11 0.00173 -0.00100 -0.00017
I12 0.00111 -0.00030 0.00108
I13 0.00056 0.00618 -0.00310
I14 -0.00087 -0.00173 -0.00142
I15 0.00214 0.00424 -0.00716
I16 -0.00039 -0.00134 0.00095
I17 0.00109 -0.00019 0.00124
I18 0.00309 0.00227 -0.00029
I19 -0.00019 -0.00009 0.00059
I20 0.00012 -0.00037 0.00046
I21 0.00444 -0.00258 -0.00174
I22 0.00048 -0.00011 -0.00215
I23 0.00032 0.00045 0.00196
I24 0.00074 0.00023 0.00063
I25 0.00075 -0.00026 -0.00038
I26 -0.00112 0.00019 0.00045
Ho1 -0.00436 0.00862 -0.00781
Ho2 -0.00538 -0.00260 -0.00038
Ra1 0.00216 0.00406 0.00446
Ra2 -0.01039 -0.01361 0.03643
Ra3 -0.00109 -0.00033 -0.00201
Ra4 -0.00117 0.00095 -0.00355
```

### The modes' shifts

Each relaxed mode's eigenvector was applied to the two cells' dynamical matrices, which gives its frequency in each to first order and keeps the modes paired. The bulk modulus from the two cells is 0.2171/0.02400 = 9.0 GPa. For the highest mode the slope is (208.22 − 207.57)/0.2171 = 2.98 cm⁻¹ per GPa, and its Grüneisen parameter, the modulus times the slope over the frequency, is 9.0 × 2.98/208.0 = 0.13. An error bar is half the difference between the slopes from squeezing and from stretching, so it holds both the noise and the curvature.

| cm⁻¹ | Symmetry | Squeezed | Stretched | Slope (cm⁻¹ per GPa) | Grüneisen parameter | Kinetic energy and motion |
| --- | --- | --- | --- | --- | --- | --- |
| 10.91 | A′ | 11.00 | 10.94 | 0.28 ± 0.57 | 0.23 | I 86% |
| 12.16 | A″ | 12.75 | 11.73 | 4.69 ± 0.65 | 3.49 | I 72% |
| 13.85 | A″ | 14.03 | 13.76 | 1.24 ± 0.40 | 0.81 | I 83% |
| 15.21 | A′ | 15.41 | 15.08 | 1.51 ± 0.27 | 0.90 | I 60%, Ra 31% |
| 18.45 | A″ | 18.73 | 18.24 | 2.27 ± 0.22 | 1.11 | I 71%, Ra 16% |
| 19.11 | A′ | 19.39 | 18.88 | 2.37 ± 0.16 | 1.12 | I 74% |
| 20.96 | A″ | 21.60 | 20.41 | 5.47 ± 0.27 | 2.36 | I 65%, Ra 24% |
| 21.99 | A′ | 22.50 | 21.56 | 4.33 ± 0.20 | 1.78 | I 77% |
| 24.47 | A″ | 24.92 | 24.07 | 3.90 ± 0.09 | 1.44 | I 80% |
| 24.91 | A′ | 25.43 | 24.45 | 4.48 ± 0.20 | 1.63 | I 77% |
| 25.96 | A″ | 26.71 | 25.29 | 6.56 ± 0.19 | 2.29 | I 85% |
| 27.10 | A″ | 27.83 | 26.43 | 6.43 ± 0.13 | 2.15 | I 69%, Ra 18% |
| 28.12 | A′ | 28.41 | 27.89 | 2.38 ± 0.22 | 0.77 | I 58%, Ra 35% |
| 28.69 | A′ | 29.35 | 28.12 | 5.64 ± 0.21 | 1.78 | I 75% |
| 29.55 | A′ | 30.02 | 29.12 | 4.17 ± 0.10 | 1.28 | I 87% |
| 31.10 | A″ | 31.65 | 30.60 | 4.84 ± 0.13 | 1.41 | I 67%, Ra 21% |
| 31.72 | A′ | 32.41 | 31.10 | 6.03 ± 0.16 | 1.72 | I 71%, Ra 21% |
| 33.25 | A″ | 33.56 | 33.02 | 2.48 ± 0.26 | 0.68 | I 71%, Ra 20% |
| 34.84 | A″ | 35.47 | 34.25 | 5.63 ± 0.09 | 1.46 | I 64%, Ra 26% |
| 35.08 | A′ | 35.98 | 34.25 | 7.97 ± 0.08 | 2.05 | I 75% |
| 35.92 | A″ | 36.51 | 35.36 | 5.26 ± 0.05 | 1.32 | I 73% |
| 36.15 | A′ | 36.77 | 35.60 | 5.40 ± 0.18 | 1.35 | I 72% |
| 37.53 | A″ | 38.26 | 36.86 | 6.43 ± 0.08 | 1.55 | I 90% |
| 38.65 | A″ | 39.58 | 37.80 | 8.20 ± 0.10 | 1.92 | I 76% |
| 38.99 | A′ | 39.59 | 38.44 | 5.32 ± 0.08 | 1.23 | I 77% |
| 39.55 | A′ | 40.35 | 38.80 | 7.10 ± 0.07 | 1.62 | I 82% |
| 40.19 | A″ | 40.98 | 39.45 | 7.04 ± 0.03 | 1.59 | I 84% |
| 41.10 | A′ | 41.32 | 40.91 | 1.89 ± 0.10 | 0.42 | I 78% |
| 41.46 | A″ | 41.97 | 40.97 | 4.61 ± 0.01 | 1.01 | I 70%, Ra 18% |
| 42.18 | A′ | 42.98 | 41.48 | 6.87 ± 0.25 | 1.47 | I 84% |
| 43.05 | A″ | 43.67 | 42.49 | 5.44 ± 0.07 | 1.14 | I 77% |
| 43.10 | A′ | 43.79 | 42.46 | 6.12 ± 0.08 | 1.28 | I 76% |
| 45.71 | A′ | 46.28 | 45.19 | 5.03 ± 0.08 | 1.00 | I 72%, In 16% |
| 46.69 | A″ | 47.43 | 46.00 | 6.59 ± 0.11 | 1.28 | I 78% |
| 47.14 | A″ | 47.39 | 46.91 | 2.21 ± 0.04 | 0.42 | I 70% |
| 48.29 | A″ | 48.71 | 47.89 | 3.80 ± 0.04 | 0.71 | I 67%, In 16% |
| 48.59 | A′ | 49.24 | 47.97 | 5.85 ± 0.05 | 1.09 | I 74% |
| 50.24 | A′ | 50.81 | 49.73 | 4.98 ± 0.18 | 0.90 | I 74%, Ra 17% |
| 50.60 | A″ | 51.45 | 49.83 | 7.48 ± 0.16 | 1.34 | I 81% |
| 50.92 | A′ | 51.89 | 50.01 | 8.67 ± 0.05 | 1.54 | I 83% |
| 52.98 | A″ | 53.60 | 52.39 | 5.56 ± 0.03 | 0.95 | I 76% |
| 53.32 | A′ | 53.72 | 52.96 | 3.52 ± 0.11 | 0.60 | I 79% |
| 53.88 | A′ | 54.47 | 53.31 | 5.31 ± 0.05 | 0.89 | I 66%, Ra 24% |
| 54.11 | A″ | 54.60 | 53.65 | 4.38 ± 0.02 | 0.73 | I 82% |
| 55.01 | A″ | 55.52 | 54.53 | 4.53 ± 0.01 | 0.74 | I 73% |
| 55.34 | A′ | 55.81 | 54.91 | 4.15 ± 0.08 | 0.68 | I 71%, In 19% |
| 55.81 | A″ | 56.64 | 55.02 | 7.48 ± 0.03 | 1.21 | I 70% |
| 56.10 | A′ | 56.46 | 55.76 | 3.25 ± 0.04 | 0.52 | I 87% |
| 56.27 | A″ | 56.77 | 55.83 | 4.30 ± 0.15 | 0.69 | I 75% |
| 58.49 | A′ | 59.07 | 57.95 | 5.13 ± 0.11 | 0.79 | I 84% |
| 58.99 | A″ | 59.72 | 58.30 | 6.55 ± 0.01 | 1.00 | I 77% |
| 60.23 | A″ | 60.71 | 59.80 | 4.19 ± 0.13 | 0.63 | I 77% |
| 61.25 | A′ | 61.68 | 60.84 | 3.86 ± 0.02 | 0.57 | I 86% |
| 63.28 | A″ | 63.85 | 62.75 | 5.07 ± 0.04 | 0.73 | I 82% |
| 63.37 | A″ | 63.87 | 62.89 | 4.52 ± 0.05 | 0.65 | I 85% |
| 63.45 | A′ | 64.11 | 62.84 | 5.86 ± 0.07 | 0.83 | I 77% |
| 64.56 | A′ | 65.25 | 63.91 | 6.16 ± 0.02 | 0.86 | I 75%, Ra 17% |
| 66.99 | A″ | 67.86 | 66.15 | 7.91 ± 0.06 | 1.07 | I 90% |
| 68.37 | A″ | 68.93 | 67.85 | 4.99 ± 0.07 | 0.66 | I 70%, Ra 18% |
| 68.65 | A′ | 69.04 | 68.27 | 3.58 ± 0.02 | 0.47 | I 80% |
| 70.42 | A′ | 71.51 | 69.38 | 9.80 ± 0.10 | 1.26 | I 60%, Ra 35% |
| 71.03 | A″ | 71.95 | 70.16 | 8.27 ± 0.01 | 1.05 | I 87% |
| 71.29 | A″ | 72.08 | 70.52 | 7.20 ± 0.13 | 0.91 | I 67%, Ra 30% |
| 73.08 | A′ | 73.74 | 72.43 | 6.04 ± 0.06 | 0.75 | I 74%, Ra 23% |
| 73.62 | A′ | 74.57 | 72.68 | 8.70 ± 0.22 | 1.07 | I 70%, Ra 27% |
| 74.95 | A′ | 75.77 | 74.17 | 7.36 ± 0.02 | 0.89 | I 78% |
| 75.85 | A′ | 76.35 | 75.35 | 4.63 ± 0.17 | 0.55 | I 68%, Ra 24% |
| 76.14 | A″ | 77.00 | 75.32 | 7.74 ± 0.08 | 0.92 | I 75%, Ra 22% |
| 79.53 | A′ | 80.52 | 78.55 | 9.06 ± 0.16 | 1.03 | I 67%, Ra 27% |
| 79.64 | A″ | 80.40 | 78.89 | 6.94 ± 0.16 | 0.79 | I 78%, Ra 17% |
| 80.84 | A″ | 81.81 | 79.89 | 8.86 ± 0.16 | 0.99 | I 78%, Ra 17% |
| 82.62 | A′ | 83.99 | 81.27 | 12.55 ± 0.26 | 1.37 | I 71%, Ra 26% |
| 82.95 | A″ | 84.32 | 81.59 | 12.56 ± 0.22 | 1.37 | I 64%, Ra 34% |
| 85.18 | A′ | 86.08 | 84.27 | 8.35 ± 0.25 | 0.89 | I 91% |
| 85.83 | A″ | 86.94 | 84.74 | 10.17 ± 0.20 | 1.07 | I 77%, Ra 20% |
| 85.88 | A′ | 86.98 | 84.79 | 10.10 ± 0.22 | 1.06 | I 78%, Ra 19% |
| 87.86 | A″ | 88.50 | 87.18 | 6.09 ± 0.38 | 0.63 | I 65%, Ra 35% |
| 100.58 | A′ | 101.76 | 99.40 | 10.88 ± 0.28 | 0.98 | I 95% |
| 101.64 | A″ | 102.68 | 100.61 | 9.54 ± 0.26 | 0.85 | I 92% |
| 106.66 | A′ | 107.42 | 105.88 | 7.08 ± 0.29 | 0.60 | I 97% |
| 111.05 | A″ | 112.28 | 109.81 | 11.38 ± 0.35 | 0.93 | I 96% |
| 119.61 | A″ | 120.27 | 118.92 | 6.20 ± 0.28 | 0.47 | I 96% |
| 123.83 | A′ | 124.89 | 122.76 | 9.78 ± 0.33 | 0.71 | I 95% |
| 131.33 | A″ | 131.38 | 131.26 | 0.51 ± 0.15 | 0.04 | I 96% |
| 131.67 | A′ | 131.73 | 131.58 | 0.73 ± 0.15 | 0.05 | I 97%; stretches In–I |
| 133.94 | A′ | 134.13 | 133.73 | 1.86 ± 0.13 | 0.13 | I 96% |
| 134.85 | A″ | 135.13 | 134.55 | 2.70 ± 0.14 | 0.18 | I 99% |
| 140.22 | A″ | 141.25 | 139.18 | 9.55 ± 0.36 | 0.62 | I 53%, Ho 46% |
| 142.88 | A′ | 143.74 | 141.99 | 8.02 ± 0.34 | 0.51 | I 52%, Ho 44% |
| 144.24 | A′ | 145.42 | 143.02 | 11.05 ± 0.51 | 0.69 | I 51%, Ho 45% |
| 146.78 | A″ | 147.30 | 146.22 | 4.98 ± 0.29 | 0.31 | Ho 50%, I 48% |
| 147.21 | A′ | 147.80 | 146.59 | 5.59 ± 0.32 | 0.34 | Ho 51%, I 47% |
| 149.20 | A″ | 150.11 | 148.25 | 8.59 ± 0.43 | 0.52 | I 49%, Ho 43% |
| 151.29 | A″ | 150.81 | 151.78 | -4.50 ± 0.14 | -0.27 | I 53%, In 44%; stretches In–I |
| 151.61 | A′ | 151.26 | 151.97 | -3.26 ± 0.13 | -0.19 | I 51%, In 43%; stretches In–I |
| 163.09 | A′ | 162.68 | 163.47 | -3.67 ± 0.06 | -0.20 | I 48%, In 47%; stretches In–I |
| 163.42 | A″ | 163.10 | 163.71 | -2.80 ± 0.09 | -0.16 | I 47%, In 44%; stretches In–I |
| 178.51 | A″ | 178.49 | 178.54 | -0.26 ± 0.01 | -0.01 | In 57%, I 42%; stretches In–I |
| 178.81 | A′ | 178.80 | 178.81 | -0.05 ± 0.01 | 0.00 | In 58%, I 42%; stretches In–I |
| 186.96 | A′ | 187.73 | 186.17 | 7.18 ± 0.31 | 0.35 | In 55%, I 44%; stretches In–I |
| 189.00 | A″ | 189.73 | 188.23 | 6.93 ± 0.31 | 0.33 | In 56%, I 44%; stretches In–I |
| 198.59 | A′ | 199.18 | 197.99 | 5.48 ± 0.20 | 0.25 | In 60%, I 40%; stretches In–I |
| 199.03 | A″ | 199.64 | 198.42 | 5.64 ± 0.20 | 0.26 | In 60%, I 39%; stretches In–I |
| 203.85 | A′ | 204.09 | 203.42 | 3.06 ± 0.89 | 0.14 | In 61%, I 39%; stretches In–I |
| 207.98 | A″ | 208.22 | 207.57 | 2.98 ± 0.87 | 0.13 | In 62%, I 38%; stretches In–I |

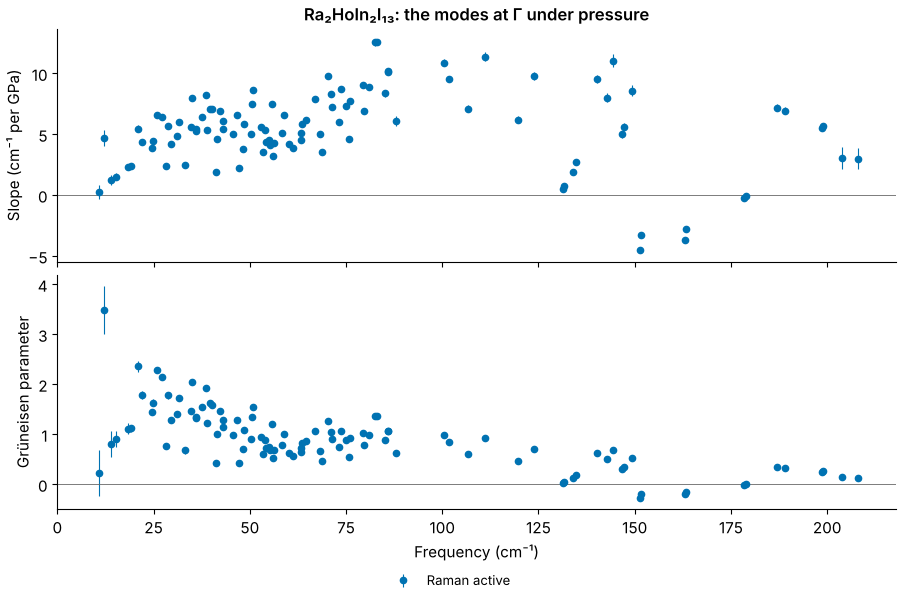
The slope with pressure (top) and the Grüneisen parameter (bottom) of each mode at Γ of polymorph S1 of Ra2HoIn2I13. An error bar is half the difference between the slopes from squeezing and from stretching.

The error bars are numerical, and rounded up. They leave out the functional's own error, which is usually the larger, and all effects of temperature.


```
Our DFT code, r²SCAN+rVV10, the forces in the squeezed cell: 36 atoms (Cc at rest), 3×3×2 k-points, 500 eV, 14 s (median of 109 runs) on one NVIDIA H100 GPU
Our DFT code, r²SCAN+rVV10, the forces in the stretched cell: 36 atoms (Cc at rest), 3×3×2 k-points, 500 eV, 15 s (median of 109 runs) on one NVIDIA H100 GPU
```

## The linear electro-optic effect: polymorph S1 of Ra2HoIn2I13

The modes are from r²SCAN+rVV10, and the response to a field from r²SCAN, in our DFT code. The log of the vibrations tells of the 4f electrons.

A field changes the inverse of ε∞ by r times the field, which is the linear electro-optic effect. In a field too fast for the crystal to change its shape, r has two parts. The electrons' is −4d/n⁴ along a principal axis, from the second-harmonic tensor d that was calculated for the second harmonics, in r²SCAN. In pm/V, with the light's pairs xx, yy, zz, yz, xz and xy as rows and the field along x, y and z as columns, it is:

```
 0.137   0.356   1.014
-0.010  -0.433   0.551
-0.594   0.368  -0.007
-0.458   0.549   0.373
 1.001  -0.458  -0.601
 0.348   0.001  -0.469
```

The ions' part comes from modes that both carry a dipole p and have a Raman tensor R. A field E moves the mode by p·E/ω², which changes ε∞ by 4πR/V times that. The dipoles and tensors are those calculated for the infrared and Raman spectra. The tensors are from frozen modes in r²SCAN, in version 0.2.0. Each mode gives the following to r₁₁, the largest entry of the whole, and to its own largest entry, in pm/V:

| cm⁻¹ | Symmetry | Size of p (e/√amu) | Size of R (Å²/√amu) | To r₁₁ | Its largest |
| --- | --- | --- | --- | --- | --- |
| 10.9 | A′ | 0.0247 | 0.323 | 0.0873 | 0.4950 |
| 12.2 | A″ | 0.0006 | 0.105 | -0.0021 | 0.0034 |
| 13.9 | A″ | 0.0127 | 0.157 | 0.0345 | 0.0557 |
| 15.2 | A′ | 0.0155 | 0.132 | -0.0382 | 0.0487 |
| 18.5 | A″ | 0.0306 | 0.171 | -0.0515 | 0.0831 |
| 19.1 | A′ | 0.0573 | 0.421 | 0.1640 | 0.4655 |
| 21.0 | A″ | 0.0153 | 0.275 | 0.0299 | 0.0504 |
| 22.0 | A′ | 0.0720 | 0.363 | 0.1074 | 0.2831 |
| 24.5 | A″ | 0.0126 | 0.138 | 0.0126 | 0.0203 |
| 24.9 | A′ | 0.0573 | 0.510 | -0.1473 | 0.2938 |
| 26.0 | A″ | 0.0443 | 0.511 | 0.1531 | 0.2467 |
| 27.1 | A″ | 0.0185 | 0.456 | 0.0370 | 0.0596 |
| 28.1 | A′ | 0.0334 | 0.536 | 0.0317 | 0.2155 |
| 28.7 | A′ | 0.0459 | 0.315 | 0.0860 | 0.0885 |
| 29.5 | A′ | 0.0249 | 0.288 | 0.0143 | 0.0550 |
| 31.1 | A″ | 0.0616 | 0.387 | -0.0930 | 0.1499 |
| 31.7 | A′ | 0.0382 | 0.481 | 0.0895 | 0.1277 |
| 33.3 | A″ | 0.0584 | 0.099 | -0.0191 | 0.0308 |
| 34.8 | A″ | 0.0242 | 0.136 | 0.0072 | 0.0156 |
| 35.1 | A′ | 0.0103 | 0.571 | -0.0124 | 0.0434 |
| 35.9 | A″ | 0.0271 | 0.372 | -0.0058 | 0.0545 |
| 36.2 | A′ | 0.0206 | 0.530 | -0.0447 | 0.0533 |
| 37.5 | A″ | 0.0508 | 1.195 | 0.0475 | 0.2954 |
| 38.7 | A″ | 0.0393 | 0.691 | -0.0743 | 0.1197 |
| 39.0 | A′ | 0.0885 | 0.848 | -0.0333 | 0.4165 |
| 39.5 | A′ | 0.0641 | 0.729 | 0.0619 | 0.1796 |
| 40.2 | A″ | 0.0018 | 0.471 | -0.0016 | 0.0027 |
| 41.1 | A′ | 0.0789 | 0.481 | 0.0091 | 0.2118 |
| 41.5 | A″ | 0.0083 | 0.779 | 0.0111 | 0.0207 |
| 42.2 | A′ | 0.0727 | 0.542 | -0.0366 | 0.2050 |
| 43.1 | A″ | 0.1098 | 0.114 | -0.0308 | 0.0497 |
| 43.1 | A′ | 0.0489 | 0.470 | 0.0025 | 0.0936 |
| 45.7 | A′ | 0.0127 | 0.749 | 0.0007 | 0.0290 |
| 46.7 | A″ | 0.0487 | 0.089 | 0.0055 | 0.0113 |
| 47.1 | A″ | 0.0791 | 0.302 | -0.0077 | 0.0749 |
| 48.3 | A″ | 0.1048 | 0.325 | 0.0470 | 0.0757 |
| 48.6 | A′ | 0.0532 | 1.273 | 0.0230 | 0.2048 |
| 50.2 | A′ | 0.0986 | 1.017 | 0.0043 | 0.2148 |
| 50.6 | A″ | 0.0073 | 0.878 | -0.0029 | 0.0171 |
| 50.9 | A′ | 0.0437 | 1.582 | 0.0146 | 0.1490 |
| 53.0 | A″ | 0.0530 | 0.680 | -0.0534 | 0.0860 |
| 53.3 | A′ | 0.1246 | 1.121 | 0.1908 | 0.3360 |
| 53.9 | A′ | 0.0644 | 0.478 | -0.0016 | 0.0888 |
| 54.1 | A″ | 0.0163 | 1.074 | 0.0088 | 0.0400 |
| 55.0 | A″ | 0.0541 | 1.071 | 0.0580 | 0.1029 |
| 55.3 | A′ | 0.1278 | 1.330 | 0.0384 | 0.4697 |
| 55.8 | A″ | 0.0254 | 0.895 | 0.0311 | 0.0502 |
| 56.1 | A′ | 0.0449 | 0.650 | 0.0002 | 0.0843 |
| 56.3 | A″ | 0.0942 | 0.822 | 0.0137 | 0.1712 |
| 58.5 | A′ | 0.0711 | 1.060 | 0.0236 | 0.0993 |
| 59.0 | A″ | 0.0472 | 1.089 | -0.0536 | 0.0864 |
| 60.2 | A″ | 0.0104 | 1.523 | -0.0190 | 0.0306 |
| 61.3 | A′ | 0.0591 | 0.830 | 0.0021 | 0.0860 |
| 63.3 | A″ | 0.0868 | 0.614 | -0.0378 | 0.0746 |
| 63.4 | A″ | 0.0088 | 0.489 | 0.0016 | 0.0071 |
| 63.4 | A′ | 0.1143 | 0.667 | -0.0343 | 0.1775 |
| 64.6 | A′ | 0.1241 | 0.477 | -0.0131 | 0.0817 |
| 67.0 | A″ | 0.0223 | 0.555 | -0.0105 | 0.0169 |
| 68.4 | A″ | 0.0394 | 1.258 | -0.0307 | 0.0587 |
| 68.6 | A′ | 0.0871 | 0.765 | -0.0113 | 0.0943 |
| 70.4 | A′ | 0.1513 | 1.100 | 0.0512 | 0.2376 |
| 71.0 | A″ | 0.0180 | 1.449 | 0.0237 | 0.0381 |
| 71.3 | A″ | 0.0916 | 1.796 | -0.1462 | 0.2356 |
| 73.1 | A′ | 0.1046 | 0.892 | 0.0770 | 0.0954 |
| 73.6 | A′ | 0.2895 | 1.079 | 0.2342 | 0.3176 |
| 74.9 | A′ | 0.2671 | 1.036 | 0.0847 | 0.2771 |
| 75.9 | A′ | 0.2573 | 0.604 | -0.0261 | 0.2219 |
| 76.1 | A″ | 0.0327 | 0.335 | -0.0012 | 0.0132 |
| 79.5 | A′ | 0.2995 | 1.398 | -0.4897 | 0.4897 |
| 79.6 | A″ | 0.1957 | 0.390 | 0.0423 | 0.0682 |
| 80.8 | A″ | 0.2564 | 0.631 | -0.0426 | 0.1622 |
| 82.6 | A′ | 0.1804 | 1.093 | -0.0976 | 0.1389 |
| 82.9 | A″ | 0.0968 | 0.435 | 0.0199 | 0.0321 |
| 85.2 | A′ | 0.1035 | 1.293 | 0.0892 | 0.1251 |
| 85.8 | A″ | 0.3046 | 1.352 | 0.2544 | 0.4098 |
| 85.9 | A′ | 0.1835 | 1.283 | 0.1308 | 0.2382 |
| 87.9 | A″ | 0.0557 | 1.773 | -0.0036 | 0.0901 |
| 100.6 | A′ | 0.0285 | 1.254 | 0.0005 | 0.0411 |
| 101.6 | A″ | 0.0261 | 0.117 | -0.0005 | 0.0019 |
| 106.7 | A′ | 0.0611 | 0.978 | 0.0320 | 0.0320 |
| 111.0 | A″ | 0.0568 | 0.181 | 0.0014 | 0.0055 |
| 119.6 | A″ | 0.0438 | 0.238 | 0.0034 | 0.0055 |
| 123.8 | A′ | 0.0651 | 3.354 | -0.0505 | 0.0936 |
| 131.3 | A″ | 0.0121 | 0.095 | 0.0002 | 0.0004 |
| 131.7 | A′ | 0.1615 | 6.633 | 0.3642 | 0.4328 |
| 133.9 | A′ | 0.1376 | 5.999 | 0.1658 | 0.3648 |
| 134.8 | A″ | 0.0396 | 1.705 | 0.0145 | 0.0234 |
| 140.2 | A″ | 0.0272 | 0.166 | -0.0011 | 0.0017 |
| 142.9 | A′ | 0.4944 | 1.829 | 0.2412 | 0.2412 |
| 144.2 | A′ | 0.5614 | 1.948 | -0.0387 | 0.3027 |
| 146.8 | A″ | 0.4552 | 0.449 | 0.0300 | 0.0496 |
| 147.2 | A′ | 0.1484 | 0.690 | 0.0197 | 0.0290 |
| 149.2 | A″ | 0.0491 | 0.211 | 0.0005 | 0.0032 |
| 151.3 | A″ | 0.0707 | 0.570 | 0.0066 | 0.0106 |
| 151.6 | A′ | 0.2639 | 2.914 | -0.1350 | 0.1790 |
| 163.1 | A′ | 0.2317 | 2.164 | -0.0955 | 0.1336 |
| 163.4 | A″ | 0.0571 | 0.687 | 0.0039 | 0.0085 |
| 178.5 | A″ | 0.4137 | 1.572 | -0.0566 | 0.1159 |
| 178.8 | A′ | 0.0539 | 0.391 | -0.0032 | 0.0036 |
| 187.0 | A′ | 0.3175 | 1.414 | -0.0155 | 0.0763 |
| 189.0 | A″ | 0.0207 | 1.356 | -0.0023 | 0.0043 |
| 198.6 | A′ | 0.0340 | 1.194 | -0.0062 | 0.0079 |
| 199.0 | A″ | 0.3332 | 1.985 | 0.0170 | 0.1148 |
| 203.8 | A′ | 0.3829 | 1.573 | 0.0005 | 0.1956 |
| 208.0 | A″ | 0.0087 | 0.163 | 0.0001 | 0.0002 |

Together with the electrons' part, the tensor at zero strain is:

```
 1.418  -0.064  -0.716
 0.447  -1.093  -0.192
-0.130   0.080  -0.132
-0.491   0.881   0.249
 1.365  -0.491  -0.402
-0.059   0.442   0.527
```

So r₁₁ is 0.137 from the electrons plus 1.281 from the ions, or 1.418 pm/V. The estimate for d gives an error of 0.001, an error of 1.63 Å² in each atom's Raman slopes 0.414, the tests of the frequencies 0.003 and the error of ε∞ 0.015, which is 0.414 in quadrature. A slow field also strains the crystal, which adds a part that isn't included. The light's frequency is taken as zero.

The entries depend on the axes, which are the Cartesian ones of the relaxed cell. Over all directions the largest coefficient is 2.76, with the light polarised along (0.73, -0.45, 0.51) and the field along (0.76, -0.47, -0.44).

### A check with other Raman tensors



The error bars are numerical, and rounded up. They leave out the functional's own error, which is usually the larger, and all effects of temperature.

Further known sources of error: a numerical error that none of the above covers.

## Optical properties of Ra2HoIn2I13 in polymorph S1

It is one ordered structure, in space group P1.

#### Set-up

The cell has 36 atoms, and these vectors in Å, which fix the axes x, y and z and all fractional coordinates: a₁ = (11.3407, 0.0050, -0.0387); a₂ = (-5.0358, 10.1618, 0.0175); a₃ = (-0.6949, -6.5965, 14.6906). The 4f electrons of Ho are kept in the core, so their levels, moments and transitions are left out. The ground state is that of r²SCAN+rVV10 in VASP, at 600 eV on a 2×2×1 mesh, with 292 valence electrons.

```
       N       E                     dE             d eps       ncg     rms          rms(c)
DAV:   1    -0.108959655883E+04   -0.10896E+04   -0.10194E+01  2656   0.134E+01    0.614E+00
DAV:   2    -0.108954646340E+04    0.50095E-01   -0.82674E-01  2880   0.877E+00    0.453E+00
DAV:   3    -0.108953121878E+04    0.15245E-01   -0.25177E-01  2880   0.311E+00    0.241E+00
DAV:   4    -0.108953516663E+04   -0.39479E-02   -0.69291E-02  2880   0.214E+00    0.105E+00
DAV:   5    -0.108953633830E+04   -0.11717E-02   -0.14754E-02  2880   0.966E-01    0.765E-01
DAV:   6    -0.108953604575E+04    0.29255E-03   -0.41643E-03  2880   0.547E-01    0.407E-01
DAV:   7    -0.108953597514E+04    0.70608E-04   -0.35941E-03  2880   0.356E-01    0.319E-01
DAV:   8    -0.108953601855E+04   -0.43408E-04   -0.10837E-03  2880   0.260E-01    0.112E-01
DAV:   9    -0.108953605211E+04   -0.33566E-04   -0.30560E-04  1800   0.117E-01    0.125E-01
DAV:  10    -0.108953606343E+04   -0.11318E-04   -0.13140E-04  1392   0.827E-02    0.121E-01
DAV:  11    -0.108953605697E+04    0.64609E-05   -0.10417E-04  1464   0.932E-02
   1 F= -.10895361E+04 E0= -.10895361E+04  d E =-.559006E-17
```

Its density was then held while many empty bands were found on other meshes. ε₂ is the sum of the squared dipoles of all the vertical transitions at each energy, integrated by tetrahedra, and ε₁ follows from it by the Kramers–Kronig relation. This treats electrons and holes as independent, so it has no excitons, no local fields and no transitions that need a phonon. These are the optical run's main settings.

```
ENCUT = 600
NBANDS = 606
ISMEAR = -5
SIGMA = 0.03
METAGGA = R2SCAN
LUSE_VDW = True
BPARAM = 11.95
CPARAM = 0.0093
ICHARG = 11
LOPTICS = True
OMEGAMAX = 120
NEDOS = 12001
CSHIFT = 1e-06
```

#### Convergence

On the 2×2×2 mesh VASP's real part begins with the static tensor:

```
  frequency dependent      REAL DIELECTRIC FUNCTION (independent particle, no local field effects) density-density
     E(ev)        X           Y           Z          XY          YZ          ZX
    0.000000    4.200507    4.272613    4.227387    0.066386    0.032248   -0.051593
```

On the 3×3×2 mesh VASP's real part begins with the static tensor:

```
  frequency dependent      REAL DIELECTRIC FUNCTION (independent particle, no local field effects) density-density
     E(ev)        X           Y           Z          XY          YZ          ZX
    0.000000    4.200346    4.273925    4.244030    0.067069    0.032799   -0.052908
```

| Mesh | Distinct points | Bands | Complete to (eV) | Least direct gap (eV) | ε₁(0) along x | Along y | Along z | Mean |
| --- | --- | --- | --- | --- | --- | --- | --- | --- |
| 2×2×2 | 8 | 608 | 23.13 | 2.561 | 4.200 | 4.273 | 4.227 | 4.233 |
| 3×3×2 | 10 | 608 | 23.14 | 2.561 | 4.200 | 4.274 | 4.244 | 4.239 |

A run is complete up to its top band's lowest level, measured from the valence top. VASP rounds the number of bands up to suit its processors, so two meshes can have unlike numbers. The finer mesh is the one used from here on. As a check, the static limit was also summed directly from the dipoles at the mesh's points, as ε = 1 + (8π e²/V) Σ w r²/ΔE, where r² is the squared dipole as a mean over x, y and z, with e² = 14.400 eV Å, V = 1693.10 Å³ and w each point's weight with its spins. That gives 4.220, against 4.239 from VASP. Up to 21 eV, where both runs are complete, this sum is 4.190 on the coarser mesh and 4.183 on the finer. The table shows how this sum and the oscillator strengths build up with the transitions' energy.

| Up to (eV) | ε₁(0) so far | Electrons' worth of strength |
| --- | --- | --- |
| 3 | 1.058 | 0.57 |
| 4 | 1.340 | 4.84 |
| 5 | 1.706 | 14.02 |
| 6 | 2.192 | 32.21 |
| 7 | 2.791 | 63.25 |
| 8 | 3.199 | 91.16 |
| 9 | 3.484 | 116.34 |
| 10 | 3.692 | 139.31 |
| 12 | 3.909 | 170.81 |
| 14 | 4.015 | 192.44 |
| 16 | 4.085 | 211.78 |
| 18 | 4.151 | 234.66 |
| 20 | 4.175 | 245.47 |
| 22 | 4.189 | 252.92 |
| 24 | 4.197 | 257.86 |
| 26 | 4.200 | 260.60 |
| 28 | 4.204 | 264.28 |
| 30 | 4.212 | 271.56 |
| all | 4.220 | 283.66 |

A complete set of bands would give about the cell's 292 electrons, so 8 are missing, all in transitions above 23.14 eV. One electron's strength at the energy ΔE adds (4π e² ħ²/mV)/ΔE² = 0.81 eV²/ΔE² to the static permittivity. So the permittivity here is too low, by at most 8 × 0.81/23.14² = 0.01, and by less as far as those transitions lie higher.

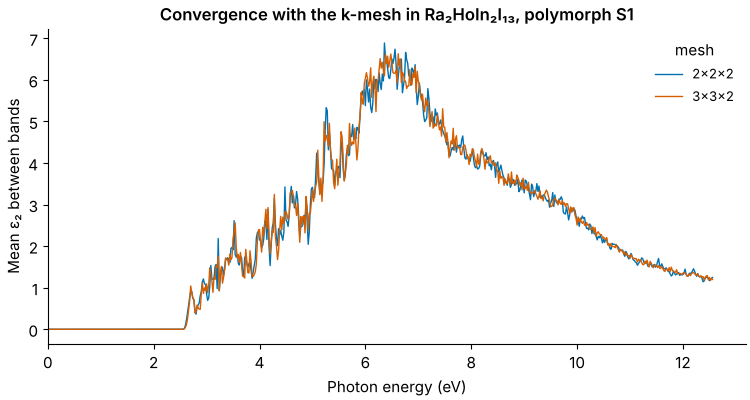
The mean ε₂ of transitions between bands on each k-mesh, as calculated, with no shift and no further smoothing.

#### The gap

The band edges were sought on the finer mesh and in a further run at the held density, at Γ and at the band edges' own points. These are VASP's levels in eV round the gap, where the edges and the least direct gap lie.

```
 k-point     2 :      -0.3333    0.3333    0.5000
  band No.  band energies     occupation
    145       0.8941      2.00000
    146       0.9519      2.00000
    147       3.5903      0.00000
    148       3.6693      0.00000
 k-point     1 :       0.0000    0.0000    0.0000
  band No.  band energies     occupation
    145       0.9134      2.00000
    146       0.9403      2.00000
    147       3.5014      0.00000
    148       3.6644      0.00000
```

So r²SCAN+rVV10 has the valence top at (-0.333, 0.333, 0.5) and the conduction bottom at Γ, and its gap is 3.5014 − 0.9519 = 2.550 eV. The least direct gap is 2.561 eV, at Γ.

A semilocal functional tends to make gaps too narrow, so the levels were calculated again in the hybrid HSE06. A gap needs fewer k-points than a spectrum does. It was run at 500 eV on a 2×2×1 mesh, with the band edges' own points added at no weight where the mesh lacks them. r²SCAN was run first with the same settings and no rVV10, to give the starting orbitals and a gap to compare with.

```
 k-point     5 :      -0.3333    0.3333    0.5000
  band No.  band energies     occupation
    145       0.9022      2.00000
    146       0.9585      2.00000
    147       3.6066      0.00000
    148       3.6841      0.00000
 k-point     1 :       0.0000    0.0000    0.0000
  band No.  band energies     occupation
    145       0.9200      2.00000
    146       0.9474      2.00000
    147       3.5234      0.00000
    148       3.6788      0.00000
```

Its gap is 3.5234 − 0.9585 = 2.565 eV, and its least direct gap among these few points 2.576 eV. The hybrid then took these settings and cycles.

```
ENCUT = 500
NBANDS = 176
GGA = PE
LHFCALC = True
HFSCREEN = 0.20787
PRECFOCK = Fast
```

```
       N       E                     dE             d eps       ncg     rms          rms(c)
DAV:   1    -0.125018927529E+03   -0.12502E+03   -0.52452E+00  3296   0.147E+01    0.289E+00
DAV:   2    -0.125074041389E+03   -0.55114E-01   -0.42831E-01  3472   0.227E+00    0.210E+00
DAV:   3    -0.125073660694E+03    0.38070E-03   -0.49447E-02  3520   0.138E+00    0.159E+00
DAV:   4    -0.125071340156E+03    0.23205E-02   -0.82594E-03  2272   0.580E-01    0.121E+00
DAV:   5    -0.125070011872E+03    0.13283E-02   -0.41059E-03  2208   0.502E-01    0.897E-01
DAV:   6    -0.125069283529E+03    0.72834E-03   -0.79771E-04  1360   0.387E-01    0.680E-01
DAV:   7    -0.125068882594E+03    0.40094E-03   -0.84798E-04  1392   0.385E-01    0.516E-01
DAV:   8    -0.125068684184E+03    0.19841E-03   -0.86002E-04  1360   0.438E-01
   1 F= -.12506868E+03 E0= -.12506868E+03  d E =-.152868E-17
```

These are its levels at every point that was run.

```
 k-point     1 :       0.0000    0.0000    0.0000
  band No.  band energies     occupation
    145       0.5434      2.00000
    146       0.5701      2.00000
    147       3.6986      0.00000
    148       3.8923      0.00000
 k-point     2 :       0.5000    0.0000    0.0000
  band No.  band energies     occupation
    145       0.5073      2.00000
    146       0.5256      2.00000
    147       3.8545      0.00000
    148       3.8946      0.00000
 k-point     3 :       0.0000    0.5000    0.0000
  band No.  band energies     occupation
    145       0.5068      2.00000
    146       0.5428      2.00000
    147       3.8669      0.00000
    148       3.8719      0.00000
 k-point     4 :       0.5000    0.5000    0.0000
  band No.  band energies     occupation
    145       0.5319      2.00000
    146       0.5418      2.00000
    147       3.8357      0.00000
    148       3.8468      0.00000
 k-point     5 :      -0.3333    0.3333    0.5000
  band No.  band energies     occupation
    145       0.5146      2.00000
    146       0.5718      2.00000
    147       3.8116      0.00000
    148       3.8924      0.00000
```

The valence top lies at (-0.333, 0.333, 0.5) and the conduction bottom at Γ, so the gap is 3.6986 − 0.5718 = 3.127 eV. Among these points the least direct gap is 3.128 eV, at Γ. At the same settings the hybrid thus changes the gap by +0.562 eV. Those settings, with no rVV10, a lower cutoff and fewer points, take the gap from r²SCAN+rVV10's 2.550 to 2.565 eV, which no error bar here covers. Against the gap of the spectrum's own bands, HSE06's lies 3.1268 − 2.5495 = 0.5773 eV higher. Moving all their empty levels up by that puts their least direct gap at 2.561 + 0.577 = 3.14 eV.

For an error bar both were run again on a 1×2×1 mesh. First r²SCAN, then HSE06:

```
 k-point     3 :      -0.3333    0.3333    0.5000
  band No.  band energies     occupation
    145       0.8993      2.00000
    146       0.9552      2.00000
    147       3.6093      0.00000
    148       3.6865      0.00000
 k-point     1 :       0.0000    0.0000    0.0000
  band No.  band energies     occupation
    145       0.9184      2.00000
    146       0.9438      2.00000
    147       3.5251      0.00000
    148       3.6807      0.00000
```

```
 k-point     3 :      -0.3333    0.3333    0.5000
  band No.  band energies     occupation
    145       0.5127      2.00000
    146       0.5701      2.00000
    147       3.8127      0.00000
    148       3.8932      0.00000
 k-point     1 :       0.0000    0.0000    0.0000
  band No.  band energies     occupation
    145       0.5402      2.00000
    146       0.5621      2.00000
    147       3.7022      0.00000
    148       3.8955      0.00000
```

Here the gaps are 3.5251 − 0.9552 = 2.570 eV and 3.7022 − 0.5701 = 3.132 eV, so the hybrid's change is +0.562 eV. HSE06's gaps on the two meshes differ by |3.1268 − 3.1321| = 0.0053 eV.

Heavy atoms' orbitals make up part of the band edges, so r²SCAN was also run with spinors and spin–orbit coupling, self-consistently on a 2×2×1 mesh with the band edges' own points added. Without the coupling it gave edges that are already printed above. These are the edges with it, where each level holds one electron.

```
 k-point     1 :       0.0000    0.0000    0.0000
  band No.  band energies     occupation
    289       1.1198      1.00000
    290       1.1198      1.00000
    291       1.2118      1.00000
    292       1.2118      1.00000
    293       3.5461      0.00000
    294       3.5462      0.00000
    295       3.7030      0.00000
    296       3.7030      0.00000
```

The gap goes from 3.5234 − 0.9585 = 2.565 eV to 3.5461 − 1.2118 = 2.334 eV, a change of -0.231 eV. Added to HSE06's gap, that gives 2.90 eV. The spectrum below leaves the coupling out.

#### Which transitions are allowed

A transition's oscillator strength along an axis is f = ΔE |r|² / (ħ²/2m), with r the dipole between its two states, read from VASP's file WAVEDER. It is added up over degenerate levels, for one spin. ħ²/2m is 3.810 eV Å². Here and below, physical constants are CODATA's. V1 is the highest filled band and C1 the lowest empty one. Here a transition counts as allowed if f reaches 0.05 along some axis, as forbidden if it stays under 0.001, and as weak in between. These are the lowest at the points of the further run, among those from at most the 11 highest filled bands to at most the 7 lowest empty ones, with r²SCAN+rVV10's own energies.

At Γ:

| ΔE (eV) | From | To | r² along x, y, z (Å²) | f along x | f along y | f along z | Kind |
| --- | --- | --- | --- | --- | --- | --- | --- |
| 2.561 | V1 (I p 96%) | C1 (In s 47% and I p 40%) | 0.6455, 0.0023, 0.0543 | 0.4339 | 0.0016 | 0.0365 | allowed |
| 2.588 | V2 (I p 95%) | C1 (In s 47% and I p 40%) | 0.0014, 0.7774, 0.0199 | 0.0010 | 0.5281 | 0.0135 | allowed |
| 2.616 | V3 (I p 98%) | C1 (In s 47% and I p 40%) | 0.2659, 0.0022, 0.0008 | 0.1826 | 0.0015 | 0.0005 | allowed |
| 2.724 | V1 (I p 96%) | C2 (In s 48% and I p 42%) | 0.0103, 0.0304, 0.0000 | 0.0074 | 0.0217 | 0.0000 | weak |
| 2.734 | V4 (I p 95%) | C1 (In s 47% and I p 40%) | 0.0728, 0.3628, 0.0000 | 0.0522 | 0.2603 | 0.0000 | allowed |
| 2.751 | V2 (I p 95%) | C2 (In s 48% and I p 42%) | 0.0017, 0.0298, 0.0002 | 0.0012 | 0.0215 | 0.0001 | weak |
| 2.779 | V3 (I p 98%) | C2 (In s 48% and I p 42%) | 0.0002, 0.0011, 0.0006 | 0.0001 | 0.0008 | 0.0005 | forbidden |
| 2.782 | V5 (I p 94%) | C1 (In s 47% and I p 40%) | 0.0031, 0.0000, 0.2343 | 0.0022 | 0.0000 | 0.1711 | allowed |
| 2.811 | V6 (I p 96%) | C1 (In s 47% and I p 40%) | 0.0861, 0.1447, 0.0021 | 0.0635 | 0.1068 | 0.0016 | allowed |
| 2.866 | V1 (I p 96%) | C3 (In s 49% and I p 40%) | 0.0260, 0.0137, 0.0026 | 0.0196 | 0.0103 | 0.0020 | weak |
| 2.887 | V7 (I p 95%) | C1 (In s 47% and I p 40%) | 0.0042, 0.0001, 0.0102 | 0.0032 | 0.0001 | 0.0077 | weak |
| 2.893 | V2 (I p 95%) | C3 (In s 49% and I p 40%) | 0.0088, 0.0333, 0.0074 | 0.0067 | 0.0253 | 0.0056 | weak |

At (-0.333, 0.333, 0.5):

| ΔE (eV) | From | To | r² along x, y, z (Å²) | f along x | f along y | f along z | Kind |
| --- | --- | --- | --- | --- | --- | --- | --- |
| 2.638 | V1 (I p 97%) | C1 (In s 48% and I p 39%) | 0.0556, 0.0977, 0.0005 | 0.0385 | 0.0677 | 0.0003 | allowed |
| 2.696 | V2 (I p 96%) | C1 (In s 48% and I p 39%) | 0.0246, 0.0260, 0.0148 | 0.0174 | 0.0184 | 0.0105 | weak |
| 2.717 | V1 (I p 97%) | C2 (In s 48% and I p 41%) | 0.0136, 0.0100, 0.0000 | 0.0097 | 0.0071 | 0.0000 | weak |
| 2.775 | V2 (I p 96%) | C2 (In s 48% and I p 41%) | 0.0292, 0.0908, 0.0002 | 0.0213 | 0.0662 | 0.0002 | allowed |
| 2.826 | V3 (I p 96%) | C1 (In s 48% and I p 39%) | 0.0078, 0.0010, 0.0354 | 0.0058 | 0.0008 | 0.0262 | weak |
| 2.847 | V4 (I p 95%) | C1 (In s 48% and I p 39%) | 0.0010, 0.0022, 0.0141 | 0.0008 | 0.0017 | 0.0105 | weak |
| 2.870 | V1 (I p 97%) | C3 (In s 49% and I p 42%) | 0.0499, 0.0960, 0.0002 | 0.0376 | 0.0723 | 0.0001 | allowed |
| 2.892 | V5 (I p 96%) | C1 (In s 48% and I p 39%) | 0.0085, 0.0038, 0.0104 | 0.0065 | 0.0029 | 0.0079 | weak |
| 2.905 | V3 (I p 96%) | C2 (In s 48% and I p 41%) | 0.0046, 0.0057, 0.0134 | 0.0035 | 0.0043 | 0.0103 | weak |
| 2.917 | V1 (I p 97%) | C4 (In s 47% and I p 43%) | 0.0023, 0.0026, 0.0095 | 0.0018 | 0.0020 | 0.0073 | weak |
| 2.926 | V4 (I p 95%) | C2 (In s 48% and I p 41%) | 0.0024, 0.0102, 0.0252 | 0.0019 | 0.0078 | 0.0194 | weak |
| 2.928 | V2 (I p 96%) | C3 (In s 49% and I p 42%) | 0.0263, 0.0374, 0.0003 | 0.0202 | 0.0287 | 0.0002 | weak |

The lowest transition, at Γ, goes from I p 96% to In s 47% and I p 40%. It is allowed, with f = 0.434 along x.

#### The spectrum

These are rows of VASP's imaginary part, every 0.1 eV and then every 0.5, on the 3×3×2 mesh, from just under the gap, before any shift.

```
  frequency dependent IMAGINARY DIELECTRIC FUNCTION (independent particle, no local field effects) density-density
     E(ev)      X         Y         Z        XY        YZ        ZX
    2.300000    0.000000    0.000000    0.000000    0.000000    0.000000    0.000000
    2.400000    0.000000    0.000000    0.000000    0.000000    0.000000    0.000000
    2.500000    0.000000    0.000000    0.000000    0.000000    0.000000    0.000000
    2.600000    0.102748    0.023672    0.007783    0.011430   -0.001431    0.024620
    2.700000    1.659480    1.667489    0.222101    0.511541   -0.171110    0.347150
    2.800000    0.607616    0.510225    0.129636    0.034016   -0.006400    0.084763
    2.900000    1.110819    0.947637    0.406834    0.347763   -0.047779    0.169404
    3.000000    1.364633    1.525912    0.479328    0.065590    0.139165   -0.237267
    3.100000    1.414953    1.460937    1.178492   -0.082116    0.107213    0.054527
    3.200000    1.409126    1.290561    1.498132    0.141154    0.064685    0.053775
    3.300000    0.979080    0.965733    0.947735   -0.085070    0.124699    0.190048
    3.400000    1.387389    1.421920    2.372594   -0.475411   -0.267524    0.347481
    3.500000    2.306772    1.948978    2.353597   -0.010357    0.116600   -0.083078
    3.600000    1.772004    2.448183    2.961696    0.495958    0.372103    0.276618
    3.700000    1.168255    1.057871    1.450910   -0.121839   -0.154399   -0.078622
    3.800000    1.285202    1.273482    1.371655    0.065527   -0.178264    0.101726
    3.900000    1.070023    1.130282    1.668912    0.267855   -0.062249    0.049714
    4.000000    2.038880    2.040819    2.794074   -0.041063    0.240905   -0.173872
    4.100000    2.591573    3.096437    2.285018    1.073369    0.674509   -0.535692
    4.200000    1.667728    1.566326    2.221723   -0.011682    0.400937   -0.664085
    4.300000    2.207494    2.828449    1.753438    0.646006    0.213596   -0.274644
    4.400000    2.659716    3.381238    2.609243    0.545206   -0.006885    0.003820
    4.500000    2.968224    3.546099    2.012562    1.250550   -0.025664   -0.082659
    4.600000    2.653614    3.670246    3.313095    0.446763    0.071169   -0.136509
    4.700000    2.672233    2.305679    2.669397    0.354583    0.068639   -0.497822
    4.800000    2.023915    1.847151    2.956306   -0.134484    0.108830   -0.073345
    4.900000    2.774943    3.734515    3.375388    0.566609    0.474744   -0.159156
    5.000000    2.616820    2.647828    3.053020    0.051267   -0.055179   -0.083806
    5.100000    3.469234    3.195974    6.701786    0.065403    0.763900   -0.832798
    5.200000    3.464002    3.393835    4.738376    0.488238    0.051302   -0.734011
    5.300000    4.038856    4.467399    3.676214    0.549601    0.299897   -0.567185
    5.400000    3.867679    3.998939    3.036000    0.278568    0.144906   -0.240116
    5.500000    4.201510    4.076198    3.867459   -0.396137    0.075123   -0.410521
    5.600000    3.682809    3.301586    3.499100   -0.230568    0.169809    0.075800
    5.700000    5.059026    5.011654    6.474036   -0.359594   -0.039031    0.023558
    5.800000    4.892645    4.638512    4.961872   -0.485255    0.020889    0.201948
    5.900000    5.385819    4.768471    5.074141   -0.458060    0.032998    0.016710
    6.000000    5.614162    5.802074    6.063034   -0.815535   -0.128989    0.319554
    6.100000    6.638011    5.792735    7.049484   -0.317272    0.096541   -0.514357
    6.200000    5.196291    5.253265    4.854293    0.240363    0.118217   -0.038738
    6.300000    5.800466    5.826399    6.389297    0.168295   -0.037415   -0.322975
    6.400000    6.101111    6.119674    6.753316    0.439905   -0.268098   -0.101361
    6.500000    6.306356    6.185114    6.891986   -0.255967    0.281505    0.128733
    6.600000    6.015043    5.762872    5.704984    0.146743   -0.008891   -0.108140
    6.700000    6.026061    6.659995    5.845653    0.052644    0.181514   -0.177336
    6.800000    6.170200    5.764055    5.908828    0.176574    0.191974   -0.045995
    6.900000    6.438638    6.234594    5.993194   -0.314788   -0.123923    0.359684
    7.000000    6.259245    6.132497    5.654406    0.241526   -0.195514    0.295457
    7.100000    5.521637    5.565473    5.390118   -0.036011   -0.152447    0.807691
    7.200000    5.137875    5.501784    4.842476    0.058647   -0.001667    0.218642
    7.300000    4.666173    4.981601    4.822069    0.235687   -0.036102    0.051625
    7.400000    4.581458    4.904871    4.864213    0.172255   -0.176903    0.185716
    7.500000    5.129054    5.175324    4.709279   -0.076554    0.125679    0.160999
    7.600000    4.659168    4.361000    4.052096    0.056064    0.079777   -0.023199
    7.700000    4.454878    4.949489    4.565152    0.322661    0.172329   -0.194817
    7.800000    3.951176    3.957111    4.101360    0.232967   -0.075326   -0.123872
    7.900000    4.017789    4.490488    4.524511    0.172947    0.157140   -0.193450
    8.000000    3.942820    4.112449    4.090993    0.372242    0.029533    0.073267
    8.100000    3.544078    3.892861    3.743493    0.261755    0.190112   -0.023277
    8.200000    4.244460    4.607495    4.445849    0.295419   -0.096242   -0.086330
    8.300000    3.859721    3.981978    3.947054    0.154809   -0.000002    0.014925
    8.400000    4.038855    4.164585    4.016319    0.169604    0.057207   -0.114414
    8.500000    3.602297    3.919017    3.909671    0.146356    0.095569   -0.207922
    8.600000    3.824556    3.610658    3.741524   -0.100558   -0.002696   -0.191670
    8.700000    3.768717    3.825649    3.986748   -0.098018    0.035275    0.007387
    8.800000    3.678754    3.389666    3.621417   -0.090910    0.049822    0.095456
    8.900000    3.513631    3.680938    3.683493   -0.221975    0.003298    0.024923
    9.000000    3.242734    3.605571    3.149526    0.011981   -0.022503   -0.020256
    9.100000    3.360973    3.279311    3.472315    0.059897   -0.124878    0.126874
    9.200000    3.378411    3.333628    3.302735   -0.185615   -0.079901   -0.001495
    9.300000    3.503088    3.293728    3.549482    0.058237   -0.023428    0.039269
    9.400000    3.440803    3.314011    2.949442    0.005920   -0.058855    0.149744
    9.500000    2.972297    2.925212    2.975622    0.026114   -0.040462    0.092916
    9.600000    3.167962    3.107101    3.130898   -0.155804   -0.032815    0.154532
    9.700000    3.149890    2.934046    2.976168    0.098914    0.006415    0.198020
    9.800000    3.381970    3.124564    2.709339   -0.052737    0.006795    0.199238
    9.900000    2.853656    2.704620    2.700769   -0.265868   -0.068109    0.086894
   10.000000    2.514123    2.500801    2.383304   -0.031416   -0.047710   -0.017789
   10.100000    2.728641    2.432925    2.641148   -0.121536   -0.020202   -0.013106
   10.200000    2.397925    2.446263    2.416434    0.026602    0.109445   -0.078873
   10.300000    2.505209    2.523148    2.455205   -0.116881   -0.059972    0.123524
   10.400000    2.384128    2.394998    2.483626    0.055837   -0.007764    0.095792
   10.500000    2.425485    2.226979    2.154964   -0.044371   -0.045400    0.130428
   10.600000    2.202941    2.107188    2.122204   -0.012549   -0.016330   -0.063107
   10.700000    2.060224    2.071269    1.974257   -0.063270    0.011812    0.024908
   10.800000    1.836830    1.789191    1.771025   -0.096843    0.013075   -0.016720
   10.900000    2.012954    1.912710    1.890175   -0.148516    0.013306   -0.061186
   11.000000    1.744455    1.675801    1.664427   -0.091797    0.024901    0.061666
   11.100000    1.744343    1.723978    1.679148   -0.092521   -0.047790   -0.005511
   11.200000    1.759943    1.617979    1.714695   -0.014251   -0.031949    0.041929
   11.300000    1.625635    1.501661    1.630673    0.013183   -0.092626    0.001213
   11.400000    1.564047    1.569690    1.541113   -0.080410    0.034760   -0.031782
   11.500000    1.603033    1.516910    1.550600   -0.085115   -0.017006   -0.051740
   11.600000    1.551742    1.450934    1.519492   -0.114245   -0.034598    0.033266
   11.700000    1.441447    1.446060    1.462512   -0.061889   -0.025818    0.029393
   11.800000    1.389523    1.374887    1.407003    0.038276    0.009009   -0.043348
   11.900000    1.383303    1.250324    1.389880   -0.046619    0.022437    0.005112
   12.000000    1.380561    1.318846    1.367523   -0.098185   -0.012217    0.062615
   12.100000    1.297079    1.244818    1.315829   -0.054682   -0.006798   -0.035891
   12.200000    1.411061    1.340041    1.288639   -0.047386   -0.034037    0.087849
   12.300000    1.225569    1.248845    1.206964    0.013748   -0.064759    0.060194
   12.400000    1.191024    1.036609    1.098964   -0.051139    0.004033    0.045159
   12.500000    1.268884    1.299020    1.332386   -0.032530   -0.030653    0.003550
   13.000000    1.078115    1.019806    1.153124    0.054086   -0.007849    0.064056
   13.500000    0.934254    0.975250    1.044502   -0.010249   -0.056545    0.031633
   14.000000    0.736060    0.798023    0.744953    0.034690   -0.013898    0.004083
   14.500000    0.808549    0.874894    0.803356    0.036844   -0.026318   -0.010844
   15.000000    0.596271    0.604557    0.574461   -0.027468    0.005021   -0.003219
   15.500000    0.846431    0.787772    1.147911   -0.003279   -0.082024   -0.080112
   16.000000    1.121048    1.507670    1.414696    0.016148    0.087867    0.049898
   16.500000    1.145149    1.191704    1.093108   -0.088664   -0.108044    0.138941
   17.000000    0.997292    0.969274    0.934224   -0.002297   -0.044561    0.041839
   17.500000    0.598596    0.606835    0.589430    0.004658    0.032784   -0.001390
   18.000000    0.487437    0.509358    0.481805    0.017104    0.012803   -0.013300
   18.500000    0.378379    0.348031    0.366094   -0.029717    0.018676   -0.035104
   19.000000    0.347318    0.352299    0.312447    0.005681    0.007423   -0.011884
   19.500000    0.372036    0.360684    0.371321    0.012796   -0.004817    0.002237
   20.000000    0.331738    0.322785    0.322181    0.010297    0.003326   -0.007264
   20.500000    0.277769    0.276755    0.277772   -0.009210   -0.006059    0.011138
   21.000000    0.218223    0.218066    0.216268    0.004615   -0.003490    0.009386
   21.500000    0.191612    0.193173    0.186454   -0.000740   -0.009877    0.006403
   22.000000    0.189238    0.191024    0.180040   -0.001208   -0.009464    0.001657
   22.500000    0.150037    0.154904    0.156177   -0.004872    0.002437   -0.003962
   23.000000    0.139926    0.144252    0.145763   -0.003613   -0.003962   -0.000241
```

Every transition under 30 eV was moved up by the 0.577 eV that brings the gap to HSE06's, with its dipole kept, and ε₁ was found again. That takes the mean static permittivity from 4.24 to 3.97, with principal values from 3.87 to 4.03.

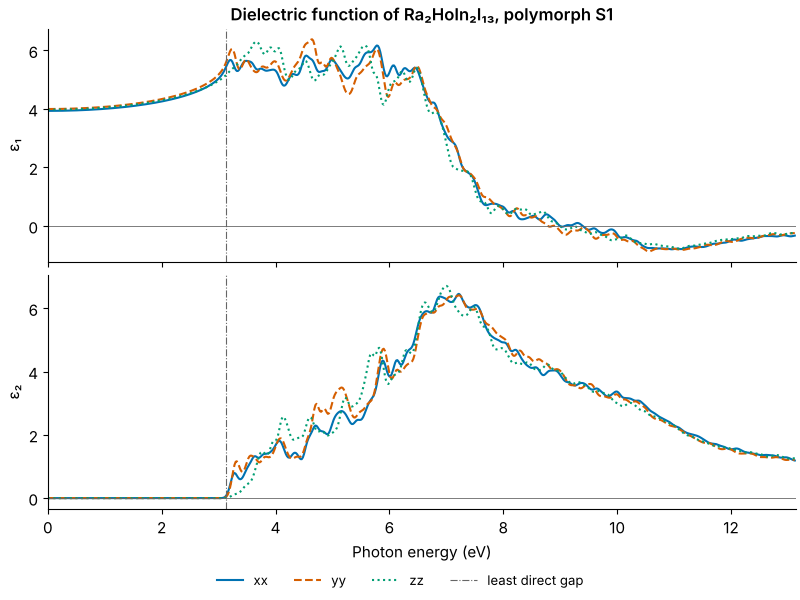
The real (top) and imaginary (bottom) diagonal parts of the dielectric tensor from independent transitions in r²SCAN+rVV10, moved up by 0.58 eV to HSE06's gap, smoothed by 0.05 eV.

The table gives the tensor that results, in the axes above, each value as a mean over 0.02 eV. The complex index is n + ik = √ε, the absorption coefficient is α = 4πk/λ, and the reflectance face on is |(√ε − 1)/(√ε + 1)|². In the table n, k and α are those of the mean of the tensor's diagonal, and R is the mean over its three principal polarisations.

| Energy (eV) | ε₁ xx | ε₁ yy | ε₁ zz | ε₁ xy | ε₁ xz | ε₁ yz | ε₂ xx | ε₂ yy | ε₂ zz | ε₂ xy | ε₂ xz | ε₂ yz | n | k | α (1/µm) | R (%) |
| --- | --- | --- | --- | --- | --- | --- | --- | --- | --- | --- | --- | --- | --- | --- | --- | --- |
| 0.0 | 3.94 | 4.00 | 3.97 | 0.06 | -0.05 | 0.03 | 0.00 | 0.00 | 0.00 | 0.00 | 0.00 | 0.00 | 1.992 | 0.000 | 0.00 | 11.0 |
| 0.5 | 3.95 | 4.02 | 3.99 | 0.06 | -0.05 | 0.03 | 0.00 | 0.00 | 0.00 | 0.00 | 0.00 | 0.00 | 1.997 | 0.000 | 0.00 | 11.1 |
| 1.0 | 4.01 | 4.07 | 4.05 | 0.06 | -0.05 | 0.03 | 0.00 | 0.00 | 0.00 | 0.00 | 0.00 | 0.00 | 2.010 | 0.000 | 0.00 | 11.3 |
| 1.5 | 4.10 | 4.17 | 4.14 | 0.07 | -0.05 | 0.03 | 0.00 | 0.00 | 0.00 | 0.00 | 0.00 | 0.00 | 2.034 | 0.000 | 0.00 | 11.6 |
| 2.0 | 4.26 | 4.34 | 4.29 | 0.07 | -0.05 | 0.03 | 0.00 | 0.00 | 0.00 | 0.00 | 0.00 | 0.00 | 2.073 | 0.000 | 0.00 | 12.2 |
| 2.2 | 4.34 | 4.43 | 4.38 | 0.08 | -0.05 | 0.03 | 0.00 | 0.00 | 0.00 | 0.00 | 0.00 | 0.00 | 2.093 | 0.000 | 0.00 | 12.5 |
| 2.3 | 4.39 | 4.48 | 4.42 | 0.08 | -0.05 | 0.03 | 0.00 | 0.00 | 0.00 | 0.00 | 0.00 | 0.00 | 2.105 | 0.000 | 0.00 | 12.7 |
| 2.4 | 4.45 | 4.54 | 4.48 | 0.09 | -0.06 | 0.03 | 0.00 | 0.00 | 0.00 | 0.00 | 0.00 | 0.00 | 2.118 | 0.000 | 0.00 | 12.9 |
| 2.5 | 4.51 | 4.61 | 4.53 | 0.09 | -0.06 | 0.03 | 0.00 | 0.00 | 0.00 | 0.00 | 0.00 | 0.00 | 2.133 | 0.000 | 0.00 | 13.1 |
| 2.6 | 4.58 | 4.68 | 4.60 | 0.09 | -0.06 | 0.03 | 0.00 | 0.00 | 0.00 | 0.00 | 0.00 | 0.00 | 2.149 | 0.000 | 0.00 | 13.3 |
| 2.7 | 4.66 | 4.77 | 4.67 | 0.10 | -0.05 | 0.03 | 0.00 | 0.00 | 0.00 | 0.00 | 0.00 | 0.00 | 2.168 | 0.000 | 0.00 | 13.6 |
| 2.8 | 4.76 | 4.87 | 4.75 | 0.11 | -0.05 | 0.03 | 0.00 | 0.00 | 0.00 | 0.00 | 0.00 | 0.00 | 2.190 | 0.000 | 0.00 | 13.9 |
| 2.9 | 4.87 | 5.00 | 4.85 | 0.12 | -0.05 | 0.03 | 0.00 | 0.00 | 0.00 | 0.00 | 0.00 | 0.00 | 2.215 | 0.000 | 0.00 | 14.3 |
| 3.0 | 5.03 | 5.17 | 4.96 | 0.14 | -0.04 | 0.03 | 0.00 | 0.00 | 0.00 | 0.00 | 0.00 | 0.00 | 2.248 | 0.000 | 0.00 | 14.8 |
| 3.1 | 5.27 | 5.42 | 5.10 | 0.17 | -0.02 | 0.02 | 0.00 | 0.00 | 0.00 | 0.00 | 0.00 | 0.00 | 2.294 | 0.000 | 0.00 | 15.4 |
| 3.2 | 5.85 | 6.02 | 5.31 | 0.28 | 0.07 | -0.02 | 0.27 | 0.12 | 0.02 | 0.03 | 0.07 | -0.01 | 2.393 | 0.028 | 0.92 | 16.8 |
| 3.3 | 4.93 | 5.72 | 5.41 | 0.06 | -0.22 | 0.06 | 0.80 | 1.61 | 0.17 | 0.26 | 0.16 | -0.20 | 2.321 | 0.185 | 6.19 | 16.2 |
| 3.4 | 5.41 | 5.45 | 5.76 | 0.04 | -0.12 | 0.05 | 0.65 | 0.77 | 0.30 | 0.04 | 0.15 | -0.04 | 2.356 | 0.121 | 4.18 | 16.5 |
| 3.5 | 5.47 | 5.88 | 5.82 | -0.13 | -0.26 | 0.08 | 1.28 | 1.25 | 0.69 | -0.06 | 0.30 | -0.05 | 2.402 | 0.224 | 7.94 | 17.4 |
| 3.6 | 5.70 | 5.20 | 6.28 | -0.12 | -0.20 | 0.11 | 1.15 | 1.00 | 0.55 | -0.07 | -0.18 | 0.07 | 2.400 | 0.188 | 6.86 | 17.2 |
| 3.7 | 5.32 | 5.09 | 6.50 | 0.12 | -0.06 | 0.06 | 0.90 | 0.74 | 1.18 | -0.19 | 0.03 | 0.01 | 2.383 | 0.197 | 7.38 | 16.9 |
| 3.8 | 5.06 | 5.24 | 5.60 | 0.09 | -0.04 | -0.11 | 1.72 | 1.67 | 1.56 | 0.07 | 0.34 | -0.26 | 2.329 | 0.354 | 13.63 | 16.9 |
| 3.9 | 5.45 | 5.52 | 6.32 | 0.06 | -0.25 | 0.08 | 1.47 | 1.18 | 1.17 | -0.17 | 0.27 | 0.07 | 2.415 | 0.263 | 10.40 | 17.7 |
| 4.0 | 5.57 | 5.88 | 5.43 | 0.71 | -0.40 | 0.24 | 1.62 | 1.58 | 1.53 | -0.16 | 0.21 | -0.22 | 2.395 | 0.329 | 13.35 | 17.7 |
| 4.1 | 4.74 | 5.22 | 6.41 | 0.21 | -0.15 | 0.05 | 1.95 | 2.32 | 2.85 | -0.03 | -0.61 | 0.41 | 2.388 | 0.497 | 20.66 | 18.4 |
| 4.2 | 4.82 | 4.83 | 5.39 | -0.01 | -0.26 | -0.03 | 1.15 | 1.32 | 2.45 | 0.06 | 0.03 | 0.13 | 2.269 | 0.362 | 15.40 | 16.1 |
| 4.3 | 5.46 | 5.52 | 5.55 | 0.12 | -0.13 | 0.21 | 1.38 | 1.04 | 1.56 | -0.14 | -0.08 | -0.07 | 2.364 | 0.280 | 12.22 | 17.0 |
| 4.4 | 5.07 | 5.55 | 5.64 | 0.42 | -0.39 | 0.30 | 1.70 | 1.63 | 2.24 | -0.29 | 0.14 | -0.08 | 2.361 | 0.393 | 17.53 | 17.6 |
| 4.5 | 5.94 | 6.31 | 5.71 | 0.56 | -0.67 | 0.48 | 1.08 | 1.34 | 1.80 | 0.24 | 0.00 | -0.05 | 2.464 | 0.286 | 13.05 | 18.3 |
| 4.6 | 5.44 | 6.06 | 5.13 | 0.38 | -0.53 | 0.33 | 1.80 | 1.77 | 2.63 | -0.14 | -0.61 | 0.50 | 2.394 | 0.431 | 20.12 | 18.2 |
| 4.7 | 5.37 | 6.27 | 4.74 | 0.45 | -0.22 | -0.13 | 2.88 | 3.59 | 2.00 | 1.12 | -0.31 | 0.52 | 2.410 | 0.586 | 27.92 | 19.4 |
| 4.8 | 5.51 | 6.09 | 5.19 | 0.53 | 0.16 | -0.11 | 2.13 | 2.08 | 2.24 | 0.45 | -0.57 | 0.38 | 2.407 | 0.446 | 21.70 | 18.6 |
| 4.9 | 5.07 | 4.84 | 5.25 | -0.08 | 0.17 | -0.17 | 1.88 | 2.27 | 1.72 | 0.81 | -0.31 | 0.08 | 2.288 | 0.428 | 21.24 | 17.0 |
| 5.0 | 5.73 | 5.81 | 5.41 | 0.10 | -0.14 | 0.15 | 2.40 | 3.13 | 1.76 | 0.55 | -0.09 | 0.15 | 2.429 | 0.500 | 25.36 | 19.1 |
| 5.1 | 5.36 | 5.14 | 5.95 | -0.47 | 0.00 | 0.01 | 2.68 | 3.50 | 2.05 | 0.66 | -0.12 | 0.19 | 2.410 | 0.569 | 29.41 | 19.7 |
| 5.2 | 5.04 | 4.53 | 5.98 | -0.21 | -0.11 | 0.00 | 2.87 | 3.63 | 3.47 | 0.91 | -0.24 | -0.02 | 2.381 | 0.698 | 36.76 | 20.3 |
| 5.3 | 4.84 | 4.38 | 5.41 | -0.79 | 0.02 | 0.16 | 2.50 | 3.49 | 2.93 | 1.06 | -0.17 | 0.12 | 2.302 | 0.646 | 34.70 | 19.3 |
| 5.4 | 5.61 | 5.06 | 5.54 | -0.35 | -0.19 | 0.09 | 2.56 | 2.67 | 2.92 | 0.24 | -0.19 | 0.04 | 2.392 | 0.568 | 31.08 | 19.1 |
| 5.5 | 5.52 | 5.00 | 6.05 | -0.47 | -0.34 | 0.06 | 2.13 | 2.54 | 2.64 | 0.25 | -0.12 | 0.15 | 2.404 | 0.507 | 28.27 | 18.9 |
| 5.6 | 5.88 | 5.41 | 6.09 | -0.41 | -0.19 | 0.20 | 2.86 | 2.98 | 3.47 | 0.07 | -0.27 | 0.10 | 2.486 | 0.624 | 35.42 | 20.7 |
| 5.7 | 5.75 | 5.56 | 4.31 | -0.25 | -0.05 | -0.12 | 3.06 | 2.90 | 4.91 | -0.09 | -0.76 | 0.63 | 2.404 | 0.754 | 43.53 | 21.3 |
| 5.8 | 6.49 | 6.24 | 5.54 | -0.30 | 0.10 | 0.17 | 4.01 | 4.84 | 5.94 | -0.12 | -1.02 | 0.65 | 2.639 | 0.934 | 54.93 | 25.4 |
| 5.9 | 5.18 | 5.03 | 4.00 | -0.55 | 0.44 | -0.45 | 5.15 | 5.25 | 4.21 | 0.42 | -0.36 | 0.09 | 2.401 | 1.014 | 60.62 | 23.9 |
| 6.0 | 5.21 | 4.28 | 5.31 | -0.87 | 0.51 | -0.41 | 3.52 | 3.42 | 3.34 | -0.46 | -0.12 | -0.02 | 2.339 | 0.733 | 44.57 | 19.9 |
| 6.1 | 5.93 | 5.48 | 5.19 | -0.21 | 0.61 | -0.12 | 4.29 | 3.95 | 3.95 | -0.25 | -0.34 | 0.14 | 2.490 | 0.816 | 50.48 | 22.5 |
| 6.2 | 5.21 | 4.99 | 5.57 | -0.47 | 0.06 | -0.16 | 3.70 | 3.90 | 3.80 | -0.35 | -0.19 | 0.11 | 2.423 | 0.784 | 49.27 | 21.4 |
| 6.3 | 5.33 | 4.80 | 4.59 | -0.19 | 0.44 | -0.11 | 4.81 | 4.12 | 4.64 | -0.57 | 0.10 | -0.06 | 2.406 | 0.940 | 60.00 | 22.9 |
| 6.4 | 5.12 | 4.79 | 4.60 | -0.02 | 0.03 | -0.06 | 4.47 | 4.12 | 4.70 | -0.40 | 0.28 | -0.09 | 2.387 | 0.927 | 60.16 | 22.6 |
| 6.5 | 5.41 | 5.53 | 5.40 | -0.07 | -0.05 | -0.20 | 5.58 | 5.62 | 5.81 | -0.21 | 0.29 | -0.18 | 2.579 | 1.099 | 72.43 | 26.4 |
| 6.6 | 4.78 | 4.69 | 4.47 | 0.65 | -0.10 | -0.09 | 6.01 | 6.01 | 6.45 | -0.15 | -0.12 | -0.20 | 2.486 | 1.238 | 82.84 | 27.4 |
| 6.7 | 4.15 | 4.51 | 3.49 | 0.14 | 0.34 | 0.07 | 5.70 | 5.78 | 5.39 | 0.05 | -0.08 | 0.26 | 2.343 | 1.200 | 81.50 | 25.8 |
| 6.8 | 4.64 | 4.21 | 4.12 | -0.25 | -0.12 | -0.09 | 6.24 | 5.68 | 6.04 | -0.08 | -0.30 | -0.06 | 2.419 | 1.237 | 85.27 | 26.8 |
| 6.9 | 3.60 | 3.45 | 3.53 | 0.08 | 0.19 | -0.05 | 6.52 | 6.04 | 6.63 | -0.54 | -0.57 | 0.22 | 2.327 | 1.375 | 96.14 | 28.1 |
| 7.0 | 3.11 | 3.46 | 2.67 | -0.01 | 0.42 | -0.05 | 6.53 | 6.24 | 6.83 | -0.01 | 0.32 | -0.31 | 2.270 | 1.439 | 102.10 | 28.9 |
| 7.1 | 2.84 | 2.94 | 1.74 | 0.23 | -0.05 | -0.13 | 6.18 | 6.15 | 6.19 | 0.01 | -0.18 | 0.06 | 2.141 | 1.442 | 103.76 | 28.4 |
| 7.2 | 2.83 | 2.82 | 1.88 | 0.10 | 0.43 | -0.21 | 6.87 | 6.53 | 6.37 | 0.22 | 0.12 | 0.11 | 2.187 | 1.507 | 109.96 | 29.7 |
| 7.3 | 2.05 | 1.77 | 1.83 | -0.14 | 0.29 | -0.16 | 6.03 | 6.46 | 5.84 | 0.14 | 0.09 | 0.22 | 2.034 | 1.502 | 111.14 | 29.0 |
| 7.4 | 1.83 | 2.07 | 2.01 | 0.06 | 0.34 | -0.35 | 5.84 | 6.09 | 5.79 | 0.07 | 0.06 | 0.11 | 2.024 | 1.459 | 109.40 | 28.3 |
| 7.5 | 1.57 | 1.63 | 1.36 | 0.32 | 0.29 | -0.16 | 6.06 | 5.92 | 6.31 | -0.24 | 0.62 | -0.32 | 1.976 | 1.543 | 117.27 | 29.7 |
| 7.6 | 0.80 | 0.99 | 0.77 | 0.10 | 0.01 | -0.10 | 5.94 | 6.17 | 5.43 | 0.34 | 0.13 | -0.22 | 1.838 | 1.590 | 122.51 | 30.5 |
| 7.7 | 0.75 | 1.14 | 0.92 | 0.29 | -0.33 | -0.03 | 5.11 | 5.26 | 5.46 | -0.06 | 0.28 | -0.21 | 1.774 | 1.488 | 116.10 | 28.4 |
| 7.8 | 0.82 | 0.87 | 0.30 | 0.11 | -0.07 | 0.10 | 4.91 | 5.15 | 4.66 | 0.21 | 0.24 | 0.03 | 1.675 | 1.464 | 115.73 | 28.0 |
| 7.9 | 0.95 | 0.76 | 0.60 | -0.09 | -0.19 | 0.08 | 5.03 | 5.14 | 4.62 | 0.04 | 0.20 | -0.11 | 1.698 | 1.453 | 116.34 | 27.7 |
| 8.0 | 0.81 | 0.58 | 0.48 | -0.04 | -0.26 | 0.23 | 4.84 | 4.98 | 4.69 | 0.35 | -0.11 | 0.08 | 1.659 | 1.458 | 118.26 | 27.9 |
| 8.1 | 0.37 | 0.29 | 0.36 | -0.07 | -0.18 | -0.03 | 4.50 | 4.75 | 4.36 | -0.10 | -0.04 | 0.01 | 1.564 | 1.450 | 119.08 | 27.9 |
| 8.2 | 0.70 | 0.63 | 0.64 | 0.04 | -0.05 | 0.15 | 4.92 | 4.39 | 4.25 | -0.24 | -0.02 | 0.24 | 1.616 | 1.399 | 116.23 | 26.5 |
| 8.3 | 0.27 | 0.41 | 0.40 | 0.01 | 0.00 | -0.02 | 4.41 | 5.08 | 4.37 | 0.34 | -0.17 | 0.00 | 1.580 | 1.462 | 123.01 | 28.1 |
| 8.4 | 0.33 | 0.59 | 0.59 | 0.00 | -0.14 | 0.02 | 4.03 | 4.35 | 4.29 | 0.14 | -0.26 | 0.03 | 1.543 | 1.369 | 116.59 | 26.1 |
| 8.5 | 0.39 | 0.21 | 0.15 | 0.06 | 0.14 | -0.02 | 3.98 | 4.27 | 4.16 | 0.18 | -0.18 | 0.01 | 1.482 | 1.396 | 120.27 | 26.9 |
| 8.6 | 0.31 | 0.52 | 0.34 | -0.27 | -0.13 | 0.07 | 4.29 | 4.47 | 4.27 | 0.16 | -0.09 | 0.16 | 1.541 | 1.409 | 122.78 | 27.0 |
| 8.7 | 0.33 | 0.11 | 0.59 | -0.11 | 0.05 | -0.20 | 3.93 | 4.34 | 4.28 | 0.33 | -0.02 | 0.04 | 1.506 | 1.388 | 122.42 | 26.6 |
| 8.8 | 0.36 | -0.28 | 0.13 | -0.15 | -0.07 | 0.01 | 4.04 | 4.23 | 4.46 | 0.28 | -0.08 | -0.07 | 1.469 | 1.444 | 128.82 | 28.2 |
| 8.9 | 0.32 | 0.06 | 0.19 | -0.12 | 0.15 | -0.10 | 4.03 | 4.04 | 4.02 | 0.39 | 0.00 | 0.04 | 1.454 | 1.386 | 125.04 | 26.7 |
| 9.0 | -0.04 | -0.21 | 0.05 | -0.30 | 0.03 | -0.05 | 3.88 | 3.95 | 4.03 | 0.21 | -0.11 | 0.05 | 1.394 | 1.418 | 129.35 | 28.0 |
| 9.1 | 0.08 | -0.36 | -0.07 | -0.41 | 0.27 | -0.14 | 3.47 | 3.58 | 3.60 | 0.03 | -0.05 | 0.06 | 1.311 | 1.354 | 124.91 | 27.1 |
| 9.2 | -0.04 | -0.08 | -0.08 | -0.27 | 0.21 | -0.05 | 3.50 | 3.46 | 3.49 | -0.15 | -0.02 | -0.05 | 1.307 | 1.333 | 124.26 | 26.5 |
| 9.3 | 0.08 | -0.25 | -0.09 | -0.08 | 0.09 | -0.11 | 3.52 | 3.60 | 3.63 | -0.03 | -0.04 | 0.04 | 1.322 | 1.354 | 127.63 | 26.8 |
| 9.4 | -0.08 | 0.04 | -0.17 | -0.09 | 0.09 | -0.06 | 3.70 | 3.55 | 3.45 | 0.05 | 0.01 | -0.07 | 1.323 | 1.348 | 128.46 | 26.7 |
| 9.5 | -0.16 | -0.14 | -0.35 | -0.09 | 0.13 | -0.09 | 3.47 | 3.44 | 3.51 | -0.20 | 0.00 | -0.04 | 1.278 | 1.360 | 130.94 | 27.4 |
| 9.6 | 0.05 | -0.54 | -0.16 | -0.14 | 0.13 | -0.14 | 3.35 | 3.56 | 3.26 | 0.14 | 0.00 | -0.15 | 1.262 | 1.344 | 130.79 | 27.1 |
| 9.7 | -0.23 | -0.35 | -0.35 | -0.09 | 0.06 | 0.01 | 3.38 | 3.12 | 3.39 | 0.01 | 0.03 | -0.13 | 1.224 | 1.345 | 132.27 | 27.5 |
| 9.8 | -0.34 | -0.38 | -0.33 | -0.04 | 0.16 | -0.01 | 3.16 | 3.21 | 3.38 | -0.07 | 0.01 | 0.00 | 1.209 | 1.345 | 133.62 | 27.7 |
| 9.9 | -0.17 | -0.25 | -0.60 | -0.20 | 0.09 | -0.02 | 3.21 | 3.09 | 3.14 | -0.01 | -0.02 | 0.00 | 1.188 | 1.324 | 132.89 | 27.5 |
| 10.0 | -0.27 | -0.38 | -0.45 | -0.19 | 0.05 | -0.10 | 3.47 | 3.46 | 3.09 | -0.19 | 0.08 | -0.14 | 1.224 | 1.365 | 138.36 | 28.3 |
| 10.1 | -0.30 | -0.34 | -0.45 | -0.15 | 0.02 | 0.02 | 3.08 | 2.97 | 2.83 | 0.02 | 0.10 | 0.01 | 1.144 | 1.293 | 132.41 | 27.1 |
| 10.2 | -0.41 | -0.63 | -0.37 | -0.11 | 0.13 | -0.06 | 3.10 | 3.04 | 3.09 | -0.07 | -0.09 | 0.03 | 1.149 | 1.338 | 138.32 | 28.3 |
| 10.3 | -0.58 | -0.43 | -0.52 | -0.10 | -0.01 | -0.04 | 3.05 | 3.22 | 2.98 | 0.11 | 0.16 | -0.04 | 1.144 | 1.348 | 140.70 | 28.7 |
| 10.4 | -0.72 | -0.72 | -0.58 | -0.19 | 0.02 | -0.07 | 3.24 | 2.94 | 2.83 | -0.11 | 0.06 | -0.02 | 1.096 | 1.369 | 144.32 | 30.1 |
| 10.5 | -0.69 | -0.74 | -0.61 | -0.01 | 0.03 | -0.03 | 2.98 | 2.96 | 2.81 | -0.13 | 0.11 | -0.11 | 1.077 | 1.356 | 144.28 | 30.0 |
| 10.6 | -0.71 | -0.82 | -0.52 | -0.06 | -0.07 | 0.06 | 2.85 | 2.59 | 2.62 | -0.02 | 0.09 | -0.01 | 1.022 | 1.314 | 141.17 | 29.7 |
| 10.7 | -0.81 | -0.73 | -0.65 | -0.01 | -0.02 | 0.00 | 2.62 | 2.47 | 2.68 | -0.18 | 0.00 | 0.01 | 0.991 | 1.308 | 141.85 | 30.2 |
| 10.8 | -0.75 | -0.85 | -0.71 | -0.10 | 0.19 | -0.14 | 2.59 | 2.46 | 2.48 | -0.06 | 0.09 | -0.01 | 0.963 | 1.303 | 142.61 | 30.7 |
| 10.9 | -0.73 | -0.88 | -0.67 | 0.04 | -0.04 | 0.03 | 2.36 | 2.33 | 2.33 | -0.02 | 0.09 | -0.08 | 0.923 | 1.269 | 140.18 | 30.4 |
| 11.0 | -0.81 | -0.76 | -0.75 | 0.02 | -0.12 | 0.04 | 2.24 | 2.34 | 2.30 | 0.01 | 0.03 | 0.02 | 0.908 | 1.263 | 140.84 | 30.7 |
| 11.1 | -0.84 | -0.78 | -0.74 | -0.07 | -0.12 | 0.07 | 2.24 | 2.15 | 2.14 | -0.10 | 0.00 | 0.04 | 0.874 | 1.245 | 140.06 | 31.0 |
| 11.2 | -0.73 | -0.79 | -0.72 | -0.02 | 0.02 | 0.05 | 2.08 | 1.99 | 1.94 | -0.03 | -0.01 | -0.01 | 0.834 | 1.201 | 136.32 | 30.6 |
| 11.3 | -0.68 | -0.73 | -0.64 | -0.05 | -0.01 | 0.02 | 2.03 | 1.91 | 1.97 | -0.07 | -0.01 | 0.09 | 0.838 | 1.177 | 134.83 | 29.7 |
| 11.4 | -0.66 | -0.73 | -0.65 | -0.06 | -0.01 | 0.00 | 2.06 | 1.82 | 1.88 | -0.09 | -0.13 | 0.01 | 0.824 | 1.165 | 134.59 | 29.8 |
| 11.5 | -0.73 | -0.70 | -0.59 | 0.01 | 0.09 | -0.04 | 1.90 | 1.67 | 1.77 | -0.07 | 0.06 | -0.03 | 0.784 | 1.135 | 132.30 | 29.9 |
| 11.6 | -0.67 | -0.60 | -0.57 | -0.03 | -0.02 | 0.02 | 1.81 | 1.77 | 1.80 | -0.15 | 0.05 | 0.09 | 0.800 | 1.120 | 131.67 | 28.9 |
| 11.7 | -0.58 | -0.71 | -0.55 | 0.04 | 0.02 | -0.05 | 1.75 | 1.65 | 1.66 | -0.07 | 0.07 | -0.10 | 0.769 | 1.096 | 130.03 | 29.1 |
| 11.8 | -0.64 | -0.63 | -0.52 | -0.03 | -0.04 | 0.02 | 1.62 | 1.53 | 1.65 | -0.08 | -0.01 | 0.03 | 0.745 | 1.073 | 128.29 | 29.1 |
| 11.9 | -0.62 | -0.49 | -0.46 | 0.00 | 0.00 | 0.05 | 1.67 | 1.59 | 1.69 | 0.04 | -0.07 | -0.01 | 0.778 | 1.063 | 128.16 | 27.5 |
| 12.0 | -0.52 | -0.61 | -0.47 | 0.01 | 0.02 | 0.00 | 1.50 | 1.54 | 1.55 | -0.08 | -0.05 | 0.01 | 0.738 | 1.037 | 126.18 | 28.0 |
| 12.1 | -0.46 | -0.55 | -0.40 | -0.01 | 0.07 | -0.02 | 1.59 | 1.39 | 1.49 | -0.02 | -0.01 | 0.00 | 0.739 | 1.009 | 123.70 | 26.9 |
| 12.2 | -0.53 | -0.45 | -0.45 | 0.04 | 0.03 | -0.04 | 1.51 | 1.40 | 1.46 | -0.08 | -0.01 | -0.07 | 0.726 | 1.003 | 123.97 | 27.1 |
| 12.3 | -0.42 | -0.40 | -0.31 | 0.03 | 0.05 | -0.04 | 1.44 | 1.37 | 1.44 | -0.05 | 0.03 | 0.00 | 0.738 | 0.960 | 119.67 | 25.1 |
| 12.4 | -0.43 | -0.44 | -0.37 | -0.03 | 0.11 | -0.04 | 1.36 | 1.42 | 1.39 | 0.04 | -0.01 | -0.01 | 0.720 | 0.965 | 121.32 | 26.0 |
| 12.5 | -0.41 | -0.36 | -0.32 | 0.00 | 0.03 | -0.03 | 1.35 | 1.29 | 1.40 | -0.02 | 0.03 | -0.01 | 0.718 | 0.936 | 118.63 | 25.0 |
| 12.6 | -0.33 | -0.32 | -0.34 | 0.02 | 0.06 | -0.06 | 1.40 | 1.31 | 1.38 | -0.10 | 0.03 | -0.03 | 0.733 | 0.930 | 118.83 | 24.3 |
| 12.7 | -0.31 | -0.30 | -0.23 | 0.04 | 0.12 | -0.02 | 1.39 | 1.27 | 1.32 | -0.07 | 0.10 | -0.02 | 0.733 | 0.904 | 116.42 | 23.5 |
| 12.8 | -0.39 | -0.33 | -0.25 | 0.04 | 0.06 | -0.02 | 1.34 | 1.30 | 1.36 | -0.04 | 0.11 | -0.05 | 0.725 | 0.921 | 119.50 | 24.3 |
| 12.9 | -0.29 | -0.36 | -0.26 | 0.01 | 0.03 | -0.01 | 1.28 | 1.23 | 1.28 | -0.03 | 0.10 | -0.07 | 0.706 | 0.895 | 116.98 | 24.0 |
| 13.0 | -0.34 | -0.18 | -0.20 | 0.07 | -0.04 | 0.03 | 1.29 | 1.21 | 1.26 | -0.01 | 0.00 | 0.02 | 0.720 | 0.870 | 114.60 | 22.5 |
| 13.1 | -0.35 | -0.25 | -0.24 | 0.09 | -0.02 | 0.00 | 1.15 | 1.15 | 1.24 | 0.00 | 0.00 | 0.00 | 0.684 | 0.863 | 114.55 | 23.7 |
| 13.5 | -0.27 | -0.19 | -0.20 | 0.02 | -0.01 | -0.01 | 1.08 | 1.08 | 1.11 | 0.03 | 0.03 | -0.06 | 0.669 | 0.818 | 111.88 | 22.6 |
| 14.0 | -0.17 | -0.13 | -0.10 | 0.02 | -0.02 | 0.00 | 0.91 | 0.91 | 0.96 | 0.02 | 0.05 | -0.04 | 0.634 | 0.731 | 103.74 | 20.9 |
| 14.5 | 0.02 | 0.03 | 0.01 | 0.03 | -0.02 | 0.02 | 0.83 | 0.79 | 0.78 | -0.01 | 0.02 | -0.01 | 0.640 | 0.625 | 91.86 | 16.9 |
| 15.0 | 0.13 | 0.20 | 0.11 | -0.01 | 0.00 | -0.02 | 0.80 | 0.83 | 0.74 | 0.05 | 0.00 | -0.01 | 0.690 | 0.574 | 87.28 | 13.4 |
| 15.5 | 0.19 | 0.17 | 0.20 | -0.04 | 0.02 | -0.01 | 0.64 | 0.59 | 0.61 | -0.02 | 0.01 | -0.01 | 0.643 | 0.479 | 75.21 | 12.3 |
| 16.0 | 0.39 | 0.50 | 0.54 | 0.03 | 0.03 | -0.07 | 0.80 | 0.77 | 0.80 | 0.00 | 0.02 | -0.01 | 0.835 | 0.472 | 76.48 | 7.1 |
| 16.5 | 0.44 | 0.37 | 0.13 | -0.05 | 0.00 | 0.02 | 1.03 | 1.27 | 1.34 | -0.04 | 0.11 | -0.02 | 0.884 | 0.686 | 114.67 | 12.0 |
| 17.0 | 0.38 | 0.22 | 0.09 | -0.02 | 0.06 | -0.07 | 1.11 | 1.15 | 0.89 | 0.07 | 0.07 | 0.01 | 0.808 | 0.650 | 111.95 | 12.9 |
| 17.5 | -0.15 | -0.16 | -0.08 | 0.00 | -0.03 | 0.07 | 1.05 | 1.04 | 0.90 | -0.07 | 0.10 | -0.07 | 0.663 | 0.754 | 133.74 | 20.4 |
| 18.0 | -0.30 | -0.26 | -0.27 | 0.03 | 0.03 | 0.00 | 0.77 | 0.70 | 0.78 | -0.05 | -0.11 | 0.05 | 0.512 | 0.733 | 133.71 | 27.7 |
| 18.5 | -0.06 | -0.04 | -0.05 | 0.02 | -0.01 | 0.01 | 0.51 | 0.50 | 0.45 | 0.02 | -0.03 | 0.01 | 0.468 | 0.519 | 97.40 | 22.9 |
| 19.0 | 0.01 | 0.03 | 0.04 | 0.00 | 0.00 | 0.00 | 0.39 | 0.39 | 0.40 | 0.00 | -0.02 | 0.02 | 0.459 | 0.426 | 82.07 | 20.5 |
| 19.5 | 0.14 | 0.15 | 0.11 | 0.02 | 0.01 | -0.01 | 0.34 | 0.36 | 0.36 | 0.00 | -0.01 | 0.00 | 0.505 | 0.349 | 69.01 | 15.4 |
| 20.0 | 0.18 | 0.19 | 0.21 | 0.00 | 0.01 | -0.02 | 0.33 | 0.34 | 0.34 | 0.00 | 0.00 | 0.00 | 0.538 | 0.312 | 63.34 | 12.6 |
| 20.5 | 0.19 | 0.20 | 0.20 | 0.01 | 0.00 | 0.00 | 0.32 | 0.31 | 0.30 | 0.00 | 0.00 | -0.01 | 0.529 | 0.293 | 60.86 | 12.7 |
| 21.0 | 0.24 | 0.24 | 0.23 | 0.01 | 0.01 | -0.01 | 0.28 | 0.27 | 0.27 | 0.00 | 0.01 | 0.00 | 0.547 | 0.250 | 53.31 | 10.9 |
| 21.5 | 0.28 | 0.28 | 0.28 | 0.00 | 0.00 | 0.00 | 0.21 | 0.22 | 0.23 | 0.01 | 0.01 | -0.01 | 0.564 | 0.197 | 42.82 | 9.2 |
| 22.0 | 0.32 | 0.32 | 0.31 | 0.00 | 0.01 | 0.00 | 0.19 | 0.18 | 0.20 | -0.01 | 0.01 | 0.00 | 0.588 | 0.163 | 36.29 | 7.7 |
| 22.5 | 0.37 | 0.36 | 0.37 | 0.00 | 0.01 | 0.00 | 0.18 | 0.17 | 0.18 | 0.00 | 0.00 | 0.00 | 0.622 | 0.143 | 32.66 | 6.2 |
| 23.0 | 0.39 | 0.39 | 0.40 | 0.00 | 0.00 | 0.00 | 0.16 | 0.17 | 0.16 | 0.00 | 0.00 | 0.00 | 0.639 | 0.128 | 29.74 | 5.4 |
| 23.5 | 0.41 | 0.42 | 0.42 | 0.01 | -0.01 | 0.00 | 0.14 | 0.13 | 0.14 | 0.00 | 0.00 | -0.01 | 0.652 | 0.104 | 24.83 | 4.8 |

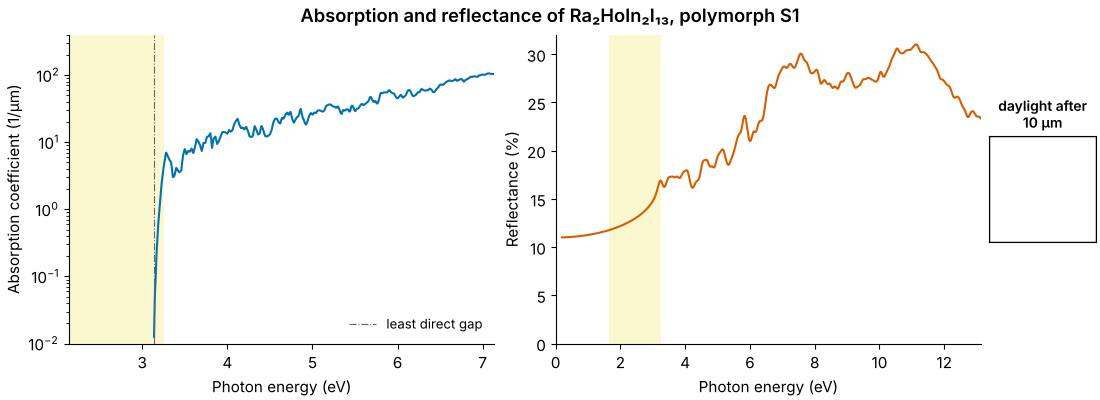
The absorption coefficient of the mean permittivity (left), and the reflectance face on as a mean over polarisations, smoothed by 0.05 eV (middle), moved up by 0.58 eV to HSE06's gap. Yellow marks the visible range. The square is the colour of daylight after 10 µm of the crystal, with no loss to reflection.

Daylight that has passed 10 µm of the crystal has the CIELAB coordinates L* 100, a* 0, b* 0, which is colourless. With no shift it has L* 99, a* -27, b* 96, which is yellow. Daylight and the eye are the CIE's standards, D65 and the observer of 1931. Excitons, which are left out, absorb below the gap, and so could colour it.

These are the most prominent peaks of the mean ε₂ between bands below 13 eV, after smoothing by 0.1 eV. The shares are those of the transitions within 0.25 eV of each, by the shells on which they start and end.

| Energy (eV) | ε₂ | Largest shares |
| --- | --- | --- |
| 7.02 | 6.35 | I p → Ra d 24%, I p → Ho d 17% and I p → I p 15% |

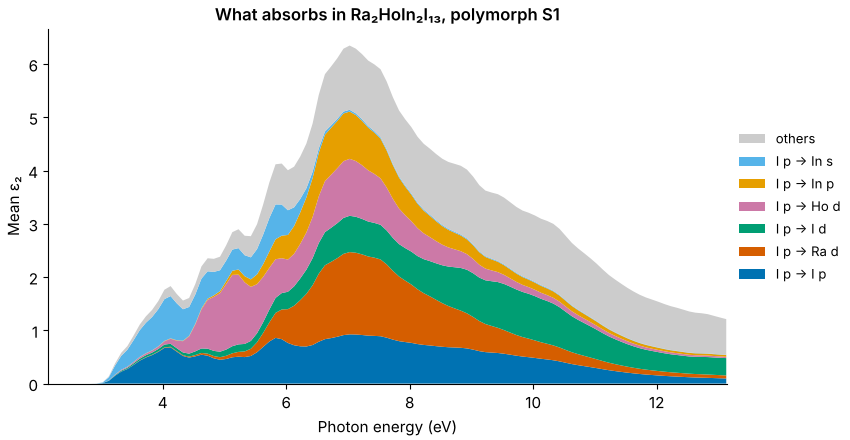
The mean ε₂, moved up by 0.58 eV to HSE06's gap, smoothed by 0.1 eV and split by the shells on which its transitions start and end. The shares are those at the coarser mesh's points, by the states' weights in the atoms' spheres.

#### Energy loss and films

A fast electron loses energy in proportion to −Im(1/ε), which peaks at a plasmon, where ε₁ passes through zero. A peak at which ε₁ stays far from zero comes from transitions between bands, and the main plasmon can lie above the range shown. Local fields, which are left out, move such peaks, and transitions above 30 eV count here only by their static part.

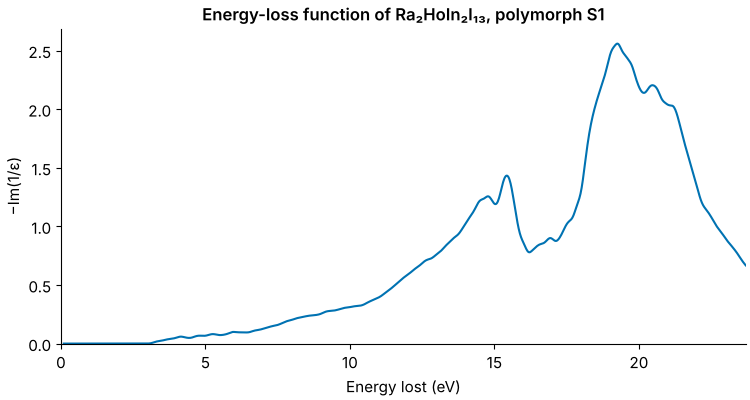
The loss function of the mean permittivity, as fast electrons would see it at small angles, moved up by 0.58 eV to HSE06's gap, smoothed by 0.1 eV.

| Peak (eV) | −Im(1/ε) | ε₁ there | ε₂ there |
| --- | --- | --- | --- |
| 15.42 | 1.43 | 0.17 | 0.67 |
| 19.26 | 2.56 | 0.07 | 0.36 |

A free-standing film of thickness d passes the share |(1 − r²) e^(iδ) / (1 − r² e^(2iδ))|² of the light, with r = (√ε − 1)/(√ε + 1) and δ = 2π √ε d/λ. The table gives it in %, for the mean permittivity.

| Wavelength (nm) | 50 nm | 200 nm | 1000 nm |
| --- | --- | --- | --- |
| 193 | 4.1 | 0.0 | 0.0 |
| 248 | 21.3 | 0.4 | 0.0 |
| 355 | 44.0 | 15.7 | 0.0 |
| 405 | 55.3 | 71.1 | 73.7 |
| 486 | 59.6 | 75.6 | 82.1 |
| 589 | 66.0 | 62.6 | 96.8 |
| 656 | 69.7 | 75.4 | 72.1 |
| 1064 | 84.6 | 78.5 | 82.3 |
| 1550 | 91.9 | 63.9 | 65.5 |
| 2500 | 96.7 | 71.5 | 66.3 |

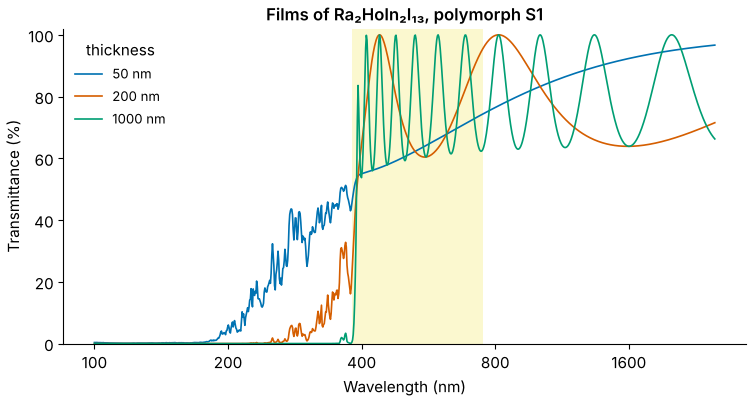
The transmittance of free-standing films of fine grains, with their interference fringes, moved up by 0.58 eV to HSE06's gap. Yellow marks the visible range.

#### Refractive index

Under the gap the principal indices are the roots of the tensor's eigenvalues, and the birefringence is the greatest less the least. The lattice's part, which lowers the index in the infrared, is left out.

| Wavelength (nm) | Least | Middle | Greatest | Mean | Birefringence |
| --- | --- | --- | --- | --- | --- |
| 486 | 2.110 | 2.146 | 2.168 | 2.141 | 0.058 |
| 589 | 2.054 | 2.090 | 2.104 | 2.083 | 0.050 |
| 656 | 2.035 | 2.071 | 2.083 | 2.063 | 0.048 |
| 1064 | 1.991 | 2.026 | 2.034 | 2.017 | 0.043 |
| 1550 | 1.978 | 2.012 | 2.020 | 2.004 | 0.042 |
| 2500 | 1.972 | 2.005 | 2.013 | 1.997 | 0.041 |
| 5000 | 1.968 | 2.002 | 2.009 | 1.993 | 0.041 |

The Abbe number is (n₅₈₉ − 1)/(n₄₈₆ − n₆₅₆) = 1.0829/0.07844 = 14. Infrared phonons and excitons, which are missing, would both lower it.

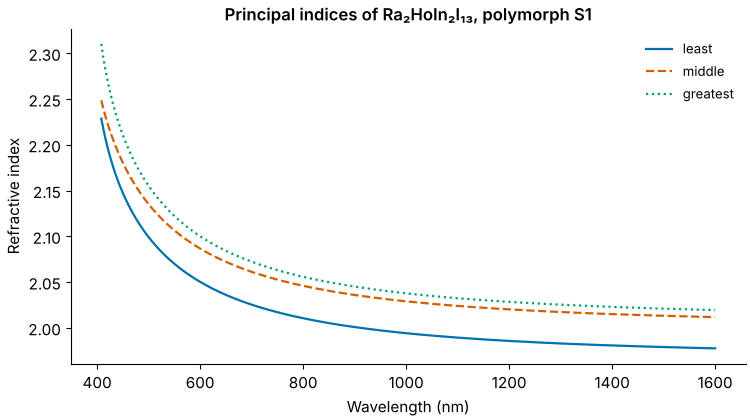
The three principal refractive indices where the crystal doesn't absorb by direct transitions, moved up by 0.58 eV to HSE06's gap. The lattice's part is left out.

Up to 2.35 eV the mean permittivity fits Sellmeier's form n² = 2.3615 + 1.6084 λ²/(λ² − 0.06481), with λ in µm, and misses by 3.2e-04 as a root mean square. From it come the group index, n − λ dn/dλ, and the dispersion of the group velocity, λ³/(2πc²) d²n/dλ². The lattice's part, which turns the dispersion negative in the infrared, is left out.

| Wavelength (nm) | Index | Group index | Dispersion (fs²/mm) |
| --- | --- | --- | --- |
| 589 | 2.083 | 2.301 | 868 |
| 656 | 2.063 | 2.226 | 686 |
| 1064 | 2.017 | 2.068 | 311 |
| 1550 | 2.004 | 2.026 | 195 |
| 2500 | 1.997 | 2.005 | 115 |

#### Excitons

The gap is indirect, so this is the exciton between the two band edges, and not the one that light makes directly. The band structure's run gave the edges' curvatures along x, y and z, as inverse masses in units of the free electron's: 0.226, 0.430, 0.252 for holes and 1.029, 1.123, 0.966 for electrons. Their means are 0.303 and 1.039, so the reduced mass is μ = 1/(0.303 + 1.039) = 0.745. With the electronic permittivity ε = 3.97, the hydrogen model binds an exciton by 13.606 eV × μ/ε² = 643 meV, at a radius of 0.529 Å × ε/μ = 2.8 Å. That radius is under 8 Å, the least at which the model is trusted here, so the number only says that the exciton is tightly bound.

#### As a solar absorber

A film of thickness d with a mirror behind it absorbs the share 1 − exp(−2αd) of each energy in the standard spectrum AM1.5G (ASTM G173, 1000 W/m²), which gives its short-circuit current J. Its dark current is taken as the emission of a perfect absorber with its gap of 3.1268 eV, without spin–orbit coupling, at 300 K: J₀ = 2πq (kT)³ (x² + 2x + 2) exp(−x)/(h³c²) = 1.21e-46 mA/cm², with q the electron's charge and x the gap over kT. So a weak edge lowers the current, and isn't allowed to raise the open-circuit voltage, V = kT ln(J/J₀ + 1)/q. The efficiency is the greatest power on the diode's curve, J × V × the fill factor, over the sunlight's. All the sunlight above the gap would give 1.3 mA/cm² and 3.3%, which is Shockley and Queisser's limit. Defects, reflection and transport are left out.

| Thickness (nm) | J (mA/cm²) | Share of the light above the gap (%) | V (V) | Fill factor | Efficiency (%) |
| --- | --- | --- | --- | --- | --- |
| 50 | 0.48 | 39 | 2.715 | 0.947 | 1.2 |
| 100 | 0.73 | 58 | 2.725 | 0.947 | 1.9 |
| 200 | 0.93 | 74 | 2.732 | 0.947 | 2.4 |
| 500 | 1.08 | 86 | 2.735 | 0.947 | 2.8 |
| 1000 | 1.12 | 89 | 2.736 | 0.947 | 2.9 |
| 2000 | 1.15 | 92 | 2.737 | 0.947 | 3.0 |
| 5000 | 1.19 | 95 | 2.738 | 0.947 | 3.1 |

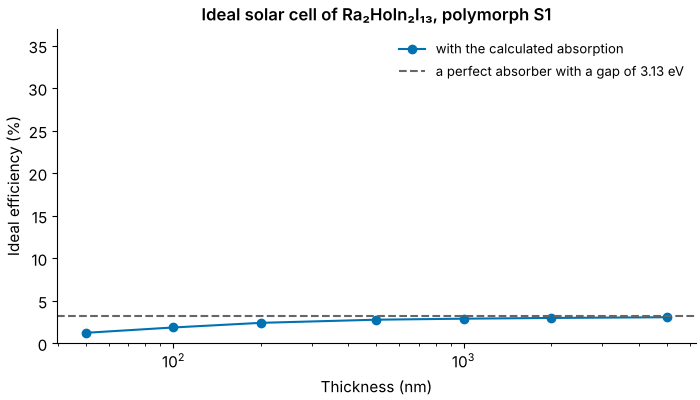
An ideal solar cell's efficiency against the film's thickness, with two passes of the light and a perfect absorber's dark current.

#### Error bars

Each value was found again from the coarser mesh's spectrum, and with the gap raised by its own error bar. Its error bar is the root of the sum of the two changes' squares. That covers the sampling of the Brillouin zone alone, and not along a₃, where both meshes have the same count. The last column has each value with r²SCAN+rVV10's own gap, and so shows how much it hangs on the functional. Neither covers excitons, local fields or the lattice's motion.

|  | Finer mesh | Coarser mesh | Gap raised by its error bar | ± | With no shift |
| --- | --- | --- | --- | --- | --- |
| Mean electronic permittivity after the shift | 3.970 | 3.964 | 3.967 | 0.006 | 4.239 |
| Least principal permittivity | 3.871 | 3.868 | 3.869 | 0.004 | 4.127 |
| Greatest principal permittivity | 4.033 | 4.031 | 4.031 | 0.003 | 4.314 |
| Mean index at 589 nm | 2.0829 | 2.0820 | 2.0821 | 0.0012 | 2.1963 |
| Birefringence at 589 nm without local fields | 0.0503 | 0.0506 | 0.0502 | 0.0003 | 0.0623 |
| Abbe number | 13.8 | 13.6 | 13.9 | 0.2 | – |
| Energy at which absorption first reaches 1 per µm (eV) | 3.202 | 3.186 | 3.206 | 0.017 | 2.630 |
| Absorption 0.5 eV above the least direct gap (1/µm) | 10.94 | 8.13 | 10.80 | 2.81 | 9.36 |
| Absorption 1 eV above the least direct gap (1/µm) | 18.63 | 16.15 | 18.73 | 2.48 | 15.75 |
| Ideal solar efficiency of a 500 nm film (%) | 2.78 | 2.87 | 2.75 | 0.09 | 9.84 |
| Ideal solar efficiency of a 2 µm film (%) | 2.99 | 3.06 | 2.96 | 0.07 | 10.60 |
| Solar limit of a perfect absorber with the same gap (%) | 3.25 | 3.25 | 3.22 | 0.03 | 11.63 |
| Reflectance at 589 nm (%) | 12.34 | 12.32 | 12.33 | 0.02 | 14.01 |

The error bar of HSE06's gaps is the 0.0053 eV between its two meshes, and covers the mesh alone.

#### Limits

The shift rests on HSE06. Another hybrid can give another gap, which the error bars don't cover.

The exciton's radius is too small for the hydrogen model, so its binding is only a rough size.

Local fields differ between the axes, so they can change the birefringence by far more than its error bar here. A self-consistent response to a field includes them, and this spectrum doesn't.

```

that is more than the sum rule allowed for, which gave no true bound
local fields are still left out, and the other values, tables and pictures keep the first bands
```

Further known sources of error: the limited number of empty bands.

## Carrier masses, polarons and mobility

The bands are VASP's, in r²SCAN, with a Hubbard U where the polymorph has one.

### Carrier masses, polarons and mobility of Ra2HoIn2I13 (S1)

State S1 stands for the polymorph. Values are also given for S9, which has no share of its own.

### Ordering S1

#### The bands

The cell, in Å, is the one relaxed in r²SCAN+rVV10, with 36 atoms. Tensors below are in its Cartesian frame, directions in square brackets are the nearest short multiples of its vectors, within 8°, and k-points are fractions of its reciprocal vectors.

```
   11.3407     0.0050    -0.0387
   -5.0357    10.1618     0.0175
   -0.6949    -6.5965    14.6906
```

The density was found in r²SCAN without spin–orbit coupling, in VASP, with plane waves to 500 eV on a 3×3×2 mesh. rVV10, which serves the forces, is left out.

VASP printed these iterations, with the energy, its change and the residuals:

```
       N       E                     dE             d eps       ncg     rms          rms(c)
DAV:   1    -0.109970845112E+04   -0.10997E+04   -0.85114E+00  6300   0.130E+01    0.564E+00
DAV:   2    -0.109970842096E+04    0.30153E-04   -0.90168E-01  7200   0.829E+00    0.435E+00
DAV:   3    -0.109969676518E+04    0.11656E-01   -0.17448E-01  7200   0.280E+00    0.238E+00
DAV:   4    -0.109969843145E+04   -0.16663E-02   -0.54649E-02  7200   0.177E+00    0.868E-01
DAV:   5    -0.109969917680E+04   -0.74535E-03   -0.13784E-02  7200   0.890E-01    0.751E-01
DAV:   6    -0.109969925161E+04   -0.74811E-04   -0.28229E-03  6240   0.382E-01    0.381E-01
DAV:   7    -0.109969920549E+04    0.46123E-04   -0.12972E-03  4020   0.257E-01    0.100E-01
DAV:   8    -0.109969923493E+04   -0.29443E-04   -0.50182E-04  3330   0.198E-01    0.399E-02
DAV:   9    -0.109969925238E+04   -0.17452E-04   -0.26272E-04  3300   0.209E-01    0.251E-02
DAV:  10    -0.109969926754E+04   -0.15158E-04   -0.19155E-04  3330   0.155E-01    0.242E-02
DAV:  11    -0.109969927741E+04   -0.98646E-05   -0.99731E-05  3120   0.174E-01    0.856E-03
DAV:  12    -0.109969928356E+04   -0.61559E-05   -0.61030E-05  3000   0.111E-01
   1 F= -.10996993E+04 E0= -.10996993E+04  d E =-.117414E-20
```

Transport needs the bands' slopes within a few kT of each edge, which a uniform mesh smooths over where a valley is narrow. So the levels were found on a 4×6×4 mesh. No band bends sharply enough near an edge to need a finer spacing there. The mesh has 52 distinct k-points. 36 valence and 6 conduction bands come within 1.2 eV of the edges, and BoltzTraP2 fitted each by a Fourier series that reaches 108 Å in real space.

These are the levels in eV that VASP returned at those k-points, beginning with the nearest to either edge. V1 is the highest valence level and C1 the lowest conduction level.

| k | V3 | V2 | V1 | C1 | C2 | C3 |
| --- | --- | --- | --- | --- | --- | --- |
| (0.5, 0.5, 0.5) | 0.7586 | 0.9020 | 0.9731 | 3.6007 | 3.7034 | 3.8551 |
| (0, 0, 0) | 0.8955 | 0.9238 | 0.9511 | 3.5291 | 3.6834 | 3.8274 |
| (0.5, 0.5, 0.25) | 0.7520 | 0.9072 | 0.9599 | 3.6080 | 3.6820 | 3.8650 |
| (0.25, −0.333, 0.5) | 0.7929 | 0.9087 | 0.9553 | 3.6202 | 3.6780 | 3.8374 |
| (0.5, 0.333, −0.25) | 0.7644 | 0.9027 | 0.9545 | 3.6169 | 3.6886 | 3.8541 |
| (0.5, 0.333, 0.5) | 0.7670 | 0.9034 | 0.9526 | 3.6095 | 3.6998 | 3.8536 |
| (0.25, −0.333, 0.25) | 0.7934 | 0.9120 | 0.9494 | 3.6343 | 3.6456 | 3.8428 |
| (0, 0, 0.25) | 0.8791 | 0.9220 | 0.9488 | 3.5652 | 3.6774 | 3.8203 |
| (0, 0, 0.5) | 0.8504 | 0.9209 | 0.9466 | 3.6312 | 3.6405 | 3.8243 |
| (0, 0.167, 0) | 0.8780 | 0.9040 | 0.9462 | 3.5696 | 3.6828 | 3.8345 |
| (0.25, −0.333, −0.25) | 0.8052 | 0.9094 | 0.9460 | 3.6025 | 3.6880 | 3.8529 |
| (0, 0.167, −0.25) | 0.8774 | 0.9048 | 0.9451 | 3.5815 | 3.6758 | 3.8262 |
| (0.25, −0.167, 0.25) | 0.8149 | 0.9108 | 0.9447 | 3.6224 | 3.6522 | 3.8272 |
| (0.25, 0.5, 0.5) | 0.8021 | 0.9069 | 0.9441 | 3.6253 | 3.6927 | 3.8468 |
| (0, 0.167, 0.25) | 0.8527 | 0.9124 | 0.9428 | 3.6058 | 3.6773 | 3.8304 |
| (0, 0.167, 0.5) | 0.8537 | 0.9114 | 0.9420 | 3.6329 | 3.6546 | 3.8210 |
| (0.25, 0.5, −0.25) | 0.7973 | 0.9041 | 0.9420 | 3.6203 | 3.6955 | 3.8500 |
| (0.25, −0.167, 0.5) | 0.8066 | 0.9134 | 0.9417 | 3.6200 | 3.6722 | 3.8319 |
| (0.5, 0.333, 0) | 0.7594 | 0.9123 | 0.9366 | 3.6347 | 3.6541 | 3.8685 |
| (0.25, −0.333, 0) | 0.8034 | 0.9159 | 0.9364 | 3.6046 | 3.6678 | 3.8607 |
| (0.25, 0.333, −0.25) | 0.8012 | 0.9077 | 0.9356 | 3.6397 | 3.6966 | 3.8437 |
| (0.25, 0.5, 0.25) | 0.7997 | 0.9118 | 0.9350 | 3.6403 | 3.6621 | 3.8584 |
| (0.25, 0.5, 0) | 0.7997 | 0.9066 | 0.9349 | 3.6306 | 3.6697 | 3.8606 |
| (0.5, 0.5, 0) | 0.7432 | 0.9249 | 0.9348 | 3.6320 | 3.6439 | 3.8806 |
| (0.5, 0.333, 0.25) | 0.7683 | 0.9124 | 0.9347 | 3.6173 | 3.6753 | 3.8658 |
| (0, 0.333, −0.25) | 0.8593 | 0.8993 | 0.9343 | 3.6408 | 3.6682 | 3.8412 |
| (0, 0.333, 0) | 0.8476 | 0.8974 | 0.9340 | 3.6348 | 3.6752 | 3.8418 |
| (0.25, 0.333, 0) | 0.7938 | 0.9073 | 0.9340 | 3.6484 | 3.6780 | 3.8475 |
| (0.25, −0.167, 0) | 0.8312 | 0.9155 | 0.9339 | 3.5855 | 3.6709 | 3.8423 |
| (0, 0.333, 0.5) | 0.8518 | 0.9031 | 0.9331 | 3.6502 | 3.6717 | 3.8317 |
| (0, 0.333, 0.25) | 0.8384 | 0.9015 | 0.9328 | 3.6417 | 3.6816 | 3.8332 |
| (0.25, 0.333, 0.5) | 0.7988 | 0.9111 | 0.9321 | 3.6418 | 3.6914 | 3.8453 |
| (0.25, 0.167, 0) | 0.8169 | 0.9070 | 0.9311 | 3.6518 | 3.6742 | 3.8384 |
| (0.25, −0.167, −0.25) | 0.8368 | 0.9181 | 0.9308 | 3.5893 | 3.6847 | 3.8515 |
| (0.25, 0.333, 0.25) | 0.7942 | 0.9113 | 0.9302 | 3.6517 | 3.6719 | 3.8510 |
| (0.25, 0.167, 0.25) | 0.7950 | 0.9090 | 0.9298 | 3.6539 | 3.6749 | 3.8384 |
| (0.5, 0.167, −0.25) | 0.7994 | 0.8963 | 0.9296 | 3.6352 | 3.6942 | 3.8453 |
| (0, 0.5, 0) | 0.8374 | 0.9000 | 0.9291 | 3.6630 | 3.6675 | 3.8384 |
| (0.25, 0.167, −0.25) | 0.8249 | 0.9073 | 0.9290 | 3.6489 | 3.6746 | 3.8419 |
| (0.25, 0, 0.25) | 0.8286 | 0.9081 | 0.9289 | 3.6385 | 3.6657 | 3.8266 |
| (0, 0.5, 0.25) | 0.8428 | 0.9033 | 0.9284 | 3.6524 | 3.6830 | 3.8361 |
| (0, 0.5, 0.5) | 0.8481 | 0.9072 | 0.9277 | 3.6502 | 3.6903 | 3.8347 |
| (0.25, 0.167, 0.5) | 0.8096 | 0.9093 | 0.9275 | 3.6507 | 3.6760 | 3.8385 |
| (0.25, 0, 0) | 0.8507 | 0.9076 | 0.9271 | 3.6089 | 3.6744 | 3.8356 |
| (0.25, 0, 0.5) | 0.8227 | 0.9065 | 0.9269 | 3.6287 | 3.6775 | 3.8363 |
| (0.5, 0.167, 0) | 0.8024 | 0.8996 | 0.9263 | 3.6430 | 3.6757 | 3.8532 |
| (0.25, 0, −0.25) | 0.8498 | 0.9040 | 0.9256 | 3.6049 | 3.6801 | 3.8433 |
| (0.5, 0.167, 0.5) | 0.7925 | 0.8989 | 0.9209 | 3.6326 | 3.6913 | 3.8475 |
| (0.5, 0, 0) | 0.8233 | 0.8945 | 0.9187 | 3.6492 | 3.6897 | 3.8446 |
| (0.5, 0.167, 0.25) | 0.7992 | 0.9037 | 0.9159 | 3.6404 | 3.6727 | 3.8532 |
| (0.5, 0, 0.25) | 0.8168 | 0.8957 | 0.9143 | 3.6484 | 3.6867 | 3.8429 |
| (0.5, 0, 0.5) | 0.8115 | 0.8969 | 0.9101 | 3.6489 | 3.6824 | 3.8441 |

BoltzTraP2 returned 0.9730 eV for the valence band's top and 3.5291 eV for the conduction band's bottom. Their difference is a gap of 2.556 eV, against 2.550 eV in the run that relaxed the cell, which had rVV10 and other settings. The gap is left as it is, with no hybrid's correction.

A series can swing between its points, so 40 further k-points beside the edges were calculated and kept out of the fit:

| k | V1 calculated | V1 fitted | C1 calculated | C1 fitted |
| --- | --- | --- | --- | --- |
| (0.007, −0.017, −0.011) | 0.9511 | 0.9510 | 3.5296 | 3.5294 |
| (−0.039, 0.017, 0.028) | 0.9499 | 0.9501 | 3.5310 | 3.5307 |
| (−0.024, 0.048, −0.071) | 0.9499 | 0.9507 | 3.5339 | 3.5340 |
| (−0.102, 0.127, 0.057) | 0.9448 | 0.9451 | 3.5495 | 3.5476 |
| (0.007, −0.017, 0.239) | 0.9487 | 0.9492 | 3.5617 | 3.5615 |
| (−0.039, 0.017, 0.278) | 0.9490 | 0.9471 | 3.5706 | 3.5715 |
| (−0.024, 0.048, 0.179) | 0.9499 | 0.9486 | 3.5530 | 3.5501 |
| (−0.102, 0.127, 0.307) | 0.9456 | 0.9438 | 3.5900 | 3.5928 |
| (0.007, 0.15, −0.011) | 0.9469 | 0.9469 | 3.5640 | 3.5640 |
| (−0.039, 0.184, 0.028) | 0.9460 | 0.9457 | 3.5700 | 3.5689 |
| (−0.024, 0.215, −0.071) | 0.9439 | 0.9442 | 3.5818 | 3.5837 |
| (−0.102, 0.294, 0.057) | 0.9399 | 0.9391 | 3.6011 | 3.6001 |
| (0.007, 0.15, −0.261) | 0.9457 | 0.9453 | 3.5794 | 3.5793 |
| (−0.039, 0.184, −0.222) | 0.9444 | 0.9464 | 3.5791 | 3.5806 |
| (−0.024, 0.215, −0.321) | 0.9418 | 0.9433 | 3.6050 | 3.6072 |
| (−0.102, 0.294, −0.193) | 0.9390 | 0.9415 | 3.6084 | 3.6141 |
| (0.257, −0.35, 0.489) | 0.9561 | 0.9559 | 3.6203 | 3.6209 |
| (0.211, −0.316, −0.472) | 0.9500 | 0.9516 | 3.6230 | 3.6218 |
| (0.226, −0.285, 0.429) | 0.9529 | 0.9537 | 3.6299 | 3.6265 |
| (0.148, −0.206, −0.443) | 0.9447 | 0.9469 | 3.6224 | 3.6216 |
| (0.257, −0.183, −0.011) | 0.9337 | 0.9335 | 3.5875 | 3.5871 |
| (0.211, −0.149, 0.028) | 0.9363 | 0.9378 | 3.5745 | 3.5766 |
| (0.226, −0.119, −0.071) | 0.9304 | 0.9321 | 3.5748 | 3.5733 |
| (0.148, −0.04, 0.057) | 0.9374 | 0.9415 | 3.5604 | 3.5645 |
| (−0.493, 0.317, 0.489) | 0.9493 | 0.9493 | 3.6108 | 3.6107 |
| (0.461, 0.351, −0.472) | 0.9527 | 0.9531 | 3.6106 | 3.6102 |
| (0.476, 0.381, 0.429) | 0.9556 | 0.9554 | 3.6073 | 3.6069 |
| (0.398, 0.46, −0.443) | 0.9627 | 0.9627 | 3.6064 | 3.6054 |
| (−0.493, 0.317, −0.261) | 0.9532 | 0.9532 | 3.6179 | 3.6178 |
| (0.461, 0.351, −0.222) | 0.9521 | 0.9527 | 3.6169 | 3.6175 |
| (0.476, 0.381, −0.321) | 0.9607 | 0.9610 | 3.6096 | 3.6088 |
| (0.398, 0.46, −0.193) | 0.9528 | 0.9531 | 3.6110 | 3.6128 |
| (−0.493, 0.483, 0.239) | 0.9577 | 0.9573 | 3.6082 | 3.6084 |
| (0.461, −0.483, 0.278) | 0.9622 | 0.9619 | 3.6094 | 3.6103 |
| (0.476, −0.452, 0.179) | 0.9549 | 0.9535 | 3.6162 | 3.6184 |
| (0.398, −0.373, 0.307) | 0.9646 | 0.9625 | 3.6161 | 3.6198 |
| (−0.493, 0.483, 0.489) | 0.9729 | 0.9729 | 3.6008 | 3.6007 |
| (0.461, −0.483, −0.472) | 0.9724 | 0.9722 | 3.6010 | 3.6008 |
| (0.476, −0.452, 0.429) | 0.9719 | 0.9717 | 3.6025 | 3.6029 |
| (0.398, −0.373, −0.443) | 0.9646 | 0.9631 | 3.6035 | 3.6034 |

Over all the bands, weighted by how near each level is to its edge, the root mean square miss is 1.7 meV. The series doesn't overshoot the calculated edges.

#### Valleys and band edges

A valley is a minimum of a band's distance from the gap. Minima with a barrier of under 15 meV between them count as one valley, which is placed at a point of symmetry if it holds one, and its depth is that of its lowest point. These lie within 0.3 eV of their edge. Copies are those that symmetry makes, less any that are joined in that way, and more copies or bands hold more carriers at the same energy.

| Carriers | k | Depth (eV) | Copies | Bands |
| --- | --- | --- | --- | --- |
| holes | (0.5, 0.5, 0.5) | 0.000 | 1 | 1 |
| holes | (0.5, 0.5, 0) | 0.048 | 1 | 1 |
| holes | (0, 0, 0) | 0.078 | 1 | 1 |
| holes | (0, 0, 0.5) | 0.161 | 1 | 1 |
| holes | (0, 0, 0) | 0.247 | 1 | 1 |
| holes | (0, 0, 0) | 0.273 | 1 | 1 |
| electrons | (0, 0, 0) | 0.000 | 1 | 1 |
| electrons | (0, 0, 0.5) | 0.288 | 1 | 1 |

The highest valence band is 0.06 eV wide among the calculated points, and the lowest conduction band 0.13 eV.

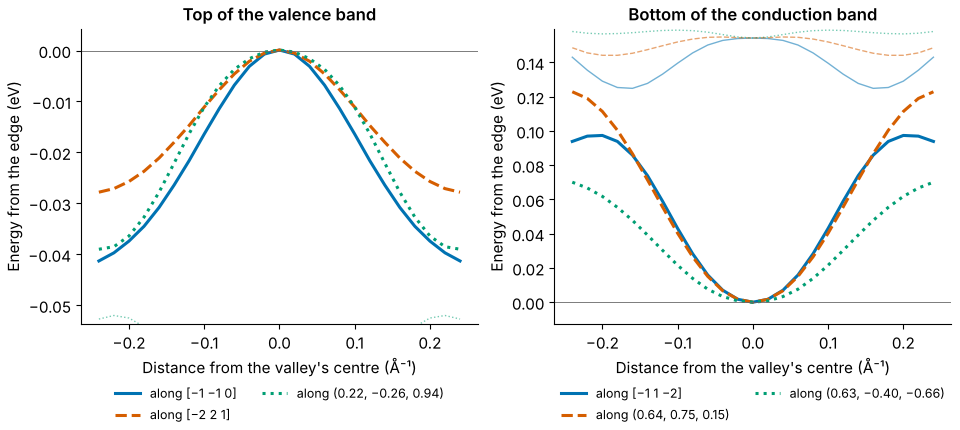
The interpolated bands of state S1 of Ra2HoIn2I13 near each edge, in r²SCAN, along the three principal axes of that side's conductivity. Thick lines are the band at the edge, and thin ones any of the next three that come into view. The two panels have their own scales.

The band at the holes' edge, in eV from that edge, through k = (0.5, 0.5, 0.5):

| Distance (Å⁻¹) | Along [−1 −1 0] | Along [−2 2 1] | Along (0.22, −0.26, 0.94) |
| --- | --- | --- | --- |
| −0.24 | −0.0413 | −0.0278 | −0.0390 |
| −0.22 | −0.0397 | −0.0271 | −0.0385 |
| −0.20 | −0.0374 | −0.0257 | −0.0364 |
| −0.18 | −0.0345 | −0.0237 | −0.0327 |
| −0.16 | −0.0308 | −0.0211 | −0.0278 |
| −0.14 | −0.0264 | −0.0180 | −0.0221 |
| −0.12 | −0.0216 | −0.0147 | −0.0163 |
| −0.10 | −0.0164 | −0.0111 | −0.0111 |
| −0.08 | −0.0114 | −0.0077 | −0.0069 |
| −0.06 | −0.0068 | −0.0046 | −0.0037 |
| −0.04 | −0.0031 | −0.0021 | −0.0016 |
| −0.02 | −0.0007 | −0.0005 | −0.0003 |
| 0.00 | 0.0001 | 0.0001 | 0.0001 |
| 0.02 | −0.0007 | −0.0005 | −0.0003 |
| 0.04 | −0.0031 | −0.0021 | −0.0016 |
| 0.06 | −0.0068 | −0.0046 | −0.0037 |
| 0.08 | −0.0114 | −0.0077 | −0.0069 |
| 0.10 | −0.0164 | −0.0111 | −0.0111 |
| 0.12 | −0.0216 | −0.0147 | −0.0163 |
| 0.14 | −0.0264 | −0.0180 | −0.0221 |
| 0.16 | −0.0308 | −0.0211 | −0.0278 |
| 0.18 | −0.0345 | −0.0237 | −0.0327 |
| 0.20 | −0.0374 | −0.0257 | −0.0364 |
| 0.22 | −0.0397 | −0.0271 | −0.0385 |
| 0.24 | −0.0413 | −0.0278 | −0.0390 |

Its rise is its mean move away from the gap at ±0.04 Å⁻¹, and a parabola has m/mₑ = 3.81 eV Å² × k² over that rise. These masses are the fitted series' at this one point, and the next section's average over all the warm carriers.

| Along | Rise (meV) | Mass (mₑ) |
| --- | --- | --- |
| [−1 −1 0] | 3.20 | 1.9 |
| [−2 2 1] | 2.20 | 2.8 |
| (0.22, −0.26, 0.94) | 1.70 | 3.6 |

The band at the electrons' edge, in eV from that edge, through k = (0, 0, 0):

| Distance (Å⁻¹) | Along [−1 1 −2] | Along (0.64, 0.75, 0.15) | Along (0.63, −0.40, −0.66) |
| --- | --- | --- | --- |
| −0.24 | 0.0939 | 0.1229 | 0.0701 |
| −0.22 | 0.0970 | 0.1190 | 0.0667 |
| −0.20 | 0.0974 | 0.1114 | 0.0618 |
| −0.18 | 0.0939 | 0.1004 | 0.0554 |
| −0.16 | 0.0859 | 0.0867 | 0.0478 |
| −0.14 | 0.0739 | 0.0714 | 0.0392 |
| −0.12 | 0.0590 | 0.0556 | 0.0303 |
| −0.10 | 0.0431 | 0.0403 | 0.0216 |
| −0.08 | 0.0283 | 0.0265 | 0.0139 |
| −0.06 | 0.0159 | 0.0151 | 0.0076 |
| −0.04 | 0.0070 | 0.0067 | 0.0033 |
| −0.02 | 0.0017 | 0.0017 | 0.0008 |
| 0.00 | 0.0000 | 0.0000 | 0.0000 |
| 0.02 | 0.0017 | 0.0017 | 0.0008 |
| 0.04 | 0.0070 | 0.0067 | 0.0033 |
| 0.06 | 0.0159 | 0.0151 | 0.0076 |
| 0.08 | 0.0283 | 0.0265 | 0.0139 |
| 0.10 | 0.0431 | 0.0403 | 0.0216 |
| 0.12 | 0.0590 | 0.0556 | 0.0303 |
| 0.14 | 0.0739 | 0.0714 | 0.0392 |
| 0.16 | 0.0859 | 0.0867 | 0.0478 |
| 0.18 | 0.0939 | 0.1004 | 0.0554 |
| 0.20 | 0.0974 | 0.1114 | 0.0618 |
| 0.22 | 0.0970 | 0.1190 | 0.0667 |
| 0.24 | 0.0939 | 0.1229 | 0.0701 |

Its rises and masses are found in the same way.

| Along | Rise (meV) | Mass (mₑ) |
| --- | --- | --- |
| [−1 1 −2] | 7.00 | 0.87 |
| (0.64, 0.75, 0.15) | 6.70 | 0.91 |
| (0.63, −0.40, −0.66) | 3.30 | 1.8 |

#### Effective masses

The mass that counts for conduction averages over every valley and band that the carriers occupy. With one time τ between collisions, σ = ne²τ/m, so the calculated σ/τ and n give the tensor 1/m without any knowledge of τ.

For holes at 300 K, BoltzTraP2 returned these densities and conductivities, with σ/τ in 10¹⁶ S/(m s):

| Fermi level into the band (eV) | Holes per cm³ | xx | xy | xz | yy | yz | zz |
| --- | --- | --- | --- | --- | --- | --- | --- |
| −0.270 | 1.20×10¹⁶ | 0.0014 | 0.0004 | 0.0000 | 0.0018 | 0.0001 | 0.0011 |
| −0.250 | 2.60×10¹⁶ | 0.0031 | 0.0008 | 0.0000 | 0.0040 | 0.0003 | 0.0023 |
| −0.230 | 5.64×10¹⁶ | 0.0066 | 0.0017 | 0.0001 | 0.0086 | 0.0006 | 0.0051 |
| −0.210 | 1.22×10¹⁷ | 0.0143 | 0.0037 | 0.0001 | 0.0187 | 0.0013 | 0.0110 |
| −0.190 | 2.65×10¹⁷ | 0.0311 | 0.0080 | 0.0003 | 0.0405 | 0.0029 | 0.0238 |
| −0.170 | 5.74×10¹⁷ | 0.0673 | 0.0172 | 0.0006 | 0.0878 | 0.0062 | 0.0517 |
| −0.150 | 1.24×10¹⁸ | 0.1458 | 0.0373 | 0.0014 | 0.1900 | 0.0135 | 0.1118 |
| −0.130 | 2.69×10¹⁸ | 0.3154 | 0.0807 | 0.0029 | 0.4110 | 0.0291 | 0.2418 |
| −0.110 | 5.83×10¹⁸ | 0.6809 | 0.1739 | 0.0064 | 0.8866 | 0.0627 | 0.5214 |
| −0.090 | 1.26×10¹⁹ | 1.4633 | 0.3724 | 0.0141 | 1.9020 | 0.1342 | 1.1172 |
| −0.070 | 2.70×10¹⁹ | 3.1141 | 0.7866 | 0.0315 | 4.0324 | 0.2833 | 2.3626 |
| −0.050 | 5.74×10¹⁹ | 6.4966 | 1.6139 | 0.0720 | 8.3443 | 0.5808 | 4.8637 |

Between those rows, the 1.0×10¹⁷ holes per cm³ of a net doping of 10¹⁷ have this σ/τ, in the same unit:

```
    0.011725     0.003003     0.000108
    0.003003     0.015289     0.001083
    0.000108     0.001083     0.009000
```

Dividing by ne²/mₑ = 0.2818, also in that unit, gives 1/m in 1/mₑ:

```
    0.04161     0.01066     0.00038
    0.01066     0.05426     0.00384
    0.00038     0.00384     0.03194
```

Its principal masses are 16 along [1 1 0], 28 along [2 −2 −1] and over 30 along (0.22, −0.26, 0.94). The conductivity mass of grains side by side is their harmonic mean, 23.5 mₑ. The Fermi level lies 0.215 eV from the edge, inside the gap, where one parabolic band of free electrons would hold 6.09×10¹⁵ per cm³. The density-of-states mass is therefore (1.00×10¹⁷/6.09×10¹⁵)^(2/3) = 6.46 mₑ.

With four different tenths of the k-points left out of the fit, though never the two at the edges, the conductivity mass is 23.69, 23.51, 23.51 and 24.54. Its largest change, 1.1 mₑ, is taken as the error from the sampling.

For electrons at 300 K, BoltzTraP2 returned these densities and conductivities, with σ/τ in 10¹⁶ S/(m s):

| Fermi level into the band (eV) | Electrons per cm³ | xx | xy | xz | yy | yz | zz |
| --- | --- | --- | --- | --- | --- | --- | --- |
| −0.216 | 1.35×10¹⁶ | 0.0135 | 0.0022 | 0.0051 | 0.0162 | −0.0036 | 0.0139 |
| −0.196 | 2.93×10¹⁶ | 0.0293 | 0.0047 | 0.0111 | 0.0352 | −0.0079 | 0.0301 |
| −0.176 | 6.35×10¹⁶ | 0.0635 | 0.0101 | 0.0241 | 0.0762 | −0.0171 | 0.0653 |
| −0.156 | 1.38×10¹⁷ | 0.1376 | 0.0219 | 0.0521 | 0.1651 | −0.0370 | 0.1415 |
| −0.136 | 2.98×10¹⁷ | 0.2980 | 0.0475 | 0.1129 | 0.3575 | −0.0802 | 0.3064 |
| −0.116 | 6.45×10¹⁷ | 0.6441 | 0.1028 | 0.2441 | 0.7729 | −0.1734 | 0.6624 |
| −0.096 | 1.39×10¹⁸ | 1.3878 | 0.2221 | 0.5266 | 1.6666 | −0.3743 | 1.4282 |
| −0.076 | 3.01×10¹⁸ | 2.9699 | 0.4780 | 1.1294 | 3.5718 | −0.8042 | 3.0603 |
| −0.056 | 6.44×10¹⁸ | 6.2665 | 1.0206 | 2.3943 | 7.5600 | −1.7107 | 6.4744 |
| −0.036 | 1.36×10¹⁹ | 12.8580 | 2.1444 | 4.9605 | 15.6102 | −3.5677 | 13.3542 |
| −0.016 | 2.82×10¹⁹ | 25.0777 | 4.3749 | 9.8569 | 30.8150 | −7.1733 | 26.2921 |
| +0.004 | 5.65×10¹⁹ | 45.1316 | 8.5029 | 18.3259 | 56.6261 | −13.5807 | 48.0104 |

Between those rows, the 1.0×10¹⁷ electrons per cm³ of a net doping of 10¹⁷ have this σ/τ, in the same unit:

```
    0.1001     0.0159     0.0379
    0.0159     0.1201    -0.0269
    0.0379    -0.0269     0.1029
```

Dividing by ne²/mₑ = 0.2818, also in that unit, gives 1/m in 1/mₑ:

```
    0.355     0.057     0.135
    0.057     0.426    -0.096
    0.135    -0.096     0.365
```

Its principal masses are 1.9 along [1 −1 2], 2.2 along (0.64, 0.76, 0.15) and 5.6 along (−0.63, 0.40, 0.66). The conductivity mass of grains side by side is their harmonic mean, 2.62 mₑ. The Fermi level lies 0.164 eV from the edge, inside the gap, where one parabolic band of free electrons would hold 4.35×10¹⁶ per cm³. The density-of-states mass is therefore (1.00×10¹⁷/4.35×10¹⁶)^(2/3) = 1.74 mₑ.

With four different tenths of the k-points left out of the fit, though never the two at the edges, the conductivity mass is 2.696, 2.700, 2.670 and 2.779. Its largest change, 0.16 mₑ, is taken as the error from the sampling. BoltzTraP2's four fits and sums, for both carriers, took 13 s on 4 CPUs (AMD EPYC).

Hotter carriers reach further from the edge, where a band is no longer a parabola and other valleys begin:

| Carriers | T (K) | Lightest | Middle | Heaviest | Conductivity mass | Density-of-states mass |
| --- | --- | --- | --- | --- | --- | --- |
| holes | 300 | 16.5 | 27.7 | over 30 | 23.5 | 6.46 |
| holes | 600 | 28.6 | over 30 | over 30 | over 30 | 5.92 |
| holes | 900 | over 30 | over 30 | over 30 | over 30 | 5.25 |
| electrons | 300 | 1.95 | 2.20 | 5.60 | 2.62 | 1.74 |
| electrons | 600 | 5.58 | 6.40 | 20.9 | 7.82 | 2.52 |
| electrons | 900 | 10.1 | 11.8 | over 30 | 14.4 | 2.69 |

#### Polarons

A carrier in a polar crystal polarises the ions round it, and drags that cloud along. The coupling comes from the gap between the electronic permittivity ε∞ and the static one ε₀, which were calculated with the infrared response:

```
    3.785     0.058    -0.005
    0.058     3.843     0.003
   -0.005     0.003     3.805
```

```
    6.452     0.101     0.321
    0.101     6.551    -0.198
    0.321    -0.198     6.959
```

For long waves along x, y and z the longitudinal modes are the zeros of ε(ω), and each contributes a part of 1/ε∞ − 1/ε₀, here divided by three for the mean over the directions. The strongest are:

| Wave along | Energy (meV) | Frequency (THz) | Part of 1/ε∞ − 1/ε₀ |
| --- | --- | --- | --- |
| y | 11.3 | 2.74 | 0.0109 |
| x | 11.1 | 2.69 | 0.0097 |
| z | 11.0 | 2.66 | 0.0087 |
| x | 19.2 | 4.64 | 0.0068 |
| y | 19.0 | 4.60 | 0.0046 |
| z | 19.0 | 4.60 | 0.0043 |
| z | 25.7 | 6.21 | 0.0036 |
| z | 18.5 | 4.48 | 0.0031 |
| y | 22.5 | 5.44 | 0.0031 |
| y | 24.9 | 6.03 | 0.0024 |
| z | 10.0 | 2.43 | 0.0019 |
| z | 2.8 | 0.67 | 0.0017 |
| z | 10.4 | 2.51 | 0.0017 |
| x | 10.4 | 2.51 | 0.0017 |
| x | 22.3 | 5.39 | 0.0017 |
| x | 18.6 | 4.50 | 0.0016 |
| x | 20.3 | 4.92 | 0.0015 |
| z | 20.3 | 4.92 | 0.0015 |
| z | 9.7 | 2.34 | 0.0015 |
| y | 18.7 | 4.51 | 0.0015 |
| z | 23.4 | 5.65 | 0.0014 |
| x | 9.5 | 2.29 | 0.0011 |
| x | 23.3 | 5.63 | 0.0011 |
| y | 6.0 | 1.46 | 0.0010 |
| z | 2.4 | 0.58 | 0.0010 |
| x | 24.8 | 5.99 | 0.0010 |
| y | 5.4 | 1.30 | 0.0009 |
| z | 1.4 | 0.33 | 0.0009 |
| y | 10.3 | 2.50 | 0.0008 |
| x | 10.2 | 2.46 | 0.0008 |

All of them add up to 0.1120. They are replaced by the one phonon that a slow carrier would absorb as often, which is 10.3 meV at 300 K.

For holes, with their conductivity mass at 300 K, Fröhlich's coupling is α = (1/ε∞ − 1/ε₀) √(m Ry/ħω) = 0.1120 × √(23.5 × 13.606/0.0103) = 19.72. Feynman's model ties the carrier by a spring to a second particle that stands for the cloud, and chooses its two frequencies v and w, in units of ω, to make the energy least. At 0 K they are 53.26 and 1.04, which binds the polaron by 454 meV. At 300 K the free energy is least for 63.35 and 5.57. The length √(ħ/mω) is 5.6 Å, so the radius is 5.6 × √(3v/(2(v² − w²))) = 0.87 Å. That is under 5 Å, no more than a few bonds, so the continuum fails: its binding isn't to be believed, and its mass and mobility aren't given. Such a carrier is likely to trap itself on one site and move by hopping.

For electrons, with their conductivity mass at 300 K, Fröhlich's coupling is α = (1/ε∞ − 1/ε₀) √(m Ry/ħω) = 0.1120 × √(2.62 × 13.606/0.0103) = 6.58. Feynman's model ties the carrier by a spring to a second particle that stands for the cloud, and chooses its two frequencies v and w, in units of ω, to make the energy least. At 0 K they are 5.26 and 1.71, which binds the polaron by 77.4 meV. At 300 K the free energy is least for 22.22 and 13.03. The length √(ħ/mω) is 16.8 Å, so the radius is 16.8 × √(3v/(2(v² − w²))) = 5.4 Å. That is only a few atoms, so the continuum is marginal. The mass rises by a factor of about (v/w)² = 2.91, and Hellwarth and Biaggio's formula gives a mobility of 1.1 cm²/(V s).

| Carriers | T (K) | Phonon (meV) | α | v | w | Radius (Å) | Mobility (cm²/(V s)) |
| --- | --- | --- | --- | --- | --- | --- | --- |
| holes | 300 | 10.3 | 19.72 | 63.35 | 5.57 | 0.87 | none |
| holes | 600 | 10.2 | 19.78 | 76.80 | 16.39 | 0.81 | none |
| holes | 900 | 10.2 | 19.82 | 93.19 | 29.63 | 0.76 | none |
| electrons | 300 | 10.3 | 6.58 | 22.22 | 13.03 | 5.4 | 1.1 |
| electrons | 600 | 10.2 | 6.61 | 40.21 | 28.25 | 4.6 | none |
| electrons | 900 | 10.2 | 6.62 | 58.03 | 43.87 | 4.2 | none |

The model takes one round, parabolic band, with its mass at 300 K in every row, and one phonon, and leaves out the short-range pull of the lattice, which can trap a carrier even where the radius is large. Unlike the Boltzmann solver below, it allows for a collision that only deflects a carrier slightly, and doesn't follow hot carriers into other parts of the bands.

#### Deformation potentials

A sound wave scatters a carrier by moving its level. So the cell was stretched and sheared by 1% in each of the six ways, which takes 6 distinct runs, and every level was followed on a 3×3×3 mesh, without spin–orbit coupling. The atoms shift with each strain, as they would in a sound wave, by the linear response of the potential PET-MAD, at most 0.041 Å here. Without rVV10 the cell isn't quite at rest, so a strain can lower the energy. A periodic cell has no vacuum to measure from, so levels are measured from the mean electrostatic potential at the atoms' cores. The table has the highest valence and lowest conduction levels on that mesh.

For the unstrained cell VASP printed:

```
       N       E                     dE             d eps       ncg     rms          rms(c)
DAV:   1    -0.109972958007E+04   -0.10997E+04   -0.84238E+00  8856   0.124E+01    0.562E+00
DAV:   2    -0.109971179686E+04    0.17783E-01   -0.90204E-01 10080   0.891E+00    0.422E+00
DAV:   3    -0.109969643854E+04    0.15358E-01   -0.19325E-01 10080   0.303E+00    0.242E+00
DAV:   4    -0.109969832146E+04   -0.18829E-02   -0.59143E-02 10080   0.186E+00    0.901E-01
DAV:   5    -0.109969918457E+04   -0.86311E-03   -0.14592E-02  9976   0.906E-01    0.758E-01
DAV:   6    -0.109969918210E+04    0.24670E-05   -0.27021E-03  7920   0.401E-01    0.421E-01
DAV:   7    -0.109969911529E+04    0.66808E-04   -0.22612E-03  6800   0.281E-01    0.133E-01
DAV:   8    -0.109969914638E+04   -0.31085E-04   -0.53360E-04  4472   0.229E-01    0.458E-02
DAV:   9    -0.109969916017E+04   -0.13791E-04   -0.27243E-04  4368   0.195E-01    0.197E-02
DAV:  10    -0.109969917478E+04   -0.14608E-04   -0.17544E-04  4368   0.171E-01    0.171E-02
DAV:  11    -0.109969918595E+04   -0.11168E-04   -0.11310E-04  4344   0.139E-01    0.988E-03
DAV:  12    -0.109969919188E+04   -0.59355E-05   -0.64074E-05  4032   0.139E-01
   1 F= -.10996992E+04 E0= -.10996992E+04  d E =-.161979E-17
```

Its potentials at the cores, in eV, are In −82.7650, In −82.5728, In −82.7535, In −82.5894, I −98.5491, I −97.9507, I −98.2288, I −98.3834, I −98.4269, I −98.5902, I −98.5403, I −98.5663, I −98.1870, I −98.2864, I −98.9037, I −98.6009, I −98.7261, I −98.5318, I −98.1611, I −97.9921, I −98.3652, I −98.4394, I −98.7292, I −98.5498, I −98.7318, I −98.1974, I −98.2531, I −98.9175, I −98.6062, I −98.7564, Ho −39.8125, Ho −39.8081, Ra −65.1474, Ra −64.9357, Ra −65.0315 and Ra −65.0592. A shift in the table is the change in a level less the change in their mean.

| Strain | Energy change (meV) | Core potential (eV) | Valence top (eV) | Conduction bottom (eV) | Top's shift (meV) | Bottom's shift (meV) |
| --- | --- | --- | --- | --- | --- | --- |
| none | 0.0 | −89.7402 | 0.9620 | 3.5291 | 0.0 | 0.0 |
| +xx | −48.8 | −89.8154 | 0.8727 | 3.4556 | −14.1 | +1.7 |
| +yy | −46.7 | −89.8151 | 0.8751 | 3.4468 | −12.0 | −7.4 |
| +zz | −47.2 | −89.8137 | 0.8832 | 3.4587 | −5.3 | +3.1 |
| +yz | 4.0 | −89.7400 | 0.9633 | 3.5283 | +1.1 | −1.0 |
| +xz | 2.3 | −89.7399 | 0.9639 | 3.5296 | +1.6 | +0.2 |
| +xy | 2.6 | −89.7395 | 0.9594 | 3.5203 | −3.2 | −9.4 |

A deformation potential is the size of a level's shift over the strain. AMSET takes each level's own. To sum them up, each level counts by exp(−ΔE/30 meV), where ΔE is its distance from the edge. These levels have 53% of the weight at the holes' edge, with their potentials in eV:

| Level | k | ΔE (meV) | Weight | xx | yy | zz | yz | xz | xy |
| --- | --- | --- | --- | --- | --- | --- | --- | --- | --- |
| V1 | (0.333, −0.333, 0.333) | 0 | 0.057 | 1.41 | 1.20 | 0.53 | 0.11 | 0.16 | 0.32 |
| V1 | (−0.333, 0.333, −0.333) | 0 | 0.057 | 1.41 | 1.20 | 0.53 | 0.11 | 0.16 | 0.32 |
| V1 | (0.333, −0.333, −0.333) | 8 | 0.043 | 1.36 | 1.14 | 0.40 | 0.17 | 0.10 | 0.43 |
| V1 | (−0.333, 0.333, 0.333) | 8 | 0.043 | 1.36 | 1.14 | 0.40 | 0.17 | 0.10 | 0.43 |
| V1 | (0, 0, 0) | 11 | 0.040 | 2.22 | 0.96 | 0.17 | 0.50 | 0.04 | 0.53 |
| V1 | (0, 0, 0.333) | 14 | 0.036 | 2.26 | 0.96 | 0.16 | 0.55 | 0.08 | 0.65 |
| V1 | (0, 0, −0.333) | 14 | 0.036 | 2.26 | 0.96 | 0.16 | 0.55 | 0.08 | 0.65 |
| V1 | (0.333, 0.333, −0.333) | 22 | 0.028 | 1.57 | 0.91 | 0.15 | 0.18 | 0.23 | 0.31 |
| V1 | (−0.333, −0.333, 0.333) | 22 | 0.028 | 1.57 | 0.91 | 0.15 | 0.18 | 0.23 | 0.31 |
| V1 | (0.333, −0.333, 0) | 26 | 0.024 | 1.69 | 0.85 | 0.25 | 0.37 | 0.27 | 0.39 |
| V1 | (−0.333, 0.333, 0) | 26 | 0.024 | 1.69 | 0.85 | 0.25 | 0.37 | 0.27 | 0.39 |
| V1 | (0.333, 0.333, 0) | 27 | 0.023 | 1.87 | 0.78 | 0.08 | 0.28 | 0.16 | 0.43 |
| V1 | (−0.333, −0.333, 0) | 27 | 0.023 | 1.87 | 0.78 | 0.08 | 0.28 | 0.16 | 0.43 |
| V1 | (0, 0.333, −0.333) | 28 | 0.023 | 2.11 | 1.04 | 0.07 | 0.57 | 0.06 | 0.61 |
| V1 | (0, −0.333, 0.333) | 28 | 0.023 | 2.11 | 1.04 | 0.07 | 0.57 | 0.06 | 0.61 |
| V1 | (0, 0.333, 0) | 28 | 0.022 | 2.08 | 1.01 | 0.06 | 0.64 | 0.09 | 0.60 |

The mean over all the levels is:

```
    1.55     0.38     0.16
    0.38     1.26     0.29
    0.16     0.29     0.20
```

These levels have 80% of the weight at the electrons' edge, with their potentials in eV:

| Level | k | ΔE (meV) | Weight | xx | yy | zz | yz | xz | xy |
| --- | --- | --- | --- | --- | --- | --- | --- | --- | --- |
| C1 | (0, 0, 0) | 0 | 0.427 | 0.17 | 0.74 | 0.31 | 0.10 | 0.02 | 0.94 |
| C1 | (0, 0, 0.333) | 59 | 0.059 | 0.01 | 0.90 | 0.30 | 0.06 | 0.09 | 0.99 |
| C1 | (0, 0, −0.333) | 59 | 0.059 | 0.01 | 0.90 | 0.30 | 0.06 | 0.09 | 0.99 |
| C1 | (0.333, −0.333, −0.333) | 73 | 0.037 | 0.12 | 0.82 | 0.23 | 0.11 | 0.31 | 0.70 |
| C1 | (−0.333, 0.333, 0.333) | 73 | 0.037 | 0.12 | 0.82 | 0.23 | 0.11 | 0.31 | 0.70 |
| C1 | (0.333, −0.333, 0) | 85 | 0.025 | 0.08 | 0.69 | 0.03 | 0.04 | 0.30 | 0.69 |
| C1 | (−0.333, 0.333, 0) | 85 | 0.025 | 0.08 | 0.69 | 0.03 | 0.04 | 0.30 | 0.69 |
| C1 | (0.333, −0.333, 0.333) | 94 | 0.019 | 0.12 | 0.76 | 0.43 | 0.18 | 0.47 | 0.67 |
| C1 | (−0.333, 0.333, −0.333) | 94 | 0.019 | 0.12 | 0.76 | 0.43 | 0.18 | 0.47 | 0.67 |
| C1 | (0.333, 0.333, −0.333) | 98 | 0.016 | 0.30 | 0.93 | 0.19 | 0.17 | 0.45 | 0.67 |
| C1 | (−0.333, −0.333, 0.333) | 98 | 0.016 | 0.30 | 0.93 | 0.19 | 0.17 | 0.45 | 0.67 |
| C1 | (0.333, 0, −0.333) | 104 | 0.014 | 0.25 | 1.04 | 0.14 | 0.11 | 0.31 | 0.88 |
| C1 | (−0.333, 0, 0.333) | 104 | 0.014 | 0.25 | 1.04 | 0.14 | 0.11 | 0.31 | 0.88 |
| C1 | (0, 0.333, 0) | 106 | 0.013 | 0.35 | 0.99 | 0.09 | 0.05 | 0.26 | 0.94 |
| C1 | (0, −0.333, 0) | 106 | 0.013 | 0.35 | 0.99 | 0.09 | 0.05 | 0.26 | 0.94 |
| C1 | (0.333, 0.333, 0.333) | 109 | 0.011 | 0.24 | 0.80 | 0.16 | 0.16 | 0.52 | 0.64 |

The mean over all the levels is:

```
    0.16     0.87     0.19
    0.87     0.82     0.12
    0.19     0.12     0.27
```

#### Mobility from the Boltzmann equation

AMSET 0.6.0 sums each state's rate of scattering into all the others, weighted by the overlaps of their orbitals (from the strained runs' mesh, without spin–orbit coupling), and then solves the Boltzmann equation with each state's own time. It counts polar optical phonons, from the permittivities and the one effective phonon above; sound waves, from the deformation potentials and the elastic constants; their piezoelectric fields; and ionised dopants, screened by the carriers. The carriers aren't allowed to screen the phonons' fields. To shorten its table of energies, AMSET is given a gap of 25 kT at most, which shows in the Fermi levels that it prints and lets heat excite too many carriers. That can spoil the conductivity and the Seebeck coefficient of the lightest doping, of which only the mobility is used. The elastic constants from the calculation of the elasticity, in GPa, were:

```
   13.1     7.2     6.1     0.0    -0.2     1.6
    7.2    16.0     5.7     0.6    -0.7     1.3
    6.1     5.7    16.7     1.4    -2.3    -0.4
    0.0     0.6     1.4     4.4     0.1     0.3
   -0.2    -0.7    -2.3     0.1     4.3    -0.7
    1.6     1.3    -0.4     0.3    -0.7     3.4
```

The piezoelectric constants from the calculation of the infrared response, in C/m², with rows for x, y and z and columns for the strains xx, yy, zz, yz, xz and xy, were:

```
   -0.095    -0.064    -0.064     0.040    -0.061     0.004
    0.035     0.064     0.040    -0.021     0.040    -0.014
   -0.064    -0.052    -0.140     0.023    -0.037     0.013
```

For electrons at 300 K the rates were summed on a 13×15×9 mesh. Its first doping is so light that it stands for the pure crystal, and a negative one means electrons. AMSET printed:

```
DOS parameters:
  ├── emin: -0.06 eV
  ├── emax: 1.02 eV
  ├── dos weight: 2
  └── n points: 251
Generating tetrahedral DOS:
  └── time: 0.0781 s
Intrinsic DOS Fermi level: 0.3231 eV
Calculated Fermi levels:
  conc [cm⁻³]    temp [K]    E_fermi [eV]
-------------  ----------  --------------
    -1.00e+15         300          0.3692
    -3.00e+17         300          0.5120
    -1.00e+18         300          0.5432
    -3.00e+18         300          0.5717
    -1.00e+19         300          0.6034
    -3.00e+19         300          0.6332
    -1.00e+20         300          0.6686
    -3.00e+20         300          0.7055
    -1.00e+21         300          0.7595
Calculated Fermi–Dirac cut-offs:
  ├── min: -0.046 eV
  └── max: 0.979 eV
Scattering mechanisms to be calculated: ADP, IMP, PIE, POP
Initializing deformation potential interpolator
Inverse screening length (β) and impurity concentration (Nᵢᵢ):
  conc [cm⁻³]    temp [K]    β² [a₀⁻²]    Nᵢᵢ [cm⁻³]
-------------  ----------  -----------  ------------
    -1.00e+15         300     4.12e-07      1.00e+15
    -3.00e+17         300     8.83e-05      3.00e+17
    -1.00e+18         300     2.94e-04      1.00e+18
    -3.00e+18         300     8.76e-04      3.00e+18
    -1.00e+19         300     2.86e-03      1.00e+19
    -3.00e+19         300     8.18e-03      3.00e+19
    -1.00e+20         300     2.45e-02      1.00e+20
    -3.00e+20         300     6.19e-02      3.00e+20
    -1.00e+21         300     1.30e-01      1.00e+21
Initializing POP scattering
  ├── average N_po: 2.0430
  ├── ω_po: 15.65 2π THz
  └── ħω: 0.0103 eV
Forking 16 processes to calculate scattering
  └── time: 2.5285 s
Scattering information:
  └── # ir k-points: 878
Calculating rates for spin-up band 1
  ├── # k-points within Fermi–Dirac cut-offs: 1755
  └── time: 290.6828 s
Calculating rates for spin-up band 2
  ├── # k-points within Fermi–Dirac cut-offs: 1755
  └── time: 412.5769 s
Calculating rates for spin-up band 3
  ├── # k-points within Fermi–Dirac cut-offs: 1755
  └── time: 465.5836 s
Calculating rates for spin-up band 4
  ├── # k-points within Fermi–Dirac cut-offs: 1755
  └── time: 441.5124 s
Calculating rates for spin-up band 5
  ├── # k-points within Fermi–Dirac cut-offs: 1755
  └── time: 435.1495 s
Interpolating missing scattering rates
  └── time: 0.1301 s
Filling scattering rates [s⁻¹] outside FD cutoffs with:
  conc [cm⁻³]    temp [K]       ADP       IMP       PIE       POP
-------------  ----------  --------  --------  --------  --------
    -1.00e+15         300  2.00e+14  3.38e+12  6.74e+13  1.51e+15
    -3.00e+17         300  2.00e+14  6.66e+13  6.74e+13  1.51e+15
    -1.00e+18         300  2.00e+14  1.21e+14  6.74e+13  1.51e+15
    -3.00e+18         300  2.00e+14  2.01e+14  6.74e+13  1.51e+15
    -1.00e+19         300  2.00e+14  3.19e+14  6.74e+13  1.51e+15
    -3.00e+19         300  2.00e+14  4.20e+14  6.74e+13  1.51e+15
    -1.00e+20         300  2.00e+14  4.87e+14  6.74e+13  1.51e+15
    -3.00e+20         300  2.00e+14  5.00e+14  6.74e+13  1.51e+15
    -1.00e+21         300  2.00e+14  6.19e+14  6.74e+13  1.50e+15
Calculating conductivity, Seebeck, and electronic thermal conductivity
  └── time: 0.1155 s
Calculating overall mobility
  └── time: 0.1219 s
Average conductivity (σ), Seebeck (S) and mobility (μ) results:
  conc [cm⁻³]    temp [K]    σ [S/m]    S [µV/K]    μ [cm²/Vs]
-------------  ----------  ---------  ----------  ------------
    -1.00e+15         300   2.17e-02   -1.05e+03           1.1
    -3.00e+17         300   5.14e+00   -5.94e+02           1.1
    -1.00e+18         300   1.66e+01   -4.91e+02           1.0
    -3.00e+18         300   4.79e+01   -3.97e+02           1.0
    -1.00e+19         300   1.50e+02   -2.94e+02           0.9
    -3.00e+19         300   4.01e+02   -2.01e+02           0.8
    -1.00e+20         300   9.68e+02   -1.05e+02           0.6
    -3.00e+20         300   1.48e+03   -2.09e+01           0.3
    -1.00e+21         300   1.11e+03    7.40e+01           0.1
```

Without the dopants' scattering, the mobility that it returned for the pure crystal is, in cm²/(V s):

```
    1.07     0.14     0.39
    0.14     1.21    -0.25
    0.39    -0.25     1.09
```

Its mean is 1.12, and a coarser mesh of 11×11×7 gives 1.15. Single entries are less sure, and any that symmetry forbids come from the mesh. By how much the mobility falls as each cause's rates rise, the scattering is 94% by polar optical phonons, 3% by sound waves' deformation of the bands and 2% by sound waves' piezoelectric fields. With a mass of 2.62 mₑ the time between collisions is τ = μm/e = 1.7 fs. The thermal speed √(3kT/m) is 0.72 Å/fs, so the free path is 1.2 Å. That is no more than an atomic spacing, so the Boltzmann equation has failed here, and the value shows only that the mobility is low. AMSET's two meshes together took 2732 s on 16 CPUs (AMD EPYC).

| Electrons per cm³ | Fermi level into the band (eV) | μ xx | μ yy | μ zz | Mean μ | Mean without the dopants' scattering |
| --- | --- | --- | --- | --- | --- | --- |
| 3×10¹⁷ | −0.134 | 1.02 | 1.15 | 1.04 | 1.07 | 1.12 |
| 10¹⁸ | −0.103 | 0.987 | 1.12 | 1.01 | 1.04 | 1.12 |
| 3×10¹⁸ | −0.075 | 0.947 | 1.07 | 0.971 | 0.998 | 1.10 |
| 10¹⁹ | −0.043 | 0.885 | 1.01 | 0.912 | 0.936 | 1.05 |
| 3×10¹⁹ | −0.013 | 0.782 | 0.907 | 0.814 | 0.834 | 0.939 |
| 10²⁰ | +0.022 | 0.550 | 0.671 | 0.591 | 0.604 | 0.675 |
| 3×10²⁰ | +0.059 | 0.268 | 0.356 | 0.301 | 0.308 | 0.348 |
| 10²¹ | +0.113 | 0.0573 | 0.0822 | 0.0690 | 0.0695 | 0.0850 |

For electrons at 600 K the rates were summed on an 11×13×9 mesh. Its first doping is so light that it stands for the pure crystal, and a negative one means electrons. AMSET printed:

```
Average conductivity (σ), Seebeck (S) and mobility (μ) results:
  conc [cm⁻³]    temp [K]    σ [S/m]    S [µV/K]    μ [cm²/Vs]
-------------  ----------  ---------  ----------  ------------
    -1.00e+15         600   4.96e-03   -1.01e+03           0.1
    -3.00e+17         600   6.81e-01   -6.83e+02           0.1
    -1.00e+18         600   2.23e+00   -5.79e+02           0.1
    -3.00e+18         600   6.50e+00   -4.85e+02           0.1
    -1.00e+19         600   2.08e+01   -3.81e+02           0.1
    -3.00e+19         600   5.88e+01   -2.86e+02           0.1
    -1.00e+20         600   1.71e+02   -1.81e+02           0.1
    -3.00e+20         600   3.64e+02   -8.35e+01           0.1
    -1.00e+21         600   4.32e+02    3.56e+01           0.0
```

Without the dopants' scattering, the mobility that it returned for the pure crystal is, in cm²/(V s):

```
    0.13     0.02     0.05
    0.02     0.16    -0.04
    0.05    -0.04     0.14
```

Its mean is 0.146, and a coarser mesh of 9×9×7 gives 0.144. By how much the mobility falls as each cause's rates rise, the scattering is 93% by polar optical phonons, 5% by sound waves' deformation of the bands and 2% by sound waves' piezoelectric fields. With a mass of 7.82 mₑ the time between collisions is τ = μm/e = 0.65 fs. The thermal speed √(3kT/m) is 0.59 Å/fs, so the free path is 0.38 Å. That is no more than an atomic spacing, so the Boltzmann equation has failed here, and the value shows only that the mobility is low. AMSET's two meshes together took 1500 s on 16 CPUs (AMD EPYC).

| Electrons per cm³ | Fermi level into the band (eV) | μ xx | μ yy | μ zz | Mean μ | Mean without the dopants' scattering |
| --- | --- | --- | --- | --- | --- | --- |
| 3×10¹⁷ | −0.352 | 0.130 | 0.158 | 0.137 | 0.142 | 0.146 |
| 10¹⁸ | −0.290 | 0.127 | 0.155 | 0.134 | 0.139 | 0.146 |
| 3×10¹⁸ | −0.233 | 0.124 | 0.151 | 0.131 | 0.135 | 0.145 |
| 10¹⁹ | −0.171 | 0.118 | 0.145 | 0.125 | 0.130 | 0.143 |
| 3×10¹⁹ | −0.113 | 0.112 | 0.137 | 0.118 | 0.122 | 0.137 |
| 10²⁰ | −0.048 | 0.0967 | 0.120 | 0.104 | 0.107 | 0.120 |
| 3×10²⁰ | +0.016 | 0.0673 | 0.0860 | 0.0741 | 0.0758 | 0.0852 |
| 10²¹ | +0.105 | 0.0231 | 0.0308 | 0.0271 | 0.0270 | 0.0320 |

For electrons at 900 K the rates were summed on an 11×13×9 mesh. Its first doping is so light that it stands for the pure crystal, and a negative one means electrons. AMSET printed:

```
Average conductivity (σ), Seebeck (S) and mobility (μ) results:
  conc [cm⁻³]    temp [K]    σ [S/m]    S [µV/K]    μ [cm²/Vs]
-------------  ----------  ---------  ----------  ------------
    -1.00e+15         900   2.17e-03   -9.47e+02           0.0
    -3.00e+17         900   2.03e-01   -7.30e+02           0.0
    -1.00e+18         900   6.65e-01   -6.27e+02           0.0
    -3.00e+18         900   1.95e+00   -5.32e+02           0.0
    -1.00e+19         900   6.27e+00   -4.28e+02           0.0
    -3.00e+19         900   1.79e+01   -3.33e+02           0.0
    -1.00e+20         900   5.48e+01   -2.27e+02           0.0
    -3.00e+20         900   1.34e+02   -1.29e+02           0.0
    -1.00e+21         900   2.25e+02   -1.09e+01           0.0
```

Without the dopants' scattering, the mobility that it returned for the pure crystal is, in cm²/(V s):

```
    0.04     0.01     0.02
    0.01     0.05    -0.01
    0.02    -0.01     0.04
```

Its mean is 0.0431, and a coarser mesh of 9×9×7 gives 0.0442. By how much the mobility falls as each cause's rates rise, the scattering is 92% by polar optical phonons, 6% by sound waves' deformation of the bands and 2% by sound waves' piezoelectric fields. With a mass of 14.4 mₑ the time between collisions is τ = μm/e = 0.35 fs. The thermal speed √(3kT/m) is 0.53 Å/fs, so the free path is 0.19 Å. That is no more than an atomic spacing, so the Boltzmann equation has failed here, and the value shows only that the mobility is low. AMSET's two meshes together took 1507 s on 16 CPUs (Intel Xeon).

| Electrons per cm³ | Fermi level into the band (eV) | μ xx | μ yy | μ zz | Mean μ | Mean without the dopants' scattering |
| --- | --- | --- | --- | --- | --- | --- |
| 3×10¹⁷ | −0.591 | 0.0375 | 0.0477 | 0.0413 | 0.0421 | 0.0431 |
| 10¹⁸ | −0.497 | 0.0369 | 0.0469 | 0.0406 | 0.0415 | 0.0431 |
| 3×10¹⁸ | −0.412 | 0.0361 | 0.0459 | 0.0398 | 0.0406 | 0.0430 |
| 10¹⁹ | −0.319 | 0.0348 | 0.0443 | 0.0384 | 0.0392 | 0.0426 |
| 3×10¹⁹ | −0.233 | 0.0332 | 0.0423 | 0.0366 | 0.0373 | 0.0417 |
| 10²⁰ | −0.137 | 0.0303 | 0.0387 | 0.0335 | 0.0342 | 0.0387 |
| 3×10²⁰ | −0.045 | 0.0245 | 0.0316 | 0.0274 | 0.0278 | 0.0315 |
| 10²¹ | +0.074 | 0.0121 | 0.0159 | 0.0140 | 0.0140 | 0.0163 |

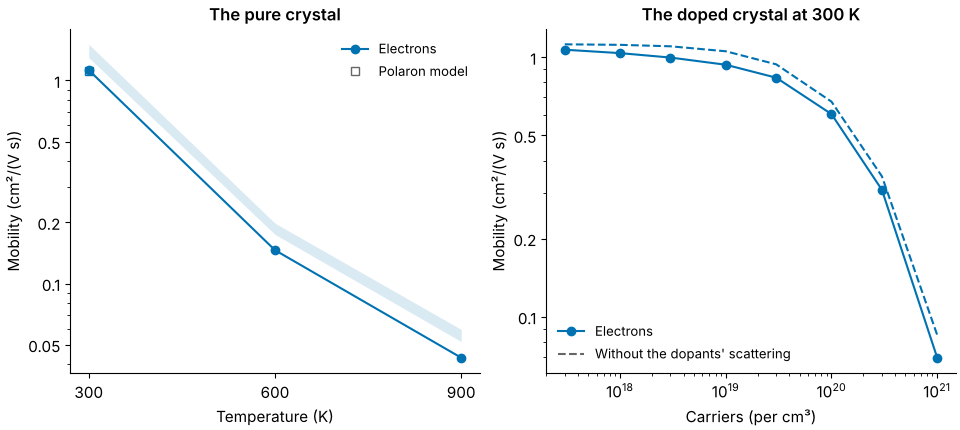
The mobility of electrons in state S1 of Ra2HoIn2I13, from the Boltzmann equation with calculated scattering rates. Lines are means over the three directions, and the shading on the left runs from the worst direction to the best, leaving out any along which the mass is over 3 at 300 K. Open squares are the polaron model's values, which count polar phonons alone and keep the mass at 300 K. On the right each carrier comes from one singly charged dopant. The free path is too short for the Boltzmann equation for electrons at 300, 600 and 900 K.

#### Rates of scattering

A carrier can emit a polar phonon only once it has that much energy, so that rate steps up there. Dopants scatter slow carriers most.

At 300 K AMSET returned these rates for electrons, per ps, averaged over the states in each range of energy. The dopants' are for 10¹⁹ per cm³.

| Energy from the edge (eV) | States | Deformation | Dopants | Piezoelectric | Polar phonons |
| --- | --- | --- | --- | --- | --- |
| 0.007 | 9 | 2.55 | 88.5 | 20.9 | 283 |
| 0.014 | 12 | 4.35 | 82.0 | 11.3 | 357 |
| 0.026 | 28 | 7.89 | 68.5 | 9.61 | 451 |
| 0.036 | 14 | 11.3 | 56.3 | 8.04 | 480 |
| 0.043 | 30 | 12.7 | 51.7 | 8.69 | 507 |
| 0.054 | 44 | 18.8 | 48.5 | 8.30 | 543 |
| 0.064 | 54 | 25.4 | 51.0 | 10.1 | 664 |
| 0.073 | 128 | 54.1 | 214 | 35.5 | 747 |
| 0.083 | 188 | 92.2 | 155 | 31.9 | 1110 |
| 0.092 | 248 | 153 | 216 | 46.6 | 1260 |
| 0.102 | 306 | 184 | 208 | 46.0 | 1480 |
| 0.112 | 288 | 196 | 177 | 39.9 | 1780 |
| 0.121 | 478 | 238 | 575 | 115 | 1030 |
| 0.131 | 212 | 125 | 214 | 46.4 | 1430 |
| 0.141 | 396 | 307 | 373 | 83.2 | 1680 |
| 0.150 | 613 | 420 | 548 | 116 | 1480 |
| 0.159 | 320 | 214 | 337 | 64.1 | 2040 |
| 0.169 | 128 | 68.8 | 268 | 42.7 | 1270 |
| 0.176 | 14 | 16.8 | 188 | 31.3 | 955 |

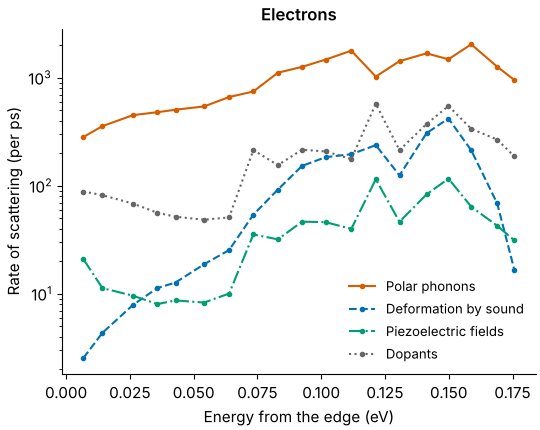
The rates at which electrons in state S1 of Ra2HoIn2I13 are scattered at 300 K, by cause, averaged over the states at each energy. The dopants' rate is for the doping that the table gives.

#### The undoped crystal, and its dopants

A band holds carriers as N = 2(m kT/2πħ²)^(3/2) levels at its edge would, with m the density-of-states mass above. Heat then excites nᵢ = √(N_c N_v) exp(−E_g/2kT) of each kind. The gap is 2.556 eV, as these bands have it, with no hybrid's correction, which may make nᵢ too high, and is kept at its value for atoms at rest.

| T (K) | N_c (per cm³) | N_v (per cm³) | E_g/2kT | nᵢ (per cm³) | Fermi level above the valence top (eV) |
| --- | --- | --- | --- | --- | --- |
| 300 | 5.76×10¹⁹ | 4.12×10²⁰ | 49.44 | 0.0522 | 1.303 |
| 600 | 2.83×10²⁰ | 1.02×10²¹ | 24.72 | 9.90×10⁹ | 1.311 |
| 900 | 5.74×10²⁰ | 1.57×10²¹ | 16.48 | 6.61×10¹³ | 1.317 |

A singly charged acceptor that kept the band's shape would hold one of its holes as a hydrogen atom does. With the mean static permittivity of 6.654, it is bound by 13.606 eV × 23.5/6.654² = 7210 meV, at a radius of 0.529 Å × 6.654/23.5 = 0.15 Å. That is under 5 Å, too small for this picture, so the real level depends on the dopant and is likely to be deep.

A singly charged donor that kept the band's shape would hold one of its electrons as a hydrogen atom does. With the mean static permittivity of 6.654, it is bound by 13.606 eV × 2.62/6.654² = 804 meV, at a radius of 0.529 Å × 6.654/2.62 = 1.3 Å. That is under 5 Å, too small for this picture, so the real level depends on the dopant and is likely to be deep.

Doping fills the band, which moves the absorption edge up once the Fermi level is inside it, and the free carriers reflect light below their plasma energy ħ√((σ/τ)/(ε_vac ε∞)), where ε_vac is the vacuum's permittivity. Carriers with a mass over 3 are left out. With a mean ε∞ of 3.81, at 300 K:

| Carriers | Per cm³ | Fermi level into the band (eV) | Mean σ/τ (10¹⁶ S/(m s)) | Plasma energy (eV) |
| --- | --- | --- | --- | --- |
| electrons | 10¹⁸ | −0.105 | 1.07 | 0.0117 |
| electrons | 10¹⁹ | −0.044 | 10.4 | 0.0365 |
| electrons | 10²⁰ | +0.021 | 77.4 | 0.0997 |
| electrons | 10²¹ | +0.113 | 173 | 0.149 |

#### The Hall effect

With one kind of carrier alone, a Hall measurement gives n/r in place of the carriers' density n. With one time between collisions, the factor r is 1 for a single parabolic band, and departs from it where bands are warped or where light and heavy carriers conduct together. The sums were taken on a mesh of 49×55×33. For each carrier, S is the sum of v²(−∂f/∂E) along an axis, in 1/mₑ, and A is that of the slopes times the band's curvature in the plane of two axes, in 1/mₑ². For a field along axis 3, r₃ = A₁₂/(S₁S₂), and likewise for the others. None is given where the carriers would have to move along an axis with a mass over 3, since they would hop. A time that changes with energy would raise r.

For electrons, axes 1, 2 and 3 lie along [−1 1 −2], (0.64, 0.75, 0.15) and (0.63, −0.40, −0.66).

| T (K) | Per cm³ | S₁ | S₂ | S₃ | A₂₃ | A₁₃ | A₁₂ | r₃ |
| --- | --- | --- | --- | --- | --- | --- | --- | --- |
| 300 | 10¹⁷ | 0.5132 | 0.4546 | 0.1787 | 0.1590 | 0.1732 | 0.3954 | 1.69 |
| 300 | 10¹⁹ | 0.4958 | 0.4391 | 0.1693 | 0.1490 | 0.1623 | 0.3756 | 1.73 |
| 300 | 10²⁰ | 0.3783 | 0.3372 | 0.1106 | 0.08947 | 0.09676 | 0.2514 | 1.97 |
| 600 | 10¹⁷ | 0.1786 | 0.1569 | 0.04790 | 0.03605 | 0.03863 | 0.1056 | 3.77 |
| 600 | 10¹⁹ | 0.1763 | 0.1548 | 0.04698 | 0.03519 | 0.03769 | 0.1036 | 3.80 |
| 600 | 10²⁰ | 0.1571 | 0.1377 | 0.03976 | 0.02851 | 0.03038 | 0.08743 | 4.05 |
| 900 | 10¹⁷ | 0.09867 | 0.08484 | 0.02440 | 0.01592 | 0.01693 | 0.05071 | 6.06 |
| 900 | 10¹⁹ | 0.09785 | 0.08410 | 0.02414 | 0.01569 | 0.01667 | 0.05011 | 6.09 |
| 900 | 10²⁰ | 0.09080 | 0.07773 | 0.02192 | 0.01375 | 0.01457 | 0.04499 | 6.38 |

### Ordering S9

#### The bands

The cell, in Å, is the one relaxed in r²SCAN+rVV10, with 36 atoms. Tensors below are in its Cartesian frame, directions in square brackets are the nearest short multiples of its vectors, within 8°, and k-points are fractions of its reciprocal vectors.

```
   11.3147     0.0290     0.0166
    4.9545    10.1853     0.0897
    5.6781     3.4708    14.7652
```

The density was found in r²SCAN without spin–orbit coupling, in VASP, with plane waves to 500 eV on a 3×3×2 mesh. rVV10, which serves the forces, is left out.

VASP printed these iterations, with the energy, its change and the residuals:

```
       N       E                     dE             d eps       ncg     rms          rms(c)
DAV:   1    -0.109970468588E+04   -0.10997E+04   -0.82872E+00  6110   0.122E+01    0.590E+00
DAV:   2    -0.109972680458E+04   -0.22119E-01   -0.91352E-01  7200   0.825E+00    0.446E+00
DAV:   3    -0.109971731553E+04    0.94891E-02   -0.16424E-01  7200   0.288E+00    0.219E+00
DAV:   4    -0.109971885902E+04   -0.15435E-02   -0.49042E-02  7200   0.160E+00    0.878E-01
DAV:   5    -0.109971936671E+04   -0.50770E-03   -0.99874E-03  7180   0.801E-01    0.697E-01
DAV:   6    -0.109971936608E+04    0.63488E-06   -0.23260E-03  5790   0.325E-01    0.204E-01
DAV:   7    -0.109971942067E+04   -0.54589E-04   -0.11289E-03  4080   0.214E-01    0.979E-02
DAV:   8    -0.109971943619E+04   -0.15528E-04   -0.34361E-04  3300   0.163E-01    0.237E-02
DAV:   9    -0.109971944914E+04   -0.12944E-04   -0.18069E-04  3300   0.174E-01    0.319E-02
DAV:  10    -0.109971945770E+04   -0.85593E-05   -0.10366E-04  3300   0.139E-01    0.142E-02
DAV:  11    -0.109971946261E+04   -0.49166E-05   -0.53043E-05  3000   0.111E-01
   1 F= -.10997195E+04 E0= -.10997195E+04  d E =-.379978E-16
```

Transport needs the bands' slopes within a few kT of each edge, which a uniform mesh smooths over where a valley is narrow. So the levels were found on a 4×4×4 mesh. No band bends sharply enough near an edge to need a finer spacing there. The mesh has 36 distinct k-points. 36 valence and 6 conduction bands come within 1.2 eV of the edges, and BoltzTraP2 fitted each by a Fourier series that reaches 109 Å in real space.

These are the levels in eV that VASP returned at those k-points, beginning with the nearest to either edge. V1 is the highest valence level and C1 the lowest conduction level.

| k | V3 | V2 | V1 | C1 | C2 | C3 |
| --- | --- | --- | --- | --- | --- | --- |
| (0.5, 0.5, 0) | 0.7388 | 0.9035 | 0.9695 | 3.5950 | 3.7026 | 3.8526 |
| (0, 0, 0) | 0.8814 | 0.9256 | 0.9425 | 3.5225 | 3.6811 | 3.8249 |
| (0.5, 0.5, 0.25) | 0.7336 | 0.9088 | 0.9571 | 3.6035 | 3.6807 | 3.8622 |
| (0.25, 0.25, 0) | 0.7769 | 0.9126 | 0.9481 | 3.6223 | 3.6422 | 3.8315 |
| (0.25, 0.25, −0.25) | 0.7715 | 0.9126 | 0.9472 | 3.6117 | 3.6691 | 3.8336 |
| (0, 0, 0.25) | 0.8609 | 0.9263 | 0.9392 | 3.5580 | 3.6730 | 3.8198 |
| (0.25, 0.5, 0) | 0.7762 | 0.9033 | 0.9385 | 3.6187 | 3.6881 | 3.8461 |
| (0.5, 0.25, 0) | 0.7744 | 0.9041 | 0.9376 | 3.6183 | 3.6885 | 3.8465 |
| (0.25, 0.25, 0.5) | 0.8018 | 0.9179 | 0.9353 | 3.5859 | 3.6844 | 3.8542 |
| (0, 0, 0.5) | 0.8164 | 0.9291 | 0.9337 | 3.6264 | 3.6302 | 3.8289 |
| (0.25, 0.5, −0.25) | 0.7706 | 0.9035 | 0.9332 | 3.6124 | 3.6920 | 3.8489 |
| (0.25, 0.25, 0.25) | 0.7936 | 0.9209 | 0.9330 | 3.5859 | 3.6679 | 3.8476 |
| (0.5, 0.25, −0.25) | 0.7682 | 0.9032 | 0.9329 | 3.6121 | 3.6926 | 3.8500 |
| (0.5, 0.5, 0.5) | 0.7220 | 0.9269 | 0.9323 | 3.6318 | 3.6390 | 3.8775 |
| (0.5, 0.25, 0.25) | 0.7733 | 0.9101 | 0.9284 | 3.6354 | 3.6578 | 3.8565 |
| (0.25, 0.5, 0.25) | 0.7742 | 0.9106 | 0.9283 | 3.6366 | 3.6566 | 3.8566 |
| (0.25, 0, 0) | 0.8426 | 0.9010 | 0.9273 | 3.6030 | 3.6687 | 3.8331 |
| (0.25, 0, 0.25) | 0.8403 | 0.8969 | 0.9264 | 3.5967 | 3.6761 | 3.8414 |
| (0, 0.25, 0) | 0.8443 | 0.9029 | 0.9259 | 3.6029 | 3.6684 | 3.8332 |
| (0, 0.25, 0.25) | 0.8416 | 0.8999 | 0.9243 | 3.5964 | 3.6760 | 3.8402 |
| (0.5, 0.25, 0.5) | 0.7727 | 0.9083 | 0.9243 | 3.6228 | 3.6682 | 3.8596 |
| (0.25, 0, −0.25) | 0.8212 | 0.9075 | 0.9231 | 3.6350 | 3.6547 | 3.8267 |
| (0.25, 0, 0.5) | 0.8132 | 0.9050 | 0.9222 | 3.6195 | 3.6717 | 3.8388 |
| (0.25, 0.5, 0.5) | 0.7739 | 0.9116 | 0.9219 | 3.6236 | 3.6671 | 3.8585 |
| (0.25, −0.25, 0) | 0.7923 | 0.9066 | 0.9218 | 3.6404 | 3.6804 | 3.8413 |
| (0, 0.25, −0.25) | 0.8245 | 0.9094 | 0.9217 | 3.6359 | 3.6536 | 3.8267 |
| (0.25, −0.25, 0.25) | 0.7810 | 0.9082 | 0.9198 | 3.6452 | 3.6726 | 3.8423 |
| (0, 0.25, 0.5) | 0.8166 | 0.9084 | 0.9193 | 3.6196 | 3.6713 | 3.8358 |
| (0.25, −0.25, −0.25) | 0.7806 | 0.9092 | 0.9191 | 3.6459 | 3.6717 | 3.8416 |
| (0.25, −0.25, 0.5) | 0.7678 | 0.9117 | 0.9166 | 3.6535 | 3.6613 | 3.8459 |
| (0.5, 0, 0.5) | 0.8080 | 0.8960 | 0.9100 | 3.6464 | 3.6694 | 3.8436 |
| (0.5, 0, 0.25) | 0.8132 | 0.9000 | 0.9098 | 3.6426 | 3.6779 | 3.8418 |
| (0.5, 0, 0) | 0.8191 | 0.9044 | 0.9094 | 3.6416 | 3.6836 | 3.8440 |
| (0, 0.5, 0) | 0.8230 | 0.9052 | 0.9090 | 3.6424 | 3.6826 | 3.8382 |
| (0, 0.5, 0.25) | 0.8177 | 0.9033 | 0.9073 | 3.6444 | 3.6759 | 3.8386 |
| (0, 0.5, 0.5) | 0.8131 | 0.9002 | 0.9070 | 3.6509 | 3.6647 | 3.8403 |

BoltzTraP2 returned 0.9694 eV for the valence band's top and 3.5225 eV for the conduction band's bottom. Their difference is a gap of 2.553 eV, against 2.547 eV in the run that relaxed the cell, which had rVV10 and other settings. The gap is left as it is, with no hybrid's correction.

A series can swing between its points, so 32 further k-points beside the edges were calculated and kept out of the fit:

| k | V1 calculated | V1 fitted | C1 calculated | C1 fitted |
| --- | --- | --- | --- | --- |
| (0.007, −0.018, −0.011) | 0.9424 | 0.9423 | 3.5233 | 3.5234 |
| (−0.039, −0.013, 0.028) | 0.9417 | 0.9422 | 3.5263 | 3.5272 |
| (−0.024, 0.048, −0.071) | 0.9408 | 0.9407 | 3.5329 | 3.5341 |
| (−0.102, 0.088, 0.057) | 0.9356 | 0.9338 | 3.5627 | 3.5654 |
| (0.007, −0.018, 0.239) | 0.9390 | 0.9393 | 3.5573 | 3.5577 |
| (−0.039, −0.013, 0.278) | 0.9373 | 0.9381 | 3.5746 | 3.5794 |
| (−0.024, 0.048, 0.179) | 0.9400 | 0.9391 | 3.5446 | 3.5442 |
| (−0.102, 0.088, 0.307) | 0.9308 | 0.9281 | 3.5993 | 3.6059 |
| (0.257, 0.232, −0.011) | 0.9474 | 0.9477 | 3.6217 | 3.6219 |
| (0.211, 0.237, 0.028) | 0.9436 | 0.9442 | 3.6023 | 3.6108 |
| (0.226, 0.298, −0.071) | 0.9486 | 0.9486 | 3.6302 | 3.6243 |
| (0.148, 0.338, 0.057) | 0.9314 | 0.9326 | 3.6251 | 3.6198 |
| (0.257, 0.232, 0.239) | 0.9335 | 0.9334 | 3.5850 | 3.5854 |
| (0.211, 0.237, 0.278) | 0.9290 | 0.9319 | 3.5753 | 3.5745 |
| (0.226, 0.298, 0.179) | 0.9373 | 0.9362 | 3.6016 | 3.6027 |
| (0.148, 0.338, 0.307) | 0.9227 | 0.9244 | 3.6014 | 3.6007 |
| (0.257, 0.232, 0.489) | 0.9346 | 0.9349 | 3.5852 | 3.5851 |
| (0.211, 0.237, −0.472) | 0.9353 | 0.9360 | 3.5886 | 3.5895 |
| (0.226, 0.298, 0.429) | 0.9291 | 0.9307 | 3.5870 | 3.5861 |
| (0.148, 0.338, −0.443) | 0.9241 | 0.9261 | 3.6055 | 3.6049 |
| (0.257, 0.232, −0.261) | 0.9459 | 0.9462 | 3.6116 | 3.6116 |
| (0.211, 0.237, −0.222) | 0.9450 | 0.9458 | 3.6218 | 3.6180 |
| (0.226, 0.298, −0.321) | 0.9426 | 0.9423 | 3.6031 | 3.6037 |
| (0.148, 0.338, −0.193) | 0.9324 | 0.9336 | 3.6262 | 3.6250 |
| (−0.493, 0.482, −0.011) | 0.9691 | 0.9691 | 3.5951 | 3.5951 |
| (0.461, 0.487, 0.028) | 0.9685 | 0.9686 | 3.5963 | 3.5964 |
| (0.476, −0.452, −0.071) | 0.9653 | 0.9656 | 3.5974 | 3.5968 |
| (0.398, −0.412, 0.057) | 0.9514 | 0.9523 | 3.6038 | 3.6034 |
| (−0.493, 0.482, 0.239) | 0.9575 | 0.9575 | 3.6037 | 3.6036 |
| (0.461, 0.487, 0.278) | 0.9526 | 0.9511 | 3.6112 | 3.6127 |
| (0.476, −0.452, 0.179) | 0.9606 | 0.9610 | 3.5991 | 3.5985 |
| (0.398, −0.412, 0.307) | 0.9389 | 0.9381 | 3.6177 | 3.6230 |

Over all the bands, weighted by how near each level is to its edge, the root mean square miss is 2.1 meV. The series doesn't overshoot the calculated edges.

#### Valleys and band edges

A valley is a minimum of a band's distance from the gap. Minima with a barrier of under 15 meV between them count as one valley, which is placed at a point of symmetry if it holds one, and its depth is that of its lowest point. These lie within 0.3 eV of their edge. Copies are those that symmetry makes, less any that are joined in that way, and more copies or bands hold more carriers at the same energy.

| Carriers | k | Depth (eV) | Copies | Bands |
| --- | --- | --- | --- | --- |
| holes | (0.5, 0.5, 0) | 0.000 | 1 | 1 |
| holes | (0, 0, 0.5) | 0.040 | 1 | 1 |
| holes | (0, 0, 0) | 0.088 | 1 | 1 |
| holes | (0.5, 0.5, 0) | 0.268 | 1 | 1 |
| holes | (0, 0, 0) | 0.278 | 1 | 1 |
| holes | (0, 0, 0.5) | 0.287 | 1 | 1 |
| electrons | (0, 0, 0) | 0.000 | 1 | 1 |
| electrons | (0, 0, 0) | 0.295 | 1 | 1 |

The highest valence band is 0.06 eV wide among the calculated points, and the lowest conduction band 0.13 eV.

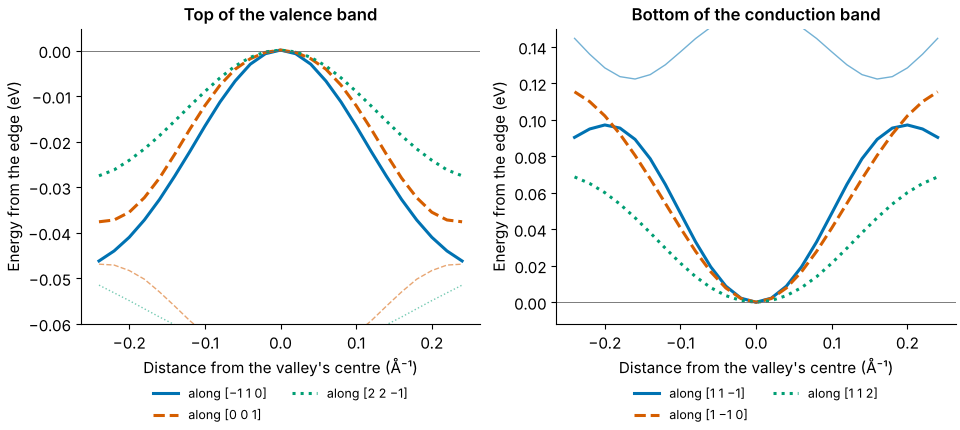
The interpolated bands of state S9 of Ra2HoIn2I13 (S1) near each edge, in r²SCAN, along the three principal axes of that side's conductivity. Thick lines are the band at the edge, and thin ones any of the next three that come into view. The two panels have their own scales.

The band at the holes' edge, in eV from that edge, through k = (0.5, 0.5, 0):

| Distance (Å⁻¹) | Along [−1 1 0] | Along [0 0 1] | Along [2 2 −1] |
| --- | --- | --- | --- |
| −0.24 | −0.0462 | −0.0376 | −0.0275 |
| −0.22 | −0.0440 | −0.0372 | −0.0262 |
| −0.20 | −0.0410 | −0.0355 | −0.0241 |
| −0.18 | −0.0372 | −0.0323 | −0.0216 |
| −0.16 | −0.0327 | −0.0280 | −0.0187 |
| −0.14 | −0.0276 | −0.0228 | −0.0155 |
| −0.12 | −0.0222 | −0.0173 | −0.0122 |
| −0.10 | −0.0166 | −0.0121 | −0.0090 |
| −0.08 | −0.0113 | −0.0076 | −0.0060 |
| −0.06 | −0.0067 | −0.0041 | −0.0034 |
| −0.04 | −0.0030 | −0.0018 | −0.0015 |
| −0.02 | −0.0007 | −0.0004 | −0.0003 |
| 0.00 | 0.0001 | 0.0001 | 0.0001 |
| 0.02 | −0.0007 | −0.0004 | −0.0003 |
| 0.04 | −0.0030 | −0.0018 | −0.0015 |
| 0.06 | −0.0067 | −0.0041 | −0.0034 |
| 0.08 | −0.0113 | −0.0076 | −0.0060 |
| 0.10 | −0.0166 | −0.0121 | −0.0090 |
| 0.12 | −0.0222 | −0.0173 | −0.0122 |
| 0.14 | −0.0276 | −0.0228 | −0.0155 |
| 0.16 | −0.0327 | −0.0280 | −0.0187 |
| 0.18 | −0.0372 | −0.0323 | −0.0216 |
| 0.20 | −0.0410 | −0.0355 | −0.0241 |
| 0.22 | −0.0440 | −0.0372 | −0.0262 |
| 0.24 | −0.0462 | −0.0376 | −0.0275 |

Its rise is its mean move away from the gap at ±0.04 Å⁻¹, and a parabola has m/mₑ = 3.81 eV Å² × k² over that rise. These masses are the fitted series' at this one point, and the next section's average over all the warm carriers. A rise that is smaller than the fit's miss of 2.1 meV gives only a rough one.

| Along | Rise (meV) | Mass (mₑ) |
| --- | --- | --- |
| [−1 1 0] | 3.10 | 2.0 |
| [0 0 1] | 1.90 | 3.2 |
| [2 2 −1] | 1.60 | 3.8 |

The band at the electrons' edge, in eV from that edge, through k = (0, 0, 0):

| Distance (Å⁻¹) | Along [1 1 −1] | Along [1 −1 0] | Along [1 1 2] |
| --- | --- | --- | --- |
| −0.24 | 0.0904 | 0.1154 | 0.0687 |
| −0.22 | 0.0950 | 0.1100 | 0.0651 |
| −0.20 | 0.0972 | 0.1022 | 0.0601 |
| −0.18 | 0.0955 | 0.0922 | 0.0538 |
| −0.16 | 0.0893 | 0.0805 | 0.0463 |
| −0.14 | 0.0787 | 0.0677 | 0.0381 |
| −0.12 | 0.0646 | 0.0542 | 0.0296 |
| −0.10 | 0.0488 | 0.0407 | 0.0214 |
| −0.08 | 0.0331 | 0.0279 | 0.0140 |
| −0.06 | 0.0194 | 0.0167 | 0.0080 |
| −0.04 | 0.0088 | 0.0078 | 0.0036 |
| −0.02 | 0.0022 | 0.0020 | 0.0009 |
| 0.00 | 0.0000 | 0.0000 | 0.0000 |
| 0.02 | 0.0022 | 0.0020 | 0.0009 |
| 0.04 | 0.0088 | 0.0078 | 0.0036 |
| 0.06 | 0.0194 | 0.0167 | 0.0080 |
| 0.08 | 0.0331 | 0.0279 | 0.0140 |
| 0.10 | 0.0488 | 0.0407 | 0.0214 |
| 0.12 | 0.0646 | 0.0542 | 0.0296 |
| 0.14 | 0.0787 | 0.0677 | 0.0381 |
| 0.16 | 0.0893 | 0.0805 | 0.0463 |
| 0.18 | 0.0955 | 0.0922 | 0.0538 |
| 0.20 | 0.0972 | 0.1022 | 0.0601 |
| 0.22 | 0.0950 | 0.1100 | 0.0651 |
| 0.24 | 0.0904 | 0.1154 | 0.0687 |

Its rises and masses are found in the same way.

| Along | Rise (meV) | Mass (mₑ) |
| --- | --- | --- |
| [1 1 −1] | 8.80 | 0.69 |
| [1 −1 0] | 7.80 | 0.78 |
| [1 1 2] | 3.60 | 1.7 |

#### Effective masses

The mass that counts for conduction averages over every valley and band that the carriers occupy. With one time τ between collisions, σ = ne²τ/m, so the calculated σ/τ and n give the tensor 1/m without any knowledge of τ.

For holes at 300 K, BoltzTraP2 returned these densities and conductivities, with σ/τ in 10¹⁶ S/(m s):

| Fermi level into the band (eV) | Holes per cm³ | xx | xy | xz | yy | yz | zz |
| --- | --- | --- | --- | --- | --- | --- | --- |
| −0.270 | 1.13×10¹⁶ | 0.0015 | −0.0008 | 0.0001 | 0.0022 | 0.0001 | 0.0011 |
| −0.250 | 2.45×10¹⁶ | 0.0031 | −0.0017 | 0.0002 | 0.0047 | 0.0001 | 0.0025 |
| −0.230 | 5.32×10¹⁶ | 0.0068 | −0.0036 | 0.0005 | 0.0101 | 0.0003 | 0.0054 |
| −0.210 | 1.15×10¹⁷ | 0.0148 | −0.0079 | 0.0011 | 0.0219 | 0.0006 | 0.0116 |
| −0.190 | 2.50×10¹⁷ | 0.0321 | −0.0171 | 0.0023 | 0.0475 | 0.0013 | 0.0252 |
| −0.170 | 5.42×10¹⁷ | 0.0695 | −0.0371 | 0.0051 | 0.1029 | 0.0028 | 0.0546 |
| −0.150 | 1.17×10¹⁸ | 0.1504 | −0.0804 | 0.0110 | 0.2229 | 0.0060 | 0.1183 |
| −0.130 | 2.54×10¹⁸ | 0.3254 | −0.1739 | 0.0237 | 0.4821 | 0.0129 | 0.2557 |
| −0.110 | 5.50×10¹⁸ | 0.7022 | −0.3753 | 0.0509 | 1.0404 | 0.0277 | 0.5514 |
| −0.090 | 1.19×10¹⁹ | 1.5079 | −0.8060 | 0.1088 | 2.2336 | 0.0591 | 1.1816 |
| −0.070 | 2.55×10¹⁹ | 3.2039 | −1.7125 | 0.2284 | 4.7439 | 0.1240 | 2.4995 |
| −0.050 | 5.43×10¹⁹ | 6.6608 | −3.5589 | 0.4625 | 9.8523 | 0.2505 | 5.1488 |

Between those rows, the 1.0×10¹⁷ holes per cm³ of a net doping of 10¹⁷ have this σ/τ, in the same unit:

```
    0.012826    -0.006855     0.000935
   -0.006855     0.019005     0.000509
    0.000935     0.000509     0.010088
```

Dividing by ne²/mₑ = 0.2818, also in that unit, gives 1/m in 1/mₑ:

```
    0.04552    -0.02433     0.00332
   -0.02433     0.06744     0.00181
    0.00332     0.00181     0.03580
```

Its principal masses are 12 along [−1 1 0], 27 along [0 0 1] and over 30 along [2 2 −1]. The conductivity mass of grains side by side is their harmonic mean, 20.2 mₑ. The Fermi level lies 0.214 eV from the edge, inside the gap, where one parabolic band of free electrons would hold 6.45×10¹⁵ per cm³. The density-of-states mass is therefore (1.00×10¹⁷/6.45×10¹⁵)^(2/3) = 6.22 mₑ.

With four different tenths of the k-points left out of the fit, though never the two at the edges, the conductivity mass is 20.37, 21.68, 20.11 and 20.58. Its largest change, 1.5 mₑ, is taken as the error from the sampling.

For electrons at 300 K, BoltzTraP2 returned these densities and conductivities, with σ/τ in 10¹⁶ S/(m s):

| Fermi level into the band (eV) | Electrons per cm³ | xx | xy | xz | yy | yz | zz |
| --- | --- | --- | --- | --- | --- | --- | --- |
| −0.223 | 1.00×10¹⁶ | 0.0100 | −0.0012 | −0.0045 | 0.0113 | −0.0028 | 0.0103 |
| −0.203 | 2.18×10¹⁶ | 0.0218 | −0.0026 | −0.0096 | 0.0244 | −0.0061 | 0.0222 |
| −0.183 | 4.72×10¹⁶ | 0.0472 | −0.0056 | −0.0209 | 0.0529 | −0.0133 | 0.0482 |
| −0.163 | 1.02×10¹⁷ | 0.1022 | −0.0122 | −0.0453 | 0.1147 | −0.0289 | 0.1044 |
| −0.143 | 2.22×10¹⁷ | 0.2214 | −0.0263 | −0.0981 | 0.2483 | −0.0625 | 0.2261 |
| −0.123 | 4.80×10¹⁷ | 0.4789 | −0.0570 | −0.2124 | 0.5372 | −0.1353 | 0.4892 |
| −0.103 | 1.04×10¹⁸ | 1.0334 | −0.1233 | −0.4587 | 1.1596 | −0.2921 | 1.0564 |
| −0.083 | 2.24×10¹⁸ | 2.2185 | −0.2660 | −0.9866 | 2.4909 | −0.6284 | 2.2709 |
| −0.063 | 4.82×10¹⁸ | 4.7121 | −0.5706 | −2.1040 | 5.2967 | −1.3398 | 4.8363 |
| −0.043 | 1.03×10¹⁹ | 9.7938 | −1.2099 | −4.4092 | 11.0355 | −2.8071 | 10.1072 |
| −0.023 | 2.15×10¹⁹ | 19.5440 | −2.5094 | −8.9412 | 22.1270 | −5.6897 | 20.3772 |
| −0.003 | 4.37×10¹⁹ | 36.4361 | −5.0059 | −17.1523 | 41.6139 | −10.9052 | 38.6397 |
| +0.017 | 8.56×10¹⁹ | 61.6783 | −9.4009 | −30.3523 | 71.4625 | −19.2678 | 66.9534 |

Between those rows, the 1.0×10¹⁷ electrons per cm³ of a net doping of 10¹⁷ have this σ/τ, in the same unit:

```
    0.0999    -0.0119    -0.0443
   -0.0119     0.1121    -0.0282
   -0.0443    -0.0282     0.1021
```

Dividing by ne²/mₑ = 0.2818, also in that unit, gives 1/m in 1/mₑ:

```
    0.355    -0.042    -0.157
   -0.042     0.398    -0.100
   -0.157    -0.100     0.362
```

Its principal masses are 1.9 along [−1 −1 1], 2.4 along [−1 1 0] and 6.3 along [1 1 2]. The conductivity mass of grains side by side is their harmonic mean, 2.69 mₑ. The Fermi level lies 0.164 eV from the edge, inside the gap, where one parabolic band of free electrons would hold 4.47×10¹⁶ per cm³. The density-of-states mass is therefore (1.00×10¹⁷/4.47×10¹⁶)^(2/3) = 1.71 mₑ.

With four different tenths of the k-points left out of the fit, though never the two at the edges, the conductivity mass is 2.676, 2.670, 2.715 and 3.075. Its largest change, 0.38 mₑ, is taken as the error from the sampling. BoltzTraP2's four fits and sums, for both carriers, took 12 s on 4 CPUs (AMD EPYC).

Hotter carriers reach further from the edge, where a band is no longer a parabola and other valleys begin:

| Carriers | T (K) | Lightest | Middle | Heaviest | Conductivity mass | Density-of-states mass |
| --- | --- | --- | --- | --- | --- | --- |
| holes | 300 | 12.0 | 26.6 | over 30 | 20.2 | 6.22 |
| holes | 600 | 24.8 | over 30 | over 30 | over 30 | 5.78 |
| holes | 900 | over 30 | over 30 | over 30 | over 30 | 5.12 |
| electrons | 300 | 1.88 | 2.36 | 6.31 | 2.69 | 1.71 |
| electrons | 600 | 5.36 | 7.01 | 22.9 | 8.05 | 2.50 |
| electrons | 900 | 9.61 | 13.1 | over 30 | 14.7 | 2.67 |

#### Deformation potentials

A sound wave scatters a carrier by moving its level. So the cell was stretched and sheared by 1% in each of the six ways, which takes 6 distinct runs, and every level was followed on a 3×3×3 mesh, without spin–orbit coupling. The atoms shift with each strain, as they would in a sound wave, by the linear response of the potential PET-MAD, at most 0.057 Å here. Without rVV10 the cell isn't quite at rest, so a strain can lower the energy. A periodic cell has no vacuum to measure from, so levels are measured from the mean electrostatic potential at the atoms' cores. The table has the highest valence and lowest conduction levels on that mesh.

For the unstrained cell VASP printed:

```
       N       E                     dE             d eps       ncg     rms          rms(c)
DAV:   1    -0.109974495348E+04   -0.10997E+04   -0.84150E+00  8864   0.123E+01    0.562E+00
DAV:   2    -0.109973078173E+04    0.14172E-01   -0.87931E-01 10080   0.879E+00    0.422E+00
DAV:   3    -0.109971646231E+04    0.14319E-01   -0.18995E-01 10080   0.302E+00    0.235E+00
DAV:   4    -0.109971864174E+04   -0.21794E-02   -0.57610E-02 10080   0.185E+00    0.909E-01
DAV:   5    -0.109971938915E+04   -0.74741E-03   -0.13753E-02  9968   0.882E-01    0.746E-01
DAV:   6    -0.109971937661E+04    0.12538E-04   -0.27609E-03  7848   0.397E-01    0.370E-01
DAV:   7    -0.109971934766E+04    0.28945E-04   -0.22482E-03  6720   0.279E-01    0.126E-01
DAV:   8    -0.109971938003E+04   -0.32370E-04   -0.53558E-04  4408   0.225E-01    0.471E-02
DAV:   9    -0.109971939383E+04   -0.13801E-04   -0.27770E-04  4368   0.197E-01    0.239E-02
DAV:  10    -0.109971940851E+04   -0.14678E-04   -0.16920E-04  4368   0.177E-01    0.145E-02
DAV:  11    -0.109971941941E+04   -0.10896E-04   -0.11009E-04  4320   0.128E-01    0.103E-02
DAV:  12    -0.109971942521E+04   -0.58072E-05   -0.62574E-05  4032   0.144E-01
   1 F= -.10997194E+04 E0= -.10997194E+04  d E =-.223006E-17
```

Its potentials at the cores, in eV, are In −82.7614, In −82.5796, In −82.7728, In −82.5764, I −98.5375, I −97.9765, I −98.2245, I −98.4098, I −98.4566, I −98.5885, I −98.5452, I −98.5958, I −98.1968, I −98.2895, I −98.9071, I −98.6202, I −98.7170, I −98.5330, I −98.2366, I −97.9834, I −98.4058, I −98.4579, I −98.7448, I −98.5269, I −98.7349, I −98.1957, I −98.3019, I −98.9256, I −98.6053, I −98.7226, Ho −39.8299, Ho −39.8341, Ra −65.1131, Ra −64.9931, Ra −64.9933 and Ra −65.1078. A shift in the table is the change in a level less the change in their mean.

| Strain | Energy change (meV) | Core potential (eV) | Valence top (eV) | Conduction bottom (eV) | Top's shift (meV) | Bottom's shift (meV) |
| --- | --- | --- | --- | --- | --- | --- |
| none | 0.0 | −89.7500 | 0.9586 | 3.5226 | 0.0 | 0.0 |
| +xx | −48.7 | −89.8254 | 0.8724 | 3.4470 | −10.8 | −0.2 |
| +yy | −44.9 | −89.8251 | 0.8682 | 3.4386 | −15.3 | −8.9 |
| +zz | −44.1 | −89.8236 | 0.8804 | 3.4516 | −4.7 | +2.5 |
| +yz | 5.3 | −89.7496 | 0.9582 | 3.5234 | −0.8 | +0.4 |
| +xz | 4.3 | −89.7498 | 0.9586 | 3.5224 | −0.2 | −0.4 |
| +xy | 3.8 | −89.7504 | 0.9618 | 3.5299 | +3.6 | +7.7 |

A deformation potential is the size of a level's shift over the strain. AMSET takes each level's own. To sum them up, each level counts by exp(−ΔE/30 meV), where ΔE is its distance from the edge. These levels have 51% of the weight at the holes' edge, with their potentials in eV:

| Level | k | ΔE (meV) | Weight | xx | yy | zz | yz | xz | xy |
| --- | --- | --- | --- | --- | --- | --- | --- | --- | --- |
| V1 | (0.333, 0.333, 0) | 0 | 0.060 | 1.08 | 1.53 | 0.47 | 0.08 | 0.02 | 0.36 |
| V1 | (−0.333, −0.333, 0) | 0 | 0.060 | 1.08 | 1.53 | 0.47 | 0.08 | 0.02 | 0.36 |
| V1 | (0.333, 0.333, −0.333) | 9 | 0.045 | 0.95 | 1.49 | 0.32 | 0.08 | 0.03 | 0.45 |
| V1 | (−0.333, −0.333, 0.333) | 9 | 0.045 | 0.95 | 1.49 | 0.32 | 0.08 | 0.03 | 0.45 |
| V1 | (0, 0, 0) | 16 | 0.035 | 0.88 | 1.54 | 0.23 | 0.17 | 0.38 | 0.38 |
| V1 | (0, 0, 0.333) | 22 | 0.029 | 0.68 | 1.43 | 0.15 | 0.10 | 0.42 | 0.49 |
| V1 | (0, 0, −0.333) | 22 | 0.029 | 0.68 | 1.43 | 0.15 | 0.10 | 0.42 | 0.49 |
| V1 | (0.333, −0.333, 0) | 25 | 0.027 | 0.88 | 1.35 | 0.07 | 0.11 | 0.03 | 0.27 |
| V1 | (−0.333, 0.333, 0) | 25 | 0.027 | 0.88 | 1.35 | 0.07 | 0.11 | 0.03 | 0.27 |
| V1 | (0.333, 0.333, 0.333) | 25 | 0.026 | 0.76 | 1.42 | 0.25 | 0.08 | 0.13 | 0.25 |
| V1 | (−0.333, −0.333, −0.333) | 25 | 0.026 | 0.76 | 1.42 | 0.25 | 0.08 | 0.13 | 0.25 |
| V2 | (0, 0, 0.333) | 32 | 0.021 | 2.05 | 2.39 | 0.08 | 0.12 | 0.02 | 0.48 |
| V2 | (0, 0, −0.333) | 32 | 0.021 | 2.05 | 2.39 | 0.08 | 0.12 | 0.02 | 0.48 |
| V1 | (0.333, −0.333, 0.333) | 33 | 0.020 | 0.63 | 1.50 | 0.02 | 0.07 | 0.11 | 0.16 |
| V1 | (−0.333, 0.333, −0.333) | 33 | 0.020 | 0.63 | 1.50 | 0.02 | 0.07 | 0.11 | 0.16 |
| V2 | (0, 0, 0) | 33 | 0.020 | 1.85 | 2.35 | 0.04 | 0.08 | 0.05 | 0.62 |

The mean over all the levels is:

```
    1.12     0.38     0.13
    0.38     1.59     0.11
    0.13     0.11     0.16
```

These levels have 81% of the weight at the electrons' edge, with their potentials in eV:

| Level | k | ΔE (meV) | Weight | xx | yy | zz | yz | xz | xy |
| --- | --- | --- | --- | --- | --- | --- | --- | --- | --- |
| C1 | (0, 0, 0) | 0 | 0.426 | 0.02 | 0.89 | 0.25 | 0.04 | 0.04 | 0.77 |
| C1 | (0, 0, 0.333) | 58 | 0.061 | 0.17 | 1.04 | 0.25 | 0.06 | 0.05 | 0.82 |
| C1 | (0, 0, −0.333) | 58 | 0.061 | 0.17 | 1.04 | 0.25 | 0.06 | 0.05 | 0.82 |
| C1 | (0.333, 0.333, −0.333) | 72 | 0.039 | 0.35 | 0.94 | 0.18 | 0.19 | 0.28 | 0.60 |
| C1 | (−0.333, −0.333, 0.333) | 72 | 0.039 | 0.35 | 0.94 | 0.18 | 0.19 | 0.28 | 0.60 |
| C1 | (0.333, 0.333, 0.333) | 87 | 0.024 | 0.24 | 0.82 | 0.02 | 0.12 | 0.22 | 0.60 |
| C1 | (−0.333, −0.333, −0.333) | 87 | 0.024 | 0.24 | 0.82 | 0.02 | 0.12 | 0.22 | 0.60 |
| C1 | (0.333, 0.333, 0) | 96 | 0.018 | 0.35 | 0.89 | 0.37 | 0.22 | 0.42 | 0.60 |
| C1 | (−0.333, −0.333, 0) | 96 | 0.018 | 0.35 | 0.89 | 0.37 | 0.22 | 0.42 | 0.60 |
| C1 | (0.333, −0.333, 0) | 96 | 0.017 | 0.55 | 1.10 | 0.11 | 0.28 | 0.42 | 0.54 |
| C1 | (−0.333, 0.333, 0) | 96 | 0.017 | 0.55 | 1.10 | 0.11 | 0.28 | 0.42 | 0.54 |
| C1 | (0.333, 0, 0.333) | 103 | 0.014 | 0.42 | 1.28 | 0.05 | 0.07 | 0.26 | 0.68 |
| C1 | (−0.333, 0, −0.333) | 103 | 0.014 | 0.42 | 1.28 | 0.05 | 0.07 | 0.26 | 0.68 |
| C1 | (0, 0.333, 0.333) | 103 | 0.014 | 0.53 | 1.14 | 0.02 | 0.15 | 0.12 | 0.79 |
| C1 | (0, −0.333, −0.333) | 103 | 0.014 | 0.53 | 1.14 | 0.02 | 0.15 | 0.12 | 0.79 |
| C1 | (0.333, −0.333, 0.333) | 110 | 0.011 | 0.48 | 0.99 | 0.10 | 0.26 | 0.47 | 0.52 |

The mean over all the levels is:

```
    0.20     0.72     0.17
    0.72     0.97     0.12
    0.17     0.12     0.21
```

#### The undoped crystal

A band holds carriers as N = 2(m kT/2πħ²)^(3/2) levels at its edge would, with m the density-of-states mass above. Heat then excites nᵢ = √(N_c N_v) exp(−E_g/2kT) of each kind. The gap is 2.553 eV, as these bands have it, with no hybrid's correction, which may make nᵢ too high, and is kept at its value for atoms at rest.

| T (K) | N_c (per cm³) | N_v (per cm³) | E_g/2kT | nᵢ (per cm³) | Fermi level above the valence top (eV) |
| --- | --- | --- | --- | --- | --- |
| 300 | 5.61×10¹⁹ | 3.89×10²⁰ | 49.38 | 0.0531 | 1.302 |
| 600 | 2.80×10²⁰ | 9.87×10²⁰ | 24.69 | 9.96×10⁹ | 1.309 |
| 900 | 5.67×10²⁰ | 1.51×10²¹ | 16.46 | 6.58×10¹³ | 1.315 |

#### The Hall effect

With one kind of carrier alone, a Hall measurement gives n/r in place of the carriers' density n. With one time between collisions, the factor r is 1 for a single parabolic band, and departs from it where bands are warped or where light and heavy carriers conduct together. The sums were taken on a mesh of 49×49×33. For each carrier, S is the sum of v²(−∂f/∂E) along an axis, in 1/mₑ, and A is that of the slopes times the band's curvature in the plane of two axes, in 1/mₑ². For a field along axis 3, r₃ = A₁₂/(S₁S₂), and likewise for the others. None is given where the carriers would have to move along an axis with a mass over 3, since they would hop. A time that changes with energy would raise r.

For electrons, axes 1, 2 and 3 lie along [1 1 −1], [1 −1 0] and [1 1 2].

| T (K) | Per cm³ | S₁ | S₂ | S₃ | A₂₃ | A₁₃ | A₁₂ | r₃ |
| --- | --- | --- | --- | --- | --- | --- | --- | --- |
| 300 | 10¹⁷ | 0.5326 | 0.4237 | 0.1584 | 0.1382 | 0.1625 | 0.3982 | 1.76 |
| 300 | 10¹⁹ | 0.5136 | 0.4077 | 0.1500 | 0.1286 | 0.1517 | 0.3754 | 1.79 |
| 300 | 10²⁰ | 0.3900 | 0.3078 | 0.09831 | 0.07419 | 0.08829 | 0.2416 | 2.01 |
| 600 | 10¹⁷ | 0.1863 | 0.1426 | 0.04389 | 0.02999 | 0.03552 | 0.1017 | 3.83 |
| 600 | 10¹⁹ | 0.1839 | 0.1406 | 0.04309 | 0.02924 | 0.03463 | 0.09961 | 3.85 |
| 600 | 10²⁰ | 0.1641 | 0.1246 | 0.03679 | 0.02343 | 0.02779 | 0.08334 | 4.08 |
| 900 | 10¹⁷ | 0.1038 | 0.07660 | 0.02303 | 0.01305 | 0.01555 | 0.04824 | 6.07 |
| 900 | 10¹⁹ | 0.1030 | 0.07592 | 0.02280 | 0.01285 | 0.01532 | 0.04764 | 6.09 |
| 900 | 10²⁰ | 0.09565 | 0.07001 | 0.02083 | 0.01120 | 0.01337 | 0.04258 | 6.36 |

#### Limits

A mass's error bar is its largest change when a tenth of the k-points is left out of the fit. An error bar on a value with calculated scattering is its change on a coarser mesh. That covers the sampling alone, and not the functional or the model. The electrons' coupling to polar phonons is α = 6.6, and AMSET's rates are only of the first order in it, so their mobility from the Boltzmann equation is rough. Along (−0.63, 0.40, 0.66) the electrons' mass is over 3, so their motion that way would be by hopping, and band transport's values along it aren't to be believed. At 300, 600 and 900 K the electrons' free path is no more than an atomic spacing, so the Boltzmann equation fails there, with all that rests on it. Spin–orbit coupling is left out of S1 and S9, though heavy elements make up much of a band edge in the run that relaxed the cell, so that side's mass is uncertain. The 4f electrons are held in the core, so their levels and moments, which may trap or scatter carriers, are left out. No Boltzmann mobility of S1 is given for holes. The holes' conductivity mass is over 3 electron masses, so they would go only about an atomic spacing between collisions, and band transport doesn't describe them. Scattering by optical phonons' short-range forces, by other defects and by grain boundaries is left out, which makes a mobility too high. AMSET counts each collision with a polar phonon in full, though most only deflect a carrier slightly, which makes it too low. These mobilities are of carriers that stay in their bands. One that traps itself on a site hops in every direction, and its band's mobility then doesn't apply. AMSET can't tell whether that happens. Whether the crystal can be doped is a question for its defects.

## The gap against temperature of Ra2HoIn2I13 in polymorph S1

Structure: S1 (P1), 36 atoms

Atoms move even at 0 K, and that moves the band edges. The shift is found here by freezing the motion. In a supercell every phonon is given its root mean square amplitude at a temperature, with a random sign, and DFT gives the levels of that one arrangement. Each pattern of signs is calculated forward and reversed, which cancels every term that is odd in the displacements, and several patterns show how much is left of the cross terms between modes. The same signs serve at every temperature. Freezing the atoms is sound between levels that lie far more than a phonon's energy apart, and is rough for closer ones.

The levels are from VASP with r²SCAN+rVV10 at a cutoff of 500 eV. The density is summed at the one wave vector (¼, ¼, ¼) of the supercell, which can split degenerate levels a little, and the wave vectors of the band edges are added with no weight. The weighted point alone sets the Fermi level, so the occupations that VASP prints at the others mean nothing, and the edges are found by counting bands. Only differences from the same supercell at rest are used. A single edge's shift is measured from the cell's mean electrostatic potential, and only the gap's is free of that reference.

### The supercells and their phonons

A displaced supercell samples only the phonons whose waves fit it, so it should be wide in every direction. Among the multiples of the cell of its size, the roundest was taken. There is no smaller one to check it against.

| Supercell | Atoms | Rows, in the cell's vectors | Lengths (Å) | Volume (Å³) |
| --- | --- | --- | --- | --- |
| Main | 36 | 1 0 0; 0 1 0; 1 1 1 | 11.34, 11.34, 16.11 | 1693 |

The phonons come from PET-MAD, a potential learned from r²SCAN, which is the one meant here unless another is named, by displacements of 0.02 Å at DFT's lattice. Its atoms were first relaxed, and moved by at most 0.239 Å. The modes are then laid on DFT's own positions. The main supercell has 105 modes besides the translations, all real. Their frequencies in THz are:

```
0.45 0.47 0.50 0.51 0.60 0.64 0.66 0.70 0.73 0.75 0.76 0.79 0.81 0.83 0.88 0.90
0.91 0.93 0.97 0.99 1.00 1.03 1.06 1.06 1.08 1.09 1.13 1.15 1.17 1.18 1.19 1.20
1.25 1.28 1.30 1.33 1.33 1.38 1.41 1.44 1.48 1.49 1.50 1.52 1.54 1.55 1.59 1.61
1.61 1.63 1.63 1.65 1.67 1.69 1.74 1.76 1.77 1.81 1.83 1.92 1.93 1.95 1.97 2.00
2.04 2.05 2.15 2.16 2.18 2.20 2.25 2.29 2.32 2.35 2.40 2.42 2.44 2.62 2.68 2.78
2.88 2.96 3.06 3.72 3.75 3.80 3.85 3.90 3.93 3.98 3.98 4.01 4.04 4.44 4.45 4.54
4.55 5.28 5.29 5.57 5.62 5.84 5.86 6.12 6.24
```

A mode of angular frequency ω has the mean square amplitude σ² = (ħ/2ω) coth(ħω/2kT), in coordinates weighted by the square root of the mass. Summed over the modes, that gives each element's root mean square displacement along one axis, in pm:

| T (K) | In | I | Ho | Ra |
| --- | --- | --- | --- | --- |
| 0 | 4.6 | 5.3 | 3.7 | 4.2 |
| 75 | 8.0 | 9.5 | 6.0 | 7.6 |
| 150 | 11.1 | 13.2 | 8.2 | 10.5 |
| 300 | 15.6 | 18.6 | 11.5 | 14.9 |
| 600 | 22.0 | 26.3 | 16.2 | 21.0 |

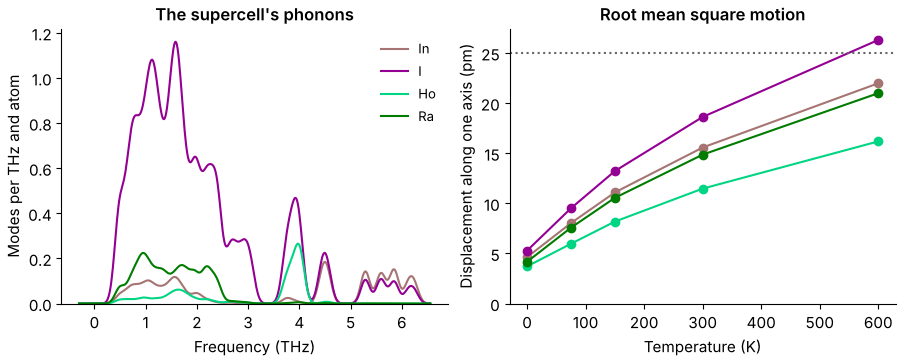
The phonons from which the supercell of 36 atoms is displaced, divided among the elements by their shares of each mode's kinetic energy (left), and each element's harmonic motion (right). Temperatures at which any element passes the dotted line aren't used.

Harmonic motion is taken as a guide only up to 25 pm, and the supercells are displaced as at 0, 150 and 300 K.

### The main supercell, of 36 atoms

At rest its 292 electrons fill 146 bands. VASP's settings, its cycles and its levels round the gap were:

```
ENCUT = 500
EDIFF = 1.08e-05
NBANDS = 179
ISMEAR = 0
SIGMA = 0.02
METAGGA = R2SCAN
LUSE_VDW = True
BPARAM = 11.95
CPARAM = 0.0093
ISYM = -1
```

```
       N       E                     dE             d eps       ncg     rms          rms(c)
DAV:   1    -0.108956348706E+04   -0.10896E+04   -0.98199E+00  1944   0.131E+01    0.599E+00
DAV:   2    -0.108954860253E+04    0.14885E-01   -0.10354E+00  2160   0.886E+00    0.450E+00
DAV:   3    -0.108953298253E+04    0.15620E-01   -0.22280E-01  2160   0.335E+00    0.261E+00
DAV:   4    -0.108953581935E+04   -0.28368E-02   -0.68270E-02  2160   0.205E+00    0.912E-01
DAV:   5    -0.108953696065E+04   -0.11413E-02   -0.17622E-02  2160   0.105E+00    0.790E-01
DAV:   6    -0.108953698794E+04   -0.27294E-04   -0.37972E-03  2160   0.507E-01    0.478E-01
DAV:   7    -0.108953687332E+04    0.11462E-03   -0.25418E-03  2160   0.341E-01    0.218E-01
DAV:   8    -0.108953694094E+04   -0.67615E-04   -0.92866E-04  2160   0.227E-01    0.117E-01
DAV:   9    -0.108953696210E+04   -0.21166E-04   -0.27942E-04  1440   0.131E-01    0.793E-02
DAV:  10    -0.108953696500E+04   -0.28983E-05   -0.10473E-04   960   0.786E-02    0.475E-02
DAV:  11    -0.108953696566E+04   -0.65849E-06   -0.10063E-04  1120   0.707E-02    0.148E-02
DAV:  12    -0.108953696921E+04   -0.35516E-05   -0.34792E-05   936   0.725E-02
   1 F= -.10895370E+04 E0= -.10895370E+04  d E =-.688651E-33
```

```
 k-point     2 :      -0.3333    0.3333   -0.5000
  band No.  band energies     occupation
    141       0.6510      2.00000
    142       0.6968      2.00000
    143       0.7441      2.00000
    144       0.7652      2.00000
    145       0.8949      2.00000
    146       0.9521      2.00000
    147       3.5931      0.00000
    148       3.6725      0.00000
    149       3.8252      0.00000
    150       3.8719      0.00000
    151       4.6214      0.00000
    152       4.6985      0.00000
 k-point     3 :       0.0000    0.0000    0.0000
  band No.  band energies     occupation
    141       0.6896      2.00000
    142       0.7155      2.00000
    143       0.7681      2.00000
    144       0.8859      2.00000
    145       0.9141      2.00000
    146       0.9417      2.00000
    147       3.5044      0.00000
    148       3.6676      0.00000
    149       3.8090      0.00000
    150       3.8626      0.00000
    151       4.6525      0.00000
    152       4.7061      0.00000
```

In the supercell's zone the valence edge lies at (−0.333, 0.333, −0.5), and the conduction edge at Γ. The gap at rest is 3.5044 − 0.9521 = 2.5523 eV, the energy is −1089.5370 eV, and the root mean square force 0.027 eV/Å.

Vibrations mix levels that are closer than a phonon's energy, which here reaches 26 meV. So each edge is followed as the mean of a group of levels, cut off at the widest spacing that starts within 35 meV of the edge and ends beyond 35 meV. That is one level for the valence edge, at 0.9521 eV, and one level for the conduction edge, at 3.5044 eV. Their separation at rest is 2.5523 eV, and its change is taken as the gap's shift.

#### Main supercell at 0 K

Pattern 1, forward: 13 cycles, energy −1089.2777 eV, root mean square force 0.196 eV/Å.

```
 k-point     2 :      -0.3333    0.3333   -0.5000
  band No.  band energies     occupation
    141       0.6712      2.00000
    142       0.7287      2.00000
    143       0.7754      2.00000
    144       0.8476      2.00000
    145       0.9266      2.00000
    146       1.0371      2.00000
    147       3.4855      0.00000
    148       3.7304      0.00000
    149       3.9238      0.00000
    150       3.9765      0.00000
    151       4.6201      0.00000
    152       4.6616      0.00000
 k-point     3 :       0.0000    0.0000    0.0000
  band No.  band energies     occupation
    141       0.7159      2.00000
    142       0.7717      2.00000
    143       0.8062      2.00000
    144       0.9210      2.00000
    145       0.9551      2.00000
    146       1.0272      2.00000
    147       3.4489      0.00000
    148       3.7018      0.00000
    149       3.8914      0.00000
    150       3.9496      0.00000
    151       4.6411      0.00000
    152       4.6940      0.00000
```

Pattern 1, reversed: 12 cycles, energy −1089.2742 eV, root mean square force 0.181 eV/Å.

```
 k-point     2 :      -0.3333    0.3333   -0.5000
  band No.  band energies     occupation
    141       0.6314      2.00000
    142       0.6813      2.00000
    143       0.7432      2.00000
    144       0.7847      2.00000
    145       0.8401      2.00000
    146       0.9452      2.00000
    147       3.5412      0.00000
    148       3.6649      0.00000
    149       3.7359      0.00000
    150       3.8194      0.00000
    151       4.6027      0.00000
    152       4.6681      0.00000
 k-point     3 :       0.0000    0.0000    0.0000
  band No.  band energies     occupation
    141       0.6769      2.00000
    142       0.7060      2.00000
    143       0.7676      2.00000
    144       0.8693      2.00000
    145       0.9061      2.00000
    146       0.9237      2.00000
    147       3.4392      0.00000
    148       3.6129      0.00000
    149       3.7518      0.00000
    150       3.8438      0.00000
    151       4.6430      0.00000
    152       4.6615      0.00000
```

Pattern 2, forward: 12 cycles, energy −1089.2392 eV, root mean square force 0.200 eV/Å.

```
 k-point     2 :      -0.3333    0.3333   -0.5000
  band No.  band energies     occupation
    141       0.6625      2.00000
    142       0.6979      2.00000
    143       0.7724      2.00000
    144       0.8493      2.00000
    145       0.8844      2.00000
    146       0.9982      2.00000
    147       3.5529      0.00000
    148       3.6678      0.00000
    149       3.7294      0.00000
    150       3.9026      0.00000
    151       4.6272      0.00000
    152       4.6905      0.00000
 k-point     3 :       0.0000    0.0000    0.0000
  band No.  band energies     occupation
    141       0.6872      2.00000
    142       0.7418      2.00000
    143       0.8083      2.00000
    144       0.8762      2.00000
    145       0.9653      2.00000
    146       0.9859      2.00000
    147       3.4561      0.00000
    148       3.6719      0.00000
    149       3.7257      0.00000
    150       3.8887      0.00000
    151       4.6592      0.00000
    152       4.7094      0.00000
```

Pattern 2, reversed: 12 cycles, energy −1089.2664 eV, root mean square force 0.192 eV/Å.

```
 k-point     2 :      -0.3333    0.3333   -0.5000
  band No.  band energies     occupation
    141       0.6431      2.00000
    142       0.6941      2.00000
    143       0.7259      2.00000
    144       0.7609      2.00000
    145       0.8661      2.00000
    146       1.0209      2.00000
    147       3.5493      0.00000
    148       3.6656      0.00000
    149       3.7781      0.00000
    150       3.9819      0.00000
    151       4.6099      0.00000
    152       4.6790      0.00000
 k-point     3 :       0.0000    0.0000    0.0000
  band No.  band energies     occupation
    141       0.6903      2.00000
    142       0.7301      2.00000
    143       0.7718      2.00000
    144       0.8437      2.00000
    145       0.8727      2.00000
    146       1.0296      2.00000
    147       3.4678      0.00000
    148       3.6616      0.00000
    149       3.7640      0.00000
    150       3.9531      0.00000
    151       4.6396      0.00000
    152       4.6853      0.00000
```

Pattern 3, forward: 12 cycles, energy −1089.2553 eV, root mean square force 0.194 eV/Å.

```
 k-point     2 :      -0.3333    0.3333   -0.5000
  band No.  band energies     occupation
    141       0.6502      2.00000
    142       0.6924      2.00000
    143       0.7178      2.00000
    144       0.7555      2.00000
    145       0.8649      2.00000
    146       0.9926      2.00000
    147       3.6588      0.00000
    148       3.7002      0.00000
    149       3.7431      0.00000
    150       3.8490      0.00000
    151       4.6509      0.00000
    152       4.6939      0.00000
 k-point     3 :       0.0000    0.0000    0.0000
  band No.  band energies     occupation
    141       0.6914      2.00000
    142       0.7020      2.00000
    143       0.7675      2.00000
    144       0.8285      2.00000
    145       0.8952      2.00000
    146       1.0084      2.00000
    147       3.5079      0.00000
    148       3.6409      0.00000
    149       3.8176      0.00000
    150       3.8554      0.00000
    151       4.6670      0.00000
    152       4.7016      0.00000
```

Pattern 3, reversed: 12 cycles, energy −1089.2958 eV, root mean square force 0.175 eV/Å.

```
 k-point     2 :      -0.3333    0.3333   -0.5000
  band No.  band energies     occupation
    141       0.6555      2.00000
    142       0.6815      2.00000
    143       0.8297      2.00000
    144       0.8401      2.00000
    145       0.9154      2.00000
    146       1.0108      2.00000
    147       3.4628      0.00000
    148       3.5447      0.00000
    149       3.8846      0.00000
    150       3.9556      0.00000
    151       4.5874      0.00000
    152       4.6564      0.00000
 k-point     3 :       0.0000    0.0000    0.0000
  band No.  band energies     occupation
    141       0.6562      2.00000
    142       0.7518      2.00000
    143       0.8457      2.00000
    144       0.9004      2.00000
    145       0.9726      2.00000
    146       0.9931      2.00000
    147       3.4020      0.00000
    148       3.5615      0.00000
    149       3.8654      0.00000
    150       3.9115      0.00000
    151       4.6261      0.00000
    152       4.6767      0.00000
```

| Pattern | Separation, forward (eV) | Reversed (eV) | Their mean (eV) | Less that at rest (meV) | Valence edge's shift (meV) | Conduction edge's shift (meV) |
| --- | --- | --- | --- | --- | --- | --- |
| 1 | 2.4118 | 2.4940 | 2.4529 | −99.4 | +39.1 | −60.4 |
| 2 | 2.4579 | 2.4469 | 2.4524 | −99.9 | +57.5 | −42.5 |
| 3 | 2.5153 | 2.3912 | 2.4533 | −99.0 | +49.6 | −49.4 |

The mean shift of the gap is −99.4 meV, with a standard error of 0.2 meV over the 3 patterns.

#### Main supercell at 150 K

Pattern 1, forward: 12 cycles, energy −1088.7084 eV, root mean square force 0.275 eV/Å.

```
 k-point     2 :      -0.3333    0.3333   -0.5000
  band No.  band energies     occupation
    141       0.7245      2.00000
    142       0.7790      2.00000
    143       0.8150      2.00000
    144       0.9100      2.00000
    145       0.9537      2.00000
    146       1.1008      2.00000
    147       3.4478      0.00000
    148       3.6754      0.00000
    149       3.9286      0.00000
    150       3.9493      0.00000
    151       4.5713      0.00000
    152       4.6145      0.00000
 k-point     3 :       0.0000    0.0000    0.0000
  band No.  band energies     occupation
    141       0.7678      2.00000
    142       0.8228      2.00000
    143       0.8409      2.00000
    144       0.9611      2.00000
    145       1.0235      2.00000
    146       1.0821      2.00000
    147       3.4120      0.00000
    148       3.6582      0.00000
    149       3.8797      0.00000
    150       3.9184      0.00000
    151       4.5877      0.00000
    152       4.6390      0.00000
```

Pattern 1, reversed: 12 cycles, energy −1088.6882 eV, root mean square force 0.260 eV/Å.

```
 k-point     2 :      -0.3333    0.3333   -0.5000
  band No.  band energies     occupation
    141       0.6636      2.00000
    142       0.6938      2.00000
    143       0.7909      2.00000
    144       0.8336      2.00000
    145       0.8905      2.00000
    146       1.0281      1.99370
    147       3.5174      0.00000
    148       3.5822      0.00000
    149       3.6765      0.00000
    150       3.8341      0.00000
    151       4.5362      0.00000
    152       4.5922      0.00000
 k-point     3 :       0.0000    0.0000    0.0000
  band No.  band energies     occupation
    141       0.6864      2.00000
    142       0.7092      2.00000
    143       0.8424      2.00000
    144       0.8832      2.00000
    145       0.9809      2.00000
    146       0.9929      2.00000
    147       3.3837      0.00000
    148       3.5468      0.00000
    149       3.7168      0.00000
    150       3.8579      0.00000
    151       4.5588      0.00000
    152       4.5954      0.00000
```

Pattern 2, forward: 13 cycles, energy −1088.5843 eV, root mean square force 0.296 eV/Å.

```
 k-point     2 :      -0.3333    0.3333   -0.5000
  band No.  band energies     occupation
    141       0.7036      2.00000
    142       0.7207      2.00000
    143       0.8025      2.00000
    144       0.8748      2.00000
    145       0.9335      2.00000
    146       1.0160      2.00000
    147       3.4969      0.00000
    148       3.6515      0.00000
    149       3.6965      0.00000
    150       3.8545      0.00000
    151       4.6247      0.00000
    152       4.6897      0.00000
 k-point     3 :       0.0000    0.0000    0.0000
  band No.  band energies     occupation
    141       0.7105      2.00000
    142       0.7841      2.00000
    143       0.8285      2.00000
    144       0.8824      2.00000
    145       0.9944      2.00000
    146       1.0349      2.00000
    147       3.4048      0.00000
    148       3.6595      0.00000
    149       3.6834      0.00000
    150       3.8576      0.00000
    151       4.6553      0.00000
    152       4.7109      0.00000
```

Pattern 2, reversed: 13 cycles, energy −1088.6474 eV, root mean square force 0.277 eV/Å.

```
 k-point     2 :      -0.3333    0.3333   -0.5000
  band No.  band energies     occupation
    141       0.6473      2.00000
    142       0.7044      2.00000
    143       0.7546      2.00000
    144       0.8197      2.00000
    145       0.9140      2.00000
    146       1.0945      2.00000
    147       3.4500      0.00000
    148       3.5382      0.00000
    149       3.6990      0.00000
    150       4.0083      0.00000
    151       4.5965      0.00000
    152       4.6636      0.00000
 k-point     3 :       0.0000    0.0000    0.0000
  band No.  band energies     occupation
    141       0.6827      2.00000
    142       0.7818      2.00000
    143       0.8003      2.00000
    144       0.8532      2.00000
    145       0.9493      2.00000
    146       1.1074      2.00000
    147       3.3618      0.00000
    148       3.5430      0.00000
    149       3.6837      0.00000
    150       3.9637      0.00000
    151       4.6251      0.00000
    152       4.6663      0.00000
```

Pattern 3, forward: 13 cycles, energy −1088.6909 eV, root mean square force 0.262 eV/Å.

```
 k-point     2 :      -0.3333    0.3333   -0.5000
  band No.  band energies     occupation
    141       0.6324      2.00000
    142       0.7088      2.00000
    143       0.7466      2.00000
    144       0.7995      2.00000
    145       0.9021      2.00000
    146       1.0519      2.00000
    147       3.5241      0.00000
    148       3.5890      0.00000
    149       3.7301      0.00000
    150       3.8617      0.00000
    151       4.6522      0.00000
    152       4.6619      0.00000
 k-point     3 :       0.0000    0.0000    0.0000
  band No.  band energies     occupation
    141       0.7092      2.00000
    142       0.7174      2.00000
    143       0.8119      2.00000
    144       0.8391      2.00000
    145       0.9545      2.00000
    146       1.0821      2.00000
    147       3.3881      0.00000
    148       3.5288      0.00000
    149       3.7917      0.00000
    150       3.8525      0.00000
    151       4.6347      0.00000
    152       4.6937      0.00000
```

Pattern 3, reversed: 12 cycles, energy −1088.7275 eV, root mean square force 0.253 eV/Å.

```
 k-point     2 :      -0.3333    0.3333   -0.5000
  band No.  band energies     occupation
    141       0.6792      2.00000
    142       0.7168      2.00000
    143       0.8827      2.00000
    144       0.9368      2.00000
    145       0.9824      2.00000
    146       1.0555      2.00000
    147       3.3575      0.00000
    148       3.4423      0.00000
    149       3.8317      0.00000
    150       3.9365      0.00000
    151       4.5580      0.00000
    152       4.6131      0.00000
 k-point     3 :       0.0000    0.0000    0.0000
  band No.  band energies     occupation
    141       0.6652      2.00000
    142       0.7897      2.00000
    143       0.9079      2.00000
    144       0.9322      2.00000
    145       1.0335      2.00000
    146       1.0653      2.00000
    147       3.2876      0.00000
    148       3.4770      0.00000
    149       3.8338      0.00000
    150       3.8871      0.00000
    151       4.6006      0.00000
    152       4.6339      0.00000
```

| Pattern | Separation, forward (eV) | Reversed (eV) | Their mean (eV) | Less that at rest (meV) | Valence edge's shift (meV) | Conduction edge's shift (meV) |
| --- | --- | --- | --- | --- | --- | --- |
| 1 | 2.3112 | 2.3556 | 2.3334 | −218.9 | +112.3 | −106.5 |
| 2 | 2.3888 | 2.2673 | 2.3281 | −224.2 | +103.2 | −121.1 |
| 3 | 2.3362 | 2.2321 | 2.2841 | −268.1 | +101.6 | −166.5 |

The mean shift of the gap is −237.1 meV, with a standard error of 15.6 meV over the 3 patterns.

#### Main supercell at 300 K

Pattern 1, forward: 12 cycles, energy −1087.8811 eV, root mean square force 0.387 eV/Å.

```
 k-point     2 :      -0.3333    0.3333   -0.5000
  band No.  band energies     occupation
    141       0.7837      2.00000
    142       0.8201      2.00000
    143       0.8885      2.00000
    144       0.9878      2.00000
    145       1.0235      2.00000
    146       1.1873      2.00000
    147       3.3981      0.00000
    148       3.6588      0.00000
    149       3.9270      0.00000
    150       3.9364      0.00000
    151       4.4958      0.00000
    152       4.5816      0.00000
 k-point     3 :       0.0000    0.0000    0.0000
  band No.  band energies     occupation
    141       0.8005      2.00000
    142       0.8913      2.00000
    143       0.9102      2.00000
    144       1.0350      2.00000
    145       1.0873      2.00000
    146       1.1876      2.00000
    147       3.3628      0.00000
    148       3.6449      0.00000
    149       3.8765      0.00000
    150       3.8974      0.00000
    151       4.5118      0.00000
    152       4.5947      0.00000
```

Pattern 1, reversed: 12 cycles, energy −1087.8689 eV, root mean square force 0.358 eV/Å.

```
 k-point     2 :      -0.3333    0.3333   -0.5000
  band No.  band energies     occupation
    141       0.7161      2.00000
    142       0.7300      2.00000
    143       0.8027      2.00000
    144       0.8678      2.00000
    145       0.9836      2.00000
    146       1.0910      2.00000
    147       3.3818      0.00000
    148       3.5228      0.00000
    149       3.6147      0.00000
    150       3.8759      0.00000
    151       4.4633      0.00000
    152       4.5363      0.00000
 k-point     3 :       0.0000    0.0000    0.0000
  band No.  band energies     occupation
    141       0.7257      2.00000
    142       0.7303      2.00000
    143       0.8577      2.00000
    144       0.9296      2.00000
    145       1.0347      2.00000
    146       1.0681      2.00000
    147       3.2732      0.00000
    148       3.4635      0.00000
    149       3.6604      0.00000
    150       3.8988      0.00000
    151       4.4715      0.00000
    152       4.5435      0.00000
```

Pattern 2, forward: 12 cycles, energy −1087.6815 eV, root mean square force 0.416 eV/Å.

```
 k-point     2 :      -0.3333    0.3333   -0.5000
  band No.  band energies     occupation
    141       0.7222      2.00000
    142       0.7690      2.00000
    143       0.8399      2.00000
    144       0.9185      2.00000
    145       1.0013      2.00000
    146       1.0533      2.00000
    147       3.4008      0.00000
    148       3.6031      0.00000
    149       3.6434      0.00000
    150       3.7901      0.00000
    151       4.6255      0.00000
    152       4.6913      0.00000
 k-point     3 :       0.0000    0.0000    0.0000
  band No.  band energies     occupation
    141       0.7621      2.00000
    142       0.8335      2.00000
    143       0.8484      2.00000
    144       0.9178      2.00000
    145       1.0359      2.00000
    146       1.0948      2.00000
    147       3.3150      0.00000
    148       3.5954      0.00000
    149       3.6242      0.00000
    150       3.8109      0.00000
    151       4.6496      0.00000
    152       4.7160      0.00000
```

Pattern 2, reversed: 12 cycles, energy −1087.7880 eV, root mean square force 0.381 eV/Å.

```
 k-point     2 :      -0.3333    0.3333   -0.5000
  band No.  band energies     occupation
    141       0.6608      2.00000
    142       0.7238      2.00000
    143       0.8190      2.00000
    144       0.8917      2.00000
    145       0.9479      2.00000
    146       1.1727      2.00000
    147       3.3596      0.00000
    148       3.4289      0.00000
    149       3.6178      0.00000
    150       4.0561      0.00000
    151       4.5664      0.00000
    152       4.6432      0.00000
 k-point     3 :       0.0000    0.0000    0.0000
  band No.  band energies     occupation
    141       0.6801      2.00000
    142       0.8088      2.00000
    143       0.8464      2.00000
    144       0.9114      2.00000
    145       1.0066      2.00000
    146       1.1896      2.00000
    147       3.2675      0.00000
    148       3.4433      0.00000
    149       3.6028      0.00000
    150       4.0007      0.00000
    151       4.5960      0.00000
    152       4.6430      0.00000
```

Pattern 3, forward: 13 cycles, energy −1087.9087 eV, root mean square force 0.360 eV/Å.

```
 k-point     2 :      -0.3333    0.3333   -0.5000
  band No.  band energies     occupation
    141       0.7047      2.00000
    142       0.7423      2.00000
    143       0.7852      2.00000
    144       0.8525      2.00000
    145       0.9531      2.00000
    146       1.1253      2.00000
    147       3.3554      0.00000
    148       3.4607      0.00000
    149       3.7365      0.00000
    150       3.8804      0.00000
    151       4.6276      0.00000
    152       4.6568      0.00000
 k-point     3 :       0.0000    0.0000    0.0000
  band No.  band energies     occupation
    141       0.7450      2.00000
    142       0.7758      2.00000
    143       0.8621      2.00000
    144       0.8673      2.00000
    145       1.0200      2.00000
    146       1.1621      2.00000
    147       3.2351      0.00000
    148       3.4074      0.00000
    149       3.7776      0.00000
    150       3.8609      0.00000
    151       4.6042      0.00000
    152       4.6877      0.00000
```

Pattern 3, reversed: 12 cycles, energy −1087.9074 eV, root mean square force 0.354 eV/Å.

```
 k-point     2 :      -0.3333    0.3333   -0.5000
  band No.  band energies     occupation
    141       0.7155      2.00000
    142       0.7830      2.00000
    143       0.9448      2.00000
    144       1.0048      2.00000
    145       1.0757      2.00000
    146       1.1187      2.00000
    147       3.2351      0.00000
    148       3.3415      0.00000
    149       3.7534      0.00000
    150       3.9063      0.00000
    151       4.5297      0.00000
    152       4.5765      0.00000
 k-point     3 :       0.0000    0.0000    0.0000
  band No.  band energies     occupation
    141       0.7465      2.00000
    142       0.8319      2.00000
    143       0.9585      2.00000
    144       0.9930      2.00000
    145       1.0967      2.00000
    146       1.1639      2.00000
    147       3.1588      0.00000
    148       3.3805      0.00000
    149       3.7706      0.00000
    150       3.8630      0.00000
    151       4.5714      0.00000
    152       4.5924      0.00000
```

| Pattern | Separation, forward (eV) | Reversed (eV) | Their mean (eV) | Less that at rest (meV) | Valence edge's shift (meV) | Conduction edge's shift (meV) |
| --- | --- | --- | --- | --- | --- | --- |
| 1 | 2.1755 | 2.1822 | 2.1788 | −373.5 | +187.0 | −186.4 |
| 2 | 2.2617 | 2.0948 | 2.1783 | −374.0 | +160.9 | −213.2 |
| 3 | 2.1098 | 2.0401 | 2.0749 | −477.3 | +169.9 | −307.4 |

The mean shift of the gap is −408.3 meV, with a standard error of 34.5 meV over the 3 patterns.

### Wider groups of levels

Displacements also make the edge's levels repel those a little further out. That narrows the gap in the real crystal too, but a supercell holds only a few of those levels, and one that happens to lie close can push far too hard. In a flat band the outermost level is also just that of the site which the displacements favour most. The mean of a wider group, cut off at the widest spacing between 0.15 and 0.35 eV from the edge, has none of these effects among its own levels, real or not, though it keeps those with deeper ones, and may take in other bands that move differently. Its difference from the edge's own shift is counted as an error. In the main supercell the wide groups have 2 and 1 of the valence and conduction levels, whose means lie 2.5809 eV apart at rest.

| Supercell | T (K) | Pattern | Separation, forward (eV) | Reversed (eV) | Their mean less that at rest (meV) |
| --- | --- | --- | --- | --- | --- |
| Main | 0 | 1 | 2.4671 | 2.5465 | −74.1 |
| Main | 0 | 2 | 2.5148 | 2.5243 | −61.3 |
| Main | 0 | 3 | 2.5791 | 2.4389 | −71.9 |
| Main | 150 | 1 | 2.3847 | 2.4244 | −176.3 |
| Main | 150 | 2 | 2.4300 | 2.3575 | −187.1 |
| Main | 150 | 3 | 2.4111 | 2.2687 | −241.0 |
| Main | 300 | 1 | 2.2574 | 2.2359 | −334.2 |
| Main | 300 | 2 | 2.2877 | 2.2072 | −333.4 |
| Main | 300 | 3 | 2.1959 | 2.0616 | −452.1 |

### The amplitudes against DFT's forces

The displaced supercells also test the amplitudes. DFT's forces F do the work W = −F·u against the displacements u, which for harmonic motion is twice the energy E above rest. So 2E − W/2 is the quadratic part of DFT's energy, which should equal the potential's harmonic energy, and W/2 − E is the quartic part.

| T (K) | Pattern | Potential's harmonic energy (eV) | E, mean of the pair (eV) | W, mean of the pair (eV) | Quadratic part (eV) | Quartic part (eV) |
| --- | --- | --- | --- | --- | --- | --- |
| 0 | 1 | 0.236 | 0.261 | 0.523 | 0.260 | 0.001 |
| 0 | 2 | 0.236 | 0.284 | 0.570 | 0.283 | 0.001 |
| 0 | 3 | 0.236 | 0.261 | 0.525 | 0.260 | 0.001 |
| 150 | 1 | 0.717 | 0.839 | 1.728 | 0.813 | 0.025 |
| 150 | 2 | 0.717 | 0.921 | 1.872 | 0.906 | 0.015 |
| 150 | 3 | 0.717 | 0.828 | 1.693 | 0.809 | 0.019 |
| 300 | 1 | 1.377 | 1.662 | 3.510 | 1.569 | 0.093 |
| 300 | 2 | 1.377 | 1.802 | 3.712 | 1.748 | 0.054 |
| 300 | 3 | 1.377 | 1.629 | 3.384 | 1.566 | 0.063 |

The mean work over twice the potential's mean harmonic energy is r = 1.141 at 0 K, r = 1.230 at 150 K and r = 1.284 at 300 K. A ratio above 1, from either part, means that DFT's own amplitudes would be smaller. Their squares, and with them the shift, go as 1/√r at 0 K and nearer to 1/r when warm.

### Along molecular dynamics at 300 K

Harmonic displacements can strain bonds that real motion would keep, both because they run in straight lines and because the potential's modes are laid on DFT's positions, which aren't quite its own. As a check, the main supercell was also run by classical Langevin dynamics in PET-MAD at the static lattice, in steps of 3 fs. Every atom was given a mass of 30 u, which leaves classical averages over positions unchanged. This has the potential's full anharmonicity, and no zero-point motion. The shifts are measured from the potential's own structure at rest, which cancels part of its error in the structure. In DFT that structure lies +0.225 eV from the one used above, with a root mean square force of 0.127 eV/Å, and its levels were:

```
 k-point     3 :       0.0000    0.0000    0.0000
  band No.  band energies     occupation
    141       0.6669      2.00000
    142       0.6831      2.00000
    143       0.7925      2.00000
    144       0.8744      2.00000
    145       0.9025      2.00000
    146       0.9510      2.00000
    147       3.4658      0.00000
    148       3.5959      0.00000
    149       3.8499      0.00000
    150       3.8881      0.00000
    151       4.4763      0.00000
    152       4.5178      0.00000
```

Its gap is 2.5148 eV, −37.5 meV from that of DFT's structure. As above, the valence edge is the mean of 1 and the conduction edge of 1 of its levels, and their separation is 3.4658 − 0.9510 = 2.5148 eV.

Snapshot 1, at 3 ps:

```
 k-point     3 :       0.0000    0.0000    0.0000
  band No.  band energies     occupation
    141       0.7435      2.00000
    142       0.8673      2.00000
    143       0.9511      2.00000
    144       1.0443      2.00000
    145       1.0795      2.00000
    146       1.1351      2.00000
    147       3.1364      0.00000
    148       3.5364      0.00000
    149       3.8668      0.00000
    150       3.9363      0.00000
    151       4.4155      0.00000
    152       4.5261      0.00000
```

Snapshot 2, at 4.2 ps:

```
 k-point     3 :       0.0000    0.0000    0.0000
  band No.  band energies     occupation
    141       0.7975      2.00000
    142       0.8345      2.00000
    143       0.9090      2.00000
    144       0.9831      2.00000
    145       0.9923      2.00000
    146       1.1465      1.99999
    147       3.2894      0.00000
    148       3.4687      0.00000
    149       3.5099      0.00000
    150       3.8603      0.00000
    151       4.2643      0.00000
    152       4.3834      0.00000
```

Snapshot 3, at 5.4 ps:

```
 k-point     3 :       0.0000    0.0000    0.0000
  band No.  band energies     occupation
    141       0.7879      2.00000
    142       0.8439      2.00000
    143       0.8513      2.00000
    144       0.8954      2.00000
    145       1.0491      2.00000
    146       1.0989      2.00000
    147       3.3156      0.00000
    148       3.4835      0.00000
    149       3.7998      0.00000
    150       3.9564      0.00000
    151       4.4444      0.00000
    152       4.5058      0.00000
```

Snapshot 4, at 6.6 ps:

```
 k-point     3 :       0.0000    0.0000    0.0000
  band No.  band energies     occupation
    141       0.7458      2.00000
    142       0.8539      2.00000
    143       0.9022      2.00000
    144       0.9922      2.00000
    145       1.0693      2.00000
    146       1.2785      2.00000
    147       3.2434      0.00000
    148       3.3868      0.00000
    149       3.7559      0.00000
    150       3.9610      0.00000
    151       4.5111      0.00000
    152       4.6824      0.00000
```

Snapshot 5, at 7.8 ps:

```
 k-point     3 :       0.0000    0.0000    0.0000
  band No.  band energies     occupation
    141       0.7752      2.00000
    142       0.8341      2.00000
    143       0.9140      2.00000
    144       0.9706      2.00000
    145       1.0326      2.00000
    146       1.1582      2.00000
    147       3.0228      0.00000
    148       3.4922      0.00000
    149       3.8258      0.00000
    150       3.9687      0.00000
    151       4.3276      0.00000
    152       4.4179      0.00000
```

Snapshot 6, at 9 ps:

```
 k-point     3 :       0.0000    0.0000    0.0000
  band No.  band energies     occupation
    141       0.7916      2.00000
    142       0.8184      2.00000
    143       0.8594      2.00000
    144       0.9107      2.00000
    145       0.9798      2.00000
    146       1.0594      1.99983
    147       3.3090      0.00000
    148       3.5383      0.00000
    149       3.8738      0.00000
    150       3.9211      0.00000
    151       4.3222      0.00000
    152       4.4231      0.00000
```

Snapshot 7, at 10.2 ps:

```
 k-point     3 :       0.0000    0.0000    0.0000
  band No.  band energies     occupation
    141       0.7374      2.00000
    142       0.8193      2.00000
    143       0.8568      2.00000
    144       0.9631      2.00000
    145       0.9890      2.00000
    146       1.1117      2.00000
    147       3.2249      0.00000
    148       3.5396      0.00000
    149       4.0056      0.00000
    150       4.1604      0.00000
    151       4.4723      0.00000
    152       4.4768      0.00000
```

Snapshot 8, at 11.4 ps:

```
 k-point     3 :       0.0000    0.0000    0.0000
  band No.  band energies     occupation
    141       0.7959      2.00000
    142       0.8683      2.00000
    143       0.9468      2.00000
    144       0.9988      2.00000
    145       1.1004      2.00000
    146       1.1544      2.00000
    147       3.1806      0.00000
    148       3.5567      0.00000
    149       3.6884      0.00000
    150       3.7717      0.00000
    151       4.4107      0.00000
    152       4.6572      0.00000
```

| Snapshot | Potential's energy above rest (eV) | DFT's (eV) | Valence edge (eV) | Conduction edge (eV) | Shift of their separation (meV) | The same by the wide groups (meV) |
| --- | --- | --- | --- | --- | --- | --- |
| 1 | 1.780 | 1.908 | 1.1351 | 3.1364 | −513.5 | −510.0 |
| 2 | 1.473 | 1.784 | 1.1465 | 3.2894 | −371.9 | −319.1 |
| 3 | 1.497 | 1.688 | 1.0989 | 3.3156 | −298.1 | −297.5 |
| 4 | 1.378 | 1.503 | 1.2785 | 3.2434 | −549.9 | −469.6 |
| 5 | 1.232 | 1.455 | 1.1582 | 3.0228 | −650.2 | −611.7 |
| 6 | 1.256 | 1.367 | 1.0594 | 3.3090 | −265.2 | −249.7 |
| 7 | 1.035 | 1.130 | 1.1117 | 3.2249 | −401.6 | −364.5 |
| 8 | 1.689 | 1.942 | 1.1544 | 3.1806 | −488.6 | −485.9 |

The mean shift is −442.4 meV, with a standard error of 46.4 meV over the 8 snapshots. The wide groups, of 2 and 1 levels, give −413.5 meV, and that difference, the standard error and the difference between the two gaps at rest make an error bar of 66.3 meV in quadrature. DFT's mean energy above rest is 1.13 times the potential's. In the snapshots the root mean square displacements along one axis are 19.2 pm for In, 25.8 pm for I, 16.2 pm for Ho and 29.9 pm for Ra, and the farthest that any atom lies from its site is 1.38 Å.

### Polar waves longer than the supercell

A periodic supercell holds no wave longer than itself, and so misses the long-range field of those longitudinal optical phonons, which binds a free electron and a free hole. That part is added by Fröhlich's model, to lowest order, over a sphere of wave vectors with the volume of the supercell's zone. Its radius is q = (6π²/1693)^(1/3) = 0.3270 Å⁻¹. A phonon of energy ħω and strength s moves an edge of mass m into the gap by s (e²k/π) [(n + 1) arctan(q/k) + (n/2) ln|(q − k)/(q + k)|], where k = √(2mω/ħ), n is its Bose occupation and e² = 14.400 eV Å. The second term, for absorption, works against the first, so this part need not grow on warming. Its singularity at q = k is rounded off over a tenth of k.

The phonons and strengths are the poles of the inverse of the direction-averaged permittivity, from this structure's Born charges, modes at Γ and electronic permittivity, ε∞ = 3.811. Those three are taken from the calculation of the permittivity and Born charges, by perturbation theory and finite displacements. The strengths add up to 0.1108, which is 1/ε∞ less the inverse of the static permittivity. The bands' curvatures are second differences of VASP's r²SCAN levels in the relaxed structure, at each edge and 0.05 Å⁻¹ to either side of it:

| Inverse mass (1/mₑ) | Along x | Along y | Along z |
| --- | --- | --- | --- |
| Holes | 0.226 | 0.430 | 0.252 |
| Electrons | 1.029 | 1.123 | 0.966 |

The masses are the inverses of these. The formula is averaged over 400 directions d, along each of which the inverse mass is the sum of d²/m over x, y and z.

| Phonon (meV) | Strength s | Hole at 0 K (meV) | Electron at 0 K (meV) | Hole at 150 K (meV) | Electron at 150 K (meV) | Hole at 300 K (meV) | Electron at 300 K (meV) |
| --- | --- | --- | --- | --- | --- | --- | --- |
| 1.36 | 0.0011 | 0.2 | 0.1 | 2.3 | 1.3 | 4.5 | 2.6 |
| 1.72 | 0.0002 | 0.0 | 0.0 | 0.3 | 0.2 | 0.6 | 0.4 |
| 1.89 | 0.0002 | 0.1 | 0.0 | 0.4 | 0.2 | 0.7 | 0.4 |
| 2.29 | 0.0004 | 0.1 | 0.1 | 0.6 | 0.4 | 1.2 | 0.7 |
| 2.38 | 0.0018 | 0.5 | 0.3 | 3.0 | 1.7 | 5.6 | 3.3 |
| 2.75 | 0.0023 | 0.7 | 0.4 | 3.5 | 2.0 | 6.5 | 3.9 |
| 3.10 | 0.0011 | 0.4 | 0.2 | 1.6 | 0.9 | 3.0 | 1.8 |
| 3.23 | 0.0007 | 0.3 | 0.1 | 1.0 | 0.6 | 1.9 | 1.2 |
| 3.36 | 0.0001 | 0.0 | 0.0 | 0.1 | 0.1 | 0.3 | 0.2 |
| 3.49 | 0.0003 | 0.1 | 0.1 | 0.4 | 0.2 | 0.7 | 0.4 |
| 3.56 | 0.0006 | 0.2 | 0.1 | 0.8 | 0.5 | 1.5 | 0.9 |
| 3.67 | 0.0002 | 0.1 | 0.0 | 0.2 | 0.1 | 0.4 | 0.2 |
| 3.87 | 0.0008 | 0.3 | 0.2 | 1.0 | 0.6 | 1.8 | 1.1 |
| 3.94 | 0.0004 | 0.1 | 0.1 | 0.5 | 0.3 | 0.9 | 0.6 |
| 4.13 | 0.0007 | 0.3 | 0.2 | 0.9 | 0.5 | 1.6 | 1.0 |
| 4.32 | 0.0001 | 0.0 | 0.0 | 0.1 | 0.1 | 0.2 | 0.1 |
| 4.45 | 0.0001 | 0.0 | 0.0 | 0.1 | 0.1 | 0.2 | 0.1 |
| 4.66 | 0.0003 | 0.1 | 0.1 | 0.3 | 0.2 | 0.6 | 0.4 |
| 4.85 | 0.0007 | 0.3 | 0.2 | 0.9 | 0.5 | 1.6 | 1.0 |
| 4.91 | 0.0007 | 0.3 | 0.2 | 0.8 | 0.5 | 1.5 | 0.9 |
| 5.11 | 0.0006 | 0.3 | 0.2 | 0.7 | 0.5 | 1.3 | 0.8 |
| 5.24 | 0.0005 | 0.2 | 0.1 | 0.5 | 0.3 | 0.9 | 0.6 |
| 5.37 | 0.0021 | 0.9 | 0.5 | 2.4 | 1.4 | 4.2 | 2.6 |
| 5.79 | 0.0001 | 0.1 | 0.0 | 0.2 | 0.1 | 0.3 | 0.2 |
| 5.86 | 0.0005 | 0.2 | 0.1 | 0.6 | 0.3 | 1.0 | 0.6 |
| 6.00 | 0.0006 | 0.3 | 0.2 | 0.6 | 0.4 | 1.1 | 0.7 |
| 6.03 | 0.0007 | 0.3 | 0.2 | 0.8 | 0.5 | 1.3 | 0.8 |
| 6.25 | 0.0008 | 0.4 | 0.2 | 0.9 | 0.5 | 1.5 | 0.9 |
| 6.32 | 0.0002 | 0.1 | 0.1 | 0.3 | 0.2 | 0.4 | 0.3 |
| 6.63 | 0.0008 | 0.4 | 0.2 | 0.9 | 0.5 | 1.5 | 0.9 |
| 6.69 | 0.0005 | 0.2 | 0.1 | 0.5 | 0.3 | 0.8 | 0.5 |
| 6.89 | 0.0010 | 0.5 | 0.3 | 1.1 | 0.7 | 1.8 | 1.1 |
| 7.00 | 0.0015 | 0.7 | 0.4 | 1.5 | 0.9 | 2.6 | 1.6 |
| 7.26 | 0.0004 | 0.2 | 0.1 | 0.4 | 0.2 | 0.7 | 0.4 |
| 7.32 | 0.0002 | 0.1 | 0.1 | 0.2 | 0.1 | 0.4 | 0.2 |
| 7.60 | 0.0002 | 0.1 | 0.1 | 0.2 | 0.1 | 0.3 | 0.2 |
| 7.89 | 0.0007 | 0.4 | 0.2 | 0.7 | 0.4 | 1.2 | 0.7 |
| 8.03 | 0.0009 | 0.5 | 0.3 | 0.9 | 0.6 | 1.5 | 1.0 |
| 8.52 | 0.0002 | 0.1 | 0.1 | 0.2 | 0.1 | 0.3 | 0.2 |
| 8.75 | 0.0004 | 0.2 | 0.1 | 0.4 | 0.2 | 0.6 | 0.4 |
| 8.85 | 0.0002 | 0.1 | 0.1 | 0.2 | 0.1 | 0.3 | 0.2 |
| 9.18 | 0.0007 | 0.4 | 0.2 | 0.6 | 0.4 | 1.0 | 0.7 |
| 9.34 | 0.0005 | 0.3 | 0.2 | 0.5 | 0.3 | 0.8 | 0.5 |
| 9.52 | 0.0032 | 1.7 | 1.0 | 3.0 | 1.8 | 4.7 | 3.0 |
| 9.95 | 0.0008 | 0.5 | 0.3 | 0.8 | 0.5 | 1.2 | 0.8 |
| 10.15 | 0.0024 | 1.4 | 0.8 | 2.2 | 1.4 | 3.5 | 2.3 |
| 10.27 | 0.0002 | 0.1 | 0.1 | 0.2 | 0.1 | 0.3 | 0.2 |
| 10.37 | 0.0039 | 2.2 | 1.3 | 3.5 | 2.2 | 5.6 | 3.6 |
| 10.57 | 0.0001 | 0.1 | 0.0 | 0.1 | 0.1 | 0.1 | 0.1 |
| 10.89 | 0.0005 | 0.3 | 0.2 | 0.5 | 0.3 | 0.7 | 0.5 |
| 11.16 | 0.0296 | 17.2 | 10.2 | 26.7 | 16.7 | 41.2 | 26.8 |
| 13.23 | 0.0003 | 0.2 | 0.1 | 0.2 | 0.1 | 0.3 | 0.2 |
| 13.77 | 0.0002 | 0.1 | 0.1 | 0.2 | 0.1 | 0.2 | 0.1 |
| 15.36 | 0.0001 | 0.1 | 0.0 | 0.1 | 0.1 | 0.1 | 0.1 |
| 16.34 | 0.0004 | 0.3 | 0.2 | 0.3 | 0.2 | 0.5 | 0.3 |
| 16.62 | 0.0003 | 0.2 | 0.1 | 0.2 | 0.2 | 0.3 | 0.2 |
| 17.77 | 0.0003 | 0.2 | 0.1 | 0.2 | 0.1 | 0.3 | 0.2 |
| 18.06 | 0.0011 | 0.8 | 0.5 | 0.9 | 0.6 | 1.3 | 0.9 |
| 18.49 | 0.0003 | 0.2 | 0.1 | 0.2 | 0.1 | 0.3 | 0.2 |
| 18.61 | 0.0056 | 3.9 | 2.4 | 4.7 | 3.0 | 6.3 | 4.3 |
| 19.08 | 0.0157 | 11.1 | 6.8 | 13.2 | 8.5 | 17.7 | 12.0 |
| 20.26 | 0.0001 | 0.1 | 0.0 | 0.1 | 0.1 | 0.1 | 0.1 |
| 20.31 | 0.0031 | 2.3 | 1.4 | 2.6 | 1.7 | 3.4 | 2.4 |
| 22.31 | 0.0046 | 3.5 | 2.1 | 3.9 | 2.5 | 5.0 | 3.4 |
| 23.30 | 0.0033 | 2.5 | 1.6 | 2.8 | 1.8 | 3.6 | 2.5 |
| 24.77 | 0.0021 | 1.6 | 1.0 | 1.8 | 1.2 | 2.2 | 1.5 |
| 25.46 | 0.0056 | 4.4 | 2.8 | 4.8 | 3.1 | 5.9 | 4.1 |
| Sum | 0.1108 | 65.9 | 39.4 | 107.5 | 67.0 | 166.4 | 107.0 |

Both edges move into the gap, so its shift is minus their sum. A band isn't parabolic over the whole sphere, so the sum is repeated with every mass halved and doubled, and the larger change is its error bar.

| T (K) | Shift of the gap (meV) | With the masses halved | Doubled | Error bar |
| --- | --- | --- | --- | --- |
| 0 | −105.4 | −79.0 | −137.1 | 31.7 |
| 150 | −174.5 | −133.6 | −218.6 | 44.0 |
| 300 | −273.3 | −212.6 | −331.9 | 60.7 |

Fröhlich's coupling constant, the sum of s e²k/2ħω averaged over directions, is 7.50 for holes and 4.00 for electrons with these masses. The carriers' calculation uses its own bands' thermally averaged masses and one effective phonon, so its constants differ.

### Thermal expansion

The expansion hasn't been calculated up to these temperatures, so the shifts are at a fixed lattice.

### Error bars and the sum

The sampling error is the standard error over the patterns. The error from the choice of levels is the difference from the wide groups' mean shifts, of −69.1 meV at 0 K, −201.5 meV at 150 K and −373.3 meV at 300 K. The error from the amplitudes is the shift times |1/√r − 1| at 0 K, and times |1/r − 1| above.

| T (K) | Sampling (meV) | Choice of levels (meV) | Supercell's size, by the wider groups (meV) | Amplitudes (meV) | In quadrature (meV) | DFT's restoring work over the harmonic one |
| --- | --- | --- | --- | --- | --- | --- |
| 0 | 0.2 | 30.3 | not tested | 6.3 | 31.0 | 1.14 |
| 150 | 15.6 | 35.6 | not tested | 44.4 | 59.0 | 1.23 |
| 300 | 34.5 | 35.0 | not tested | 90.3 | 102.8 | 1.28 |

The parts add up as follows, and their bars in quadrature.

| T (K) | In the supercell (meV) | By longer polar waves (meV) | In all (meV) |
| --- | --- | --- | --- |
| 0 | −99 ± 31 | −105 ± 32 | −204 ± 44 |
| 150 | −237 ± 59 | −175 ± 44 | −412 ± 74 |
| 300 | −408 ± 103 | −273 ± 61 | −681 ± 119 |
| 300, by classical dynamics | −442 ± 66 | −273 ± 61 | −715 ± 90 |

Between 150 and 300 K the slope is (−681 − (−412))/150 = −1.793 meV/K. The patterns' own slopes in the supercell are −1.030, −0.999 and −1.395 meV/K, with a standard error of 0.127. The errors from the levels, the size and the amplitudes change between those temperatures by 0.004, 0.000 and 0.306 meV/K, and all four in quadrature give ±0.331 meV/K.

If one phonon of energy E did it all, the supercell's shift would be A coth(E/2kT). A least-squares fit to the three temperatures gives A = −103.5 meV and E = 13.1 meV, and misses by at most 16.3 meV. Fitted one at a time, the patterns give 14.4, 14.6 and 11.1 meV, a standard error of 1.1. Fitted in the same way, the wider groups of levels give 9.8. The supercell's mean phonon has 9.0 meV.

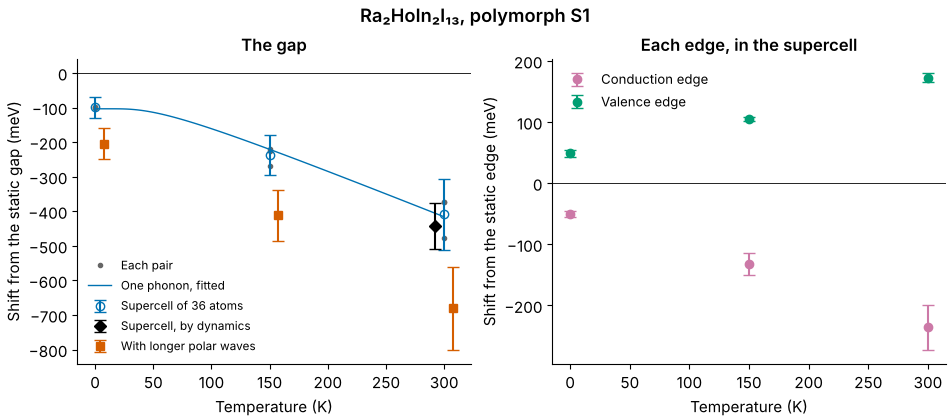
The gap's shift from its value with the atoms at rest, with its error bars (left), and each edge's shift in the main supercell, with its standard error (right). Points of one temperature are set a little apart. The diamond is measured from the potential's own structure at rest.

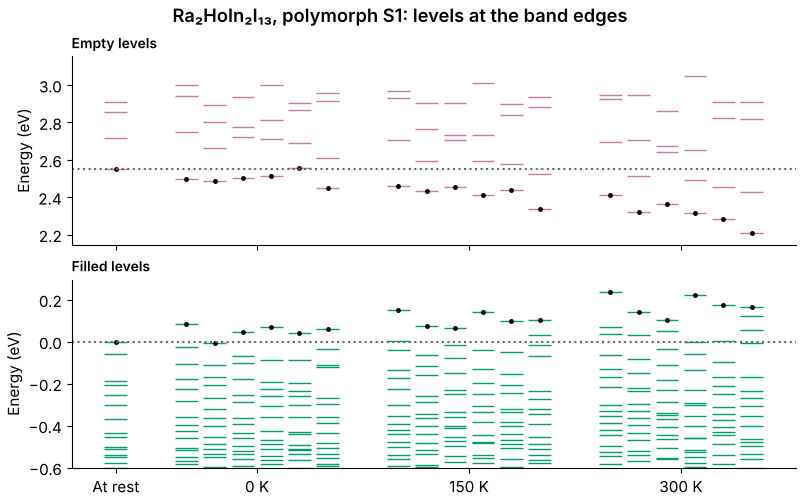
The levels at each band edge's wave vector in the main supercell, at rest and in each displaced arrangement that is used, measured from the highest filled level at rest. Black dots are the means that stand for the edges, and the dotted lines are those at rest.

### Limits

No bar covers the functional's error in the coupling. Self-trapping and spin–orbit coupling are left out. Each edge is followed at one wave vector, and another may pass it.

With spin–orbit coupling this polymorph's edges, and their masses, may not be those followed here, which no bar covers.

The phonons are those of the potential's own structure, whose atoms lie up to 0.24 Å from DFT's.

At 300 K DFT's restoring work is over 1.25 times the harmonic one. The amplitudes' error is then one-sided, towards a smaller shift.

The row by dynamics has 8 snapshots of the potential's anharmonic motion, in which DFT's energy above rest is 1.13 times the potential's and atoms lie up to 1.38 Å from their sites. It is measured from the potential's own structure, whose gap is 2.515 eV and on which DFT's root mean square force is 0.13 eV/Å. Its bar covers that gap's difference from DFT's structure's, sampling and the choice of levels. It lacks the supercell's zero-point motion, so it can't be set against the row at 0 K.

Fröhlich's coupling constant is 7.5 for holes and 4.0 for electrons, from the masses at the very edges and summed over all polar phonons (thermally averaged masses and one effective phonon, as used for mobility, give other values). The longer polar waves are taken only to lowest order, which no bar covers.

The longer polar waves' part is for a free electron and a free hole, and would be smaller for a bound pair. Its bar is from halving and doubling the masses.

Thermal expansion is left out.

Harmonic motion would pass 25 pm at 600 K, so no harmonic displacements were made above 300 K.

Of the two rows at 300 K the harmonic one is the main result, as it has the zero-point motion, and the one by dynamics is a check on it.

### Wall time and hardware

Phonons by finite displacements in PET-MAD, supercells of 36 atoms: 54 s of wall time on 16 virtual x86-64 CPUs (AMD EPYC), loading included
Molecular dynamics in PET-MAD, 36 atoms, 3800 steps: 313 s of wall time on 16 virtual x86-64 CPUs (AMD EPYC), loading included

## Core-level photoemission of Ra2HoIn2I13, polymorph S1

A core electron's binding energy is the cost of taking it out, and has two parts. The first is the depth of its level in the ground state, which follows the electrostatic potential at the atom. The second is the energy that the other electrons gain as they screen the hole. The second's change between crystals can outweigh the first's, so both are calculated. What the hole adds to the depth is E(hole) − E(ground) + the level in that supercell + the images' correction, or in a metal less the Fermi level in place of that correction. Softer PAW files move the zero of all levels, so a supercell's level differs from that in the crystal's own cell.

The depths come from the crystal's own cell, in r²SCAN at a cutoff of 500 eV, on the structure that r²SCAN+rVV10 relaxed. They are repeated in LAK, a meta-GGA of another design, for an error bar. A level includes exchange and correlation, and feels the potential over its own shell, so its shifts differ from shell to shell, and from those of the electrostatic potential at the core. The holes are made one at a time in supercells, in the same functional at 450 eV with the atoms held, and with softer PAW files for the atoms that only screen. They are made on sites that are picked to differ in depth and in neighbours, and each other site takes the screening of the one that is most like it in both.

Every energy with a hole holds a constant of that atom's PAW file, so the sums below aren't binding energies, and only their differences between crystals or sites have meaning. Each crystal's energies are counted from its own valence top, or from its Fermi level if it has no gap. A spectrometer counts from the Fermi level, whose place in a gap depends on the sample, so a measurement would shift all of one insulator's lines together, and their spacings are the safer test. Spin–orbit partners, multiplets and satellites aren't calculated.

Polymorph S1 has the space group P1 and 36 atoms in its cell. Within 0.1 Å S1 has the symmetry Cc, so small splittings between sites which that makes alike may be left over from the relaxation. The 4f shell of Ho is frozen in the core, without spin.

For reference, InI3, RaI2 and HoI3 are relaxed in the same way and put through the same calculation. They made up the lowest mixture of competing phases at 0 K in the learned potential of the structure search. DFT may favour another mixture, so a sample that split could hold other phases, with other spectra.

### Ra2HoIn2I13, polymorph S1

Within 0.02 Å its space group is P1, and its cell of 36 atoms has these vectors in Å, which fix x, y and z: a₁ = (11.3407, 0.0050, -0.0387); a₂ = (-5.0357, 10.1618, 0.0175); a₃ = (-0.6949, -6.5965, 14.6906). Each atom's number in VASP's tables for this cell (a supercell has its own), its site and its fractional coordinates are:

(This output is printed above, under “Field gradients at the nuclei of Ra2HoIn2I13, polymorph S1”.)

(This table is printed above, under “Field gradients at the nuclei of Ra2HoIn2I13, polymorph S1”.)

The ground state in r²SCAN, on a 3×3×2 mesh, where the highest filled level is at 0.9581 and the lowest empty one at 3.5235 eV. Its core levels, by atom, are:

```
       N       E                     dE             d eps       ncg     rms          rms(c)
DAV:  12    -0.109978596864E+04   -0.35582E-05   -0.23731E-05  3120   0.654E-02
   1 F= -.10997860E+04 E0= -.10997860E+04  d E =-.580290E-19

the core state eigenenergies are
   1-  1s -27857.9991  2s  -4191.2977  2p  -3767.4606  3s   -801.8113  3p   -661.7860
       3d   -444.4277  4s   -121.4876  4p    -79.2799
   2-  1s -27857.8099  2s  -4191.1059  2p  -3767.2690  3s   -801.6190  3p   -661.5937
       3d   -444.2353  4s   -121.2946  4p    -79.0868
   3-  1s -27857.9867  2s  -4191.2856  2p  -3767.4484  3s   -801.7994  3p   -661.7741
       3d   -444.4158  4s   -121.4760  4p    -79.2683
   4-  1s -27857.8267  2s  -4191.1229  2p  -3767.2859  3s   -801.6358  3p   -661.6105
       3d   -444.2521  4s   -121.3112  4p    -79.1034
   5-  1s -33096.3809  2s  -5134.6992  2p  -4614.3507  3s  -1042.2103  3p   -872.4022
       3d   -618.3199  4s   -182.0996  4p   -128.3209  4d    -49.2600
   6-  1s -33095.7173  2s  -5134.0458  2p  -4613.6959  3s  -1041.5705  3p   -871.7624
       3d   -617.6790  4s   -181.4818  4p   -127.7053  4d    -48.6521
   7-  1s -33095.9928  2s  -5134.3219  2p  -4613.9719  3s  -1041.8472  3p   -872.0390
       3d   -617.9556  4s   -181.7591  4p   -127.9826  4d    -48.9294
   8-  1s -33096.1414  2s  -5134.4708  2p  -4614.1208  3s  -1041.9973  3p   -872.1892
       3d   -618.1056  4s   -181.9118  4p   -128.1356  4d    -49.0833
   9-  1s -33096.1820  2s  -5134.5120  2p  -4614.1619  3s  -1042.0392  3p   -872.2310
       3d   -618.1474  4s   -181.9547  4p   -128.1786  4d    -49.1266
  10-  1s -33096.4062  2s  -5134.7259  2p  -4614.3772  3s  -1042.2402  3p   -872.4321
       3d   -618.3495  4s   -182.1356  4p   -128.3576  4d    -49.2984
  11-  1s -33096.3666  2s  -5134.6857  2p  -4614.3370  3s  -1042.1979  3p   -872.3898
       3d   -618.3074  4s   -182.0891  4p   -128.3106  4d    -49.2503
  12-  1s -33096.3830  2s  -5134.7026  2p  -4614.3539  3s  -1042.2168  3p   -872.4087
       3d   -618.3260  4s   -182.1119  4p   -128.3339  4d    -49.2746
  13-  1s -33096.0243  2s  -5134.3414  2p  -4613.9930  3s  -1041.8513  3p   -872.0432
       3d   -617.9610  4s   -181.7391  4p   -127.9603  4d    -48.8985
  14-  1s -33096.0426  2s  -5134.3722  2p  -4614.0221  3s  -1041.8992  3p   -872.0910
       3d   -618.0074  4s   -181.8145  4p   -128.0384  4d    -48.9862
  15-  1s -33096.6739  2s  -5135.0007  2p  -4614.6510  3s  -1042.5253  3p   -872.7172
       3d   -618.6336  4s   -182.4375  4p   -128.6611  4d    -49.6071
  16-  1s -33096.4243  2s  -5134.7434  2p  -4614.3948  3s  -1042.2562  3p   -872.4481
       3d   -618.3656  4s   -182.1486  4p   -128.3703  4d    -49.3103
  17-  1s -33096.5081  2s  -5134.8338  2p  -4614.4843  3s  -1042.3556  3p   -872.5475
       3d   -618.4643  4s   -182.2628  4p   -128.4860  4d    -49.4309
  18-  1s -33096.3642  2s  -5134.6825  2p  -4614.3340  3s  -1042.1933  3p   -872.3853
       3d   -618.3030  4s   -182.0823  4p   -128.3035  4d    -49.2424
  19-  1s -33095.9257  2s  -5134.2547  2p  -4613.9048  3s  -1041.7799  3p   -871.9717
       3d   -617.8883  4s   -181.6915  4p   -127.9150  4d    -48.8618
  20-  1s -33095.7594  2s  -5134.0878  2p  -4613.7379  3s  -1041.6123  3p   -871.8042
       3d   -617.7208  4s   -181.5233  4p   -127.7468  4d    -48.6935
  21-  1s -33096.1226  2s  -5134.4521  2p  -4614.1020  3s  -1041.9787  3p   -872.1705
       3d   -618.0869  4s   -181.8934  4p   -128.1172  4d    -49.0649
  22-  1s -33096.1910  2s  -5134.5216  2p  -4614.1714  3s  -1042.0495  3p   -872.2414
       3d   -618.1577  4s   -181.9664  4p   -128.1905  4d    -49.1389
  23-  1s -33096.5720  2s  -5134.8884  2p  -4614.5401  3s  -1042.3970  3p   -872.5889
       3d   -618.5069  4s   -182.2823  4p   -128.5032  4d    -49.4408
  24-  1s -33096.3774  2s  -5134.6964  2p  -4614.3477  3s  -1042.2083  3p   -872.4002
       3d   -618.3179  4s   -182.0990  4p   -128.3204  4d    -49.2600
  25-  1s -33096.5724  2s  -5134.8892  2p  -4614.5409  3s  -1042.3983  3p   -872.5903
       3d   -618.5082  4s   -182.2844  4p   -128.5054  4d    -49.4432
  26-  1s -33096.0361  2s  -5134.3530  2p  -4614.0046  3s  -1041.8627  3p   -872.0546
       3d   -617.9724  4s   -181.7501  4p   -127.9712  4d    -48.9093
  27-  1s -33096.0083  2s  -5134.3381  2p  -4613.9880  3s  -1041.8652  3p   -872.0571
       3d   -617.9734  4s   -181.7808  4p   -128.0048  4d    -48.9527
  28-  1s -33096.6865  2s  -5135.0134  2p  -4614.6637  3s  -1042.5383  3p   -872.7302
       3d   -618.6466  4s   -182.4509  4p   -128.6746  4d    -49.6208
  29-  1s -33096.4318  2s  -5134.7506  2p  -4614.4020  3s  -1042.2628  3p   -872.4548
       3d   -618.3724  4s   -182.1545  4p   -128.3761  4d    -49.3159
  30-  1s -33096.5339  2s  -5134.8604  2p  -4614.5107  3s  -1042.3832  3p   -872.5750
       3d   -618.4917  4s   -182.2920  4p   -128.5153  4d    -49.4607
  31-  1s -55650.8445  2s  -9344.9835  2p  -8286.5102  3s  -2104.1276  3p  -1779.4410
       3d  -1368.4566  4s   -425.4289  4p   -317.6669  4d   -171.5814  4f    -10.8468
       5s    -51.9162
  32-  1s -55650.8415  2s  -9344.9804  2p  -8286.5071  3s  -2104.1242  3p  -1779.4377
       3d  -1368.4533  4s   -425.4252  4p   -317.6632  4d   -171.5776  4f    -10.8427
       5s    -51.9115
  33-  1s-104423.6659  2s -19234.2658  2p -16209.1297  3s  -4790.2453  3p  -3938.6520
       3d  -3152.8091  4s  -1184.8937  4p   -905.0897  4d   -606.6819  4f   -284.5505
       5s   -245.5645  5p   -161.6695  5d    -69.2194
  34-  1s-104423.4364  2s -19234.0373  2p -16208.9011  3s  -4790.0192  3p  -3938.4259
       3d  -3152.5828  4s  -1184.6712  4p   -904.8675  4d   -606.4601  4f   -284.3288
       5s   -245.3484  5p   -161.4550  5d    -69.0078
  35-  1s-104423.5409  2s -19234.1414  2p -16209.0052  3s  -4790.1221  3p  -3938.5288
       3d  -3152.6859  4s  -1184.7723  4p   -904.9685  4d   -606.5609  4f   -284.4296
       5s   -245.4464  5p   -161.5522  5d    -69.1037
  36-  1s-104423.5701  2s -19234.1703  2p -16209.0341  3s  -4790.1508  3p  -3938.5575
       3d  -3152.7146  4s  -1184.8008  4p   -904.9969  4d   -606.5893  4f   -284.4580
       5s   -245.4744  5p   -161.5801  5d    -69.1312
```

The ground state in LAK, on a 3×3×2 mesh, where the highest filled level is at 1.1075 and the lowest empty one at 3.8855 eV. Its core levels, by atom, are:

```
       N       E                     dE             d eps       ncg     rms          rms(c)
DAV:  20     0.127362173970E+04    0.66909E-05   -0.91142E-06  2832   0.566E-02
   1 F= 0.12736217E+04 E0= 0.12736217E+04  d E =-.551382E-31

the core state eigenenergies are
   1-  1s -27879.6484  2s  -4203.0913  2p  -3780.3395  3s   -806.3250  3p   -666.3688
       3d   -449.4065  4s   -123.3022  4p    -80.9939
   2-  1s -27879.4654  2s  -4202.9057  2p  -3780.1541  3s   -806.1383  3p   -666.1821
       3d   -449.2198  4s   -123.1135  4p    -80.8050
   3-  1s -27879.6364  2s  -4203.0796  2p  -3780.3278  3s   -806.3136  3p   -666.3573
       3d   -449.3950  4s   -123.2910  4p    -80.9829
   4-  1s -27879.4817  2s  -4202.9222  2p  -3780.1706  3s   -806.1548  3p   -666.1986
       3d   -449.2363  4s   -123.1300  4p    -80.8215
   5-  1s -33120.6786  2s  -5148.3606  2p  -4629.1925  3s  -1047.6197  3p   -877.9832
       3d   -624.5938  4s   -184.7683  4p   -130.8900  4d    -51.3377
   6-  1s -33120.0400  2s  -5147.7297  2p  -4628.5606  3s  -1046.9988  3p   -877.3623
       3d   -623.9721  4s   -184.1637  4p   -130.2865  4d    -50.7402
   7-  1s -33120.2807  2s  -5147.9725  2p  -4628.8031  3s  -1047.2442  3p   -877.6076
       3d   -624.2173  4s   -184.4133  4p   -130.5364  4d    -50.9914
   8-  1s -33120.4209  2s  -5148.1131  2p  -4628.9436  3s  -1047.3864  3p   -877.7499
       3d   -624.3593  4s   -184.5587  4p   -130.6822  4d    -51.1383
   9-  1s -33120.4639  2s  -5148.1565  2p  -4628.9870  3s  -1047.4302  3p   -877.7937
       3d   -624.4031  4s   -184.6031  4p   -130.7267  4d    -51.1829
  10-  1s -33120.6756  2s  -5148.3600  2p  -4629.1915  3s  -1047.6236  3p   -877.9870
       3d   -624.5971  4s   -184.7805  4p   -130.9032  4d    -51.3535
  11-  1s -33120.6650  2s  -5148.3478  2p  -4629.1795  3s  -1047.6080  3p   -877.9714
       3d   -624.5820  4s   -184.7584  4p   -130.8803  4d    -51.3285
  12-  1s -33120.6526  2s  -5148.3369  2p  -4629.1684  3s  -1047.6004  3p   -877.9638
       3d   -624.5740  4s   -184.7571  4p   -130.8798  4d    -51.3300
  13-  1s -33120.3108  2s  -5147.9920  2p  -4628.8239  3s  -1047.2503  3p   -877.6138
       3d   -624.2244  4s   -184.3980  4p   -130.5198  4d    -50.9668
  14-  1s -33120.3321  2s  -5148.0245  2p  -4628.8550  3s  -1047.2981  3p   -877.6615
       3d   -624.2710  4s   -184.4709  4p   -130.5945  4d    -51.0508
  15-  1s -33120.9421  2s  -5148.6341  2p  -4629.4646  3s  -1047.9089  3p   -878.2723
       3d   -624.8815  4s   -185.0846  4p   -131.2088  4d    -51.6649
  16-  1s -33120.7178  2s  -5148.4008  2p  -4629.2325  3s  -1047.6617  3p   -878.0252
       3d   -624.6356  4s   -184.8138  4p   -130.9359  4d    -51.3847
  17-  1s -33120.7886  2s  -5148.4788  2p  -4629.3095  3s  -1047.7496  3p   -878.1130
       3d   -624.7226  4s   -184.9183  4p   -131.0419  4d    -51.4966
  18-  1s -33120.6679  2s  -5148.3496  2p  -4629.1815  3s  -1047.6080  3p   -877.9715
       3d   -624.5822  4s   -184.7555  4p   -130.8771  4d    -51.3244
  19-  1s -33120.2125  2s  -5147.9043  2p  -4628.7349  3s  -1047.1760  3p   -877.5395
       3d   -624.1492  4s   -184.3452  4p   -130.4683  4d    -50.9234
  20-  1s -33120.0839  2s  -5147.7734  2p  -4628.6043  3s  -1047.0421  3p   -877.4056
       3d   -624.0155  4s   -184.2064  4p   -130.3292  4d    -50.7827
  21-  1s -33120.4019  2s  -5148.0942  2p  -4628.9247  3s  -1047.3676  3p   -877.7311
       3d   -624.3405  4s   -184.5401  4p   -130.6636  4d    -51.1198
  22-  1s -33120.4730  2s  -5148.1661  2p  -4628.9965  3s  -1047.4405  3p   -877.8040
       3d   -624.4134  4s   -184.6147  4p   -130.7384  4d    -51.1950
  23-  1s -33120.8680  2s  -5148.5485  2p  -4629.3805  3s  -1047.8056  3p   -878.1691
       3d   -624.7798  4s   -184.9509  4p   -131.0723  4d    -51.5187
  24-  1s -33120.6787  2s  -5148.3611  2p  -4629.1929  3s  -1047.6207  3p   -877.9842
       3d   -624.5948  4s   -184.7702  4p   -130.8920  4d    -51.3400
  25-  1s -33120.8679  2s  -5148.5487  2p  -4629.3807  3s  -1047.8062  3p   -878.1697
       3d   -624.7804  4s   -184.9521  4p   -131.0736  4d    -51.5202
  26-  1s -33120.3236  2s  -5148.0045  2p  -4628.8365  3s  -1047.2625  3p   -877.6260
       3d   -624.2367  4s   -184.4097  4p   -130.5314  4d    -50.9783
  27-  1s -33120.2984  2s  -5147.9910  2p  -4628.8215  3s  -1047.2648  3p   -877.6282
       3d   -624.2376  4s   -184.4379  4p   -130.5615  4d    -51.0179
  28-  1s -33120.9549  2s  -5148.6471  2p  -4629.4775  3s  -1047.9221  3p   -878.2856
       3d   -624.8947  4s   -185.0984  4p   -131.2226  4d    -51.6788
  29-  1s -33120.7263  2s  -5148.4090  2p  -4629.2407  3s  -1047.6693  3p   -878.0328
       3d   -624.6432  4s   -184.8204  4p   -130.9424  4d    -51.3910
  30-  1s -33120.8141  2s  -5148.5050  2p  -4629.3357  3s  -1047.7767  3p   -878.1402
       3d   -624.7497  4s   -184.9469  4p   -131.0706  4d    -51.5259
  31-  1s -55681.1712  2s  -9362.9105  2p  -8306.0007  3s  -2111.5408  3p  -1787.2440
       3d  -1377.5026  4s   -429.1027  4p   -321.3044  4d   -175.0255  4f    -13.0006
       5s    -52.4872
  32-  1s -55681.1672  2s  -9362.9063  2p  -8305.9965  3s  -2111.5364  3p  -1787.2396
       3d  -1377.4982  4s   -429.0978  4p   -321.2994  4d   -175.0205  4f    -12.9952
       5s    -52.4811
  33-  1s-104459.7279  2s -19259.0413  2p -16236.7143  3s  -4802.1349  3p  -3951.2797
       3d  -3166.7720  4s  -1190.7604  4p   -910.8691  4d   -612.6735  4f   -290.2997
       5s   -248.3715  5p   -164.1674  5d    -71.3009
  34-  1s-104459.4976  2s -19258.8124  2p -16236.4853  3s  -4801.9087  3p  -3951.0536
       3d  -3166.5456  4s  -1190.5383  4p   -910.6475  4d   -612.4522  4f   -290.0785
       5s   -248.1569  5p   -163.9545  5d    -71.0908
  35-  1s-104459.6023  2s -19258.9165  2p -16236.5894  3s  -4802.0114  3p  -3951.1563
       3d  -3166.6484  4s  -1190.6389  4p   -910.7478  4d   -612.5523  4f   -290.1786
       5s   -248.2535  5p   -164.0502  5d    -71.1851
  36-  1s-104459.6298  2s -19258.9439  2p -16236.6168  3s  -4802.0388  3p  -3951.1836
       3d  -3166.6758  4s  -1190.6662  4p   -910.7751  4d   -612.5796  4f   -290.2059
       5s   -248.2809  5p   -164.0775  5d    -71.2123
```

A level's depth is the highest filled level less its own energy:

| Site | Shell | Depth in r²SCAN (eV) | Depth in LAK (eV) |
| --- | --- | --- | --- |
| In1 | 3d | 445.386 | 450.514 |
| In2 | 3d | 445.193 | 450.327 |
| In3 | 3d | 445.374 | 450.502 |
| In4 | 3d | 445.210 | 450.344 |
| I1 | 3d | 619.278 | 625.701 |
| I2 | 3d | 618.637 | 625.080 |
| I3 | 3d | 618.914 | 625.325 |
| I4 | 3d | 619.064 | 625.467 |
| I5 | 3d | 619.105 | 625.511 |
| I6 | 3d | 619.308 | 625.705 |
| I7 | 3d | 619.265 | 625.689 |
| I8 | 3d | 619.284 | 625.681 |
| I9 | 3d | 618.919 | 625.332 |
| I10 | 3d | 618.965 | 625.378 |
| I11 | 3d | 619.592 | 625.989 |
| I12 | 3d | 619.324 | 625.743 |
| I13 | 3d | 619.422 | 625.830 |
| I14 | 3d | 619.261 | 625.690 |
| I15 | 3d | 618.846 | 625.257 |
| I16 | 3d | 618.679 | 625.123 |
| I17 | 3d | 619.045 | 625.448 |
| I18 | 3d | 619.116 | 625.521 |
| I19 | 3d | 619.465 | 625.887 |
| I20 | 3d | 619.276 | 625.702 |
| I21 | 3d | 619.466 | 625.888 |
| I22 | 3d | 618.930 | 625.344 |
| I23 | 3d | 618.931 | 625.345 |
| I24 | 3d | 619.605 | 626.002 |
| I25 | 3d | 619.330 | 625.751 |
| I26 | 3d | 619.450 | 625.857 |
| Ho1 | 3d | 1369.415 | 1378.610 |
| Ho2 | 3d | 1369.411 | 1378.606 |
| Ra1 | 4f | 285.509 | 291.407 |
| Ra2 | 4f | 285.287 | 291.186 |
| Ra3 | 4f | 285.388 | 291.286 |
| Ra4 | 4f | 285.416 | 291.313 |

Its holes are made in a supercell of 72 atoms, in which a hole's images lie at least 12.0 Å away. The electron leaves the cell, whose charge a uniform background cancels.

The charge's images are screened by the electrons' permittivity, which r²SCAN gives, for independent particles and at zero frequency, as:

```
  frequency dependent      REAL DIELECTRIC FUNCTION (independent particle, no local field effects) density-density
     E(ev)        X           Y           Z
  ------------------------------------------------
    0.000000    4.135669    4.209970    4.175631
```

Only the diagonal is shown and used.

With it, Ewald's sum for a point charge in this supercell gives 0.313 eV, which the images have taken off the hole's energy and is added back.

A hole in In1's 3d shell, on a 2×1×1 mesh. The settings with the hole are below, and then the last cycles without it and with it.

```
ENCUT = 450
LREAL = Auto
NBANDS = 268
ISMEAR = 0
SIGMA = 0.03
NELECT = 514.0
METAGGA = R2SCAN
ICORELEVEL = 2
CLNT = 1
CLN = 3
CLL = 2
CLZ = 1

       N       E                     dE             d eps       ncg     rms          rms(c)
DAV:   7    -0.219921782482E+04   -0.17254E-03   -0.16585E-03  1768   0.993E-02    0.291E-01
DAV:   8    -0.219921782474E+04    0.80887E-07   -0.18483E-04   656   0.697E-02
   1 F= -.21992178E+04 E0= -.21992178E+04  d E =-.108383E-12
the core state eigenenergies are
   1-  1s -27857.9842  2s  -4191.2859  2p  -3767.4481  3s   -801.8098  3p   -661.7845
       3d   -444.4251  4s   -121.5014  4p    -79.2950

       N       E                     dE             d eps       ncg     rms          rms(c)
DAV:  23    -0.241878269612E+04   -0.19880E-03   -0.23046E-03  1464   0.111E-01    0.984E-01
DAV:  24    -0.241878267541E+04    0.20711E-04   -0.72874E-05   608   0.786E-02
   1 F= -.24187827E+04 E0= -.24187827E+04  d E =-.316603E-12
```

VASP's list of core levels for the supercell without the hole has it at -444.4251 eV. So the hole adds (-2418.783) − (-2199.218) + (-444.425) + 0.313 = -663.677 eV to the level's depth.

A hole in In2's 3d shell, on a 2×1×1 mesh. The settings with the hole are below, and then the last cycles without it and with it.

```
ENCUT = 450
LREAL = Auto
NBANDS = 268
ISMEAR = 0
SIGMA = 0.03
NELECT = 514.0
METAGGA = R2SCAN
ICORELEVEL = 2
CLNT = 1
CLN = 3
CLL = 2
CLZ = 1

       N       E                     dE             d eps       ncg     rms          rms(c)
DAV:   4    -0.219921727435E+04   -0.47303E-05   -0.39675E-05   608   0.607E-02    0.296E-02
DAV:   5    -0.219921727539E+04   -0.10455E-05   -0.33074E-05   608   0.693E-02
   1 F= -.21992173E+04 E0= -.21992173E+04  d E =-.146741E-12
the core state eigenenergies are
   1-  1s -27857.8014  2s  -4191.1001  2p  -3767.2625  3s   -801.6219  3p   -661.5965
       3d   -444.2372  4s   -121.3103  4p    -79.1036

       N       E                     dE             d eps       ncg     rms          rms(c)
DAV:  22    -0.241891617084E+04    0.63528E-04   -0.87533E-04  1464   0.718E-02    0.793E-01
DAV:  23    -0.241891619135E+04   -0.20508E-04   -0.60348E-05   608   0.475E-02
   1 F= -.24189162E+04 E0= -.24189162E+04  d E =-.849627E-22
```

VASP's list of core levels for the supercell without the hole has it at -444.2372 eV. So the hole adds (-2418.916) − (-2199.217) + (-444.237) + 0.313 = -663.623 eV to the level's depth.

A hole in I2's 3d shell, on a 2×1×1 mesh. The settings with the hole are below, and then the last cycles without it and with it.

```
ENCUT = 450
LREAL = Auto
NBANDS = 263
ISMEAR = 0
SIGMA = 0.03
METAGGA = R2SCAN
ICORELEVEL = 2
CLNT = 2
CLN = 3
CLL = 2
CLZ = 1
NELECT = 504.0

       N       E                     dE             d eps       ncg     rms          rms(c)
DAV:   6    -0.219920173289E+04    0.33009E-03   -0.27997E-03  1544   0.100E-01    0.367E-01
DAV:   7    -0.219920169301E+04    0.39876E-04   -0.51968E-04  1096   0.576E-02
   1 F= -.21992017E+04 E0= -.21992017E+04  d E =-.452064E-11
the core state eigenenergies are
   9-  1s -33095.7387  2s  -5134.0670  2p  -4613.7172  3s  -1041.5915  3p   -871.7833
       3d   -617.7000  4s   -181.5023  4p   -127.7258  4d    -48.6724

       N       E                     dE             d eps       ncg     rms          rms(c)
DAV:  19    -0.218235161697E+04    0.74313E-04   -0.11077E-03  1416   0.688E-02    0.490E-01
DAV:  20    -0.218235159047E+04    0.26500E-04   -0.67976E-05   640   0.299E-02
   1 F= -.21823516E+04 E0= -.21823516E+04  d E =-.118982E-15
```

VASP's list of core levels for the supercell without the hole has it at -617.7000 eV. So the hole adds (-2182.352) − (-2199.202) + (-617.700) + 0.313 = -600.537 eV to the level's depth.

A hole in I7's 3d shell, on a 2×1×1 mesh. The settings with the hole are below, and then the last cycles without it and with it.

```
ENCUT = 450
LREAL = Auto
NBANDS = 263
ISMEAR = 0
SIGMA = 0.03
METAGGA = R2SCAN
ICORELEVEL = 2
CLNT = 2
CLN = 3
CLL = 2
CLZ = 1
NELECT = 504.0

       N       E                     dE             d eps       ncg     rms          rms(c)
DAV:   7    -0.219920169182E+04    0.76276E-04   -0.58404E-04  1152   0.619E-02    0.139E-01
DAV:   8    -0.219920167296E+04    0.18860E-04   -0.34859E-04   880   0.470E-02
   1 F= -.21992017E+04 E0= -.21992017E+04  d E =-.115307E-27
the core state eigenenergies are
   9-  1s -33096.3798  2s  -5134.6999  2p  -4614.3512  3s  -1042.2131  3p   -872.4051
       3d   -618.3226  4s   -182.1061  4p   -128.3278  4d    -49.2680

       N       E                     dE             d eps       ncg     rms          rms(c)
DAV:  23    -0.218187873827E+04    0.95089E-04   -0.13049E-03  1544   0.689E-02    0.118E-01
DAV:  24    -0.218187875865E+04   -0.20382E-04   -0.31618E-04   904   0.351E-02
   1 F= -.21818788E+04 E0= -.21818788E+04  d E =-.144947E-19
```

VASP's list of core levels for the supercell without the hole has it at -618.3226 eV. So the hole adds (-2181.879) − (-2199.202) + (-618.323) + 0.313 = -600.686 eV to the level's depth.

A hole in I9's 3d shell, on a 2×1×1 mesh. The settings with the hole are below, and then the last cycles without it and with it.

```
ENCUT = 450
LREAL = Auto
NBANDS = 263
ISMEAR = 0
SIGMA = 0.03
METAGGA = R2SCAN
ICORELEVEL = 2
CLNT = 2
CLN = 3
CLL = 2
CLZ = 1
NELECT = 504.0

       N       E                     dE             d eps       ncg     rms          rms(c)
DAV:   6    -0.219920166849E+04    0.31768E-03   -0.29565E-03  1560   0.102E-01    0.355E-01
DAV:   7    -0.219920160418E+04    0.64311E-04   -0.59506E-04  1160   0.612E-02
   1 F= -.21992016E+04 E0= -.21992016E+04  d E =-.767893E-11
the core state eigenenergies are
   9-  1s -33096.0371  2s  -5134.3554  2p  -4614.0069  3s  -1041.8664  3p   -872.0584
       3d   -617.9761  4s   -181.7561  4p   -127.9776  4d    -48.9165

       N       E                     dE             d eps       ncg     rms          rms(c)
DAV:  23    -0.218225050985E+04    0.18475E-03   -0.23387E-03  1368   0.880E-02    0.234E-01
DAV:  24    -0.218225057786E+04   -0.68011E-04   -0.67501E-04  1288   0.501E-02
   1 F= -.21822506E+04 E0= -.21822506E+04  d E =-.740304E-16
```

VASP's list of core levels for the supercell without the hole has it at -617.9761 eV. So the hole adds (-2182.251) − (-2199.202) + (-617.976) + 0.313 = -600.712 eV to the level's depth.

A hole in I18's 3d shell, on a 2×1×1 mesh. The settings with the hole are below, and then the last cycles without it and with it.

```
ENCUT = 450
LREAL = Auto
NBANDS = 263
ISMEAR = 0
SIGMA = 0.03
METAGGA = R2SCAN
ICORELEVEL = 2
CLNT = 2
CLN = 3
CLL = 2
CLZ = 1
NELECT = 504.0

       N       E                     dE             d eps       ncg     rms          rms(c)
DAV:   6    -0.219920141625E+04    0.32451E-03   -0.29199E-03  1544   0.103E-01    0.362E-01
DAV:   7    -0.219920135268E+04    0.63570E-04   -0.58775E-04  1152   0.612E-02
   1 F= -.21992014E+04 E0= -.21992014E+04  d E =-.609456E-30
the core state eigenenergies are
   9-  1s -33096.2109  2s  -5134.5411  2p  -4614.1910  3s  -1042.0687  3p   -872.2605
       3d   -618.1769  4s   -181.9848  4p   -128.2088  4d    -49.1569

       N       E                     dE             d eps       ncg     rms          rms(c)
DAV:  19    -0.218194960688E+04    0.16296E-03   -0.71168E-04  1264   0.697E-02    0.735E-01
DAV:  20    -0.218194958059E+04    0.26283E-04   -0.72844E-05   624   0.320E-02
   1 F= -.21819496E+04 E0= -.21819496E+04  d E =-.204048E-19
```

VASP's list of core levels for the supercell without the hole has it at -618.1769 eV. So the hole adds (-2181.950) − (-2199.201) + (-618.177) + 0.313 = -600.612 eV to the level's depth.

A hole in I24's 3d shell, on a 2×1×1 mesh. The settings with the hole are below, and then the last cycles without it and with it.

```
ENCUT = 450
LREAL = Auto
NBANDS = 263
ISMEAR = 0
SIGMA = 0.03
METAGGA = R2SCAN
ICORELEVEL = 2
CLNT = 2
CLN = 3
CLL = 2
CLZ = 1
NELECT = 504.0

       N       E                     dE             d eps       ncg     rms          rms(c)
DAV:   6    -0.219920240064E+04    0.31373E-03   -0.29759E-03  1560   0.105E-01    0.372E-01
DAV:   7    -0.219920233649E+04    0.64146E-04   -0.57373E-04  1120   0.613E-02
   1 F= -.21992023E+04 E0= -.21992023E+04  d E =-.113053E-10
the core state eigenenergies are
   9-  1s -33096.6795  2s  -5135.0087  2p  -4614.6587  3s  -1042.5364  3p   -872.7283
       3d   -618.6445  4s   -182.4539  4p   -128.6782  4d    -49.6259

       N       E                     dE             d eps       ncg     rms          rms(c)
DAV:  20    -0.218158465327E+04   -0.90699E-03   -0.10987E-02  1320   0.161E-01    0.304E-01
DAV:  21    -0.218158470454E+04   -0.51277E-04   -0.49878E-04  1000   0.635E-02
   1 F= -.21815847E+04 E0= -.21815847E+04  d E =-.323391E-20
```

VASP's list of core levels for the supercell without the hole has it at -618.6445 eV. So the hole adds (-2181.585) − (-2199.202) + (-618.644) + 0.313 = -600.713 eV to the level's depth.

A hole in I26's 3d shell, on a 2×1×1 mesh. The settings with the hole are below, and then the last cycles without it and with it.

```
ENCUT = 450
LREAL = Auto
NBANDS = 263
ISMEAR = 0
SIGMA = 0.03
METAGGA = R2SCAN
ICORELEVEL = 2
CLNT = 2
CLN = 3
CLL = 2
CLZ = 1
NELECT = 504.0

       N       E                     dE             d eps       ncg     rms          rms(c)
DAV:   6    -0.219920197583E+04    0.34083E-03   -0.27388E-03  1536   0.100E-01    0.381E-01
DAV:   7    -0.219920192266E+04    0.53172E-04   -0.58210E-04  1160   0.600E-02
   1 F= -.21992019E+04 E0= -.21992019E+04  d E =-.578772E-30
the core state eigenenergies are
   9-  1s -33096.5496  2s  -5134.8769  2p  -4614.5272  3s  -1042.4006  3p   -872.5925
       3d   -618.5091  4s   -182.3110  4p   -128.5345  4d    -49.4805

       N       E                     dE             d eps       ncg     rms          rms(c)
DAV:  19    -0.218167794898E+04    0.55395E-04   -0.21013E-03  1472   0.829E-02    0.517E-01
DAV:  20    -0.218167792198E+04    0.27005E-04   -0.12623E-04   648   0.349E-02
   1 F= -.21816779E+04 E0= -.21816779E+04  d E =-.140264E-15
```

VASP's list of core levels for the supercell without the hole has it at -618.5091 eV. So the hole adds (-2181.678) − (-2199.202) + (-618.509) + 0.313 = -600.672 eV to the level's depth.

A hole in Ho1's 3d shell, on a 2×1×1 mesh. The settings with the hole are below, and then the last cycles without it and with it.

```
ENCUT = 450
LREAL = Auto
NBANDS = 263
ISMEAR = 0
SIGMA = 0.03
METAGGA = R2SCAN
ICORELEVEL = 2
CLNT = 3
CLN = 3
CLL = 2
CLZ = 1
NELECT = 504.0

       N       E                     dE             d eps       ncg     rms          rms(c)
DAV:   7    -0.219919900093E+04    0.88735E-04   -0.67929E-04  1280   0.648E-02    0.149E-01
DAV:   8    -0.219919898101E+04    0.19917E-04   -0.35162E-04   864   0.456E-02
   1 F= -.21991990E+04 E0= -.21991990E+04  d E =-.255617E-28
the core state eigenenergies are
  61-  1s -55650.8643  2s  -9345.0035  2p  -8286.5301  3s  -2104.1478  3p  -1779.4613
       3d  -1368.4768  4s   -425.4497  4p   -317.6878  4d   -171.6023  4f    -10.8681
       5s    -51.9383

       N       E                     dE             d eps       ncg     rms          rms(c)
DAV:  22    -0.218811868692E+04   -0.15170E-03   -0.12391E-03  1584   0.791E-02    0.357E-01
DAV:  23    -0.218811865665E+04    0.30273E-04   -0.17061E-04   656   0.516E-02
   1 F= -.21881187E+04 E0= -.21881187E+04  d E =-.416763E-24
```

VASP's list of core levels for the supercell without the hole has it at -1368.4768 eV. So the hole adds (-2188.119) − (-2199.199) + (-1368.477) + 0.313 = -1357.083 eV to the level's depth.

A hole in Ra1's 4f shell, on a 2×1×1 mesh. The settings with the hole are below, and then the last cycles without it and with it.

```
ENCUT = 450
LREAL = Auto
NBANDS = 263
ISMEAR = 0
SIGMA = 0.03
METAGGA = R2SCAN
ICORELEVEL = 2
CLNT = 4
CLN = 4
CLL = 3
CLZ = 1
NELECT = 504.0

       N       E                     dE             d eps       ncg     rms          rms(c)
DAV:   7    -0.219919900093E+04    0.88735E-04   -0.67929E-04  1280   0.648E-02    0.149E-01
DAV:   8    -0.219919898101E+04    0.19915E-04   -0.35162E-04   864   0.456E-02
   1 F= -.21991990E+04 E0= -.21991990E+04  d E =-.255617E-28
the core state eigenenergies are
  65-  1s-104423.6888  2s -19234.2883  2p -16209.1522  3s  -4790.2674  3p  -3938.6741
       3d  -3152.8313  4s  -1184.9152  4p   -905.1111  4d   -606.7033  4f   -284.5719
       5s   -245.5849  5p   -161.6896  5d    -69.2391

       N       E                     dE             d eps       ncg     rms          rms(c)
DAV:  34    -0.223186832364E+04    0.72234E-04   -0.68268E-04  1232   0.716E-02    0.132E+00
DAV:  35    -0.223186829228E+04    0.31355E-04   -0.39445E-04   976   0.440E-02
   1 F= -.22318683E+04 E0= -.22318683E+04  d E =-.782675E-11
```

VASP's list of core levels for the supercell without the hole has it at -284.5719 eV. So the hole adds (-2231.868) − (-2199.199) + (-284.572) + 0.313 = -316.928 eV to the level's depth.

A hole in Ra2's 4f shell, on a 2×1×1 mesh. The settings with the hole are below, and then the last cycles without it and with it.

```
ENCUT = 450
LREAL = Auto
NBANDS = 263
ISMEAR = 0
SIGMA = 0.03
METAGGA = R2SCAN
ICORELEVEL = 2
CLNT = 4
CLN = 4
CLL = 3
CLZ = 1
NELECT = 504.0

       N       E                     dE             d eps       ncg     rms          rms(c)
DAV:   7    -0.219919900093E+04    0.88734E-04   -0.67929E-04  1280   0.648E-02    0.149E-01
DAV:   8    -0.219919898101E+04    0.19916E-04   -0.35162E-04   864   0.456E-02
   1 F= -.21991990E+04 E0= -.21991990E+04  d E =-.255618E-28
the core state eigenenergies are
  65-  1s-104423.4585  2s -19234.0591  2p -16208.9229  3s  -4790.0406  3p  -3938.4473
       3d  -3152.6042  4s  -1184.6920  4p   -904.8883  4d   -606.4808  4f   -284.3494
       5s   -245.3681  5p   -161.4744  5d    -69.0267

       N       E                     dE             d eps       ncg     rms          rms(c)
DAV:  33    -0.223211766132E+04    0.68928E-04   -0.19760E-03  1544   0.784E-02    0.109E+00
DAV:  34    -0.223211764808E+04    0.13237E-04   -0.20147E-04   800   0.339E-02
   1 F= -.22321176E+04 E0= -.22321176E+04  d E =-.143416E-24
```

VASP's list of core levels for the supercell without the hole has it at -284.3494 eV. So the hole adds (-2232.118) − (-2199.199) + (-284.349) + 0.313 = -316.955 eV to the level's depth.

| Site | Depth (eV) | Hole taken from | What it adds (eV) | Sum (eV) |
| --- | --- | --- | --- | --- |
| In1 | 445.386 | In1 | -663.677 | -218.291 |
| In2 | 445.193 | In2 | -663.623 | -218.429 |
| In3 | 445.374 | In1 | -663.677 | -218.303 |
| In4 | 445.210 | In2 | -663.623 | -218.413 |
| I1 | 619.278 | I7 | -600.686 | 18.592 |
| I2 | 618.637 | I2 | -600.537 | 18.101 |
| I3 | 618.914 | I18 | -600.612 | 18.302 |
| I4 | 619.064 | I18 | -600.612 | 18.452 |
| I5 | 619.105 | I18 | -600.612 | 18.494 |
| I6 | 619.308 | I7 | -600.686 | 18.621 |
| I7 | 619.265 | I7 | -600.686 | 18.579 |
| I8 | 619.284 | I7 | -600.686 | 18.598 |
| I9 | 618.919 | I9 | -600.712 | 18.207 |
| I10 | 618.965 | I18 | -600.612 | 18.354 |
| I11 | 619.592 | I24 | -600.713 | 18.878 |
| I12 | 619.324 | I7 | -600.686 | 18.637 |
| I13 | 619.422 | I26 | -600.672 | 18.751 |
| I14 | 619.261 | I7 | -600.686 | 18.575 |
| I15 | 618.846 | I18 | -600.612 | 18.235 |
| I16 | 618.679 | I2 | -600.537 | 18.142 |
| I17 | 619.045 | I18 | -600.612 | 18.433 |
| I18 | 619.116 | I18 | -600.612 | 18.504 |
| I19 | 619.465 | I7 | -600.686 | 18.779 |
| I20 | 619.276 | I7 | -600.686 | 18.590 |
| I21 | 619.466 | I7 | -600.686 | 18.780 |
| I22 | 618.930 | I9 | -600.712 | 18.219 |
| I23 | 618.931 | I18 | -600.612 | 18.320 |
| I24 | 619.605 | I24 | -600.713 | 18.891 |
| I25 | 619.330 | I7 | -600.686 | 18.644 |
| I26 | 619.450 | I26 | -600.672 | 18.778 |
| Ho1 | 1369.415 | Ho1 | -1357.083 | 12.332 |
| Ho2 | 1369.411 | Ho1 | -1357.083 | 12.328 |
| Ra1 | 285.509 | Ra1 | -316.928 | -31.419 |
| Ra2 | 285.287 | Ra2 | -316.955 | -31.668 |
| Ra3 | 285.388 | Ra2 | -316.955 | -31.567 |
| Ra4 | 285.416 | Ra1 | -316.928 | -31.512 |

### InI3, a competing phase

Within 0.02 Å its space group is C2/m, and its cell of 8 atoms has these vectors in Å, which fix x, y and z: a₁ = (-7.2695, 0.0000, 0.0050); a₂ = (-3.6347, 6.3008, 0.0025); a₃ = (2.3568, 0.0000, -6.9081). Each atom's number in VASP's tables for this cell (a supercell has its own), its site and its fractional coordinates are:

```
  1 In1   0.16666 0.66668 0.00000
  2 In1   0.83334 0.33332 0.00000
  3 I1    0.76521 0.00000 0.75179
  4 I2    0.57983 0.34388 0.24548
  5 I1    0.23479 0.00000 0.24821
  6 I2    0.42017 0.65613 0.75452
  7 I2    0.92371 0.65613 0.24548
  8 I2    0.07629 0.34388 0.75452
```

(This table is printed above, under “Field gradients at the nuclei of Ra2HoIn2I13, polymorph S1”.)

The ground state in r²SCAN, on a 4×4×4 mesh, where the highest filled level is at 1.9755 and the lowest empty one at 3.6807 eV. Its core levels, by atom, are:

```
       N       E                     dE             d eps       ncg     rms          rms(c)
DAV:   8    -0.197539696156E+03   -0.15423E-05   -0.10142E-06  1728   0.346E-02
   1 F= -.19753970E+03 E0= -.19753970E+03  d E =-.869935E-19

the core state eigenenergies are
   1-  1s -27856.9559  2s  -4190.2259  2p  -3766.3902  3s   -800.7385  3p   -660.7131
       3d   -443.3535  4s   -120.4181  4p    -78.2097
   2-  1s -27856.9559  2s  -4190.2259  2p  -3766.3902  3s   -800.7385  3p   -660.7131
       3d   -443.3535  4s   -120.4181  4p    -78.2097
   3-  1s -33095.4931  2s  -5133.8129  2p  -4613.4641  3s  -1041.3273  3p   -871.5192
       3d   -617.4365  4s   -181.2233  4p   -127.4455  4d    -48.3863
   4-  1s -33095.4863  2s  -5133.8064  2p  -4613.4576  3s  -1041.3217  3p   -871.5136
       3d   -617.4308  4s   -181.2192  4p   -127.4416  4d    -48.3828
   5-  1s -33095.4932  2s  -5133.8129  2p  -4613.4641  3s  -1041.3274  3p   -871.5193
       3d   -617.4366  4s   -181.2234  4p   -127.4455  4d    -48.3864
   6-  1s -33095.4864  2s  -5133.8065  2p  -4613.4577  3s  -1041.3218  3p   -871.5137
       3d   -617.4309  4s   -181.2193  4p   -127.4416  4d    -48.3829
   7-  1s -33095.4864  2s  -5133.8065  2p  -4613.4577  3s  -1041.3218  3p   -871.5137
       3d   -617.4309  4s   -181.2193  4p   -127.4416  4d    -48.3828
   8-  1s -33095.4863  2s  -5133.8065  2p  -4613.4577  3s  -1041.3217  3p   -871.5136
       3d   -617.4308  4s   -181.2192  4p   -127.4416  4d    -48.3828
```

The ground state in LAK, on a 4×4×4 mesh, where the highest filled level is at 2.1647 and the lowest empty one at 4.0779 eV. Its core levels, by atom, are:

```
       N       E                     dE             d eps       ncg     rms          rms(c)
DAV:  12     0.254345835339E+03    0.12302E-07   -0.42580E-07  1728   0.227E-02
   1 F= 0.25434584E+03 E0= 0.25434584E+03  d E =-.684465E-11

the core state eigenenergies are
   1-  1s -27878.6220  2s  -4202.0342  2p  -3779.2837  3s   -805.2615  3p   -665.3051
       3d   -448.3426  4s   -122.2349  4p    -79.9247
   2-  1s -27878.6220  2s  -4202.0342  2p  -3779.2837  3s   -805.2615  3p   -665.3051
       3d   -448.3426  4s   -122.2349  4p    -79.9247
   3-  1s -33119.6885  2s  -5147.3753  2p  -4628.2065  3s  -1046.6424  3p   -877.0059
       3d   -623.6156  4s   -183.8060  4p   -129.9297  4d    -50.3825
   4-  1s -33119.6791  2s  -5147.3664  2p  -4628.1975  3s  -1046.6347  3p   -876.9982
       3d   -623.6078  4s   -183.8004  4p   -129.9243  4d    -50.3777
   5-  1s -33119.6886  2s  -5147.3753  2p  -4628.2065  3s  -1046.6425  3p   -877.0059
       3d   -623.6157  4s   -183.8061  4p   -129.9297  4d    -50.3826
   6-  1s -33119.6791  2s  -5147.3665  2p  -4628.1976  3s  -1046.6348  3p   -876.9983
       3d   -623.6079  4s   -183.8005  4p   -129.9244  4d    -50.3778
   7-  1s -33119.6791  2s  -5147.3665  2p  -4628.1976  3s  -1046.6348  3p   -876.9982
       3d   -623.6079  4s   -183.8005  4p   -129.9244  4d    -50.3778
   8-  1s -33119.6791  2s  -5147.3664  2p  -4628.1975  3s  -1046.6347  3p   -876.9982
       3d   -623.6078  4s   -183.8004  4p   -129.9243  4d    -50.3778
```

A level's depth is the highest filled level less its own energy:

| Site | Shell | Depth in r²SCAN (eV) | Depth in LAK (eV) |
| --- | --- | --- | --- |
| In1 | 3d | 445.329 | 450.507 |
| I1 | 3d | 619.412 | 625.780 |
| I2 | 3d | 619.406 | 625.773 |

Its holes are made in a supercell of 32 atoms, in which a hole's images lie at least 11.1 Å away. The electron leaves the cell, whose charge a uniform background cancels.

The charge's images are screened by the electrons' permittivity, which r²SCAN gives, for independent particles and at zero frequency, as:

```
  frequency dependent      REAL DIELECTRIC FUNCTION (independent particle, no local field effects) density-density
     E(ev)        X           Y           Z          XY          YZ          ZX
  --------------------------------------------------------------------------------------------------------------
    0.000000    5.573731    5.588414    5.367649    0.000000    0.000000   -0.036449
```

With it, Ewald's sum for a point charge in this supercell gives 0.347 eV, which the images have taken off the hole's energy and is added back.

A hole in In1's 3d shell, on a 3×3×2 mesh. The settings with the hole are below, and then the last cycles without it and with it.

```
ENCUT = 450
LREAL = Auto
NBANDS = 109
ISMEAR = 0
SIGMA = 0.03
NELECT = 202.0
METAGGA = R2SCAN
ICORELEVEL = 2
CLNT = 1
CLN = 3
CLL = 2
CLZ = 1

       N       E                     dE             d eps       ncg     rms          rms(c)
DAV:   7    -0.790147604745E+03   -0.29049E-04   -0.41536E-04  3158   0.997E-02    0.912E-02
DAV:   8    -0.790147606181E+03   -0.14359E-05   -0.21938E-05  1238   0.305E-02
   1 F= -.79014761E+03 E0= -.79014761E+03  d E =-.276850E-19
the core state eigenenergies are
   1-  1s -27856.9762  2s  -4190.2492  2p  -3766.4128  3s   -800.7718  3p   -660.7463
       3d   -443.3858  4s   -120.4661  4p    -78.2588

       N       E                     dE             d eps       ncg     rms          rms(c)
DAV:  15    -0.101100790660E+04   -0.36100E-04   -0.24393E-04  2784   0.934E-02    0.507E-02
DAV:  16    -0.101100792961E+04   -0.23015E-04   -0.28080E-05  1226   0.585E-02
   1 F= -.10110079E+04 E0= -.10110079E+04  d E =-.538002E-17
```

VASP's list of core levels for the supercell without the hole has it at -443.3858 eV. So the hole adds (-1011.008) − (-790.148) + (-443.386) + 0.347 = -663.899 eV to the level's depth.

A hole in I1's 3d shell, on a 3×3×2 mesh. The settings with the hole are below, and then the last cycles without it and with it.

```
ENCUT = 450
LREAL = Auto
NBANDS = 104
ISMEAR = 0
SIGMA = 0.03
METAGGA = R2SCAN
ICORELEVEL = 2
CLNT = 2
CLN = 3
CLL = 2
CLZ = 1
NELECT = 192.0

       N       E                     dE             d eps       ncg     rms          rms(c)
DAV:   6    -0.790162015749E+03    0.80602E-04   -0.54318E-04  1848   0.525E-02    0.937E-02
DAV:   7    -0.790162023846E+03   -0.80967E-05   -0.13230E-04  1520   0.254E-02
   1 F= -.79016202E+03 E0= -.79016202E+03  d E =-.351521E-11
the core state eigenenergies are
   9-  1s -33095.5471  2s  -5133.8673  2p  -4613.5185  3s  -1041.3819  3p   -871.5738
       3d   -617.4911  4s   -181.2782  4p   -127.5005  4d    -48.4415

       N       E                     dE             d eps       ncg     rms          rms(c)
DAV:  14    -0.774141434979E+03    0.48755E-04   -0.17671E-04  1800   0.350E-02    0.112E-01
DAV:  15    -0.774141448955E+03   -0.13976E-04   -0.10213E-04  1416   0.220E-02
   1 F= -.77414145E+03 E0= -.77414145E+03  d E =-.194876E-15
```

VASP's list of core levels for the supercell without the hole has it at -617.4911 eV. So the hole adds (-774.141) − (-790.162) + (-617.491) + 0.347 = -601.123 eV to the level's depth.

| Site | Depth (eV) | Hole taken from | What it adds (eV) | Sum (eV) |
| --- | --- | --- | --- | --- |
| In1 | 445.329 | In1 | -663.899 | -218.570 |
| I1 | 619.412 | I1 | -601.123 | 18.289 |
| I2 | 619.406 | I1 | -601.123 | 18.283 |

### RaI2, a competing phase

Within 0.02 Å its space group is Pnma, and its cell of 12 atoms has these vectors in Å, which fix x, y and z: a₁ = (5.4066, 0.0031, 0.0039); a₂ = (-0.0035, 9.0424, -0.0031); a₃ = (-0.0074, -0.0067, 10.9373). Each atom's number in VASP's tables for this cell (a supercell has its own), its site and its fractional coordinates are:

(This output is printed above, under “Field gradients at the nuclei of Ra2HoIn2I13, polymorph S1”.)

(This table is printed above, under “Field gradients at the nuclei of Ra2HoIn2I13, polymorph S1”.)

The ground state in r²SCAN, on a 4×3×2 mesh, where the highest filled level is at 2.0321 and the lowest empty one at 5.9884 eV. Its core levels, by atom, are:

```
       N       E                     dE             d eps       ncg     rms          rms(c)
DAV:  12    -0.479018816268E+03   -0.14144E-05   -0.52532E-06  1512   0.938E-03
   1 F= -.47901882E+03 E0= -.47901882E+03  d E =-.128119E-22

the core state eigenenergies are
   1-  1s -33094.7743  2s  -5133.0984  2p  -4612.7491  3s  -1040.6144  3p   -870.8064
       3d   -616.7239  4s   -180.5100  4p   -126.7316  4d    -47.6734
   2-  1s -33094.7755  2s  -5133.0996  2p  -4612.7504  3s  -1040.6157  3p   -870.8076
       3d   -616.7252  4s   -180.5113  4p   -126.7329  4d    -47.6747
   3-  1s -33094.7799  2s  -5133.1039  2p  -4612.7547  3s  -1040.6200  3p   -870.8119
       3d   -616.7295  4s   -180.5155  4p   -126.7372  4d    -47.6789
   4-  1s -33094.7788  2s  -5133.1029  2p  -4612.7537  3s  -1040.6189  3p   -870.8108
       3d   -616.7283  4s   -180.5143  4p   -126.7360  4d    -47.6777
   5-  1s -33094.7298  2s  -5133.0673  2p  -4612.7163  3s  -1040.6041  3p   -870.7959
       3d   -616.7115  4s   -180.5351  4p   -126.7606  4d    -47.7135
   6-  1s -33094.7276  2s  -5133.0652  2p  -4612.7141  3s  -1040.6020  3p   -870.7938
       3d   -616.7094  4s   -180.5330  4p   -126.7585  4d    -47.7115
   7-  1s -33094.7273  2s  -5133.0647  2p  -4612.7137  3s  -1040.6013  3p   -870.7931
       3d   -616.7087  4s   -180.5321  4p   -126.7575  4d    -47.7104
   8-  1s -33094.7282  2s  -5133.0656  2p  -4612.7146  3s  -1040.6023  3p   -870.7941
       3d   -616.7097  4s   -180.5330  4p   -126.7585  4d    -47.7114
   9-  1s-104422.1185  2s -19232.7190  2p -16207.5828  3s  -4788.7005  3p  -3937.1073
       3d  -3151.2641  4s  -1183.3521  4p   -903.5484  4d   -605.1409  4f   -283.0096
       5s   -244.0285  5p   -160.1349  5d    -67.6872
  10-  1s-104422.1150  2s -19232.7155  2p -16207.5793  3s  -4788.6971  3p  -3937.1038
       3d  -3151.2607  4s  -1183.3487  4p   -903.5450  4d   -605.1375  4f   -283.0062
       5s   -244.0253  5p   -160.1317  5d    -67.6840
  11-  1s-104422.1232  2s -19232.7237  2p -16207.5875  3s  -4788.7052  3p  -3937.1119
       3d  -3151.2688  4s  -1183.3567  4p   -903.5530  4d   -605.1455  4f   -283.0141
       5s   -244.0330  5p   -160.1394  5d    -67.6916
  12-  1s-104422.1235  2s -19232.7240  2p -16207.5878  3s  -4788.7055  3p  -3937.1122
       3d  -3151.2691  4s  -1183.3570  4p   -903.5533  4d   -605.1458  4f   -283.0145
       5s   -244.0334  5p   -160.1397  5d    -67.6920
```

The ground state in LAK, on a 4×3×2 mesh, where the highest filled level is at 2.1882 and the lowest empty one at 6.1726 eV. Its core levels, by atom, are:

```
       N       E                     dE             d eps       ncg     rms          rms(c)
DAV:  12     0.470095276445E+03   -0.34218E-06   -0.91273E-07  1072   0.440E-03
   1 F= 0.47009528E+03 E0= 0.47009528E+03  d E =-.174630E-26

the core state eigenenergies are
   1-  1s -33119.0315  2s  -5146.7187  2p  -4627.5500  3s  -1045.9818  3p   -876.3453
       3d   -622.9558  4s   -183.1356  4p   -129.2571  4d    -49.7070
   2-  1s -33119.0326  2s  -5146.7198  2p  -4627.5511  3s  -1045.9829  3p   -876.3464
       3d   -622.9570  4s   -183.1368  4p   -129.2583  4d    -49.7082
   3-  1s -33119.0372  2s  -5146.7244  2p  -4627.5557  3s  -1045.9874  3p   -876.3510
       3d   -622.9615  4s   -183.1412  4p   -129.2627  4d    -49.7126
   4-  1s -33119.0361  2s  -5146.7232  2p  -4627.5546  3s  -1045.9863  3p   -876.3498
       3d   -622.9603  4s   -183.1400  4p   -129.2615  4d    -49.7114
   5-  1s -33118.9663  2s  -5146.6668  2p  -4627.4964  3s  -1045.9507  3p   -876.3141
       3d   -622.9227  4s   -183.1405  4p   -129.2656  4d    -49.7274
   6-  1s -33118.9640  2s  -5146.6645  2p  -4627.4941  3s  -1045.9484  3p   -876.3118
       3d   -622.9205  4s   -183.1383  4p   -129.2634  4d    -49.7253
   7-  1s -33118.9638  2s  -5146.6643  2p  -4627.4938  3s  -1045.9479  3p   -876.3114
       3d   -622.9200  4s   -183.1375  4p   -129.2625  4d    -49.7243
   8-  1s -33118.9647  2s  -5146.6652  2p  -4627.4947  3s  -1045.9489  3p   -876.3123
       3d   -622.9209  4s   -183.1385  4p   -129.2635  4d    -49.7253
   9-  1s-104458.1552  2s -19257.4698  2p -16235.1426  3s  -4800.5660  3p  -3949.7109
       3d  -3165.2028  4s  -1189.1955  4p   -909.3047  4d   -611.1093  4f   -288.7357
       5s   -246.8141  5p   -162.6116  5d    -69.7477
  10-  1s-104458.1516  2s -19257.4662  2p -16235.1390  3s  -4800.5625  3p  -3949.7074
       3d  -3165.1993  4s  -1189.1921  4p   -909.3012  4d   -611.1059  4f   -288.7323
       5s   -246.8108  5p   -162.6083  5d    -69.7445
  11-  1s-104458.1600  2s -19257.4745  2p -16235.1473  3s  -4800.5706  3p  -3949.7156
       3d  -3165.2075  4s  -1189.2001  4p   -909.3092  4d   -611.1139  4f   -288.7403
       5s   -246.8185  5p   -162.6160  5d    -69.7521
  12-  1s-104458.1602  2s -19257.4747  2p -16235.1476  3s  -4800.5709  3p  -3949.7158
       3d  -3165.2077  4s  -1189.2004  4p   -909.3095  4d   -611.1142  4f   -288.7406
       5s   -246.8188  5p   -162.6163  5d    -69.7524
```

A level's depth is the highest filled level less its own energy:

| Site | Shell | Depth in r²SCAN (eV) | Depth in LAK (eV) |
| --- | --- | --- | --- |
| I1 | 3d | 618.759 | 625.147 |
| I2 | 3d | 618.742 | 625.109 |
| Ra1 | 4f | 285.043 | 290.925 |

Its holes are made in a supercell of 48 atoms, in which a hole's images lie at least 14.1 Å away. The electron leaves the cell, whose charge a uniform background cancels.

The charge's images are screened by the electrons' permittivity, which r²SCAN gives, for independent particles and at zero frequency, as:

```
  frequency dependent      REAL DIELECTRIC FUNCTION (independent particle, no local field effects) density-density
     E(ev)        X           Y           Z
  ------------------------------------------------
    0.000000    4.120840    4.089125    4.147063
```

Only the diagonal is shown and used.

With it, Ewald's sum for a point charge in this supercell gives 0.392 eV, which the images have taken off the hole's energy and is added back.

A hole in I1's 3d shell, on a 2×2×2 mesh. The settings with the hole are below, and then the last cycles without it and with it.

```
ENCUT = 450
LREAL = Auto
NBANDS = 200
ISMEAR = 0
SIGMA = 0.03
METAGGA = R2SCAN
ICORELEVEL = 2
CLNT = 1
CLN = 3
CLL = 2
CLZ = 1
NELECT = 384.0

       N       E                     dE             d eps       ncg     rms          rms(c)
DAV:   7    -0.191599432423E+04   -0.99264E-04   -0.33449E-04  2792   0.462E-02    0.470E-01
DAV:   8    -0.191599433087E+04   -0.66355E-05   -0.12018E-04  2048   0.232E-02
   1 F= -.19159943E+04 E0= -.19159943E+04  d E =-.288163E-22
the core state eigenenergies are
   1-  1s -33094.7749  2s  -5133.0988  2p  -4612.7496  3s  -1040.6147  3p   -870.8067
       3d   -616.7242  4s   -180.5100  4p   -126.7316  4d    -47.6733

       N       E                     dE             d eps       ncg     rms          rms(c)
DAV:  11    -0.190025371776E+04    0.40710E-03   -0.35099E-03  4736   0.118E-01    0.606E-01
DAV:  12    -0.190025373145E+04   -0.13691E-04   -0.13843E-04  2328   0.313E-02
   1 F= -.19002537E+04 E0= -.19002537E+04  d E =-.150455E-25
```

VASP's list of core levels for the supercell without the hole has it at -616.7242 eV. So the hole adds (-1900.254) − (-1915.994) + (-616.724) + 0.392 = -600.592 eV to the level's depth.

A hole in I2's 3d shell, on a 2×2×2 mesh. The settings with the hole are below, and then the last cycles without it and with it.

```
ENCUT = 450
LREAL = Auto
NBANDS = 200
ISMEAR = 0
SIGMA = 0.03
METAGGA = R2SCAN
ICORELEVEL = 2
CLNT = 1
CLN = 3
CLL = 2
CLZ = 1
NELECT = 384.0

       N       E                     dE             d eps       ncg     rms          rms(c)
DAV:   7    -0.191599526637E+04   -0.72193E-04   -0.44256E-04  3112   0.489E-02    0.452E-01
DAV:   8    -0.191599527642E+04   -0.10056E-04   -0.95373E-05  1792   0.216E-02
   1 F= -.19159953E+04 E0= -.19159953E+04  d E =-.437382E-22
the core state eigenenergies are
   1-  1s -33094.7306  2s  -5133.0680  2p  -4612.7169  3s  -1040.6045  3p   -870.7963
       3d   -616.7119  4s   -180.5350  4p   -126.7604  4d    -47.7133

       N       E                     dE             d eps       ncg     rms          rms(c)
DAV:  12    -0.190022846958E+04   -0.26448E-03   -0.98208E-04  3608   0.617E-02    0.825E-01
DAV:  13    -0.190022845113E+04    0.18441E-04   -0.70742E-05  1968   0.199E-02
   1 F= -.19002285E+04 E0= -.19002285E+04  d E =-.788748E-14
```

VASP's list of core levels for the supercell without the hole has it at -616.7119 eV. So the hole adds (-1900.228) − (-1915.995) + (-616.712) + 0.392 = -600.553 eV to the level's depth.

A hole in Ra1's 4f shell, on a 2×2×2 mesh. The settings with the hole are below, and then the last cycles without it and with it.

```
ENCUT = 450
LREAL = Auto
NBANDS = 200
ISMEAR = 0
SIGMA = 0.03
METAGGA = R2SCAN
ICORELEVEL = 2
CLNT = 2
CLN = 4
CLL = 3
CLZ = 1
NELECT = 384.0

       N       E                     dE             d eps       ncg     rms          rms(c)
DAV:   7    -0.191599276734E+04   -0.97094E-04   -0.32451E-04  2696   0.455E-02    0.490E-01
DAV:   8    -0.191599277368E+04   -0.63358E-05   -0.13411E-04  2192   0.242E-02
   1 F= -.19159928E+04 E0= -.19159928E+04  d E =-.522973E-22
the core state eigenenergies are
  33-  1s-104422.1144  2s -19232.7150  2p -16207.5788  3s  -4788.6967  3p  -3937.1035
       3d  -3151.2603  4s  -1183.3485  4p   -903.5449  4d   -605.1374  4f   -283.0061
       5s   -244.0254  5p   -160.1319  5d    -67.6844

       N       E                     dE             d eps       ncg     rms          rms(c)
DAV:  21    -0.195035305643E+04    0.65630E-04   -0.25225E-04  2744   0.324E-02    0.661E-01
DAV:  22    -0.195035302199E+04    0.34436E-04   -0.89808E-05  1896   0.177E-02
   1 F= -.19503530E+04 E0= -.19503530E+04  d E =-.160600E-34
```

VASP's list of core levels for the supercell without the hole has it at -283.0061 eV. So the hole adds (-1950.353) − (-1915.993) + (-283.006) + 0.392 = -316.975 eV to the level's depth.

| Site | Depth (eV) | Hole taken from | What it adds (eV) | Sum (eV) |
| --- | --- | --- | --- | --- |
| I1 | 618.759 | I1 | -600.592 | 18.167 |
| I2 | 618.742 | I2 | -600.553 | 18.189 |
| Ra1 | 285.043 | Ra1 | -316.975 | -31.931 |

### HoI3, a competing phase

Within 0.02 Å its space group is R-3, and its cell of 8 atoms has these vectors in Å, which fix x, y and z: a₁ = (7.4653, 0.0119, 0.0121); a₂ = (3.7232, 6.4714, -0.0102); a₃ = (3.7260, -2.1306, 6.9556). Each atom's number in VASP's tables for this cell (a supercell has its own), its site and its fractional coordinates are:

```
  1 I1    0.48987 0.58281 0.75124
  2 I1    0.82406 0.75883 0.24881
  3 I1    0.16832 0.07283 0.24877
  4 I1    0.51025 0.41718 0.24866
  5 I1    0.83154 0.92734 0.75131
  6 I1    0.17599 0.24104 0.75119
  7 Ho1   0.66728 0.16634 0.49903
  8 Ho1   0.33270 0.83363 0.50099
```

| Site | Atoms in the cell | Neighbours (within 1.2 times either atom's nearest, as they are or scaled by covalent radii, with no atom but hydrogen between; a cation among anions lists only those) |
| --- | --- | --- |
| I1 | 6 | 2 Ho at 3.01 Å |
| Ho1 | 2 | 6 I at 3.01 Å |

The ground state in r²SCAN, on a 4×4×4 mesh, where the highest filled level is at 1.2398 and the lowest empty one at 4.4776 eV. Its core levels, by atom, are:

```
       N       E                     dE             d eps       ncg     rms          rms(c)
DAV:   8    -0.226127438104E+03    0.13898E-05   -0.12965E-05  4040   0.201E-02
   1 F= -.22612744E+03 E0= -.22612744E+03  d E =-.118929E-13

the core state eigenenergies are
   1-  1s -33095.8536  2s  -5134.1823  2p  -4613.8323  3s  -1041.7089  3p   -871.9007
       3d   -617.8171  4s   -181.6239  4p   -127.8478  4d    -48.7954
   2-  1s -33095.8532  2s  -5134.1819  2p  -4613.8320  3s  -1041.7085  3p   -871.9004
       3d   -617.8167  4s   -181.6235  4p   -127.8474  4d    -48.7950
   3-  1s -33095.8529  2s  -5134.1816  2p  -4613.8317  3s  -1041.7082  3p   -871.9001
       3d   -617.8164  4s   -181.6232  4p   -127.8471  4d    -48.7947
   4-  1s -33095.8531  2s  -5134.1818  2p  -4613.8318  3s  -1041.7084  3p   -871.9002
       3d   -617.8166  4s   -181.6233  4p   -127.8473  4d    -48.7948
   5-  1s -33095.8535  2s  -5134.1822  2p  -4613.8322  3s  -1041.7088  3p   -871.9007
       3d   -617.8170  4s   -181.6238  4p   -127.8478  4d    -48.7954
   6-  1s -33095.8537  2s  -5134.1825  2p  -4613.8325  3s  -1041.7091  3p   -871.9009
       3d   -617.8173  4s   -181.6241  4p   -127.8481  4d    -48.7957
   7-  1s -55650.7316  2s  -9344.8675  2p  -8286.3946  3s  -2104.0051  3p  -1779.3186
       3d  -1368.3350  4s   -425.2961  4p   -317.5331  4d   -171.4461  4f    -10.7030
       5s    -51.7566
   8-  1s -55650.7314  2s  -9344.8673  2p  -8286.3945  3s  -2104.0050  3p  -1779.3184
       3d  -1368.3349  4s   -425.2960  4p   -317.5330  4d   -171.4460  4f    -10.7028
       5s    -51.7565
```

The ground state in LAK, on a 4×4×4 mesh, where the highest filled level is at 1.4064 and the lowest empty one at 4.7423 eV. Its core levels, by atom, are:

```
       N       E                     dE             d eps       ncg     rms          rms(c)
DAV:  10     0.294718669436E+03   -0.24802E-06   -0.29343E-07  2016   0.801E-03
   1 F= 0.29471867E+03 E0= 0.29471867E+03  d E =-.292583E-13

the core state eigenenergies are
   1-  1s -33120.1292  2s  -5147.8202  2p  -4628.6508  3s  -1047.0928  3p   -877.4562
       3d   -624.0657  4s   -184.2639  4p   -130.3872  4d    -50.8426
   2-  1s -33120.1292  2s  -5147.8201  2p  -4628.6507  3s  -1047.0926  3p   -877.4561
       3d   -624.0656  4s   -184.2637  4p   -130.3871  4d    -50.8424
   3-  1s -33120.1291  2s  -5147.8201  2p  -4628.6507  3s  -1047.0926  3p   -877.4560
       3d   -624.0655  4s   -184.2636  4p   -130.3870  4d    -50.8423
   4-  1s -33120.1289  2s  -5147.8199  2p  -4628.6505  3s  -1047.0924  3p   -877.4559
       3d   -624.0653  4s   -184.2635  4p   -130.3868  4d    -50.8421
   5-  1s -33120.1298  2s  -5147.8207  2p  -4628.6513  3s  -1047.0932  3p   -877.4567
       3d   -624.0662  4s   -184.2643  4p   -130.3877  4d    -50.8430
   6-  1s -33120.1297  2s  -5147.8207  2p  -4628.6513  3s  -1047.0932  3p   -877.4567
       3d   -624.0662  4s   -184.2644  4p   -130.3877  4d    -50.8431
   7-  1s -55681.0319  2s  -9362.7679  2p  -8305.8586  3s  -2111.3916  3p  -1787.0948
       3d  -1377.3542  4s   -428.9427  4p   -321.1434  4d   -174.8629  4f    -12.8288
       5s    -52.2966
   8-  1s -55681.0318  2s  -9362.7677  2p  -8305.8584  3s  -2111.3915  3p  -1787.0946
       3d  -1377.3541  4s   -428.9426  4p   -321.1433  4d   -174.8628  4f    -12.8286
       5s    -52.2965
```

A level's depth is the highest filled level less its own energy:

| Site | Shell | Depth in r²SCAN (eV) | Depth in LAK (eV) |
| --- | --- | --- | --- |
| I1 | 3d | 619.057 | 625.472 |
| Ho1 | 3d | 1369.575 | 1378.761 |

Its holes are made in a supercell of 32 atoms, in which a hole's images lie at least 11.1 Å away. The electron leaves the cell, whose charge a uniform background cancels.

The charge's images are screened by the electrons' permittivity, which r²SCAN gives, for independent particles and at zero frequency, as:

```
  frequency dependent      REAL DIELECTRIC FUNCTION (independent particle, no local field effects) density-density
     E(ev)        X           Y           Z
  ------------------------------------------------
    0.000000    4.614158    4.612838    4.476185
```

Only the diagonal is shown and used.

With it, Ewald's sum for a point charge in this supercell gives 0.410 eV, which the images have taken off the hole's energy and is added back.

A hole in I1's 3d shell, on a 2×2×2 mesh. The settings with the hole are below, and then the last cycles without it and with it.

```
ENCUT = 450
LREAL = Auto
NBANDS = 128
ISMEAR = 0
SIGMA = 0.03
METAGGA = R2SCAN
ICORELEVEL = 2
CLNT = 1
CLN = 3
CLL = 2
CLZ = 1
NELECT = 240.0

       N       E                     dE             d eps       ncg     rms          rms(c)
DAV:   6    -0.904434482112E+03    0.10797E-03   -0.10278E-03  3352   0.104E-01    0.806E-02
DAV:   7    -0.904434502701E+03   -0.20590E-04   -0.84154E-05  1360   0.440E-02
   1 F= -.90443450E+03 E0= -.90443450E+03  d E =-.494992E-11
the core state eigenenergies are
   1-  1s -33095.8540  2s  -5134.1826  2p  -4613.8326  3s  -1041.7089  3p   -871.9008
       3d   -617.8171  4s   -181.6235  4p   -127.8474  4d    -48.7949

       N       E                     dE             d eps       ncg     rms          rms(c)
DAV:  13    -0.887696410166E+03    0.55819E-05   -0.67189E-04  2752   0.787E-02    0.269E-01
DAV:  14    -0.887696401943E+03    0.82232E-05   -0.13045E-05  1216   0.302E-02
   1 F= -.88769640E+03 E0= -.88769640E+03  d E =-.266940E-25
```

VASP's list of core levels for the supercell without the hole has it at -617.8171 eV. So the hole adds (-887.696) − (-904.435) + (-617.817) + 0.410 = -600.669 eV to the level's depth.

A hole in Ho1's 3d shell, on a 2×2×2 mesh. The settings with the hole are below, and then the last cycles without it and with it.

```
ENCUT = 450
LREAL = Auto
NBANDS = 128
ISMEAR = 0
SIGMA = 0.03
METAGGA = R2SCAN
ICORELEVEL = 2
CLNT = 2
CLN = 3
CLL = 2
CLZ = 1
NELECT = 240.0

       N       E                     dE             d eps       ncg     rms          rms(c)
DAV:   6    -0.904431075551E+03    0.99701E-04   -0.10538E-03  3400   0.102E-01    0.764E-02
DAV:   7    -0.904431093874E+03   -0.18324E-04   -0.66253E-05  1256   0.417E-02
   1 F= -.90443109E+03 E0= -.90443109E+03  d E =-.112591E-11
the core state eigenenergies are
  25-  1s -55650.7245  2s  -9344.8605  2p  -8286.3877  3s  -2103.9985  3p  -1779.3120
       3d  -1368.3284  4s   -425.2901  4p   -317.5272  4d   -171.4403  4f    -10.6976
       5s    -51.7522

       N       E                     dE             d eps       ncg     rms          rms(c)
DAV:  23    -0.893650357015E+03    0.66875E-04   -0.14055E-04  1768   0.568E-02    0.350E-01
DAV:  24    -0.893650348271E+03    0.87440E-05   -0.19142E-04  1848   0.483E-02
   1 F= -.89365035E+03 E0= -.89365035E+03  d E =-.471228E-13
```

VASP's list of core levels for the supercell without the hole has it at -1368.3284 eV. So the hole adds (-893.650) − (-904.431) + (-1368.328) + 0.410 = -1357.138 eV to the level's depth.

| Site | Depth (eV) | Hole taken from | What it adds (eV) | Sum (eV) |
| --- | --- | --- | --- | --- |
| I1 | 619.057 | I1 | -600.669 | 18.388 |
| Ho1 | 1369.575 | Ho1 | -1357.138 | 12.437 |

### Shifts

The mean of In's sums in InI3, weighted by atoms, is -218.570 eV. So In1's line lies at -218.291 − (-218.570) = +0.28 eV from it. The column without the hole is the same difference of the depths alone, and the error bar is how much that changes in LAK.

| Element | Reference | Mean of its sums (eV) |
| --- | --- | --- |
| In | InI3 | -218.570 |
| I | InI3 | 18.285 |
| Ho | HoI3 | 12.437 |
| Ra | RaI2 | -31.931 |

| Line | Phase | Site | Atoms | Reference | Shift (eV) | That shell's level, without the hole (eV) | Own hole |
| --- | --- | --- | --- | --- | --- | --- | --- |
| In 3d | S1 | In1 | 1 | InI3 | +0.28 ± 0.05 | +0.06 | yes |
| In 3d | S1 | In2 | 1 | InI3 | +0.14 ± 0.04 | -0.14 | yes |
| In 3d | S1 | In3 | 1 | InI3 | +0.27 ± 0.05 | +0.04 | no |
| In 3d | S1 | In4 | 1 | InI3 | +0.16 ± 0.04 | -0.12 | no |
| I 3d | S1 | I1 | 1 | InI3 | +0.31 ± 0.06 | -0.13 | no |
| I 3d | S1 | I2 | 1 | InI3 | -0.18 ± 0.08 | -0.77 | yes |
| I 3d | S1 | I3 | 1 | InI3 | +0.02 ± 0.04 | -0.49 | no |
| I 3d | S1 | I4 | 1 | InI3 | +0.17 ± 0.04 | -0.34 | no |
| I 3d | S1 | I5 | 1 | InI3 | +0.21 ± 0.04 | -0.30 | no |
| I 3d | S1 | I6 | 1 | InI3 | +0.34 ± 0.03 | -0.10 | no |
| I 3d | S1 | I7 | 1 | InI3 | +0.29 ± 0.06 | -0.14 | yes |
| I 3d | S1 | I8 | 1 | InI3 | +0.31 ± 0.03 | -0.12 | no |
| I 3d | S1 | I9 | 1 | InI3 | -0.08 ± 0.05 | -0.49 | yes |
| I 3d | S1 | I10 | 1 | InI3 | +0.07 ± 0.05 | -0.44 | no |
| I 3d | S1 | I11 | 1 | InI3 | +0.59 ± 0.03 | +0.18 | no |
| I 3d | S1 | I12 | 1 | InI3 | +0.35 ± 0.05 | -0.08 | no |
| I 3d | S1 | I13 | 1 | InI3 | +0.47 ± 0.04 | +0.01 | no |
| I 3d | S1 | I14 | 1 | InI3 | +0.29 ± 0.06 | -0.15 | no |
| I 3d | S1 | I15 | 1 | InI3 | -0.05 ± 0.04 | -0.56 | no |
| I 3d | S1 | I16 | 1 | InI3 | -0.14 ± 0.08 | -0.73 | no |
| I 3d | S1 | I17 | 1 | InI3 | +0.15 ± 0.04 | -0.36 | no |
| I 3d | S1 | I18 | 1 | InI3 | +0.22 ± 0.04 | -0.29 | yes |
| I 3d | S1 | I19 | 1 | InI3 | +0.49 ± 0.06 | +0.06 | no |
| I 3d | S1 | I20 | 1 | InI3 | +0.30 ± 0.06 | -0.13 | no |
| I 3d | S1 | I21 | 1 | InI3 | +0.50 ± 0.05 | +0.06 | no |
| I 3d | S1 | I22 | 1 | InI3 | -0.07 ± 0.05 | -0.48 | no |
| I 3d | S1 | I23 | 1 | InI3 | +0.03 ± 0.05 | -0.48 | no |
| I 3d | S1 | I24 | 1 | InI3 | +0.61 ± 0.03 | +0.20 | yes |
| I 3d | S1 | I25 | 1 | InI3 | +0.36 ± 0.05 | -0.08 | no |
| I 3d | S1 | I26 | 1 | InI3 | +0.49 ± 0.04 | +0.04 | yes |
| I 3d | InI3 | I1 | 2 | InI3 | +0.00 ± <0.01 | +0.00 | yes |
| I 3d | InI3 | I2 | 4 | InI3 | +0.00 ± <0.01 | +0.00 | no |
| I 3d | RaI2 | I1 | 4 | InI3 | -0.12 ± 0.02 | -0.65 | yes |
| I 3d | RaI2 | I2 | 4 | InI3 | -0.10 ± <0.01 | -0.67 | yes |
| I 3d | HoI3 | I1 | 6 | InI3 | +0.10 ± 0.05 | -0.35 | yes |
| Ho 3d | S1 | Ho1 | 1 | HoI3 | -0.11 ± 0.01 | -0.16 | yes |
| Ho 3d | S1 | Ho2 | 1 | HoI3 | -0.11 ± 0.01 | -0.16 | no |
| Ra 4f | S1 | Ra1 | 1 | RaI2 | +0.51 ± 0.02 | +0.47 | yes |
| Ra 4f | S1 | Ra2 | 1 | RaI2 | +0.26 ± 0.02 | +0.24 | yes |
| Ra 4f | S1 | Ra3 | 1 | RaI2 | +0.36 ± 0.02 | +0.34 | no |
| Ra 4f | S1 | Ra4 | 1 | RaI2 | +0.42 ± 0.02 | +0.37 | no |

The spacing of two elements' lines needs no valence top, and no correction for images while both holes stay compact, so its change from a competing phase is the surer mark. Its error bar is how much the same change, taken from the depths alone, differs in LAK.

| Lines | Phase | Competing phase | Difference of the mean sums (eV) | The same in the competing phase (eV) | Change (eV) |
| --- | --- | --- | --- | --- | --- |
| I 3d − In 3d | S1 | InI3 | 236.876 | 236.855 | +0.02 ± 0.09 |
| Ho 3d − I 3d | S1 | HoI3 | -6.188 | -5.951 | -0.24 ± 0.01 |
| Ra 4f − I 3d | S1 | RaI2 | -50.059 | -50.109 | +0.05 ± 0.02 |

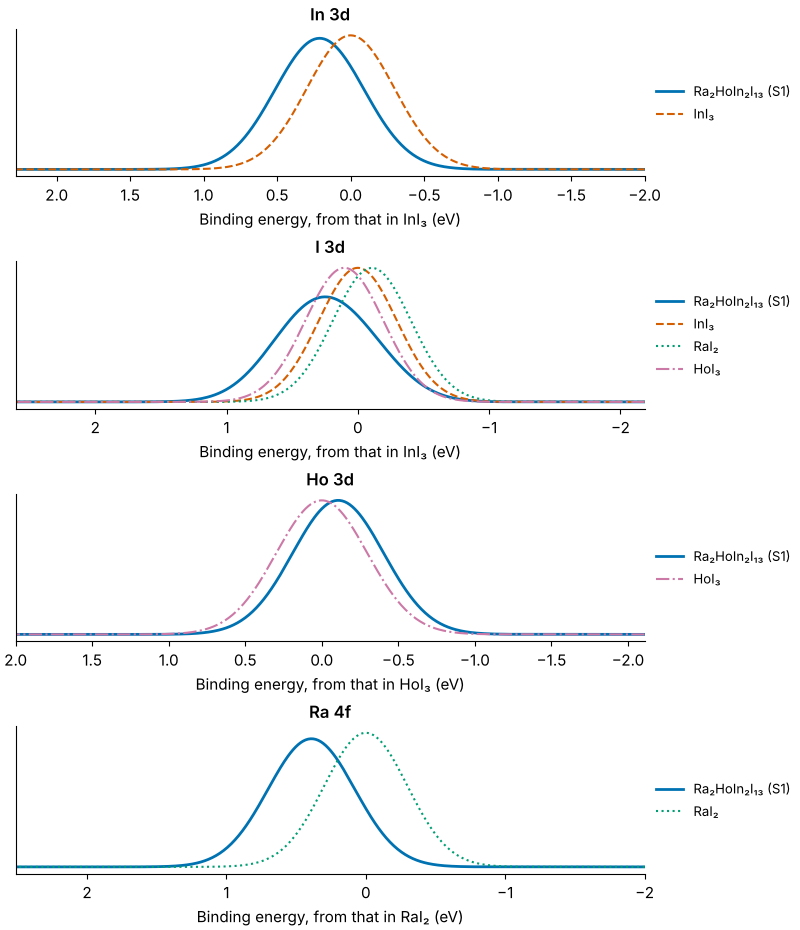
The core-level photoemission lines of Ra2HoIn2I13 (S1) and of its competing phases, with a core hole, in r²SCAN. Each crystal's energies are counted from its own valence top, or Fermi level if it has no gap, so unless both are metals, an offset between two crystals' lines includes the difference between those zeros. Each panel's zero is the mean line of the phase that its axis names. Lines are drawn 0.7 eV wide, without spin–orbit partners or satellites.


Each is the whole time from the start to the converged result. Like runs can differ several times over from one machine to another.

```
```

## Valence photoemission of Ra2HoIn2I13, polymorph S1

An X-ray ejects a valence electron from close to a nucleus, where its orbital is much as in the free atom. So the spectrum is the density of filled states, with each element's s, p, d and f parts weighted by that atomic shell's cross-section: I(E) = Σ (σ/s) × D(E), with s the share that is explained below. The weights fall at different rates as the photons harden, so two photon energies tell the orbitals apart.

The states are from r²SCAN, at a cutoff of 500 eV, on the structure that r²SCAN+rVV10 relaxed, and are repeated in LAK, a meta-GGA of another design, for an error bar. Their energies are Kohn–Sham levels, which put localised bands at too small a binding energy. Spin–orbit splitting, satellites, lifetimes and the angle of emission are left out. Spectra are broadened to 0.6 eV at half height.

A cross-section is for a whole electron, while D(E) counts only the part of each state that lies inside the atoms' spheres. So each cross-section is divided by the share of the free atom's orbital that lies inside the same sphere. That is rough where the share is small, as for a cation's empty outer shells.

Nothing bound by more than 34 eV is shown. The line of Ho 4f is missing too, since that shell is frozen, though it would lie among these bands and could be the tallest.

Polymorph S1 has the space group P1 and 36 atoms in its cell. Within 0.1 Å S1 has the symmetry Cc, so small splittings between sites which that makes alike may be left over from the relaxation. The 4f shell of Ho is frozen in the core, without spin.

For reference, InI3, RaI2 and HoI3 are relaxed in the same way and put through the same calculation. They made up the lowest mixture of competing phases at 0 K in the learned potential of the structure search. DFT may favour another mixture, so a sample that split could hold other phases, with other spectra.

The cross-sections are calculated for free atoms in their ground configurations, in the Hartree–Fock–Slater model, without relativity. For each electron of a shell l they are σ = (4π²αω/3)[l R(l − 1)² + (l + 1) R(l + 1)²]/(2l + 1), with R the radial dipole integral to the continuum. Each orbital is given the cross-section of the element's outermost shell of that kind. Where the filled s or p shell beneath is in the valence too, states within 6 eV of that deep band's peak are given the deep shell's cross-section instead. A d or f part with no such shell in the valence is mostly the neighbours' tails, and gets no weight.

| Shell | Level in the free atom (eV) | Barns per electron at 1.5 keV | Barns per electron at 6 keV | Radius set for the sphere (Å) | Share inside it |
| --- | --- | --- | --- | --- | --- |
| In 5s | -10.2 | 504 | 34.4 | 1.42 | 0.597 |
| In 5p | -4.7 | 265 | 11.4 | 1.42 | 0.294 |
| In 4d | -26.2 | 3090 | 38.9 | 1.42 | 0.992 |
| I 5s | -19.5 | 979 | 67.7 | 1.39 | 0.841 |
| I 5p | -10.0 | 768 | 36.1 | 1.39 | 0.669 |
| Ho 6s | -5.0 | 169 | 12.4 | 1.45 | 0.14 |
| Ho 6p | -2.9 | 72 | 4.34 | 1.45 | 0.0339 |
| Ho 5p | -29.4 | 1900 | 115 | 1.45 | 0.971 |
| Ho 5d | -4.2 | 709 | 17.8 | 1.45 | 0.62 |
| Ra 7s | -4.3 | 130 | 10.1 | 1.45 | 0.0586 |
| Ra 6s | -32.7 | 1240 | 97.1 | 1.45 | 0.931 |
| Ra 7p | -2.6 | 58.8 | 4.43 | 1.45 | 0.0254 |
| Ra 6p | -20.8 | 1050 | 79.7 | 1.45 | 0.849 |
| Ra 6d | -4.6 | 531 | 24.2 | 1.45 | 0.428 |

### Ra2HoIn2I13, polymorph S1

In r²SCAN, on a 3×3×2 mesh, the highest filled level is at 0.9616 eV. The settings and the last cycles are below, and then, as a sample of VASP's projections, those of the highest filled band at the first k-point. The atoms are 4 In, 26 I, 2 Ho, 4 Ra, in that order.

```
ENCUT = 500
ISMEAR = 0
SIGMA = 0.03
METAGGA = R2SCAN
LORBIT = 1
RWIGS = 1.42 1.39 1.45 1.45

       N       E                     dE             d eps       ncg     rms          rms(c)
DAV:   8    -0.109969927804E+04   -0.41496E-04   -0.90427E-04  5608   0.250E-01    0.104E-01
DAV:   9    -0.109969930160E+04   -0.23556E-04   -0.24128E-04  3192   0.130E-01
   1 F= -.10996993E+04 E0= -.10996993E+04  d E =-.506862E-18

band   146 # energy    0.95057795 # occ.  2.00000000
ion      s     py     pz     px    dxy    dyz    dz2    dxz  x2-y2  fy3x2   fxyz   fyz2    fz3   fxz2   fzx2    fx3    tot
    1  0.000  0.000  0.000  0.001  0.000  0.000  0.000  0.000  0.000  0.000  0.000  0.000  0.000  0.000  0.000  0.000  0.002
    2  0.000  0.000  0.000  0.000  0.000  0.000  0.000  0.000  0.000  0.000  0.000  0.000  0.000  0.000  0.000  0.000  0.000
    3  0.000  0.000  0.000  0.000  0.000  0.000  0.000  0.000  0.000  0.000  0.000  0.000  0.000  0.000  0.000  0.000  0.000
    4  0.000  0.000  0.000  0.000  0.000  0.000  0.000  0.002  0.000  0.000  0.000  0.000  0.000  0.000  0.000  0.000  0.003
    5  0.000  0.000  0.002  0.009  0.000  0.000  0.000  0.000  0.000  0.000  0.000  0.000  0.000  0.000  0.000  0.000  0.011
    6  0.000  0.004  0.013  0.140  0.000  0.000  0.000  0.000  0.000  0.000  0.000  0.000  0.000  0.000  0.000  0.000  0.157
    7  0.000  0.000  0.001  0.010  0.000  0.000  0.000  0.000  0.000  0.000  0.000  0.000  0.000  0.000  0.000  0.000  0.011
    8  0.000  0.002  0.001  0.003  0.000  0.000  0.000  0.000  0.000  0.000  0.000  0.000  0.000  0.000  0.000  0.000  0.006
    9  0.000  0.000  0.003  0.003  0.000  0.000  0.000  0.000  0.000  0.000  0.000  0.000  0.000  0.000  0.000  0.000  0.006
   10  0.000  0.002  0.001  0.005  0.000  0.000  0.000  0.000  0.000  0.000  0.000  0.000  0.000  0.000  0.000  0.000  0.008
   11  0.000  0.000  0.000  0.002  0.000  0.000  0.000  0.000  0.000  0.000  0.000  0.000  0.000  0.000  0.000  0.000  0.002
   12  0.000  0.001  0.001  0.007  0.000  0.000  0.000  0.000  0.000  0.000  0.000  0.000  0.000  0.000  0.000  0.000  0.009
   13  0.000  0.012  0.004  0.013  0.000  0.000  0.000  0.000  0.000  0.000  0.000  0.000  0.000  0.000  0.000  0.000  0.029
   14  0.000  0.000  0.000  0.039  0.000  0.000  0.000  0.000  0.000  0.000  0.000  0.000  0.000  0.000  0.000  0.000  0.040
   15  0.000  0.003  0.001  0.005  0.000  0.000  0.000  0.000  0.000  0.000  0.000  0.000  0.000  0.000  0.000  0.000  0.010
   16  0.000  0.000  0.000  0.003  0.000  0.000  0.000  0.000  0.000  0.000  0.000  0.000  0.000  0.000  0.000  0.000  0.003
   17  0.000  0.000  0.002  0.001  0.000  0.000  0.000  0.000  0.000  0.000  0.000  0.000  0.000  0.000  0.000  0.000  0.003
   18  0.000  0.000  0.000  0.000  0.000  0.000  0.000  0.000  0.000  0.000  0.000  0.000  0.000  0.000  0.000  0.000  0.001
   19  0.000  0.001  0.000  0.005  0.000  0.000  0.000  0.000  0.000  0.000  0.000  0.000  0.000  0.000  0.000  0.000  0.006
   20  0.000  0.003  0.002  0.005  0.000  0.000  0.000  0.000  0.000  0.000  0.000  0.000  0.000  0.000  0.000  0.000  0.010
   21  0.000  0.000  0.000  0.003  0.000  0.000  0.000  0.000  0.000  0.000  0.000  0.000  0.000  0.000  0.000  0.000  0.003
   22  0.000  0.001  0.002  0.003  0.000  0.000  0.000  0.000  0.000  0.000  0.000  0.000  0.000  0.000  0.000  0.000  0.007
   23  0.000  0.001  0.001  0.002  0.000  0.000  0.000  0.000  0.000  0.000  0.000  0.000  0.000  0.000  0.000  0.000  0.004
   24  0.000  0.000  0.002  0.001  0.000  0.000  0.000  0.000  0.000  0.000  0.000  0.000  0.000  0.000  0.000  0.000  0.002
   25  0.001  0.000  0.005  0.016  0.000  0.000  0.000  0.000  0.000  0.000  0.000  0.000  0.000  0.000  0.000  0.000  0.021
   26  0.000  0.004  0.013  0.209  0.000  0.000  0.000  0.000  0.000  0.000  0.000  0.000  0.000  0.000  0.000  0.000  0.227
   27  0.000  0.001  0.000  0.004  0.000  0.000  0.000  0.000  0.000  0.000  0.000  0.000  0.000  0.000  0.000  0.000  0.006
   28  0.000  0.001  0.000  0.002  0.000  0.000  0.000  0.000  0.000  0.000  0.000  0.000  0.000  0.000  0.000  0.000  0.002
   29  0.000  0.001  0.000  0.006  0.000  0.000  0.000  0.000  0.000  0.000  0.000  0.000  0.000  0.000  0.000  0.000  0.007
   30  0.000  0.000  0.004  0.005  0.000  0.000  0.000  0.000  0.000  0.000  0.000  0.000  0.000  0.000  0.000  0.000  0.009
   31  0.000  0.000  0.000  0.001  0.000  0.000  0.000  0.000  0.004  0.001  0.000  0.000  0.000  0.000  0.000  0.000  0.006
   32  0.000  0.000  0.000  0.000  0.000  0.000  0.000  0.000  0.000  0.000  0.000  0.000  0.000  0.000  0.000  0.000  0.001
   33  0.000  0.000  0.000  0.000  0.000  0.000  0.000  0.000  0.000  0.000  0.000  0.000  0.000  0.000  0.000  0.000  0.000
   34  0.000  0.000  0.000  0.000  0.000  0.000  0.000  0.000  0.000  0.000  0.000  0.000  0.000  0.000  0.000  0.000  0.001
   35  0.000  0.000  0.000  0.000  0.000  0.000  0.000  0.000  0.000  0.000  0.000  0.000  0.000  0.000  0.000  0.000  0.000
   36  0.000  0.000  0.000  0.000  0.000  0.000  0.000  0.000  0.000  0.000  0.000  0.000  0.000  0.000  0.000  0.000  0.000
tot    0.003  0.040  0.059  0.502  0.002  0.001  0.001  0.002  0.005  0.001  0.000  0.000  0.001  0.000  0.000  0.000  0.617
```

In LAK, on a 3×3×2 mesh, the highest filled level is at 1.1120 eV. The settings and the last cycles are below, and then, as a sample of VASP's projections, those of the highest filled band at the first k-point. The atoms are 4 In, 26 I, 2 Ho, 4 Ra, in that order.

```
ENCUT = 500
ISMEAR = 0
SIGMA = 0.03
METAGGA = LAK
LORBIT = 1
RWIGS = 1.42 1.39 1.45 1.45

       N       E                     dE             d eps       ncg     rms          rms(c)
DAV:   8     0.127448567541E+04   -0.85788E-04   -0.66389E-04  5304   0.230E-01    0.964E-02
DAV:   9     0.127448569204E+04    0.16628E-04   -0.11955E-04  3256   0.142E-01
   1 F= 0.12744857E+04 E0= 0.12744857E+04  d E =-.120487E-19

band   146 # energy    1.09842712 # occ.  2.00000000
ion      s     py     pz     px    dxy    dyz    dz2    dxz  x2-y2  fy3x2   fxyz   fyz2    fz3   fxz2   fzx2    fx3    tot
    1  0.000  0.000  0.000  0.001  0.000  0.000  0.000  0.000  0.000  0.000  0.000  0.000  0.000  0.000  0.000  0.000  0.002
    2  0.000  0.000  0.000  0.000  0.000  0.000  0.000  0.000  0.000  0.000  0.000  0.000  0.000  0.000  0.000  0.000  0.000
    3  0.000  0.000  0.000  0.000  0.000  0.000  0.000  0.000  0.000  0.000  0.000  0.000  0.000  0.000  0.000  0.000  0.000
    4  0.000  0.000  0.000  0.000  0.000  0.000  0.000  0.002  0.000  0.000  0.000  0.000  0.000  0.000  0.000  0.000  0.003
    5  0.000  0.000  0.002  0.010  0.000  0.000  0.000  0.000  0.000  0.000  0.000  0.000  0.000  0.000  0.000  0.000  0.012
    6  0.001  0.004  0.013  0.144  0.000  0.000  0.000  0.000  0.000  0.000  0.000  0.000  0.000  0.000  0.000  0.000  0.162
    7  0.000  0.000  0.000  0.009  0.000  0.000  0.000  0.000  0.000  0.000  0.000  0.000  0.000  0.000  0.000  0.000  0.010
    8  0.000  0.002  0.001  0.002  0.000  0.000  0.000  0.000  0.000  0.000  0.000  0.000  0.000  0.000  0.000  0.000  0.006
    9  0.000  0.000  0.002  0.003  0.000  0.000  0.000  0.000  0.000  0.000  0.000  0.000  0.000  0.000  0.000  0.000  0.005
   10  0.000  0.003  0.002  0.005  0.000  0.000  0.000  0.000  0.000  0.000  0.000  0.000  0.000  0.000  0.000  0.000  0.009
   11  0.000  0.000  0.000  0.002  0.000  0.000  0.000  0.000  0.000  0.000  0.000  0.000  0.000  0.000  0.000  0.000  0.002
   12  0.000  0.001  0.001  0.007  0.000  0.000  0.000  0.000  0.000  0.000  0.000  0.000  0.000  0.000  0.000  0.000  0.009
   13  0.000  0.009  0.003  0.010  0.000  0.000  0.000  0.000  0.000  0.000  0.000  0.000  0.000  0.000  0.000  0.000  0.023
   14  0.000  0.001  0.000  0.037  0.000  0.000  0.000  0.000  0.000  0.000  0.000  0.000  0.000  0.000  0.000  0.000  0.038
   15  0.000  0.003  0.001  0.005  0.000  0.000  0.000  0.000  0.000  0.000  0.000  0.000  0.000  0.000  0.000  0.000  0.009
   16  0.000  0.000  0.000  0.003  0.000  0.000  0.000  0.000  0.000  0.000  0.000  0.000  0.000  0.000  0.000  0.000  0.003
   17  0.000  0.000  0.001  0.001  0.000  0.000  0.000  0.000  0.000  0.000  0.000  0.000  0.000  0.000  0.000  0.000  0.003
   18  0.000  0.000  0.001  0.000  0.000  0.000  0.000  0.000  0.000  0.000  0.000  0.000  0.000  0.000  0.000  0.000  0.001
   19  0.000  0.000  0.000  0.004  0.000  0.000  0.000  0.000  0.000  0.000  0.000  0.000  0.000  0.000  0.000  0.000  0.005
   20  0.000  0.002  0.002  0.004  0.000  0.000  0.000  0.000  0.000  0.000  0.000  0.000  0.000  0.000  0.000  0.000  0.008
   21  0.000  0.000  0.000  0.003  0.000  0.000  0.000  0.000  0.000  0.000  0.000  0.000  0.000  0.000  0.000  0.000  0.003
   22  0.000  0.001  0.002  0.003  0.000  0.000  0.000  0.000  0.000  0.000  0.000  0.000  0.000  0.000  0.000  0.000  0.007
   23  0.000  0.001  0.001  0.001  0.000  0.000  0.000  0.000  0.000  0.000  0.000  0.000  0.000  0.000  0.000  0.000  0.003
   24  0.000  0.000  0.002  0.001  0.000  0.000  0.000  0.000  0.000  0.000  0.000  0.000  0.000  0.000  0.000  0.000  0.003
   25  0.001  0.000  0.005  0.017  0.000  0.000  0.000  0.000  0.000  0.000  0.000  0.000  0.000  0.000  0.000  0.000  0.023
   26  0.000  0.007  0.013  0.211  0.000  0.000  0.000  0.000  0.000  0.000  0.000  0.000  0.000  0.000  0.000  0.000  0.232
   27  0.000  0.001  0.000  0.003  0.000  0.000  0.000  0.000  0.000  0.000  0.000  0.000  0.000  0.000  0.000  0.000  0.004
   28  0.000  0.000  0.000  0.001  0.000  0.000  0.000  0.000  0.000  0.000  0.000  0.000  0.000  0.000  0.000  0.000  0.002
   29  0.000  0.001  0.000  0.006  0.000  0.000  0.000  0.000  0.000  0.000  0.000  0.000  0.000  0.000  0.000  0.000  0.007
   30  0.000  0.000  0.004  0.005  0.000  0.000  0.000  0.000  0.000  0.000  0.000  0.000  0.000  0.000  0.000  0.000  0.008
   31  0.000  0.000  0.000  0.001  0.000  0.000  0.000  0.000  0.004  0.001  0.000  0.000  0.000  0.000  0.000  0.000  0.006
   32  0.000  0.000  0.000  0.000  0.000  0.000  0.000  0.000  0.000  0.000  0.000  0.000  0.000  0.000  0.000  0.000  0.001
   33  0.000  0.000  0.000  0.000  0.000  0.000  0.000  0.000  0.000  0.000  0.000  0.000  0.000  0.000  0.000  0.000  0.000
   34  0.000  0.000  0.000  0.000  0.000  0.000  0.000  0.000  0.000  0.000  0.000  0.000  0.000  0.000  0.000  0.000  0.001
   35  0.000  0.000  0.000  0.000  0.000  0.000  0.000  0.000  0.000  0.000  0.000  0.000  0.000  0.000  0.000  0.000  0.000
   36  0.000  0.000  0.000  0.000  0.000  0.000  0.000  0.000  0.000  0.000  0.000  0.000  0.000  0.000  0.000  0.000  0.000
tot    0.003  0.039  0.058  0.499  0.002  0.001  0.001  0.002  0.005  0.001  0.000  0.000  0.001  0.000  0.000  0.000  0.611
```

The filled states of r²SCAN, per eV and atom, summed from VASP's projections with a Gaussian of standard deviation 0.15 eV, and the two spectra in barns per eV and atom, are below. Rows with next to no filled states are left out.

| Binding energy (eV) | In s | In p | In d | I s | I p | Ho s | Ho p | Ho d | Ra s | Ra p | Ra d | At 1.5 keV | At 6 keV |
| --- | --- | --- | --- | --- | --- | --- | --- | --- | --- | --- | --- | --- | --- |
| -0.4 | 0.000 | 0.000 | 0.000 | 0.000 | 0.003 | 0.000 | 0.000 | 0.000 | 0.000 | 0.000 | 0.000 | 42.3 | 1.97 |
| -0.2 | 0.000 | 0.000 | 0.000 | 0.000 | 0.059 | 0.000 | 0.000 | 0.000 | 0.000 | 0.000 | 0.000 | 156 | 7.25 |
| 0.0 | 0.000 | 0.001 | 0.001 | 0.001 | 0.292 | 0.000 | 0.001 | 0.002 | 0.000 | 0.000 | 0.000 | 374 | 17.4 |
| 0.2 | 0.000 | 0.001 | 0.003 | 0.001 | 0.551 | 0.000 | 0.002 | 0.003 | 0.000 | 0.001 | 0.001 | 659 | 30.8 |
| 0.4 | 0.001 | 0.003 | 0.004 | 0.002 | 0.822 | 0.000 | 0.002 | 0.004 | 0.000 | 0.003 | 0.002 | 945 | 44.2 |
| 0.6 | 0.001 | 0.005 | 0.005 | 0.003 | 1.052 | 0.000 | 0.002 | 0.005 | 0.000 | 0.005 | 0.004 | 1150 | 53.9 |
| 0.8 | 0.001 | 0.007 | 0.006 | 0.004 | 1.056 | 0.000 | 0.002 | 0.007 | 0.000 | 0.006 | 0.005 | 1230 | 57.4 |
| 1.0 | 0.001 | 0.008 | 0.006 | 0.004 | 1.001 | 0.000 | 0.002 | 0.009 | 0.000 | 0.006 | 0.006 | 1210 | 56.5 |
| 1.2 | 0.001 | 0.010 | 0.006 | 0.005 | 0.944 | 0.000 | 0.003 | 0.013 | 0.000 | 0.008 | 0.006 | 1140 | 53.4 |
| 1.4 | 0.002 | 0.011 | 0.006 | 0.005 | 0.842 | 0.001 | 0.004 | 0.021 | 0.001 | 0.008 | 0.005 | 1050 | 49 |
| 1.6 | 0.002 | 0.013 | 0.005 | 0.006 | 0.735 | 0.001 | 0.004 | 0.025 | 0.001 | 0.008 | 0.003 | 939 | 43.8 |
| 1.8 | 0.002 | 0.016 | 0.004 | 0.005 | 0.627 | 0.001 | 0.004 | 0.022 | 0.001 | 0.007 | 0.003 | 829 | 38.7 |
| 2.0 | 0.002 | 0.022 | 0.004 | 0.005 | 0.547 | 0.001 | 0.004 | 0.016 | 0.002 | 0.005 | 0.002 | 748 | 35 |
| 2.2 | 0.002 | 0.036 | 0.004 | 0.006 | 0.531 | 0.002 | 0.003 | 0.012 | 0.002 | 0.005 | 0.002 | 707 | 33.1 |
| 2.4 | 0.002 | 0.048 | 0.003 | 0.006 | 0.534 | 0.002 | 0.002 | 0.010 | 0.002 | 0.004 | 0.002 | 665 | 31.2 |
| 2.6 | 0.001 | 0.048 | 0.003 | 0.006 | 0.467 | 0.003 | 0.002 | 0.007 | 0.001 | 0.003 | 0.001 | 565 | 26.5 |
| 2.8 | 0.002 | 0.029 | 0.002 | 0.004 | 0.285 | 0.004 | 0.001 | 0.003 | 0.001 | 0.002 | 0.001 | 408 | 19.2 |
| 3.0 | 0.001 | 0.013 | 0.001 | 0.004 | 0.174 | 0.009 | 0.000 | 0.002 | 0.000 | 0.001 | 0.000 | 251 | 12 |
| 3.2 | 0.001 | 0.005 | 0.000 | 0.002 | 0.080 | 0.006 | 0.000 | 0.001 | 0.000 | 0.000 | 0.000 | 129 | 6.19 |
| 3.4 | 0.000 | 0.001 | 0.000 | 0.000 | 0.010 | 0.001 | 0.000 | 0.000 | 0.000 | 0.000 | 0.000 | 47.7 | 2.31 |
| 4.4 | 0.003 | 0.000 | 0.000 | 0.001 | 0.003 | 0.000 | 0.000 | 0.000 | 0.000 | 0.000 | 0.000 | 36.4 | 2.12 |
| 4.6 | 0.040 | 0.000 | 0.000 | 0.008 | 0.034 | 0.000 | 0.000 | 0.000 | 0.000 | 0.000 | 0.000 | 101 | 5.88 |
| 4.8 | 0.107 | 0.000 | 0.000 | 0.021 | 0.091 | 0.000 | 0.000 | 0.000 | 0.000 | 0.000 | 0.000 | 169 | 9.83 |
| 5.0 | 0.113 | 0.000 | 0.000 | 0.022 | 0.098 | 0.000 | 0.000 | 0.000 | 0.000 | 0.000 | 0.000 | 177 | 10.3 |
| 5.2 | 0.055 | 0.000 | 0.000 | 0.011 | 0.048 | 0.000 | 0.000 | 0.000 | 0.000 | 0.000 | 0.000 | 118 | 6.84 |
| 5.4 | 0.006 | 0.000 | 0.000 | 0.001 | 0.005 | 0.000 | 0.000 | 0.000 | 0.000 | 0.000 | 0.000 | 47.5 | 2.76 |
| 10.0 | 0.000 | 0.000 | 0.000 | 0.000 | 0.000 | 0.000 | 0.000 | 0.000 | 0.000 | 0.001 | 0.000 | 40 | 2.95 |
| 10.2 | 0.000 | 0.000 | 0.000 | 0.009 | 0.000 | 0.000 | 0.000 | 0.000 | 0.000 | 0.024 | 0.000 | 185 | 13.7 |
| 10.4 | 0.000 | 0.000 | 0.000 | 0.078 | 0.001 | 0.000 | 0.000 | 0.000 | 0.000 | 0.246 | 0.000 | 512 | 37.8 |
| 10.6 | 0.001 | 0.000 | 0.002 | 0.189 | 0.002 | 0.000 | 0.001 | 0.000 | 0.000 | 0.726 | 0.000 | 863 | 63.7 |
| 10.8 | 0.001 | 0.001 | 0.003 | 0.170 | 0.002 | 0.000 | 0.000 | 0.000 | 0.000 | 0.786 | 0.000 | 946 | 69.2 |
| 11.0 | 0.001 | 0.001 | 0.005 | 0.172 | 0.001 | 0.000 | 0.000 | 0.000 | 0.000 | 0.291 | 0.000 | 830 | 58.9 |
| 11.2 | 0.002 | 0.003 | 0.013 | 0.497 | 0.001 | 0.000 | 0.001 | 0.001 | 0.000 | 0.066 | 0.000 | 870 | 58.8 |
| 11.4 | 0.002 | 0.004 | 0.023 | 0.864 | 0.001 | 0.000 | 0.002 | 0.002 | 0.000 | 0.069 | 0.000 | 1110 | 72.9 |
| 11.6 | 0.002 | 0.006 | 0.037 | 1.055 | 0.001 | 0.000 | 0.002 | 0.001 | 0.000 | 0.096 | 0.000 | 1260 | 82.7 |
| 11.8 | 0.004 | 0.005 | 0.032 | 0.898 | 0.001 | 0.001 | 0.002 | 0.001 | 0.000 | 0.109 | 0.000 | 1150 | 75.6 |
| 12.0 | 0.006 | 0.002 | 0.014 | 0.547 | 0.001 | 0.001 | 0.001 | 0.000 | 0.000 | 0.070 | 0.000 | 858 | 56.9 |
| 12.2 | 0.012 | 0.001 | 0.004 | 0.403 | 0.002 | 0.001 | 0.000 | 0.000 | 0.000 | 0.033 | 0.000 | 568 | 38.2 |
| 12.4 | 0.010 | 0.000 | 0.002 | 0.269 | 0.001 | 0.000 | 0.000 | 0.000 | 0.000 | 0.014 | 0.000 | 333 | 22.6 |
| 12.6 | 0.002 | 0.000 | 0.000 | 0.049 | 0.000 | 0.000 | 0.000 | 0.000 | 0.000 | 0.002 | 0.000 | 145 | 9.89 |
| 12.8 | 0.000 | 0.000 | 0.000 | 0.002 | 0.000 | 0.000 | 0.000 | 0.000 | 0.000 | 0.000 | 0.000 | 39.4 | 2.7 |
| 14.0 | 0.000 | 0.000 | 0.024 | 0.000 | 0.000 | 0.000 | 0.000 | 0.000 | 0.000 | 0.000 | 0.000 | 602 | 7.71 |
| 14.2 | 0.000 | 0.000 | 0.359 | 0.002 | 0.000 | 0.000 | 0.000 | 0.000 | 0.000 | 0.000 | 0.000 | 1950 | 25 |
| 14.4 | 0.000 | 0.000 | 1.447 | 0.016 | 0.003 | 0.000 | 0.000 | 0.000 | 0.000 | 0.000 | 0.000 | 3810 | 49.3 |
| 14.6 | 0.000 | 0.001 | 2.060 | 0.038 | 0.006 | 0.000 | 0.000 | 0.000 | 0.000 | 0.000 | 0.000 | 4570 | 59.5 |
| 14.8 | 0.000 | 0.000 | 1.144 | 0.029 | 0.004 | 0.000 | 0.000 | 0.000 | 0.000 | 0.000 | 0.000 | 3390 | 44.3 |
| 15.0 | 0.000 | 0.000 | 0.207 | 0.006 | 0.001 | 0.000 | 0.000 | 0.000 | 0.000 | 0.000 | 0.000 | 1530 | 20.2 |
| 15.2 | 0.000 | 0.000 | 0.008 | 0.000 | 0.000 | 0.000 | 0.000 | 0.000 | 0.000 | 0.000 | 0.000 | 416 | 5.5 |
| 23.8 | 0.000 | 0.000 | 0.000 | 0.000 | 0.000 | 0.000 | 0.018 | 0.000 | 0.000 | 0.000 | 0.000 | 247 | 14.9 |
| 24.0 | 0.000 | 0.000 | 0.000 | 0.000 | 0.000 | 0.000 | 0.284 | 0.000 | 0.000 | 0.000 | 0.000 | 663 | 40 |
| 24.2 | 0.000 | 0.000 | 0.000 | 0.001 | 0.001 | 0.000 | 0.821 | 0.000 | 0.000 | 0.000 | 0.000 | 965 | 58.3 |
| 24.4 | 0.000 | 0.000 | 0.000 | 0.001 | 0.000 | 0.000 | 0.426 | 0.000 | 0.000 | 0.000 | 0.000 | 765 | 46.2 |
| 24.6 | 0.000 | 0.000 | 0.000 | 0.000 | 0.000 | 0.000 | 0.039 | 0.000 | 0.000 | 0.000 | 0.000 | 330 | 19.9 |
| 24.8 | 0.000 | 0.000 | 0.000 | 0.000 | 0.000 | 0.000 | 0.001 | 0.000 | 0.000 | 0.000 | 0.000 | 77.2 | 4.66 |
| 29.0 | 0.000 | 0.000 | 0.000 | 0.000 | 0.000 | 0.000 | 0.000 | 0.000 | 0.001 | 0.000 | 0.000 | 36.5 | 2.86 |
| 29.2 | 0.000 | 0.000 | 0.000 | 0.000 | 0.000 | 0.000 | 0.000 | 0.000 | 0.035 | 0.000 | 0.000 | 144 | 11.3 |
| 29.4 | 0.000 | 0.000 | 0.000 | 0.000 | 0.000 | 0.000 | 0.000 | 0.000 | 0.270 | 0.000 | 0.000 | 322 | 25.2 |
| 29.6 | 0.000 | 0.000 | 0.000 | 0.000 | 0.000 | 0.000 | 0.000 | 0.000 | 0.481 | 0.000 | 0.000 | 405 | 31.7 |
| 29.8 | 0.000 | 0.000 | 0.000 | 0.000 | 0.000 | 0.000 | 0.000 | 0.000 | 0.203 | 0.000 | 0.000 | 288 | 22.5 |
| 30.0 | 0.000 | 0.000 | 0.000 | 0.000 | 0.000 | 0.000 | 0.000 | 0.000 | 0.019 | 0.000 | 0.000 | 115 | 9.01 |

The peaks at 1.5 keV are below. A peak's place in LAK is the energy that has the same share of the electrons above it.

| Phase | Binding energy (eV) | In LAK (eV) | Height (b/eV per atom) | Made of |
| --- | --- | --- | --- | --- |
| S1 | 0.8 ± <0.1 | 0.8 | 1230 | I p 95% |
| S1 | 4.9 ± 0.1 | 4.8 | 183 | I p 48%, In s 41%, I s 11% |
| S1 | 10.7 ± 0.1 | 10.6 | 947 | Ra p 78%, I s 21% |
| S1 | 11.6 ± <0.1 | 11.6 | 1260 | I s 83% |
| S1 | 14.6 ± 0.2 | 14.8 | 4570 | In d 99% |
| S1 | 24.2 ± 0.1 | 24.1 | 965 | Ho p 100% |
| S1 | 29.6 ± 0.1 | 29.7 | 405 | Ra s 100% |

### InI3, a competing phase

In r²SCAN, on a 5×5×4 mesh, the highest filled level is at 1.9564 eV. The settings and the last cycles are below, and then, as a sample of VASP's projections, those of the highest filled band at the first k-point. The atoms are 2 In, 6 I, in that order.

```
ENCUT = 500
ISMEAR = 0
SIGMA = 0.03
METAGGA = R2SCAN
LORBIT = 1
RWIGS = 1.42 1.39

       N       E                     dE             d eps       ncg     rms          rms(c)
DAV:   7    -0.197516886138E+03    0.20046E-04   -0.79079E-05  3336   0.812E-02    0.331E-02
DAV:   8    -0.197516884972E+03    0.11658E-05   -0.16669E-05  2512   0.785E-02
   1 F= -.19751688E+03 E0= -.19751688E+03  d E =-.168442E-19

band    34 # energy    1.86772953 # occ.  2.00000000
ion      s     py     pz     px    dxy    dyz    dz2    dxz  x2-y2  fy3x2   fxyz   fyz2    fz3   fxz2   fzx2    fx3    tot
    1  0.000  0.000  0.002  0.000  0.001  0.000  0.000  0.000  0.000  0.000  0.000  0.000  0.001  0.000  0.000  0.001  0.006
    2  0.000  0.000  0.002  0.000  0.001  0.000  0.000  0.000  0.000  0.000  0.000  0.000  0.001  0.000  0.000  0.001  0.006
    3  0.000  0.000  0.022  0.000  0.000  0.000  0.000  0.000  0.000  0.000  0.000  0.000  0.000  0.000  0.000  0.000  0.023
    4  0.000  0.005  0.111  0.033  0.000  0.000  0.000  0.000  0.000  0.000  0.000  0.000  0.000  0.000  0.000  0.000  0.149
    5  0.000  0.000  0.022  0.000  0.000  0.000  0.000  0.000  0.000  0.000  0.000  0.000  0.000  0.000  0.000  0.000  0.023
    6  0.000  0.005  0.111  0.033  0.000  0.000  0.000  0.000  0.000  0.000  0.000  0.000  0.000  0.000  0.000  0.000  0.149
    7  0.000  0.005  0.111  0.033  0.000  0.000  0.000  0.000  0.000  0.000  0.000  0.000  0.000  0.000  0.000  0.000  0.149
    8  0.000  0.005  0.111  0.033  0.000  0.000  0.000  0.000  0.000  0.000  0.000  0.000  0.000  0.000  0.000  0.000  0.149
tot    0.001  0.020  0.493  0.133  0.001  0.001  0.000  0.000  0.000  0.000  0.000  0.000  0.002  0.000  0.001  0.002  0.653
```

In LAK, on a 5×5×4 mesh, the highest filled level is at 2.1472 eV. The settings and the last cycles are below, and then, as a sample of VASP's projections, those of the highest filled band at the first k-point. The atoms are 2 In, 6 I, in that order.

```
ENCUT = 500
ISMEAR = 0
SIGMA = 0.03
METAGGA = LAK
LORBIT = 1
RWIGS = 1.42 1.39

       N       E                     dE             d eps       ncg     rms          rms(c)
DAV:   9     0.254546374783E+03    0.15529E-04   -0.45231E-06  2352   0.895E-02    0.485E-03
DAV:  10     0.254546371871E+03   -0.29118E-05   -0.27700E-06  2360   0.622E-02
   1 F= 0.25454637E+03 E0= 0.25454637E+03  d E =-.297275E-12

band    34 # energy    2.06133968 # occ.  2.00000000
ion      s     py     pz     px    dxy    dyz    dz2    dxz  x2-y2  fy3x2   fxyz   fyz2    fz3   fxz2   fzx2    fx3    tot
    1  0.000  0.000  0.002  0.001  0.001  0.000  0.000  0.000  0.000  0.000  0.000  0.000  0.001  0.000  0.000  0.001  0.006
    2  0.000  0.000  0.002  0.001  0.001  0.000  0.000  0.000  0.000  0.000  0.000  0.000  0.001  0.000  0.000  0.001  0.006
    3  0.000  0.000  0.022  0.000  0.000  0.000  0.000  0.000  0.000  0.000  0.000  0.000  0.000  0.000  0.000  0.000  0.022
    4  0.000  0.005  0.111  0.032  0.000  0.000  0.000  0.000  0.000  0.000  0.000  0.000  0.000  0.000  0.000  0.000  0.148
    5  0.000  0.000  0.022  0.000  0.000  0.000  0.000  0.000  0.000  0.000  0.000  0.000  0.000  0.000  0.000  0.000  0.022
    6  0.000  0.005  0.111  0.032  0.000  0.000  0.000  0.000  0.000  0.000  0.000  0.000  0.000  0.000  0.000  0.000  0.148
    7  0.000  0.005  0.111  0.032  0.000  0.000  0.000  0.000  0.000  0.000  0.000  0.000  0.000  0.000  0.000  0.000  0.148
    8  0.000  0.005  0.111  0.032  0.000  0.000  0.000  0.000  0.000  0.000  0.000  0.000  0.000  0.000  0.000  0.000  0.148
tot    0.001  0.019  0.491  0.131  0.001  0.001  0.000  0.000  0.000  0.000  0.000  0.000  0.002  0.000  0.001  0.002  0.649
```

The filled states of r²SCAN, per eV and atom, summed from VASP's projections with a Gaussian of standard deviation 0.15 eV, and the two spectra in barns per eV and atom, are below. Rows with next to no filled states are left out.

| Binding energy (eV) | In s | In p | In d | I s | I p | I d | At 1.5 keV | At 6 keV |
| --- | --- | --- | --- | --- | --- | --- | --- | --- |
| -0.4 | 0.000 | 0.000 | 0.000 | 0.000 | 0.001 | 0.000 | 39.1 | 1.8 |
| -0.2 | 0.000 | 0.000 | 0.000 | 0.000 | 0.034 | 0.000 | 179 | 8.26 |
| 0.0 | 0.000 | 0.002 | 0.003 | 0.000 | 0.326 | 0.000 | 504 | 23.1 |
| 0.2 | 0.001 | 0.005 | 0.011 | 0.001 | 0.892 | 0.001 | 926 | 42.4 |
| 0.4 | 0.001 | 0.007 | 0.018 | 0.002 | 1.109 | 0.002 | 1240 | 56.7 |
| 0.6 | 0.002 | 0.010 | 0.024 | 0.002 | 1.221 | 0.003 | 1360 | 61.8 |
| 0.8 | 0.003 | 0.011 | 0.024 | 0.003 | 1.121 | 0.003 | 1280 | 57.7 |
| 1.0 | 0.003 | 0.012 | 0.018 | 0.003 | 0.826 | 0.003 | 1060 | 48 |
| 1.2 | 0.004 | 0.015 | 0.013 | 0.004 | 0.640 | 0.002 | 858 | 39 |
| 1.4 | 0.003 | 0.023 | 0.009 | 0.005 | 0.554 | 0.002 | 740 | 33.9 |
| 1.6 | 0.003 | 0.036 | 0.006 | 0.006 | 0.567 | 0.003 | 678 | 31.2 |
| 1.8 | 0.002 | 0.040 | 0.005 | 0.006 | 0.489 | 0.003 | 612 | 28.2 |
| 2.0 | 0.001 | 0.041 | 0.004 | 0.005 | 0.391 | 0.003 | 542 | 25 |
| 2.2 | 0.001 | 0.045 | 0.004 | 0.006 | 0.373 | 0.003 | 506 | 23.3 |
| 2.4 | 0.001 | 0.048 | 0.004 | 0.007 | 0.379 | 0.003 | 497 | 23 |
| 2.6 | 0.001 | 0.050 | 0.004 | 0.008 | 0.369 | 0.003 | 498 | 23 |
| 2.8 | 0.001 | 0.058 | 0.003 | 0.009 | 0.379 | 0.003 | 497 | 23.1 |
| 3.0 | 0.000 | 0.062 | 0.002 | 0.009 | 0.376 | 0.003 | 472 | 22 |
| 3.2 | 0.000 | 0.058 | 0.001 | 0.007 | 0.340 | 0.002 | 384 | 17.9 |
| 3.4 | 0.000 | 0.027 | 0.000 | 0.003 | 0.159 | 0.001 | 233 | 10.9 |
| 3.6 | 0.000 | 0.005 | 0.000 | 0.001 | 0.026 | 0.000 | 94.7 | 4.42 |
| 3.8 | 0.000 | 0.000 | 0.000 | 0.000 | 0.001 | 0.000 | 24.9 | 1.17 |
| 4.2 | 0.003 | 0.000 | 0.000 | 0.001 | 0.002 | 0.000 | 33.3 | 1.94 |
| 4.4 | 0.027 | 0.000 | 0.000 | 0.009 | 0.024 | 0.000 | 104 | 6.08 |
| 4.6 | 0.108 | 0.000 | 0.001 | 0.032 | 0.096 | 0.002 | 208 | 12.1 |
| 4.8 | 0.159 | 0.000 | 0.001 | 0.043 | 0.139 | 0.003 | 275 | 16 |
| 5.0 | 0.127 | 0.000 | 0.001 | 0.025 | 0.104 | 0.003 | 280 | 16.3 |
| 5.2 | 0.157 | 0.000 | 0.001 | 0.019 | 0.120 | 0.004 | 248 | 14.4 |
| 5.4 | 0.110 | 0.000 | 0.000 | 0.009 | 0.081 | 0.003 | 176 | 10.2 |
| 5.6 | 0.026 | 0.000 | 0.000 | 0.001 | 0.019 | 0.001 | 84.7 | 4.91 |
| 5.8 | 0.002 | 0.000 | 0.000 | 0.000 | 0.001 | 0.000 | 25.4 | 1.47 |
| 11.0 | 0.000 | 0.000 | 0.003 | 0.029 | 0.000 | 0.000 | 226 | 13.3 |
| 11.2 | 0.000 | 0.001 | 0.030 | 0.356 | 0.000 | 0.000 | 620 | 37 |
| 11.4 | 0.001 | 0.004 | 0.073 | 0.948 | 0.001 | 0.000 | 1060 | 64.8 |
| 11.6 | 0.002 | 0.009 | 0.050 | 1.043 | 0.002 | 0.000 | 1290 | 81 |
| 11.8 | 0.004 | 0.014 | 0.023 | 1.138 | 0.003 | 0.000 | 1230 | 79.7 |
| 12.0 | 0.009 | 0.010 | 0.008 | 0.778 | 0.003 | 0.000 | 957 | 63.6 |
| 12.2 | 0.015 | 0.004 | 0.003 | 0.441 | 0.003 | 0.000 | 651 | 43.9 |
| 12.4 | 0.019 | 0.001 | 0.002 | 0.354 | 0.003 | 0.000 | 426 | 28.9 |
| 12.6 | 0.011 | 0.000 | 0.001 | 0.194 | 0.002 | 0.000 | 249 | 17 |
| 12.8 | 0.003 | 0.000 | 0.000 | 0.042 | 0.000 | 0.000 | 108 | 7.36 |
| 13.0 | 0.000 | 0.000 | 0.000 | 0.003 | 0.000 | 0.000 | 30.4 | 2.08 |
| 14.0 | 0.000 | 0.000 | 0.025 | 0.000 | 0.000 | 0.000 | 1420 | 17.9 |
| 14.2 | 0.000 | 0.000 | 0.743 | 0.001 | 0.000 | 0.000 | 4890 | 62.1 |
| 14.4 | 0.000 | 0.000 | 4.033 | 0.011 | 0.003 | 0.001 | 9530 | 122 |
| 14.6 | 0.000 | 0.000 | 4.946 | 0.052 | 0.008 | 0.001 | 10700 | 137 |
| 14.8 | 0.000 | 0.000 | 1.935 | 0.049 | 0.006 | 0.001 | 7030 | 91.1 |
| 15.0 | 0.000 | 0.000 | 0.240 | 0.009 | 0.001 | 0.000 | 2750 | 35.9 |
| 15.2 | 0.000 | 0.000 | 0.007 | 0.000 | 0.000 | 0.000 | 639 | 8.42 |

The peaks at 1.5 keV are below. A peak's place in LAK is the energy that has the same share of the electrons above it.

| Phase | Binding energy (eV) | In LAK (eV) | Height (b/eV per atom) | Made of |
| --- | --- | --- | --- | --- |
| InI3 | 0.6 ± <0.1 | 0.6 | 1360 | I p 94% |
| InI3 | 4.9 ± 0.1 | 4.8 | 284 | I p 46%, In s 41%, I s 12% |
| InI3 | 11.7 ± <0.1 | 11.7 | 1290 | I s 90% |
| InI3 | 14.5 ± 0.2 | 14.7 | 10800 | In d 100% |

### RaI2, a competing phase

In r²SCAN, on a 5×3×3 mesh, the highest filled level is at 2.0365 eV. The settings and the last cycles are below, and then, as a sample of VASP's projections, those of the highest filled band at the first k-point. The atoms are 8 I, 4 Ra, in that order.

```
ENCUT = 500
ISMEAR = 0
SIGMA = 0.03
METAGGA = R2SCAN
LORBIT = 1
RWIGS = 1.39 1.45

       N       E                     dE             d eps       ncg     rms          rms(c)
DAV:   8    -0.478999393831E+03   -0.13762E-04   -0.36822E-05  2268   0.319E-02    0.219E-01
DAV:   9    -0.478999389723E+03    0.41085E-05   -0.10124E-05  2012   0.133E-02
   1 F= -.47899939E+03 E0= -.47899939E+03  d E =-.270555E-22

band    48 # energy    2.03646717 # occ.  2.00000000
ion      s     py     pz     px    dxy    dyz    dz2    dxz  x2-y2  fy3x2   fxyz   fyz2    fz3   fxz2   fzx2    fx3    tot
    1  0.000  0.071  0.000  0.000  0.000  0.000  0.000  0.000  0.000  0.000  0.000  0.000  0.000  0.000  0.000  0.000  0.071
    2  0.000  0.071  0.000  0.000  0.000  0.000  0.000  0.000  0.000  0.000  0.000  0.000  0.000  0.000  0.000  0.000  0.071
    3  0.000  0.072  0.002  0.000  0.000  0.000  0.000  0.000  0.000  0.000  0.000  0.000  0.000  0.000  0.000  0.000  0.074
    4  0.000  0.072  0.002  0.000  0.000  0.000  0.000  0.000  0.000  0.000  0.000  0.000  0.000  0.000  0.000  0.000  0.075
    5  0.000  0.077  0.000  0.000  0.000  0.000  0.000  0.000  0.000  0.000  0.000  0.000  0.000  0.000  0.000  0.000  0.077
    6  0.000  0.077  0.000  0.000  0.000  0.000  0.000  0.000  0.000  0.000  0.000  0.000  0.000  0.000  0.000  0.000  0.078
    7  0.000  0.079  0.002  0.000  0.000  0.000  0.000  0.000  0.000  0.000  0.000  0.000  0.000  0.000  0.000  0.000  0.081
    8  0.000  0.079  0.002  0.000  0.000  0.000  0.000  0.000  0.000  0.000  0.000  0.000  0.000  0.000  0.000  0.000  0.081
    9  0.000  0.003  0.000  0.000  0.000  0.000  0.000  0.000  0.000  0.000  0.000  0.000  0.000  0.000  0.000  0.000  0.004
   10  0.000  0.003  0.000  0.000  0.000  0.000  0.000  0.000  0.000  0.000  0.000  0.000  0.000  0.000  0.000  0.000  0.004
   11  0.000  0.003  0.000  0.000  0.000  0.000  0.000  0.000  0.000  0.000  0.000  0.000  0.000  0.000  0.000  0.000  0.004
   12  0.000  0.003  0.000  0.000  0.000  0.000  0.000  0.000  0.000  0.000  0.000  0.000  0.000  0.000  0.000  0.000  0.004
tot    0.000  0.612  0.009  0.000  0.000  0.000  0.002  0.000  0.002  0.000  0.000  0.000  0.000  0.000  0.000  0.000  0.626
```

In LAK, on a 5×3×3 mesh, the highest filled level is at 2.1918 eV. The settings and the last cycles are below, and then, as a sample of VASP's projections, those of the highest filled band at the first k-point. The atoms are 8 I, 4 Ra, in that order.

```
ENCUT = 500
ISMEAR = 0
SIGMA = 0.03
METAGGA = LAK
LORBIT = 1
RWIGS = 1.39 1.45

       N       E                     dE             d eps       ncg     rms          rms(c)
DAV:   9     0.470367559493E+03    0.18010E-04   -0.12480E-04  3089   0.360E-02    0.116E-02
DAV:  10     0.470367558324E+03   -0.11684E-05   -0.19615E-05  2172   0.164E-02
   1 F= 0.47036756E+03 E0= 0.47036756E+03  d E =-.850662E-27

band    48 # energy    2.19181280 # occ.  2.00000000
ion      s     py     pz     px    dxy    dyz    dz2    dxz  x2-y2  fy3x2   fxyz   fyz2    fz3   fxz2   fzx2    fx3    tot
    1  0.000  0.070  0.000  0.000  0.000  0.000  0.000  0.000  0.000  0.000  0.000  0.000  0.000  0.000  0.000  0.000  0.070
    2  0.000  0.070  0.000  0.000  0.000  0.000  0.000  0.000  0.000  0.000  0.000  0.000  0.000  0.000  0.000  0.000  0.070
    3  0.000  0.071  0.002  0.000  0.000  0.000  0.000  0.000  0.000  0.000  0.000  0.000  0.000  0.000  0.000  0.000  0.073
    4  0.000  0.072  0.002  0.000  0.000  0.000  0.000  0.000  0.000  0.000  0.000  0.000  0.000  0.000  0.000  0.000  0.074
    5  0.000  0.076  0.000  0.000  0.000  0.000  0.000  0.000  0.000  0.000  0.000  0.000  0.000  0.000  0.000  0.000  0.077
    6  0.000  0.077  0.000  0.000  0.000  0.000  0.000  0.000  0.000  0.000  0.000  0.000  0.000  0.000  0.000  0.000  0.077
    7  0.000  0.079  0.002  0.000  0.000  0.000  0.000  0.000  0.000  0.000  0.000  0.000  0.000  0.000  0.000  0.000  0.081
    8  0.000  0.079  0.002  0.000  0.000  0.000  0.000  0.000  0.000  0.000  0.000  0.000  0.000  0.000  0.000  0.000  0.081
    9  0.000  0.003  0.000  0.000  0.000  0.000  0.000  0.000  0.000  0.000  0.000  0.000  0.000  0.000  0.000  0.000  0.005
   10  0.000  0.003  0.000  0.000  0.000  0.000  0.000  0.000  0.000  0.000  0.000  0.000  0.000  0.000  0.000  0.000  0.005
   11  0.000  0.003  0.000  0.000  0.000  0.000  0.000  0.000  0.000  0.000  0.000  0.000  0.000  0.000  0.000  0.000  0.004
   12  0.000  0.003  0.000  0.000  0.000  0.000  0.000  0.000  0.000  0.000  0.000  0.000  0.000  0.000  0.000  0.000  0.004
tot    0.000  0.608  0.009  0.000  0.000  0.000  0.002  0.000  0.002  0.000  0.000  0.000  0.000  0.000  0.000  0.000  0.622
```

The filled states of r²SCAN, per eV and atom, summed from VASP's projections with a Gaussian of standard deviation 0.15 eV, and the two spectra in barns per eV and atom, are below. Rows with next to no filled states are left out.

| Binding energy (eV) | I s | I p | Ra s | Ra p | Ra d | At 1.5 keV | At 6 keV |
| --- | --- | --- | --- | --- | --- | --- | --- |
| -0.4 | 0.000 | 0.002 | 0.000 | 0.000 | 0.000 | 51.6 | 2.47 |
| -0.2 | 0.000 | 0.055 | 0.000 | 0.001 | 0.000 | 214 | 10.3 |
| 0.0 | 0.000 | 0.406 | 0.000 | 0.007 | 0.003 | 546 | 26.1 |
| 0.2 | 0.001 | 0.914 | 0.000 | 0.013 | 0.009 | 915 | 43.7 |
| 0.4 | 0.002 | 0.995 | 0.001 | 0.013 | 0.011 | 1150 | 54.9 |
| 0.6 | 0.002 | 1.072 | 0.001 | 0.014 | 0.014 | 1250 | 59.6 |
| 0.8 | 0.003 | 1.101 | 0.001 | 0.018 | 0.015 | 1240 | 59.6 |
| 1.0 | 0.004 | 0.936 | 0.002 | 0.018 | 0.013 | 1160 | 55.7 |
| 1.2 | 0.004 | 0.823 | 0.002 | 0.021 | 0.012 | 1070 | 51.8 |
| 1.4 | 0.004 | 0.819 | 0.002 | 0.027 | 0.012 | 1020 | 49.9 |
| 1.6 | 0.004 | 0.797 | 0.002 | 0.032 | 0.012 | 981 | 48.2 |
| 1.8 | 0.003 | 0.723 | 0.003 | 0.031 | 0.012 | 901 | 44.4 |
| 2.0 | 0.003 | 0.607 | 0.005 | 0.022 | 0.009 | 783 | 38.6 |
| 2.2 | 0.003 | 0.557 | 0.008 | 0.012 | 0.007 | 622 | 30.6 |
| 2.4 | 0.002 | 0.330 | 0.006 | 0.005 | 0.004 | 400 | 19.6 |
| 2.6 | 0.000 | 0.071 | 0.001 | 0.001 | 0.001 | 180 | 8.8 |
| 2.8 | 0.000 | 0.004 | 0.000 | 0.000 | 0.000 | 51.5 | 2.51 |
| 9.6 | 0.004 | 0.000 | 0.000 | 0.012 | 0.000 | 155 | 11.5 |
| 9.8 | 0.066 | 0.000 | 0.000 | 0.175 | 0.000 | 506 | 37.4 |
| 10.0 | 0.243 | 0.002 | 0.000 | 0.676 | 0.000 | 1090 | 80.9 |
| 10.2 | 0.314 | 0.004 | 0.000 | 1.081 | 0.000 | 1760 | 131 |
| 10.4 | 0.269 | 0.009 | 0.000 | 1.852 | 0.000 | 2240 | 167 |
| 10.6 | 0.125 | 0.011 | 0.000 | 2.158 | 0.000 | 2080 | 156 |
| 10.8 | 0.032 | 0.004 | 0.000 | 0.688 | 0.000 | 1360 | 101 |
| 11.0 | 0.224 | 0.000 | 0.000 | 0.069 | 0.000 | 886 | 64.2 |
| 11.2 | 0.837 | 0.001 | 0.000 | 0.129 | 0.000 | 955 | 67.4 |
| 11.4 | 0.876 | 0.001 | 0.000 | 0.175 | 0.000 | 1090 | 76.3 |
| 11.6 | 0.638 | 0.001 | 0.000 | 0.172 | 0.000 | 1070 | 75.2 |
| 11.8 | 0.772 | 0.001 | 0.001 | 0.228 | 0.000 | 946 | 66.8 |
| 12.0 | 0.454 | 0.000 | 0.000 | 0.139 | 0.000 | 653 | 46.2 |
| 12.2 | 0.085 | 0.000 | 0.000 | 0.027 | 0.000 | 297 | 21 |
| 12.4 | 0.004 | 0.000 | 0.000 | 0.001 | 0.000 | 82.3 | 5.82 |
| 28.8 | 0.000 | 0.000 | 0.021 | 0.000 | 0.000 | 278 | 21.8 |
| 29.0 | 0.000 | 0.000 | 0.433 | 0.000 | 0.000 | 801 | 62.7 |
| 29.2 | 0.000 | 0.000 | 1.545 | 0.000 | 0.000 | 1250 | 97.5 |
| 29.4 | 0.000 | 0.000 | 0.933 | 0.000 | 0.000 | 1050 | 81.9 |
| 29.6 | 0.000 | 0.000 | 0.095 | 0.000 | 0.000 | 474 | 37.1 |
| 29.8 | 0.000 | 0.000 | 0.002 | 0.000 | 0.000 | 116 | 9.09 |

The peaks at 1.5 keV are below. A peak's place in LAK is the energy that has the same share of the electrons above it.

| Phase | Binding energy (eV) | In LAK (eV) | Height (b/eV per atom) | Made of |
| --- | --- | --- | --- | --- |
| RaI2 | 0.7 ± <0.1 | 0.7 | 1260 | I p 95% |
| RaI2 | 10.5 ± 0.1 | 10.4 | 2260 | Ra p 90% |
| RaI2 | 11.5 ± <0.1 | 11.5 | 1090 | I s 80%, Ra p 20% |
| RaI2 | 29.2 ± 0.1 | 29.3 | 1250 | Ra s 100% |

### HoI3, a competing phase

In r²SCAN, on a 5×5×4 mesh, the highest filled level is at 1.2440 eV. The settings and the last cycles are below, and then, as a sample of VASP's projections, those of the highest filled band at the first k-point. The atoms are 6 I, 2 Ho, in that order.

```
ENCUT = 500
ISMEAR = 0
SIGMA = 0.03
METAGGA = R2SCAN
LORBIT = 1
RWIGS = 1.39 1.45

       N       E                     dE             d eps       ncg     rms          rms(c)
DAV:   6    -0.226106288412E+03    0.52198E-04   -0.18919E-04  6688   0.873E-02    0.298E-02
DAV:   7    -0.226106292443E+03   -0.40307E-05   -0.64297E-05  5920   0.370E-02
   1 F= -.22610629E+03 E0= -.22610629E+03  d E =-.391639E-15

band    30 # energy    1.24403560 # occ.  2.00000000
ion      s     py     pz     px    dxy    dyz    dz2    dxz  x2-y2    tot
    1  0.000  0.000  0.107  0.001  0.000  0.000  0.000  0.000  0.000  0.108
    2  0.000  0.000  0.107  0.000  0.000  0.000  0.000  0.000  0.000  0.108
    3  0.000  0.000  0.107  0.000  0.000  0.000  0.000  0.000  0.000  0.108
    4  0.000  0.000  0.107  0.001  0.000  0.000  0.000  0.000  0.000  0.107
    5  0.000  0.000  0.107  0.000  0.000  0.000  0.000  0.000  0.000  0.107
    6  0.000  0.000  0.107  0.000  0.000  0.000  0.000  0.000  0.000  0.108
    7  0.000  0.000  0.002  0.000  0.000  0.000  0.000  0.000  0.000  0.002
    8  0.000  0.000  0.002  0.000  0.000  0.000  0.000  0.000  0.000  0.002
tot    0.001  0.002  0.644  0.002  0.000  0.000  0.001  0.000  0.000  0.649
```

In LAK, on a 5×5×4 mesh, the highest filled level is at 1.4101 eV. The settings and the last cycles are below, and then, as a sample of VASP's projections, those of the highest filled band at the first k-point. The atoms are 6 I, 2 Ho, in that order.

```
ENCUT = 500
ISMEAR = 0
SIGMA = 0.03
METAGGA = LAK
LORBIT = 1
RWIGS = 1.39 1.45

       N       E                     dE             d eps       ncg     rms          rms(c)
DAV:   8     0.294917537308E+03   -0.19484E-04   -0.33130E-06  2852   0.116E-02    0.506E-03
DAV:   9     0.294917531341E+03   -0.59673E-05   -0.15367E-06  2856   0.162E-02
   1 F= 0.29491753E+03 E0= 0.29491753E+03  d E =-.492484E-12

band    30 # energy    1.41010749 # occ.  2.00000000
ion      s     py     pz     px    dxy    dyz    dz2    dxz  x2-y2    tot
    1  0.000  0.000  0.106  0.001  0.000  0.000  0.000  0.000  0.000  0.107
    2  0.000  0.001  0.106  0.000  0.000  0.000  0.000  0.000  0.000  0.107
    3  0.000  0.000  0.106  0.000  0.000  0.000  0.000  0.000  0.000  0.107
    4  0.000  0.000  0.106  0.001  0.000  0.000  0.000  0.000  0.000  0.107
    5  0.000  0.000  0.106  0.000  0.000  0.000  0.000  0.000  0.000  0.106
    6  0.000  0.001  0.106  0.000  0.000  0.000  0.000  0.000  0.000  0.107
    7  0.000  0.000  0.002  0.000  0.000  0.000  0.000  0.000  0.000  0.002
    8  0.000  0.000  0.002  0.000  0.000  0.000  0.000  0.000  0.000  0.002
tot    0.001  0.002  0.638  0.002  0.000  0.000  0.001  0.000  0.000  0.644
```

The filled states of r²SCAN, per eV and atom, summed from VASP's projections with a Gaussian of standard deviation 0.15 eV, and the two spectra in barns per eV and atom, are below. Rows with next to no filled states are left out.

| Binding energy (eV) | I s | I p | I d | Ho s | Ho p | Ho d | At 1.5 keV | At 6 keV |
| --- | --- | --- | --- | --- | --- | --- | --- | --- |
| -0.2 | 0.000 | 0.016 | 0.000 | 0.000 | 0.000 | 0.000 | 114 | 5.33 |
| 0.0 | 0.000 | 0.181 | 0.000 | 0.000 | 0.001 | 0.002 | 364 | 17.1 |
| 0.2 | 0.001 | 0.683 | 0.001 | 0.000 | 0.004 | 0.010 | 750 | 35.1 |
| 0.4 | 0.003 | 1.078 | 0.003 | 0.001 | 0.007 | 0.021 | 1060 | 49.6 |
| 0.6 | 0.004 | 0.993 | 0.003 | 0.001 | 0.009 | 0.024 | 1140 | 53.3 |
| 0.8 | 0.005 | 0.862 | 0.003 | 0.001 | 0.012 | 0.027 | 1080 | 50.7 |
| 1.0 | 0.005 | 0.815 | 0.003 | 0.001 | 0.014 | 0.034 | 1040 | 48.4 |
| 1.2 | 0.007 | 0.791 | 0.003 | 0.002 | 0.014 | 0.048 | 1050 | 48.6 |
| 1.4 | 0.008 | 0.848 | 0.004 | 0.003 | 0.014 | 0.077 | 1120 | 51.3 |
| 1.6 | 0.008 | 0.949 | 0.006 | 0.002 | 0.016 | 0.121 | 1180 | 53.6 |
| 1.8 | 0.008 | 0.917 | 0.006 | 0.003 | 0.018 | 0.118 | 1120 | 50.9 |
| 2.0 | 0.005 | 0.645 | 0.004 | 0.003 | 0.016 | 0.064 | 978 | 44.7 |
| 2.2 | 0.004 | 0.663 | 0.003 | 0.003 | 0.017 | 0.057 | 874 | 40.3 |
| 2.4 | 0.005 | 0.679 | 0.002 | 0.005 | 0.017 | 0.055 | 775 | 36.1 |
| 2.6 | 0.009 | 0.410 | 0.002 | 0.016 | 0.008 | 0.026 | 624 | 29.6 |
| 2.8 | 0.013 | 0.333 | 0.002 | 0.034 | 0.001 | 0.012 | 500 | 24.4 |
| 3.0 | 0.011 | 0.366 | 0.002 | 0.043 | 0.001 | 0.011 | 397 | 19.7 |
| 3.2 | 0.004 | 0.171 | 0.001 | 0.020 | 0.000 | 0.005 | 246 | 12.2 |
| 3.4 | 0.000 | 0.020 | 0.000 | 0.002 | 0.000 | 0.001 | 98.1 | 4.88 |
| 3.6 | 0.000 | 0.001 | 0.000 | 0.000 | 0.000 | 0.000 | 23.1 | 1.15 |
| 11.0 | 0.014 | 0.000 | 0.000 | 0.000 | 0.000 | 0.000 | 245 | 16.8 |
| 11.2 | 0.351 | 0.001 | 0.000 | 0.000 | 0.003 | 0.002 | 820 | 56.4 |
| 11.4 | 1.759 | 0.003 | 0.000 | 0.001 | 0.015 | 0.011 | 1560 | 107 |
| 11.6 | 2.035 | 0.004 | 0.000 | 0.003 | 0.015 | 0.013 | 1750 | 120 |
| 11.8 | 0.881 | 0.003 | 0.000 | 0.005 | 0.005 | 0.004 | 1230 | 84.7 |
| 12.0 | 0.371 | 0.001 | 0.000 | 0.004 | 0.001 | 0.000 | 608 | 41.9 |
| 12.2 | 0.100 | 0.000 | 0.000 | 0.001 | 0.000 | 0.000 | 231 | 15.9 |
| 12.4 | 0.009 | 0.000 | 0.000 | 0.000 | 0.000 | 0.000 | 65.1 | 4.5 |
| 23.8 | 0.000 | 0.000 | 0.000 | 0.000 | 0.008 | 0.000 | 511 | 30.8 |
| 24.0 | 0.000 | 0.000 | 0.000 | 0.000 | 0.349 | 0.000 | 1910 | 115 |
| 24.2 | 0.003 | 0.002 | 0.000 | 0.000 | 2.617 | 0.000 | 3850 | 233 |
| 24.4 | 0.004 | 0.003 | 0.000 | 0.000 | 3.388 | 0.000 | 4220 | 255 |
| 24.6 | 0.001 | 0.001 | 0.000 | 0.000 | 0.757 | 0.000 | 2500 | 151 |
| 24.8 | 0.000 | 0.000 | 0.000 | 0.000 | 0.029 | 0.000 | 801 | 48.4 |

The peaks at 1.5 keV are below. A peak's place in LAK is the energy that has the same share of the electrons above it.

| Phase | Binding energy (eV) | In LAK (eV) | Height (b/eV per atom) | Made of |
| --- | --- | --- | --- | --- |
| HoI3 | 0.6 ± <0.1 | 0.6 | 1140 | I p 95% |
| HoI3 | 1.6 ± <0.1 | 1.6 | 1180 | I p 86% |
| HoI3 | 11.5 ± <0.1 | 11.5 | 1760 | I s 98% |
| HoI3 | 24.3 ± 0.1 | 24.2 | 4350 | Ho p 100% |

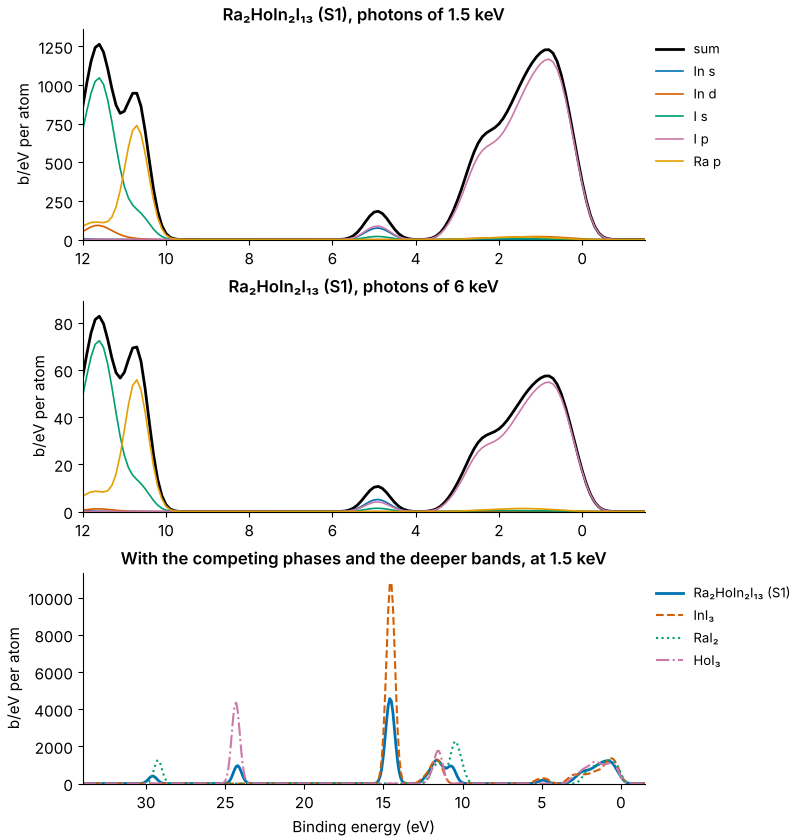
The valence photoemission of Ra2HoIn2I13 (S1) in r²SCAN without spin–orbit coupling, by orbital at two photon energies, and beside its competing phases. Each crystal's energies are counted from its own valence top, or Fermi level if it has no gap, and lines are drawn 0.6 eV wide. The first two panels are scaled to the upper band, so a deeper peak may run off them.


Each is the whole time from the start to the converged result. Like runs can differ several times over from one machine to another.

```
```

## X-ray absorption at the K edges of Ra2HoIn2I13, polymorph S1

At a K edge an X-ray lifts a 1s electron into the empty states that have p character at the same atom. The edge's place follows the atom's charge, and its shape the neighbours' arrangement, so it is a fingerprint of the site that needs no long-range order. An electron-loss spectrum at small angles has the same shape.

The hole pulls those states down, so it is put in. For each absorbing site a supercell is converged in r²SCAN at a cutoff of 450 eV, with the atoms held and one electron taken from that atom's 1s shell. With that density held, many more bands are found on a mesh at least as fine, and VASP sums the dipole transitions into the imaginary permittivity ε₂. It prints that multiplied by the factor CH_AMPLIFICATION, and the cross-section is σ = ωε₂V/c, with V the supercell's volume.

A transition's energy is the cost of making the hole, plus the empty level's own energy, which in a metal is counted from the Fermi level. That holds a constant of the absorber's PAW file, so only differences between crystals have meaning. The absorbing atom can have a fuller PAW file than the others, with its hole or without, so one supercell's energy and count of electrons can differ from one absorbing element to the next. The holes are made on sites that are picked to differ in the ground state's core levels and in neighbours, and each stands for the sites that are most like it in both. Quadrupole transitions, spin–orbit coupling, vibrations, multiplets and the hole's lifetime are left out.

Polymorph S1 has the space group P1 and 36 atoms in its cell. Within 0.1 Å S1 has the symmetry Cc, so small splittings between sites which that makes alike may be left over from the relaxation. The 4f shell of Ho is frozen in the core, without spin.

For reference, InI3, RaI2 and HoI3 are relaxed in the same way and put through the same calculation. They made up the lowest mixture of competing phases at 0 K in the learned potential of the structure search. DFT may favour another mixture, so a sample that split could hold other phases, with other spectra.

### Ra2HoIn2I13, polymorph S1

Within 0.02 Å its space group is P1, and its cell of 36 atoms has these vectors in Å, which fix x, y and z: a₁ = (11.3407, 0.0050, -0.0387); a₂ = (-5.0357, 10.1618, 0.0175); a₃ = (-0.6949, -6.5965, 14.6906). Each atom's number in VASP's tables for this cell (a supercell has its own), its site and its fractional coordinates are:

(This output is printed above, under “Field gradients at the nuclei of Ra2HoIn2I13, polymorph S1”.)

(This table is printed above, under “Field gradients at the nuclei of Ra2HoIn2I13, polymorph S1”.)

Its holes are made in a supercell of 72 atoms, in which a hole's images lie at least 12.0 Å away. The electron leaves the cell, whose charge a uniform background cancels.

With this electronic permittivity, from r²SCAN for independent particles, the images' energy is 0.313 eV.

```
  frequency dependent      REAL DIELECTRIC FUNCTION (independent particle, no local field effects) density-density
     E(ev)        X           Y           Z
  ------------------------------------------------
    0.000000    4.135669    4.209970    4.175631
```

Only the diagonal is shown and used.

A hole in In1's 1s shell, on a 2×1×1 mesh. The settings with the hole are below, and then the last cycles without it and with it.

```
ENCUT = 450
LREAL = Auto
NBANDS = 268
ISMEAR = 0
SIGMA = 0.03
NELECT = 514.0
METAGGA = R2SCAN
ICORELEVEL = 2
CLNT = 1
CLN = 1
CLL = 0
CLZ = 1

       N       E                     dE             d eps       ncg     rms          rms(c)
DAV:   7    -0.219921783865E+04    0.67613E-04   -0.12528E-03  1815   0.100E-01    0.124E-01
DAV:   8    -0.219921782066E+04    0.17990E-04   -0.15317E-04   660   0.483E-02
   1 F= -.21992178E+04 E0= -.21992178E+04  d E =-.174222E-13
the core state eigenenergies are
   1-  1s -27857.9847  2s  -4191.2863  2p  -3767.4485  3s   -801.8101  3p   -661.7848
       3d   -444.4254  4s   -121.5015  4p    -79.2950

       N       E                     dE             d eps       ncg     rms          rms(c)
DAV:  18    -0.192140640707E+04   -0.94713E-04   -0.37126E-03  1515   0.129E-01    0.111E+00
DAV:  19    -0.192140639722E+04    0.98492E-05   -0.12518E-04   645   0.606E-02
   1 F= -.19214064E+04 E0= -.19214064E+04  d E =-.148411E-23
```

The transitions use 2160 bands on a 2×2×2 mesh, and are amplified 3e+07 times. These are VASP's rows round the strongest, with the energy in eV on its own scale and ε₂ along xx, yy and zz, cut of the off-diagonal columns, which aren't used:

```
  27752.225046159427      0.001502575441      0.000677572750      0.001784559688
  27752.249788129036      0.010942957248      0.005444682664      0.014370651583
  27752.274530098643      0.071721392301      0.036125395349      0.096015560271
  27752.299272068252      0.303067101481      0.154861268796      0.414268473797
  27752.324014037862      0.833345440883      0.433270676079      1.165238264597
  27752.348756007468      1.508075808052      0.800191948038      2.159934839735
  27752.373497977078      1.814293400908      0.985118748371      2.663459535986
  27752.398239946684      1.461990069239      0.815118252834      2.197932319544
  27752.422981916294      0.799493175076      0.473345476072      1.213933683587
  27752.447723885904      0.352479458732      0.314865825977      0.446243986265
  27752.472465855510      0.333802138655      0.615260455188      0.110514591655
  27752.497207825119      0.648391207293      1.372371963254      0.024590054939
  27752.521949794726      0.945244382986      2.006040279668      0.013307850611
```

In the strongest row the mean of xx, yy and zz is 1.82, so before any further broadening σ = 27752.4 eV × (1.82/3e+07) × 3386 Å³/(ħc = 1973.3 eV Å) = 0.289 Mb, as 1 Å² is 100 Mb. The table's scale differs from the bands' by a constant, and on theirs that row is at 4.37 eV.

With the PAW file's arbitrary constant, the hole changes the energy by (-1921.406) − (-2199.218) = 277.811 eV, and the lowest empty level is at 1.680 eV. So on the scale with that constant, which isn't the photon's energy, the transitions begin at 279.491 eV. This site stands for In1, In3.

A hole in In2's 1s shell, on a 2×1×1 mesh. The settings with the hole are below, and then the last cycles without it and with it.

```
ENCUT = 450
LREAL = Auto
NBANDS = 268
ISMEAR = 0
SIGMA = 0.03
NELECT = 514.0
METAGGA = R2SCAN
ICORELEVEL = 2
CLNT = 1
CLN = 1
CLL = 0
CLZ = 1

       N       E                     dE             d eps       ncg     rms          rms(c)
DAV:   7    -0.219921730563E+04    0.10203E-03   -0.16471E-03  1905   0.115E-01    0.158E-01
DAV:   8    -0.219921728353E+04    0.22096E-04   -0.22607E-04   750   0.457E-02
   1 F= -.21992173E+04 E0= -.21992173E+04  d E =-.305042E-16
the core state eigenenergies are
   1-  1s -27857.7993  2s  -4191.0984  2p  -3767.2607  3s   -801.6212  3p   -661.5959
       3d   -444.2365  4s   -121.3114  4p    -79.1048

       N       E                     dE             d eps       ncg     rms          rms(c)
DAV:  19    -0.192153127057E+04   -0.52076E-03   -0.82108E-03  1665   0.244E-01    0.102E+00
DAV:  20    -0.192153124808E+04    0.22492E-04   -0.54882E-04  1245   0.773E-02
   1 F= -.19215312E+04 E0= -.19215312E+04  d E =-.680415E-23
```

The transitions use 2160 bands on a 2×2×2 mesh, and are amplified 3e+07 times. These are VASP's rows round the strongest, with the energy in eV on its own scale and ε₂ along xx, yy and zz, cut of the off-diagonal columns, which aren't used:

```
  27751.888079590921      0.030342605294      0.012897177676      0.006074263378
  27751.912821644415      0.099576989834      0.026422966773      0.016447001657
  27751.937563697913      0.463317150547      0.116092052511      0.075562161319
  27751.962305751407      1.432653346704      0.359995432924      0.233184341956
  27751.987047804902      2.904462048598      0.736839701943      0.472670582976
  27752.011789858396      4.026905806733      1.040027940838      0.658473068817
  27752.036531911894      4.027817292809      1.072439902630      0.667805050533
  27752.061273965388      3.021410809674      0.840348157689      0.513086040581
  27752.086016018882      1.698744748281      0.497836068337      0.297285311159
  27752.110758072376      0.693394123442      0.214947328630      0.125254380058
  27752.135500125874      0.198247280113      0.065106584881      0.036957197464
  27752.160242179369      0.038673875401      0.013455322445      0.007435745486
  27752.184984232863      0.005054958755      0.001859033844      0.001001148271
```

In the strongest row the mean of xx, yy and zz is 1.92, so before any further broadening σ = 27752.0 eV × (1.92/3e+07) × 3386 Å³/(ħc = 1973.3 eV Å) = 0.305 Mb, as 1 Å² is 100 Mb. The table's scale differs from the bands' by a constant, and on theirs that row is at 4.03 eV.

With the PAW file's arbitrary constant, the hole changes the energy by (-1921.531) − (-2199.217) = 277.686 eV, and the lowest empty level is at 1.737 eV. So on the scale with that constant, which isn't the photon's energy, the transitions begin at 279.423 eV. This site stands for In2, In4.

A hole in I2's 1s shell, on a 2×1×1 mesh. The settings with the hole are below, and then the last cycles without it and with it.

```
ENCUT = 450
LREAL = Auto
NBANDS = 263
ISMEAR = 0
SIGMA = 0.03
METAGGA = R2SCAN
ICORELEVEL = 2
CLNT = 2
CLN = 1
CLL = 0
CLZ = 1
NELECT = 504.0

       N       E                     dE             d eps       ncg     rms          rms(c)
DAV:   6    -0.219920171048E+04    0.24391E-03   -0.29688E-03  1530   0.101E-01    0.344E-01
DAV:   7    -0.219920170551E+04    0.49686E-05   -0.62497E-04  1335   0.599E-02
   1 F= -.21992017E+04 E0= -.21992017E+04  d E =-.188164E-11
the core state eigenenergies are
   9-  1s -33095.7409  2s  -5134.0692  2p  -4613.7193  3s  -1041.5934  3p   -871.7853
       3d   -617.7019  4s   -181.5039  4p   -127.7273  4d    -48.6738

       N       E                     dE             d eps       ncg     rms          rms(c)
DAV:  21    -0.161212451939E+04    0.89911E-03   -0.13231E-03  1560   0.655E-02    0.763E-01
DAV:  22    -0.161212456278E+04   -0.43386E-04   -0.52935E-04  1230   0.366E-02
   1 F= -.16121246E+04 E0= -.16121246E+04  d E =-.900303E-14
```

The transitions use 2160 bands on a 2×2×2 mesh, and are amplified 4e+07 times. These are VASP's rows round the strongest, with the energy in eV on its own scale and ε₂ along xx, yy and zz, cut of the off-diagonal columns, which aren't used:

```
  32981.815901954411      0.069204775300      0.094915201669      0.004304183458
  32981.840676764259      0.088804827495      0.137648766932      0.006142607280
  32981.865451574100      0.092036977528      0.154835976393      0.007643190179
  32981.890226383948      0.085466294439      0.187680551403      0.008452958513
  32981.915001193796      0.088817899241      0.276241687573      0.009596081527
  32981.939776003645      0.098180013345      0.371969101324      0.012230673095
  32981.964550813493      0.092960516954      0.398121026137      0.015583125417
  32981.989325623341      0.069788280249      0.347411794578      0.016953610806
  32982.014100433182      0.043456507604      0.259985012696      0.016027142750
  32982.038875243030      0.029110307900      0.181545732424      0.016324214578
  32982.063650052878      0.032289509724      0.148926028137      0.019748208110
  32982.088424862726      0.045839264889      0.156869194138      0.024028560719
  32982.113199672574      0.056598464324      0.167432871044      0.026749305091
```

In the strongest row the mean of xx, yy and zz is 0.169, so before any further broadening σ = 32982.0 eV × (0.169/4e+07) × 3386 Å³/(ħc = 1973.3 eV Å) = 0.0239 Mb, as 1 Å² is 100 Mb. The table's scale differs from the bands' by a constant, and on theirs that row is at 5.48 eV.

With the PAW file's arbitrary constant, the hole changes the energy by (-1612.125) − (-2199.202) = 587.077 eV, and the lowest empty level is at 3.503 eV. So on the scale with that constant, which isn't the photon's energy, the transitions begin at 590.580 eV. This site stands for I2, I16.

A hole in I7's 1s shell, on a 2×1×1 mesh. The settings with the hole are below, and then the last cycles without it and with it.

```
ENCUT = 450
LREAL = Auto
NBANDS = 263
ISMEAR = 0
SIGMA = 0.03
METAGGA = R2SCAN
ICORELEVEL = 2
CLNT = 2
CLN = 1
CLL = 0
CLZ = 1
NELECT = 504.0

       N       E                     dE             d eps       ncg     rms          rms(c)
DAV:   6    -0.219920170144E+04    0.23049E-03   -0.32056E-03  1515   0.103E-01    0.309E-01
DAV:   7    -0.219920170656E+04   -0.51213E-05   -0.65743E-04  1350   0.603E-02
   1 F= -.21992017E+04 E0= -.21992017E+04  d E =-.235838E-11
the core state eigenenergies are
   9-  1s -33096.3768  2s  -5134.6972  2p  -4614.3484  3s  -1042.2108  3p   -872.4027
       3d   -618.3202  4s   -182.1044  4p   -128.3262  4d    -49.2667

       N       E                     dE             d eps       ncg     rms          rms(c)
DAV:  20    -0.161163851638E+04    0.85533E-04   -0.13339E-03  1560   0.750E-02    0.361E-01
DAV:  21    -0.161163857096E+04   -0.54575E-04   -0.11880E-04   780   0.352E-02
   1 F= -.16116386E+04 E0= -.16116386E+04  d E =-.196970E-20
```

The transitions use 2160 bands on a 2×2×2 mesh, and are amplified 4e+07 times. These are VASP's rows round the strongest, with the energy in eV on its own scale and ε₂ along xx, yy and zz, cut of the off-diagonal columns, which aren't used:

```
  32978.803592323602      0.000006917539      0.000332796942      0.000042336376
  32978.828367768168      0.000095439135      0.004582354485      0.000584520879
  32978.853143212735      0.000820144777      0.039275076547      0.005027210988
  32978.877918657301      0.004408136903      0.210403547215      0.027046246151
  32978.902694101867      0.014881019739      0.707489124676      0.091399824088
  32978.927469546434      0.031664337742      1.498717332620      0.194703289898
  32978.952244991000      0.042565160000      2.005114874286      0.262031289428
  32978.977020435574      0.036164885875      1.695543198365      0.222874816832
  32979.001795880140      0.019392542164      0.905148886261      0.119629720580
  32979.026571324706      0.006542835757      0.304184449704      0.040396230878
  32979.051346769273      0.001383321018      0.064099198713      0.008546785610
  32979.076122213839      0.000182479796      0.008433034427      0.001128072347
  32979.100897658405      0.000014957166      0.000689788788      0.000092503697
```

In the strongest row the mean of xx, yy and zz is 0.77, so before any further broadening σ = 32979.0 eV × (0.77/4e+07) × 3386 Å³/(ħc = 1973.3 eV Å) = 0.109 Mb, as 1 Å² is 100 Mb. The table's scale differs from the bands' by a constant, and on theirs that row is at 2.47 eV.

With the PAW file's arbitrary constant, the hole changes the energy by (-1611.639) − (-2199.202) = 587.563 eV, and the lowest empty level is at 2.457 eV. So on the scale with that constant, which isn't the photon's energy, the transitions begin at 590.020 eV. This site stands for I1, I6, I7, I8, I12, I14, I19, I20, I21, I25.

A hole in I9's 1s shell, on a 2×1×1 mesh. The settings with the hole are below, and then the last cycles without it and with it.

```
ENCUT = 450
LREAL = Auto
NBANDS = 263
ISMEAR = 0
SIGMA = 0.03
METAGGA = R2SCAN
ICORELEVEL = 2
CLNT = 2
CLN = 1
CLL = 0
CLZ = 1
NELECT = 504.0

       N       E                     dE             d eps       ncg     rms          rms(c)
DAV:   7    -0.219920161752E+04   -0.57080E-06   -0.77946E-04  1395   0.652E-02    0.149E-01
DAV:   8    -0.219920159395E+04    0.23571E-04   -0.14604E-04   675   0.354E-02
   1 F= -.21992016E+04 E0= -.21992016E+04  d E =-.341014E-11
the core state eigenenergies are
   9-  1s -33096.0367  2s  -5134.3550  2p  -4614.0065  3s  -1041.8658  3p   -872.0578
       3d   -617.9755  4s   -181.7553  4p   -127.9767  4d    -48.9156

       N       E                     dE             d eps       ncg     rms          rms(c)
DAV:  23    -0.161200304032E+04   -0.70557E-04   -0.25086E-03  1440   0.700E-02    0.111E-01
DAV:  24    -0.161200303605E+04    0.42639E-05   -0.12629E-04   810   0.264E-02
   1 F= -.16120030E+04 E0= -.16120030E+04  d E =-.212887E-13
```

The transitions use 2160 bands on a 2×2×2 mesh, and are amplified 4e+07 times. These are VASP's rows round the strongest, with the energy in eV on its own scale and ε₂ along xx, yy and zz, cut of the off-diagonal columns, which aren't used:

```
  32978.689671014283      0.000083227172      0.000106837577      0.002265820505
  32978.714444301600      0.000825426451      0.001058425549      0.022477014067
  32978.739217588925      0.005118434651      0.006552214882      0.139450822356
  32978.763990876250      0.020085101743      0.025646182248      0.547727911322
  32978.788764163568      0.050696410424      0.064499580724      1.384551127492
  32978.813537450893      0.083808888989      0.106133042623      2.293479555356
  32978.838310738211      0.091998117864      0.115898084539      2.523449317620
  32978.863084025535      0.067239372953      0.084285890610      1.848525676453
  32978.887857312860      0.032398815162      0.040446461853      0.892382120615
  32978.912630600178      0.010114743230      0.012589722038      0.278981254689
  32978.937403887503      0.002009771358      0.002496616216      0.055483608131
  32978.962177174821      0.000250569356      0.000310880732      0.006921420597
  32978.986950462146      0.000019411253      0.000024065054      0.000536379098
```

In the strongest row the mean of xx, yy and zz is 0.91, so before any further broadening σ = 32978.8 eV × (0.91/4e+07) × 3386 Å³/(ħc = 1973.3 eV Å) = 0.129 Mb, as 1 Å² is 100 Mb. The table's scale differs from the bands' by a constant, and on theirs that row is at 2.35 eV.

With the PAW file's arbitrary constant, the hole changes the energy by (-1612.003) − (-2199.202) = 587.199 eV, and the lowest empty level is at 2.327 eV. So on the scale with that constant, which isn't the photon's energy, the transitions begin at 589.525 eV. This site stands for I9, I22.

A hole in I18's 1s shell, on a 2×1×1 mesh. The settings with the hole are below, and then the last cycles without it and with it.

```
ENCUT = 450
LREAL = Auto
NBANDS = 263
ISMEAR = 0
SIGMA = 0.03
METAGGA = R2SCAN
ICORELEVEL = 2
CLNT = 2
CLN = 1
CLL = 0
CLZ = 1
NELECT = 504.0

       N       E                     dE             d eps       ncg     rms          rms(c)
DAV:   7    -0.219920136610E+04   -0.67795E-05   -0.72161E-04  1425   0.628E-02    0.145E-01
DAV:   8    -0.219920134029E+04    0.25814E-04   -0.15383E-04   720   0.358E-02
   1 F= -.21992013E+04 E0= -.21992013E+04  d E =-.182671E-11
the core state eigenenergies are
   9-  1s -33096.2114  2s  -5134.5417  2p  -4614.1916  3s  -1042.0694  3p   -872.2613
       3d   -618.1776  4s   -181.9858  4p   -128.2098  4d    -49.1580

       N       E                     dE             d eps       ncg     rms          rms(c)
DAV:  16    -0.161172718167E+04   -0.12429E-03   -0.95249E-04  1605   0.865E-02    0.483E-01
DAV:  17    -0.161172723645E+04   -0.54786E-04   -0.37489E-05   720   0.228E-02
   1 F= -.16117272E+04 E0= -.16117272E+04  d E =-.173388E-29
```

The transitions use 2160 bands on a 2×2×2 mesh, and are amplified 4e+07 times. These are VASP's rows round the strongest, with the energy in eV on its own scale and ε₂ along xx, yy and zz, cut of the off-diagonal columns, which aren't used:

```
  32981.760168281558      0.135571013389      0.109366978798      0.041182099984
  32981.784943230850      0.132830362054      0.115931807709      0.042390437255
  32981.809718180142      0.119456545941      0.110381709438      0.041518526317
  32981.834493129441      0.091021709396      0.085854867628      0.062765277474
  32981.859268078733      0.059560033466      0.059593902035      0.164471757163
  32981.884043028025      0.044109075000      0.052314296920      0.370444789055
  32981.908817977324      0.043928605530      0.058935994164      0.547866240383
  32981.933592926616      0.041164229878      0.058583185670      0.521179475628
  32981.958367875915      0.031878787421      0.051865784420      0.344258315952
  32981.983142825207      0.025342947233      0.051218985026      0.198885836822
  32982.007917774499      0.022062891251      0.050063658219      0.135831250742
  32982.032692723798      0.019065094212      0.040233041608      0.120482282852
  32982.057467673090      0.019908140682      0.031324747670      0.138171644832
```

In the strongest row the mean of xx, yy and zz is 0.217, so before any further broadening σ = 32981.9 eV × (0.217/4e+07) × 3386 Å³/(ħc = 1973.3 eV Å) = 0.0307 Mb, as 1 Å² is 100 Mb. The table's scale differs from the bands' by a constant, and on theirs that row is at 5.42 eV.

With the PAW file's arbitrary constant, the hole changes the energy by (-1611.727) − (-2199.201) = 587.474 eV, and the lowest empty level is at 3.389 eV. So on the scale with that constant, which isn't the photon's energy, the transitions begin at 590.863 eV. This site stands for I3, I4, I5, I10, I15, I17, I18, I23.

A hole in I24's 1s shell, on a 2×1×1 mesh. The settings with the hole are below, and then the last cycles without it and with it.

```
ENCUT = 450
LREAL = Auto
NBANDS = 263
ISMEAR = 0
SIGMA = 0.03
METAGGA = R2SCAN
ICORELEVEL = 2
CLNT = 2
CLN = 1
CLL = 0
CLZ = 1
NELECT = 504.0

       N       E                     dE             d eps       ncg     rms          rms(c)
DAV:   7    -0.219920234997E+04   -0.27480E-05   -0.74279E-04  1350   0.658E-02    0.136E-01
DAV:   8    -0.219920232329E+04    0.26685E-04   -0.16032E-04   735   0.391E-02
   1 F= -.21992023E+04 E0= -.21992023E+04  d E =-.337265E-11
the core state eigenenergies are
   9-  1s -33096.6950  2s  -5135.0230  2p  -4614.6731  3s  -1042.5491  3p   -872.7409
       3d   -618.6572  4s   -182.4637  4p   -128.6876  4d    -49.6345

       N       E                     dE             d eps       ncg     rms          rms(c)
DAV:  23    -0.161135777031E+04    0.79318E-05   -0.77474E-04  1215   0.452E-02    0.347E-01
DAV:  24    -0.161135770644E+04    0.63870E-04   -0.72354E-05   630   0.311E-02
   1 F= -.16113577E+04 E0= -.16113577E+04  d E =-.354155E-21
```

The transitions use 2160 bands on a 2×2×2 mesh, and are amplified 4e+07 times. These are VASP's rows round the strongest, with the energy in eV on its own scale and ε₂ along xx, yy and zz, cut of the off-diagonal columns, which aren't used:

```
  32978.943363569626      0.000155600269      0.000005176634      0.000234023507
  32978.968134670256      0.001981825499      0.000065848951      0.002980056741
  32978.992905770887      0.015729787435      0.000521738960      0.023648407087
  32979.017676871517      0.078223411131      0.002588730920      0.117584606556
  32979.042447972148      0.245171856065      0.008091175085      0.368500889266
  32979.067219072778      0.487007098964      0.016020577888      0.731947914961
  32979.091990173409      0.615600682796      0.020180946301      0.925217413013
  32979.116761274039      0.495951655489      0.016203054605      0.745423278723
  32979.141532374670      0.254302577987      0.008282394481      0.382248282905
  32979.166303475300      0.082663953570      0.002685251119      0.124264378351
  32979.191074575931      0.016941242991      0.000549197677      0.025468855274
  32979.215845676561      0.002176045809      0.000070438421      0.003271595614
  32979.240616777191      0.000174223762      0.000005634001      0.000261949917
```

In the strongest row the mean of xx, yy and zz is 0.52, so before any further broadening σ = 32979.1 eV × (0.52/4e+07) × 3386 Å³/(ħc = 1973.3 eV Å) = 0.0736 Mb, as 1 Å² is 100 Mb. The table's scale differs from the bands' by a constant, and on theirs that row is at 2.61 eV.

With the PAW file's arbitrary constant, the hole changes the energy by (-1611.358) − (-2199.202) = 587.845 eV, and the lowest empty level is at 2.593 eV. So on the scale with that constant, which isn't the photon's energy, the transitions begin at 590.438 eV. This site stands for I11, I24.

A hole in I26's 1s shell, on a 2×1×1 mesh. The settings with the hole are below, and then the last cycles without it and with it.

```
ENCUT = 450
LREAL = Auto
NBANDS = 263
ISMEAR = 0
SIGMA = 0.03
METAGGA = R2SCAN
ICORELEVEL = 2
CLNT = 2
CLN = 1
CLL = 0
CLZ = 1
NELECT = 504.0

       N       E                     dE             d eps       ncg     rms          rms(c)
DAV:   6    -0.219920193640E+04    0.24926E-03   -0.31333E-03  1455   0.102E-01    0.321E-01
DAV:   7    -0.219920193510E+04    0.13033E-05   -0.64998E-04  1305   0.628E-02
   1 F= -.21992019E+04 E0= -.21992019E+04  d E =-.864176E-12
the core state eigenenergies are
   9-  1s -33096.5495  2s  -5134.8768  2p  -4614.5270  3s  -1042.4004  3p   -872.5923
       3d   -618.5089  4s   -182.3107  4p   -128.5342  4d    -49.4802

       N       E                     dE             d eps       ncg     rms          rms(c)
DAV:  19    -0.161145286715E+04   -0.15650E-02   -0.18674E-02  1545   0.187E-01    0.416E-01
DAV:  20    -0.161145282980E+04    0.37354E-04   -0.64134E-04  1395   0.629E-02
   1 F= -.16114528E+04 E0= -.16114528E+04  d E =-.128732E-19
```

The transitions use 2160 bands on a 2×2×2 mesh, and are amplified 4e+07 times. These are VASP's rows round the strongest, with the energy in eV on its own scale and ε₂ along xx, yy and zz, cut of the off-diagonal columns, which aren't used:

```
  32979.086126105023      0.000080021843      0.000025554649      0.000041688965
  32979.110902368695      0.001191100525      0.000380438239      0.000621031143
  32979.135678632359      0.011040063293      0.003527184792      0.005762562180
  32979.160454896024      0.064006963251      0.020457812135      0.033457573538
  32979.185231159696      0.233218035415      0.074580811363      0.122123656539
  32979.210007423360      0.536345875223      0.171631177147      0.281437306289
  32979.234783687025      0.780946644566      0.250091211509      0.410716780099
  32979.259559950697      0.720793466794      0.231010684751      0.379961941122
  32979.284336214361      0.421283851568      0.135124676561      0.222572190365
  32979.309112478026      0.155460673073      0.049899126468      0.082297998742
  32979.333888741690      0.036065356650      0.011583395002      0.019125225783
  32979.358665005362      0.005234906526      0.001682222362      0.002779966645
  32979.383441269027      0.000473231921      0.000152136794      0.000251590474
```

In the strongest row the mean of xx, yy and zz is 0.481, so before any further broadening σ = 32979.2 eV × (0.481/4e+07) × 3386 Å³/(ħc = 1973.3 eV Å) = 0.068 Mb, as 1 Å² is 100 Mb. The table's scale differs from the bands' by a constant, and on theirs that row is at 2.75 eV.

With the PAW file's arbitrary constant, the hole changes the energy by (-1611.453) − (-2199.202) = 587.749 eV, and the lowest empty level is at 2.744 eV. So on the scale with that constant, which isn't the photon's energy, the transitions begin at 590.493 eV. This site stands for I13, I26.

### InI3, a competing phase

Within 0.02 Å its space group is C2/m, and its cell of 8 atoms has these vectors in Å, which fix x, y and z: a₁ = (-7.2695, 0.0000, 0.0050); a₂ = (-3.6347, 6.3008, 0.0025); a₃ = (2.3568, 0.0000, -6.9081). Each atom's number in VASP's tables for this cell (a supercell has its own), its site and its fractional coordinates are:

```
  1 In1   0.16666 0.66668 0.00000
  2 In1   0.83334 0.33332 0.00000
  3 I1    0.76521 0.00000 0.75179
  4 I2    0.57983 0.34388 0.24548
  5 I1    0.23479 0.00000 0.24821
  6 I2    0.42017 0.65613 0.75452
  7 I2    0.92371 0.65613 0.24548
  8 I2    0.07629 0.34388 0.75452
```

(This table is printed above, under “Field gradients at the nuclei of Ra2HoIn2I13, polymorph S1”.)

Its holes are made in a supercell of 32 atoms, in which a hole's images lie at least 11.1 Å away. The electron leaves the cell, whose charge a uniform background cancels.

With this electronic permittivity, from r²SCAN for independent particles, the images' energy is 0.347 eV.

(This output is printed above, under “Core-level photoemission of Ra2HoIn2I13, polymorph S1”.)

A hole in In1's 1s shell, on a 3×3×2 mesh. The settings with the hole are below, and then the last cycles without it and with it.

```
ENCUT = 450
LREAL = Auto
NBANDS = 109
ISMEAR = 0
SIGMA = 0.03
NELECT = 202.0
METAGGA = R2SCAN
ICORELEVEL = 2
CLNT = 1
CLN = 1
CLL = 0
CLZ = 1

       N       E                     dE             d eps       ncg     rms          rms(c)
DAV:   6    -0.790147573488E+03    0.35680E-03   -0.21762E-03  3225   0.149E-01    0.238E-01
DAV:   7    -0.790147603737E+03   -0.30250E-04   -0.29430E-04  2541   0.740E-02
   1 F= -.79014760E+03 E0= -.79014760E+03  d E =-.371350E-20
the core state eigenenergies are
   1-  1s -27856.9759  2s  -4190.2490  2p  -3766.4126  3s   -800.7715  3p   -660.7461
       3d   -443.3855  4s   -120.4658  4p    -78.2585

       N       E                     dE             d eps       ncg     rms          rms(c)
DAV:  12    -0.513572063728E+03   -0.21741E-03   -0.31040E-03  3333   0.274E-01    0.103E-01
DAV:  13    -0.513572051636E+03    0.12091E-04   -0.16799E-04  2172   0.570E-02
   1 F= -.51357205E+03 E0= -.51357205E+03  d E =-.125305E-21
```

The transitions use 840 bands on a 3×3×3 mesh, and are amplified 3e+07 times. These are VASP's rows round the strongest, with the energy in eV on its own scale and ε₂ along xx, yy and zz, cut of the off-diagonal columns, which aren't used:

```
  27754.096879865989      1.113241758606      0.495481441160      5.298930920376
  27754.121567725400      1.589420364628      1.819748774396      6.324802027321
  27754.146255584816      2.546517778079      4.762412996414      6.531494883646
  27754.170943444227      4.572807438620      9.013814786244      7.313628508390
  27754.195631303643      7.696692989461     13.027348270852      9.360788991081
  27754.220319163058     11.441346559858     15.066732316913     11.621929860631
  27754.245007022470     14.813463202617     14.141475834059     11.828461506056
  27754.269694881885     15.444784786876     10.745011993978      8.912892823587
  27754.294382741300     11.645776491257      6.508651312822      4.745246182469
  27754.319070600712      5.889542056916      2.990894833838      1.755827881550
  27754.343758460127      1.921170997463      0.970818343565      0.447540304740
  27754.368446319542      0.396778112200      0.209697210765      0.077504044228
  27754.393134178954      0.051406850522      0.029062090194      0.008939422513
```

In the strongest row the mean of xx, yy and zz is 13.6, so before any further broadening σ = 27754.2 eV × (13.6/3e+07) × 1265 Å³/(ħc = 1973.3 eV Å) = 0.806 Mb, as 1 Å² is 100 Mb. The table's scale differs from the bands' by a constant, and on theirs that row is at 6.24 eV.

With the PAW file's arbitrary constant, the hole changes the energy by (-513.572) − (-790.148) = 276.576 eV, and the lowest empty level is at 2.643 eV. So on the scale with that constant, which isn't the photon's energy, the transitions begin at 279.219 eV. This site stands for In1.

A hole in I1's 1s shell, on a 3×3×2 mesh. The settings with the hole are below, and then the last cycles without it and with it.

```
ENCUT = 450
LREAL = Auto
NBANDS = 104
ISMEAR = 0
SIGMA = 0.03
METAGGA = R2SCAN
ICORELEVEL = 2
CLNT = 2
CLN = 1
CLL = 0
CLZ = 1
NELECT = 192.0

       N       E                     dE             d eps       ncg     rms          rms(c)
DAV:   6    -0.790162016758E+03    0.68326E-04   -0.49530E-04  1980   0.494E-02    0.102E-01
DAV:   7    -0.790162024074E+03   -0.73155E-05   -0.11911E-04  1635   0.241E-02
   1 F= -.79016202E+03 E0= -.79016202E+03  d E =-.202358E-14
the core state eigenenergies are
   9-  1s -33095.5472  2s  -5133.8674  2p  -4613.5186  3s  -1041.3820  3p   -871.5739
       3d   -617.4912  4s   -181.2783  4p   -127.5005  4d    -48.4416

       N       E                     dE             d eps       ncg     rms          rms(c)
DAV:  17    -0.203907257277E+03    0.13552E-03   -0.11372E-04  1743   0.275E-02    0.376E-01
DAV:  18    -0.203907230563E+03    0.26713E-04   -0.37469E-05  1410   0.145E-02
   1 F= -.20390723E+03 E0= -.20390723E+03  d E =-.861088E-17
```

The transitions use 840 bands on a 3×3×3 mesh, and are amplified 4e+07 times. These are VASP's rows round the strongest, with the energy in eV on its own scale and ε₂ along xx, yy and zz, cut of the off-diagonal columns, which aren't used:

```
  32979.766652797873      0.000000634764      0.001311595182      0.000011140587
  32979.791318252035      0.000008784645      0.013232757417      0.000124285347
  32979.815983706198      0.000075634191      0.084042787524      0.000890054276
  32979.840649160360      0.000405628397      0.339538227936      0.004116874787
  32979.865314614523      0.001361542204      0.887377055378      0.012370567511
  32979.889980068685      0.002905726847      1.541808240001      0.024392357797
  32979.914645522847      0.004137916118      1.862890059311      0.032541623119
  32979.939310977010      0.004424728534      1.680791351776      0.031980027014
  32979.963976431172      0.004171425246      1.238004307069      0.026748780997
  32979.988641885335      0.003913614777      0.790321836068      0.021585373699
  32980.013307339497      0.005987895050      0.463982285478      0.025233320519
  32980.037972793660      0.017634355989      0.326882114163      0.064006152332
  32980.062638247822      0.045165031537      0.313381606909      0.162093848726
```

In the strongest row the mean of xx, yy and zz is 0.633, so before any further broadening σ = 32979.9 eV × (0.633/4e+07) × 1265 Å³/(ħc = 1973.3 eV Å) = 0.0335 Mb, as 1 Å² is 100 Mb. The table's scale differs from the bands' by a constant, and on theirs that row is at 3.43 eV.

With the PAW file's arbitrary constant, the hole changes the energy by (-203.907) − (-790.162) = 586.255 eV, and the lowest empty level is at 3.403 eV. So on the scale with that constant, which isn't the photon's energy, the transitions begin at 589.658 eV. This site stands for I1, I2.

### RaI2, a competing phase

Within 0.02 Å its space group is Pnma, and its cell of 12 atoms has these vectors in Å, which fix x, y and z: a₁ = (5.4066, 0.0031, 0.0039); a₂ = (-0.0035, 9.0424, -0.0031); a₃ = (-0.0074, -0.0067, 10.9373). Each atom's number in VASP's tables for this cell (a supercell has its own), its site and its fractional coordinates are:

(This output is printed above, under “Field gradients at the nuclei of Ra2HoIn2I13, polymorph S1”.)

(This table is printed above, under “Field gradients at the nuclei of Ra2HoIn2I13, polymorph S1”.)

Its holes are made in a supercell of 48 atoms, in which a hole's images lie at least 14.1 Å away. The electron leaves the cell, whose charge a uniform background cancels.

With this electronic permittivity, from r²SCAN for independent particles, the images' energy is 0.392 eV.

```
  frequency dependent      REAL DIELECTRIC FUNCTION (independent particle, no local field effects) density-density
     E(ev)        X           Y           Z
  ------------------------------------------------
    0.000000    4.120840    4.089125    4.147063
```

Only the diagonal is shown and used.

A hole in I1's 1s shell, on a 2×2×2 mesh. The settings with the hole are below, and then the last cycles without it and with it.

```
ENCUT = 450
LREAL = Auto
NBANDS = 200
ISMEAR = 0
SIGMA = 0.03
METAGGA = R2SCAN
ICORELEVEL = 2
CLNT = 1
CLN = 1
CLL = 0
CLZ = 1
NELECT = 384.0

       N       E                     dE             d eps       ncg     rms          rms(c)
DAV:   7    -0.191599431073E+04   -0.11918E-03   -0.20021E-04  3135   0.385E-02    0.439E-01
DAV:   8    -0.191599433736E+04   -0.26626E-04   -0.62256E-05  2190   0.219E-02
   1 F= -.19159943E+04 E0= -.19159943E+04  d E =-.116869E-22
the core state eigenenergies are
   1-  1s -33094.7745  2s  -5133.0985  2p  -4612.7493  3s  -1040.6144  3p   -870.8064
       3d   -616.7239  4s   -180.5097  4p   -126.7314  4d    -47.6731

       N       E                     dE             d eps       ncg     rms          rms(c)
DAV:  12    -0.133002440898E+04   -0.57664E-03   -0.79180E-03  4020   0.149E-01    0.823E-01
DAV:  13    -0.133002436347E+04    0.45510E-04   -0.43096E-04  4065   0.391E-02
   1 F= -.13300244E+04 E0= -.13300244E+04  d E =-.655394E-26
```

The transitions use 1440 bands on a 2×2×3 mesh, and are amplified 4e+07 times. These are VASP's rows round the strongest, with the energy in eV on its own scale and ε₂ along xx, yy and zz, cut of the off-diagonal columns, which aren't used:

```
  32983.605932765313      0.115124765661      0.063538699175      0.101015317923
  32983.630696483204      0.109813153778      0.083468468399      0.099331669683
  32983.655460201095      0.132133592639      0.103295636372      0.109776665464
  32983.680223918978      0.197465330657      0.114736396843      0.133341123639
  32983.704987636869      0.294902332749      0.119784278641      0.150798828023
  32983.729751354753      0.383165093029      0.124942682869      0.143984031480
  32983.754515072644      0.418714985897      0.135168892143      0.119992737642
  32983.779278790535      0.379257006531      0.150699003433      0.100964008700
  32983.804042508418      0.276101611665      0.169743214350      0.109774694205
  32983.828806226309      0.163235177623      0.199116345456      0.151239119365
  32983.853569944200      0.096026075443      0.240255834909      0.197429544276
  32983.878333662084      0.089257982919      0.264934345850      0.213092061066
  32983.903097379974      0.118719715759      0.244633246286      0.196295089664
```

In the strongest row the mean of xx, yy and zz is 0.225, so before any further broadening σ = 32983.8 eV × (0.225/4e+07) × 2139 Å³/(ħc = 1973.3 eV Å) = 0.0201 Mb, as 1 Å² is 100 Mb. The table's scale differs from the bands' by a constant, and on theirs that row is at 7.27 eV.

With the PAW file's arbitrary constant, the hole changes the energy by (-1330.024) − (-1915.994) = 585.970 eV, and the lowest empty level is at 5.933 eV. So on the scale with that constant, which isn't the photon's energy, the transitions begin at 591.903 eV. This site stands for I1.

A hole in I2's 1s shell, on a 2×2×2 mesh. The settings with the hole are below, and then the last cycles without it and with it.

```
ENCUT = 450
LREAL = Auto
NBANDS = 200
ISMEAR = 0
SIGMA = 0.03
METAGGA = R2SCAN
ICORELEVEL = 2
CLNT = 1
CLN = 1
CLL = 0
CLZ = 1
NELECT = 384.0

       N       E                     dE             d eps       ncg     rms          rms(c)
DAV:   7    -0.191599526057E+04   -0.12542E-03   -0.22241E-04  3165   0.405E-02    0.424E-01
DAV:   8    -0.191599528445E+04   -0.23877E-04   -0.62666E-05  2220   0.220E-02
   1 F= -.19159953E+04 E0= -.19159953E+04  d E =-.122178E-22
the core state eigenenergies are
   1-  1s -33094.7296  2s  -5133.0669  2p  -4612.7159  3s  -1040.6035  3p   -870.7953
       3d   -616.7109  4s   -180.5342  4p   -126.7596  4d    -47.7125

       N       E                     dE             d eps       ncg     rms          rms(c)
DAV:  16    -0.133001955951E+04   -0.41081E-04   -0.49872E-04  3525   0.372E-02    0.444E-01
DAV:  17    -0.133001955895E+04    0.56038E-06   -0.11413E-05  2340   0.949E-03
   1 F= -.13300196E+04 E0= -.13300196E+04  d E =-.450878E-23
```

The transitions use 1440 bands on a 2×2×3 mesh, and are amplified 4e+07 times. These are VASP's rows round the strongest, with the energy in eV on its own scale and ε₂ along xx, yy and zz, cut of the off-diagonal columns, which aren't used:

```
  32984.400883377333      0.143704824231      0.149712403060      0.215012364318
  32984.425648227203      0.175200053521      0.147994408381      0.167238457030
  32984.450413077066      0.216494743923      0.127597559118      0.143491161063
  32984.475177926928      0.243604357433      0.111377118286      0.156318855529
  32984.499942776791      0.266829148156      0.120573916564      0.192443345541
  32984.524707626661      0.302590638850      0.146429656534      0.205767487060
  32984.549472476523      0.318833980076      0.163614976017      0.177750105391
  32984.574237326386      0.287334496799      0.161015691005      0.149128972729
  32984.599002176255      0.243058697003      0.147741250572      0.149942741035
  32984.623767026118      0.212948839958      0.135096793761      0.157362806958
  32984.648531875981      0.183949752117      0.124745331570      0.152516493015
  32984.673296725843      0.152526512003      0.116528197423      0.157699215462
  32984.698061575713      0.137942669222      0.115857153130      0.180814597006
```

In the strongest row the mean of xx, yy and zz is 0.22, so before any further broadening σ = 32984.5 eV × (0.22/4e+07) × 2139 Å³/(ħc = 1973.3 eV Å) = 0.0197 Mb, as 1 Å² is 100 Mb. The table's scale differs from the bands' by a constant, and on theirs that row is at 8.06 eV.

With the PAW file's arbitrary constant, the hole changes the energy by (-1330.020) − (-1915.995) = 585.976 eV, and the lowest empty level is at 5.922 eV. So on the scale with that constant, which isn't the photon's energy, the transitions begin at 591.898 eV. This site stands for I2.

### HoI3, a competing phase

Within 0.02 Å its space group is R-3, and its cell of 8 atoms has these vectors in Å, which fix x, y and z: a₁ = (7.4653, 0.0119, 0.0121); a₂ = (3.7232, 6.4714, -0.0102); a₃ = (3.7260, -2.1306, 6.9556). Each atom's number in VASP's tables for this cell (a supercell has its own), its site and its fractional coordinates are:

```
  1 I1    0.48987 0.58281 0.75124
  2 I1    0.82406 0.75883 0.24881
  3 I1    0.16832 0.07283 0.24877
  4 I1    0.51025 0.41718 0.24866
  5 I1    0.83154 0.92734 0.75131
  6 I1    0.17599 0.24104 0.75119
  7 Ho1   0.66728 0.16634 0.49903
  8 Ho1   0.33270 0.83363 0.50099
```

| Site | Atoms in the cell | Neighbours (within 1.2 times either atom's nearest, as they are or scaled by covalent radii, with no atom but hydrogen between; a cation among anions lists only those) |
| --- | --- | --- |
| I1 | 6 | 2 Ho at 3.01 Å |
| Ho1 | 2 | 6 I at 3.01 Å |

Its holes are made in a supercell of 32 atoms, in which a hole's images lie at least 11.1 Å away. The electron leaves the cell, whose charge a uniform background cancels.

With this electronic permittivity, from r²SCAN for independent particles, the images' energy is 0.410 eV.

```
  frequency dependent      REAL DIELECTRIC FUNCTION (independent particle, no local field effects) density-density
     E(ev)        X           Y           Z
  ------------------------------------------------
    0.000000    4.614158    4.612838    4.476185
```

Only the diagonal is shown and used.

A hole in I1's 1s shell, on a 2×2×2 mesh. The settings with the hole are below, and then the last cycles without it and with it.

```
ENCUT = 450
LREAL = Auto
NBANDS = 128
ISMEAR = 0
SIGMA = 0.03
METAGGA = R2SCAN
ICORELEVEL = 2
CLNT = 1
CLN = 1
CLL = 0
CLZ = 1
NELECT = 240.0

       N       E                     dE             d eps       ncg     rms          rms(c)
DAV:   6    -0.904434510564E+03    0.39672E-04   -0.92258E-04  3660   0.845E-02    0.360E-02
DAV:   7    -0.904434519374E+03   -0.88104E-05   -0.39760E-05  1440   0.335E-02
   1 F= -.90443452E+03 E0= -.90443452E+03  d E =-.107006E-13
the core state eigenenergies are
   1-  1s -33095.8528  2s  -5134.1815  2p  -4613.8315  3s  -1041.7080  3p   -871.8999
       3d   -617.8162  4s   -181.6229  4p   -127.8468  4d    -48.7944

       N       E                     dE             d eps       ncg     rms          rms(c)
DAV:  13    -0.317457546270E+03   -0.11284E-03   -0.31521E-04  3090   0.612E-02    0.154E-01
DAV:  14    -0.317457563921E+03   -0.17651E-04   -0.17385E-04  2505   0.374E-02
   1 F= -.31745756E+03 E0= -.31745756E+03  d E =-.686970E-17
```

The transitions use 900 bands on a 3×3×3 mesh, and are amplified 4e+07 times. These are VASP's rows round the strongest, with the energy in eV on its own scale and ε₂ along xx, yy and zz, cut of the off-diagonal columns, which aren't used:

```
  32982.494153892258      0.139343946610      1.111471048459      0.216993326672
  32982.518892410197      0.157685461445      1.072900480268      0.232254872705
  32982.543630928129      0.175666606515      1.089219527931      0.254774777832
  32982.568369446068      0.223647024377      1.081583294183      0.329971892464
  32982.593107964000      0.343144647953      0.930100048049      0.518227974714
  32982.617846481939      0.505436318286      0.680074068100      0.775687864069
  32982.642584999870      0.594947879380      0.453967884698      0.915396984375
  32982.667323517810      0.544783489160      0.297954195075      0.820395761583
  32982.692062035749      0.399521960032      0.189645178889      0.574740210782
  32982.716800553681      0.230774573420      0.103847088759      0.315974245983
  32982.741539071620      0.097285857183      0.042538667700      0.128705630161
  32982.766277589551      0.027700610703      0.011859318048      0.035991977226
  32982.791016107491      0.005077735736      0.002139765372      0.006545810080
```

In the strongest row the mean of xx, yy and zz is 0.655, so before any further broadening σ = 32982.6 eV × (0.655/4e+07) × 1341 Å³/(ħc = 1973.3 eV Å) = 0.0367 Mb, as 1 Å² is 100 Mb. The table's scale differs from the bands' by a constant, and on theirs that row is at 6.16 eV.

With the PAW file's arbitrary constant, the hole changes the energy by (-317.458) − (-904.435) = 586.977 eV, and the lowest empty level is at 4.183 eV. So on the scale with that constant, which isn't the photon's energy, the transitions begin at 591.160 eV. This site stands for I1.

### The spectra

Each is the mean over directions and sites, broadened by a Gaussian of 0.7 eV and a Lorentzian of 0.4 eV. Energies are counted from where the reference's curve first reaches half its greatest height. Two crystals' maxima need not be the same features. So the reference's whole curve is moved, in steps of 0.01 eV up to 4 either way, and scaled, until it fits the other best by least squares, leaving out the last 4 eV. The misfit is the root mean square of what is left, as a share of the curve's own, and the shift is given only where that is under 15%. Transitions are kept up to 20 eV above the lowest empty level, or until bands run out, so an edge with weak low states ends soon after its main peak. A charged cell's images would raise a tightly bound final state by their energy and lower a free one by as much, so they aren't corrected for. The error bar is the largest of the difference between two crystals' image energies, the fit's own uncertainty, taken as half the range of shifts whose misfit is within a tenth of the best, and the spectra's step of 0.05 eV. Ho's edge in Ra2HoIn2I13 wasn't calculated. Ra's edge in Ra2HoIn2I13 wasn't calculated. In S1 these sites' edges stand in for their element's other sites: In1 and In2 (of 4 sites); I2, I7, I9, I18, I24 and I26 (of 26 sites).

#### In

The curves' zero, the half height of InI3's, lies at 282.35 eV on the scale with the file's constant. The cross-sections are in Mb per atom.

| Energy (eV) | Ra2HoIn2I13 (S1) | InI3 |
| --- | --- | --- |
| -6.15 | 0.000104 | 0 |
| -5.90 | 0.00015 | 0 |
| -5.65 | 0.000201 | 0 |
| -5.40 | 0.000251 | 0.000181 |
| -5.15 | 0.000286 | 0.000241 |
| -4.90 | 0.000323 | 0.00028 |
| -4.65 | 0.000364 | 0.000313 |
| -4.40 | 0.000416 | 0.000353 |
| -4.15 | 0.000479 | 0.000402 |
| -3.90 | 0.000558 | 0.00046 |
| -3.65 | 0.000664 | 0.000526 |
| -3.40 | 0.000814 | 0.000605 |
| -3.15 | 0.00101 | 0.000706 |
| -2.90 | 0.00124 | 0.000842 |
| -2.65 | 0.00147 | 0.00105 |
| -2.40 | 0.00179 | 0.0014 |
| -2.15 | 0.00234 | 0.00195 |
| -1.90 | 0.00334 | 0.00266 |
| -1.65 | 0.00543 | 0.00335 |
| -1.40 | 0.0101 | 0.00389 |
| -1.15 | 0.0193 | 0.00448 |
| -0.90 | 0.0331 | 0.00571 |
| -0.65 | 0.0474 | 0.00883 |
| -0.40 | 0.0576 | 0.0169 |
| -0.15 | 0.0611 | 0.0364 |
| +0.10 | 0.0569 | 0.0695 |
| +0.35 | 0.046 | 0.0974 |
| +0.60 | 0.0319 | 0.0923 |
| +0.85 | 0.0197 | 0.0604 |
| +1.10 | 0.013 | 0.0318 |
| +1.35 | 0.0107 | 0.0183 |
| +1.60 | 0.00996 | 0.0141 |
| +1.85 | 0.00943 | 0.0127 |
| +2.10 | 0.0087 | 0.0112 |
| +2.35 | 0.00789 | 0.00926 |
| +2.60 | 0.00716 | 0.00731 |
| +2.85 | 0.00684 | 0.00578 |
| +3.10 | 0.0072 | 0.00477 |
| +3.35 | 0.00812 | 0.00425 |
| +3.60 | 0.00905 | 0.0042 |
| +3.85 | 0.00953 | 0.00461 |
| +4.10 | 0.00959 | 0.00534 |
| +4.35 | 0.00955 | 0.00606 |
| +4.60 | 0.00957 | 0.00659 |
| +4.85 | 0.00961 | 0.00698 |
| +5.10 | 0.00964 | 0.00725 |
| +5.35 | 0.00961 | 0.00734 |
| +5.60 | 0.00949 | 0.00741 |
| +5.85 | 0.00937 | 0.00769 |
| +6.10 | 0.00942 | 0.0081 |
| +6.35 | 0.00968 | 0.00836 |
| +6.60 | 0.0101 | 0.00838 |
| +6.85 | 0.0105 | 0.00851 |
| +7.10 | 0.0107 | 0.00878 |
| +7.35 | 0.0107 | 0.00926 |
| +7.60 | 0.0105 | 0.00964 |
| +7.85 | 0.0102 | 0.00966 |
| +8.10 | 0.00989 | 0.00942 |
| +8.35 | 0.00965 | 0.0091 |
| +8.60 | 0.00952 | 0.00884 |
| +8.85 | 0.00946 | 0.00876 |
| +9.10 | 0.00941 | 0.00892 |
| +9.35 | 0.00939 | 0.00923 |
| +9.60 | 0.00941 | 0.00948 |
| +9.85 | 0.00947 | 0.00952 |
| +10.10 | 0.00945 | 0.00938 |
| +10.35 | 0.00929 | 0.00932 |
| +10.60 | 0.00913 | 0.00949 |
| +10.85 | 0.00905 | 0.00978 |
| +11.10 | 0.00904 | 0.0101 |
| +11.35 | 0.0091 | 0.0103 |
| +11.60 | 0.00924 | 0.0104 |
| +11.85 | 0.00938 | 0.0101 |
| +12.10 | 0.00944 | 0.0097 |
| +12.35 | 0.00944 | 0.00921 |
| +12.60 | 0.00942 | 0.00872 |
| +12.85 | 0.00948 | 0.00837 |
| +13.10 | 0.00963 | 0.00823 |
| +13.35 | 0.00978 | 0.00828 |
| +13.60 | 0.00984 | 0.00846 |
| +13.85 | 0.00988 | 0.00876 |
| +14.10 | 0.00994 | 0.00921 |
| +14.35 | 0.00993 | 0.00973 |
| +14.60 | 0.00979 | 0.0101 |
| +14.85 | 0.00956 | 0.01 |
| +15.10 | 0.00933 | 0.00978 |
| +15.35 | 0.00913 | 0.00933 |
| +15.60 | 0.00893 | 0.00867 |
| +15.85 | 0.00868 |  |

#### I

The curves' zero, the half height of InI3's, lies at 589.52 eV on the scale with the file's constant. The cross-sections are in Mb per atom.

| Energy (eV) | Ra2HoIn2I13 (S1) | InI3 | RaI2 | HoI3 |
| --- | --- | --- | --- | --- |
| -3.00 | 0.0000384 | 0.0000562 | 0 | 0.0000161 |
| -2.75 | 0.0000465 | 0.0000657 | 0 | 0.0000203 |
| -2.50 | 0.0000593 | 0.0000801 | 0 | 0.0000281 |
| -2.25 | 0.0000746 | 0.0001 | 0 | 0.0000417 |
| -2.00 | 0.0000938 | 0.000128 | 0.0000174 | 0.0000495 |
| -1.75 | 0.000119 | 0.000164 | 0.0000255 | 0.0000573 |
| -1.50 | 0.000153 | 0.000217 | 0.0000357 | 0.0000667 |
| -1.25 | 0.000202 | 0.000298 | 0.0000469 | 0.0000775 |
| -1.00 | 0.000287 | 0.000439 | 0.0000579 | 0.000091 |
| -0.75 | 0.000455 | 0.000736 | 0.000069 | 0.000108 |
| -0.50 | 0.000816 | 0.00144 | 0.0000806 | 0.00013 |
| -0.25 | 0.00151 | 0.00292 | 0.0000943 | 0.000159 |
| +0.00 | 0.00258 | 0.00508 | 0.00011 | 0.000199 |
| +0.25 | 0.00377 | 0.00669 | 0.000128 | 0.000257 |
| +0.50 | 0.00442 | 0.00661 | 0.000151 | 0.00035 |
| +0.75 | 0.00406 | 0.00524 | 0.000179 | 0.000529 |
| +1.00 | 0.00315 | 0.00369 | 0.000215 | 0.000928 |
| +1.25 | 0.00239 | 0.00244 | 0.000262 | 0.00176 |
| +1.50 | 0.00197 | 0.00156 | 0.000327 | 0.00299 |
| +1.75 | 0.00178 | 0.00101 | 0.000421 | 0.00398 |
| +2.00 | 0.00174 | 0.000769 | 0.000574 | 0.00412 |
| +2.25 | 0.00191 | 0.000738 | 0.000856 | 0.00385 |
| +2.50 | 0.00245 | 0.000901 | 0.00142 | 0.00405 |
| +2.75 | 0.0035 | 0.00138 | 0.00246 | 0.00512 |
| +3.00 | 0.00506 | 0.00244 | 0.00408 | 0.00696 |
| +3.25 | 0.00676 | 0.00414 | 0.00609 | 0.00905 |
| +3.50 | 0.00797 | 0.00601 | 0.00815 | 0.01 |
| +3.75 | 0.00843 | 0.00736 | 0.01 | 0.00877 |
| +4.00 | 0.00834 | 0.00795 | 0.0115 | 0.00653 |
| +4.25 | 0.00788 | 0.00798 | 0.0124 | 0.0051 |
| +4.50 | 0.00723 | 0.00756 | 0.0124 | 0.00471 |
| +4.75 | 0.00654 | 0.00674 | 0.0114 | 0.00486 |
| +5.00 | 0.00596 | 0.00581 | 0.00995 | 0.0053 |
| +5.25 | 0.00566 | 0.00521 | 0.00867 | 0.00588 |
| +5.50 | 0.00578 | 0.00519 | 0.00781 | 0.00648 |
| +5.75 | 0.00629 | 0.00558 | 0.00733 | 0.00699 |
| +6.00 | 0.00695 | 0.00608 | 0.00721 | 0.00738 |
| +6.25 | 0.00756 | 0.00664 | 0.00742 | 0.00769 |
| +6.50 | 0.00801 | 0.00733 | 0.0078 | 0.00809 |
| +6.75 | 0.0083 | 0.00813 | 0.00819 | 0.00866 |
| +7.00 | 0.00847 | 0.00889 | 0.00854 | 0.00922 |
| +7.25 | 0.0085 | 0.00949 | 0.00878 | 0.00957 |
| +7.50 | 0.00833 | 0.0098 | 0.00878 | 0.00979 |
| +7.75 | 0.00796 | 0.00971 | 0.00857 | 0.00994 |
| +8.00 | 0.00752 | 0.00935 | 0.00836 | 0.01 |
| +8.25 | 0.00716 | 0.00884 | 0.0082 | 0.00999 |
| +8.50 | 0.00694 | 0.00812 | 0.00805 | 0.00983 |
| +8.75 | 0.00681 | 0.00723 | 0.00777 | 0.00935 |
| +9.00 | 0.00672 | 0.00633 | 0.00733 | 0.00845 |
| +9.25 | 0.00662 | 0.00561 | 0.00688 | 0.00741 |
| +9.50 | 0.00646 | 0.00518 | 0.00661 | 0.00658 |
| +9.75 | 0.00628 | 0.00505 | 0.00652 | 0.00605 |
| +10.00 | 0.00611 | 0.0051 | 0.00648 | 0.00573 |
| +10.25 | 0.00601 | 0.00516 | 0.00635 | 0.00547 |
| +10.50 | 0.00595 | 0.0052 | 0.00606 | 0.00522 |
| +10.75 | 0.00588 | 0.0052 | 0.00566 | 0.00502 |
| +11.00 | 0.00584 | 0.00515 | 0.00522 | 0.00492 |
| +11.25 | 0.00581 | 0.00512 | 0.00485 | 0.00494 |
| +11.50 | 0.0058 | 0.00522 | 0.00467 | 0.00509 |
| +11.75 | 0.0058 | 0.00544 | 0.00468 | 0.00527 |
| +12.00 | 0.00586 | 0.00565 | 0.00471 | 0.00543 |
| +12.25 | 0.006 | 0.00578 | 0.00462 | 0.00553 |
| +12.50 | 0.00617 | 0.0058 | 0.00449 | 0.0056 |
| +12.75 | 0.00635 | 0.00581 | 0.0045 | 0.00567 |
| +13.00 | 0.00651 | 0.00589 | 0.00462 | 0.00577 |
| +13.25 | 0.00663 | 0.00603 | 0.00479 | 0.0059 |
| +13.50 | 0.00669 | 0.0062 | 0.00499 | 0.00603 |
| +13.75 | 0.00673 | 0.00643 | 0.00518 | 0.00619 |
| +14.00 | 0.00677 | 0.00669 | 0.00533 | 0.00637 |
| +14.25 | 0.00679 | 0.00691 | 0.0055 | 0.0065 |
| +14.50 | 0.00677 | 0.00711 | 0.00568 | 0.00652 |
| +14.75 | 0.00674 | 0.00724 | 0.00582 | 0.00647 |
| +15.00 | 0.00673 | 0.00717 | 0.00594 | 0.00646 |
| +15.25 | 0.0068 | 0.00685 | 0.00608 | 0.00653 |
| +15.50 | 0.00692 | 0.00647 | 0.00621 | 0.0067 |
| +15.75 | 0.00703 | 0.00628 | 0.00637 | 0.00691 |
| +16.00 | 0.00708 | 0.00634 | 0.00663 | 0.0071 |
| +16.25 | 0.0071 | 0.00658 | 0.00695 | 0.00722 |
| +16.50 | 0.00715 | 0.00693 | 0.00721 | 0.00729 |
| +16.75 | 0.00727 | 0.0073 | 0.00737 | 0.00731 |
| +17.00 | 0.00738 | 0.00759 | 0.0075 | 0.00726 |
| +17.25 | 0.00749 | 0.00774 | 0.0077 | 0.00715 |
| +17.50 | 0.00766 | 0.00774 | 0.00801 | 0.00705 |
| +17.75 | 0.00783 | 0.00759 | 0.00833 | 0.00696 |
| +18.00 | 0.00793 | 0.0073 | 0.00851 | 0.0069 |
| +18.25 | 0.00798 | 0.00707 | 0.00853 | 0.00689 |
| +18.50 | 0.00804 | 0.00704 | 0.0086 | 0.00687 |
| +18.75 | 0.00811 | 0.0071 | 0.00884 | 0.00685 |
| +19.00 |  | 0.00716 | 0.0091 | 0.00691 |
| +19.25 |  |  | 0.00923 | 0.00709 |
| +19.50 |  |  | 0.0092 | 0.00732 |
| +19.75 |  |  | 0.00913 | 0.00753 |
| +20.00 |  |  | 0.00913 | 0.00768 |
| +20.25 |  |  | 0.00913 | 0.00776 |
| +20.50 |  |  | 0.0091 | 0.00768 |
| +20.75 |  |  | 0.00918 |  |
| +21.00 |  |  | 0.00948 |  |
| +21.25 |  |  | 0.00981 |  |

| Element | Phase | Reference | Up to five most prominent maxima, in eV (height in Mb) | Misfit to the reference (%) | Shift that aligns them (eV) |
| --- | --- | --- | --- | --- | --- |
| In | Ra2HoIn2I13 (S1) | InI3 | -0.1 (0.0611), +7.2 (0.0107) | 26.4 | shapes differ |
| In | InI3 | InI3 | +0.4 (0.1) | the reference |  |
| I | Ra2HoIn2I13 (S1) | InI3 | +0.5 (0.00443), +3.8 (0.00845), +7.2 (0.00851) | 17.5 | shapes differ |
| I | InI3 | InI3 | +0.4 (0.00687), +4.1 (0.00803), +7.5 (0.00981), +14.8 (0.00725), +17.4 (0.00776) | the reference |  |
| I | RaI2 | InI3 | +4.4 (0.0125), +7.3 (0.00881) | 35.8 | shapes differ |
| I | HoI3 | InI3 | +1.9 (0.00416), +3.5 (0.01), +8.1 (0.01), +16.7 (0.00731) | 32.4 | shapes differ |

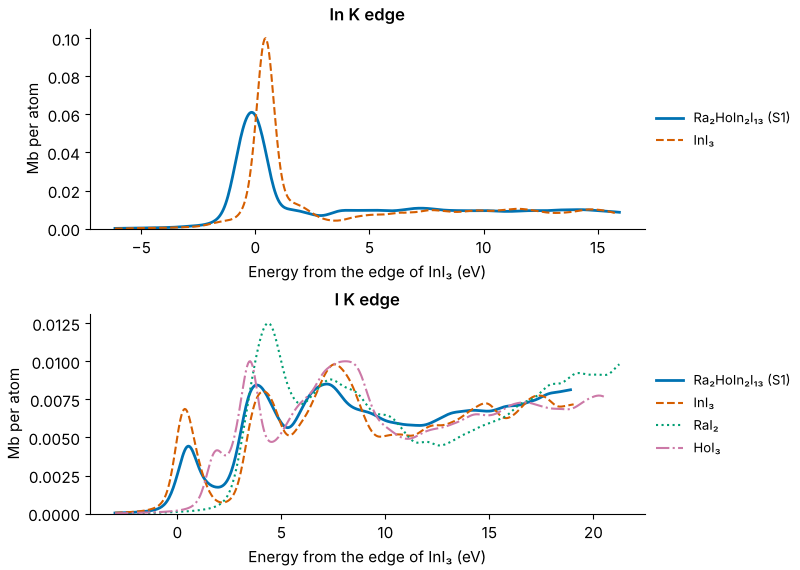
The K edges of a powder of Ra2HoIn2I13 (S1) and of its competing phases, with a whole core hole, in r²SCAN. Lines are broadened by a Gaussian of 0.7 eV and a Lorentzian of 0.4 eV. The hole's lifetime isn't included, and would blur a heavy element's edge much more.

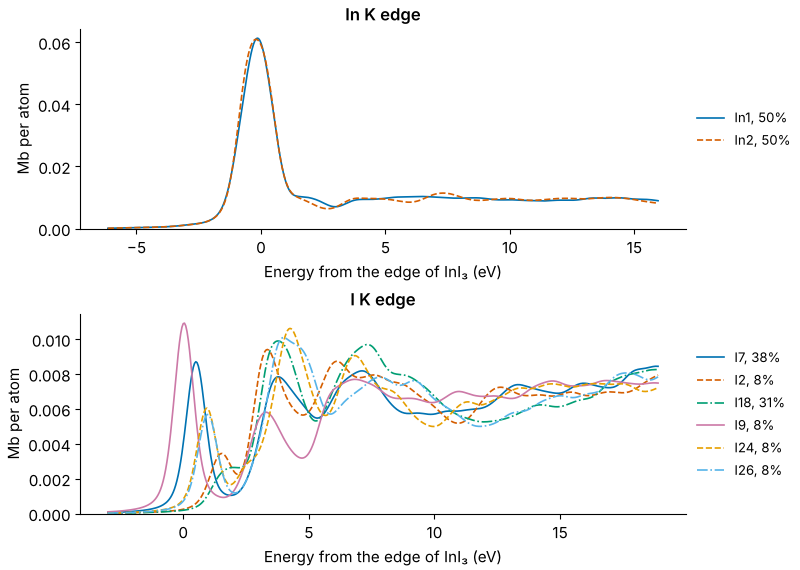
The K edges of single sites of Ra2HoIn2I13 (S1), each with the share of the element's atoms that it stands for.


Each is the whole time from the start to the converged result. Like runs can differ several times over from one machine to another.

```
```
